# Simulated properties of YbVPSe2NO13, polymorph F3 (part 1 of 3)

The nominal charges in YbVPSe2NO13 are Yb +3, V +5, P +5, Se +4, N +5 and O -2. A structure search gave the polymorphs and their orderings their names. “The learned potential” is the interatomic potential of that search. PET-MAD and PET-OMat are open learned potentials, and are named wherever they're used. Our DFT code, like VASP, is a plane-wave DFT code. These logs supplement a report on the compound, whose other calculations supply the inputs that aren't derived here.

F3-1, one ordering of polymorph F3, as partly relaxed in r²SCAN+rVV10 with no U, in fractional coordinates:
P1; a 4.958, b 10.255, c 10.874, α 107.6, β 97.4, γ 97.2
Yb 0.699 0.132 0.508
Yb 0.025 0.613 0.061
V 0.936 0.833 0.602
V 0.209 0.198 0.012
P 0.369 0.783 0.413
P 0.680 0.273 0.857
Se 0.736 0.136 0.164
Se 0.801 0.577 0.735
Se 0.507 0.833 0.810
Se 0.491 0.494 0.237
N 0.244 0.288 0.525
N 0.572 0.777 0.096
O 0.293 0.882 0.703
O 0.052 0.347 0.562
O 0.089 0.754 0.453
O 0.473 0.650 0.739
O 0.913 0.982 0.582
O 0.444 0.927 0.410
O 0.806 0.885 0.769
O 0.206 0.156 0.493
O 0.671 0.221 0.710
O 0.587 0.743 0.505
O 0.720 0.160 0.320
O 0.930 0.641 0.628
O 0.471 0.349 0.519
O 0.057 0.225 0.176
O 0.383 0.842 0.123
O 0.384 0.241 0.884
O 0.547 0.264 0.136
O 0.786 0.555 0.206
O 0.795 0.427 0.915
O 0.259 0.442 0.096
O 0.512 0.650 0.023
O 0.348 0.675 0.273
O 0.860 0.189 0.922
O 0.987 0.678 0.881
O 0.222 0.039 0.981
O 0.823 0.827 0.140
Yb has 7 O at 2.15–2.53 Å (uncounted ones from 2.59); V has 5 or 6 O at 1.58–2.07 Å, not counting any longer bonds; P has 4 O at 1.50–1.57 Å; Se has 2 or 3 O at 1.64–1.88 Å; N has 3 O at 1.23–1.28 Å.
By those neighbours, the Yb polyhedra share corners with one another and form isolated groups and chains; no two V share an anion; no two P share an anion; the Se polyhedra share corners with one another and form isolated groups; no two N share an anion. All the bonds between cations and anions together form a three-dimensional network.

A calculation below may use another cell or other axes, or relax the structure again.

## Magnetism of YbVPSe2NO13, polymorph F3

The report has this polymorph's magnetic study, which fixed its Hubbard U as follows.

Our DFT code, linear response in r²SCAN+U, polymorph F3, in a first state, with U in = Yb 4.0 eV, cell repeated 2×1×1
Crystal: 76 atoms, lattice volume = 1029.331 Å³
Yb (atom 36 and its equivalents): n₀ = 12.9913, χ₀ = -0.0182 eV⁻¹, χ = -0.0179 eV⁻¹, U = 0.959 eV
Yb (atom 37 and its equivalents): n₀ = 12.9882, χ₀ = -0.0167 eV⁻¹, χ = -0.0165 eV⁻¹, U = 0.611 eV

Our DFT code, linear response in r²SCAN+U, polymorph F3, in the lowest state of that study, with U in = Yb 3.94 eV, cell repeated 2×1×1
Crystal: 76 atoms, lattice volume = 1029.331 Å³
Yb (atom 36 and its equivalents): n₀ = 12.9916, χ₀ = -0.0186 eV⁻¹, χ = -0.0183 eV⁻¹, U = 0.992 eV
Yb (atom 37 and its equivalents): n₀ = 12.9886, χ₀ = -0.0171 eV⁻¹, χ = -0.0169 eV⁻¹, U = 0.638 eV

U by element, polymorph F3. The U used comes from the state before the last search, as the mean over that element's sites, and the last column is how far it moves when recalculated in that search's lowest state
element  U used (eV)  from              change (eV)
Yb       3.94         matched to HSE06  0.0

## The Hubbard U of YbVPSe2NO13, polymorph F3

Semilocal functionals spread the electrons of a partly filled d or f shell too far, because each electron partly repels itself. DFT+U adds a penalty on fractional occupations of that shell, and its strength U has to come from somewhere. Here it is calculated in two ways, in VASP 6.6.1 with r²SCAN.

The structure is state F3-1 of polymorph F3. These are its lattice vectors in Å, and its atoms with their fractional coordinates:

```
   4.9584    0.0012   -0.0107
  -1.2930   10.1730    0.0117
  -1.3869   -3.4954   10.2029
1 N 0.2444 0.2883 0.5250
2 N 0.5724 0.7766 0.0964
3 O 0.2930 0.8818 0.7035
4 O 0.0520 0.3473 0.5620
5 O 0.0890 0.7543 0.4534
6 O 0.4733 0.6505 0.7389
7 O 0.9125 0.9819 0.5823
8 O 0.4440 0.9273 0.4097
9 O 0.8064 0.8853 0.7687
10 O 0.2063 0.1555 0.4926
11 O 0.6710 0.2215 0.7104
12 O 0.5871 0.7431 0.5046
13 O 0.7197 0.1599 0.3196
14 O 0.9304 0.6412 0.6280
15 O 0.4712 0.3486 0.5186
16 O 0.0566 0.2247 0.1760
17 O 0.3828 0.8416 0.1228
18 O 0.3843 0.2407 0.8838
19 O 0.5469 0.2637 0.1358
20 O 0.7864 0.5551 0.2059
21 O 0.7946 0.4266 0.9150
22 O 0.2588 0.4416 0.0960
23 O 0.5125 0.6500 0.0233
24 O 0.3479 0.6754 0.2728
25 O 0.8601 0.1894 0.9224
26 O 0.9871 0.6779 0.8808
27 O 0.2216 0.0388 0.9810
28 O 0.8225 0.8270 0.1397
29 P 0.3694 0.7827 0.4135
30 P 0.6800 0.2730 0.8567
31 V 0.9363 0.8332 0.6022
32 V 0.2085 0.1983 0.0120
33 Se 0.7355 0.1361 0.1640
34 Se 0.8015 0.5770 0.7346
35 Se 0.5074 0.8328 0.8101
36 Se 0.4906 0.4945 0.2371
37 Yb 0.6995 0.1325 0.5078
38 Yb 0.0251 0.6132 0.0612
```

### The U that matches a hybrid functional

A hybrid functional removes part of the same self-interaction error as a U does, with no parameter for each element. So one way to fix U is to ask at which value r²SCAN+U leaves the same moment on the open shell as HSE06 does. That moment measures how far the shell's electrons are shared with its neighbours. All these runs have the cell of 38 atoms, a 3×2×1 k-mesh and a cutoff of 500 eV, so that they can be compared directly. The U has Dudarev's form, in which it stands for U − J. Every run starts from the orbitals at U = 4 eV, directly or through its neighbours in U, and is restarted if it doesn't settle, sometimes from free atoms. The inputs shown are excerpts, and the cycles shown are the last start's last. HSE06 has PRECFOCK = Fast. In the tables of moments, ion 37 is Yb, ion 38 is Yb.

#### r²SCAN+U at U = 0 eV

```
DAV:  18    -0.416526924311E+03    0.76282E-04   -0.59374E-04  3816   0.268E-01    0.311E+00
DAV:  19    -0.416526949123E+03   -0.24811E-04   -0.29430E-04  3912   0.417E-01
   1 F= -.41652695E+03 E0= -.41652695E+03  d E =-.819657E-19  mag=     2.0000

 magnetization (x)
# of ion       s       p       d       f       tot
   37       -0.007  -0.049   0.003   0.923   0.869
   38       -0.007  -0.050   0.005   0.924   0.872
```

| Spin | Highest filled level (eV) | Lowest empty level (eV) |
| --- | --- | --- |
| 1 | 1.1675 | 3.0814 |
| 2 | 1.2153 | 2.0032 |

The gap is 2.0032 − (1.2153) = 0.7879 eV.

#### r²SCAN+U at U = 2 eV

```
DAV:  13    -0.416308643603E+03    0.33428E-03   -0.14034E-04  3024   0.421E-01    0.111E+00
DAV:  14    -0.416308675327E+03   -0.31724E-04   -0.15694E-04  2424   0.201E-01
   1 F= -.41630868E+03 E0= -.41630868E+03  d E =-.890865E-23  mag=     2.0000

 magnetization (x)
# of ion       s       p       d       f       tot
   37       -0.007  -0.051   0.004   0.960   0.906
   38       -0.007  -0.051   0.005   0.962   0.909
```

| Spin | Highest filled level (eV) | Lowest empty level (eV) |
| --- | --- | --- |
| 1 | 1.1552 | 3.0720 |
| 2 | 1.1561 | 2.6524 |

The gap is 2.6524 − (1.1561) = 1.4963 eV.

#### r²SCAN+U at U = 4 eV

```
ENCUT = 500
LASPH = True
LMAXMIX = 6
EDIFF = 3.7999999999999995e-05
ISMEAR = 0
SIGMA = 0.03
ISPIN = 2
LDAU = True
LDAUTYPE = 2
LDAUL = -1 -1 -1 -1 -1 3
LDAUU = 0 0 0 0 0 4
LDAUJ = 0 0 0 0 0 0
METAGGA = R2SCAN
ISTART = 1
ICHARG = 0
```

```
DAV:   4    -0.416155434136E+03   -0.36702E-05   -0.60965E-06  1888   0.779E-02    0.461E-02
DAV:   5    -0.416155435122E+03   -0.98558E-06   -0.66637E-06  1864   0.568E-02
   1 F= -.41615544E+03 E0= -.41615544E+03  d E =-.767422E-42  mag=     2.0000

 magnetization (x)
# of ion       s       p       d       f       tot
   37       -0.007  -0.051   0.004   0.978   0.924
   38       -0.007  -0.051   0.005   0.980   0.927
```

| Spin | Highest filled level (eV) | Lowest empty level (eV) |
| --- | --- | --- |
| 1 | 1.1720 | 3.0742 |
| 2 | 1.1712 | 3.0742 |

The gap is 3.0742 − (1.1720) = 1.9022 eV.

#### r²SCAN+U at U = 6 eV

```
DAV:  16    -0.416041062544E+03    0.77796E-03   -0.80868E-04  4592   0.457E-01    0.238E+00
DAV:  17    -0.416041087229E+03   -0.24685E-04   -0.18685E-04  3088   0.828E-02
   1 F= -.41604109E+03 E0= -.41604109E+03  d E =-.270149E-18  mag=     2.0000

 magnetization (x)
# of ion       s       p       d       f       tot
   37       -0.007  -0.051   0.004   0.986   0.933
   38       -0.007  -0.051   0.005   0.988   0.935
```

| Spin | Highest filled level (eV) | Lowest empty level (eV) |
| --- | --- | --- |
| 1 | 1.1664 | 3.0754 |
| 2 | 1.1649 | 3.0752 |

The gap is 3.0752 − (1.1664) = 1.9088 eV.

#### HSE06

```
ENCUT = 500
LASPH = True
LMAXMIX = 6
EDIFF = 0.00015199999999999998
ISMEAR = 0
SIGMA = 0.03
ISPIN = 2
GGA = PE
LHFCALC = True
HFSCREEN = 0.20787
PRECFOCK = Fast
ISTART = 1
ICHARG = 0
```

```
DAV:  10    -0.330215109159E+03   -0.12065E-03   -0.23769E-03  4212   0.108E+00    0.228E+00
DAV:  11    -0.330215085098E+03    0.24061E-04   -0.12758E-03  3588   0.934E-01
   1 F= -.33021509E+03 E0= -.33021509E+03  d E =-.284675E-30  mag=     2.0000

 magnetization (x)
# of ion       s       p       d       f       tot
   37       -0.002  -0.018   0.003   0.982   0.965
   38       -0.002  -0.018   0.004   0.985   0.968
```

| Spin | Highest filled level (eV) | Lowest empty level (eV) |
| --- | --- | --- |
| 1 | 0.5237 | 3.5399 |
| 2 | 0.5237 | 3.5399 |

The gap is 3.5399 − (0.5237) = 3.0162 eV.

The electrons didn't settle at U = 8 eV.

#### The start of HSE06

HSE06 ran beside the scan, and went on from a run at U = 4 eV of its own, which had the same input and ended as follows.

```
DAV:  64    -0.416139024858E+03   -0.21883E-03   -0.47370E-04  4203   0.199E-01    0.385E+00
DAV:  65    -0.416138990026E+03    0.34832E-04   -0.51207E-05  2367   0.453E-01
   1 F= -.41613899E+03 E0= -.41613899E+03  d E =-.189962E-68  mag=     1.9791

 magnetization (x)
# of ion       s       p       d       f       tot
   37       -0.007  -0.051   0.004   0.978   0.924
   38       -0.007  -0.049   0.005   0.979   0.928
```

Its energy differs from the scan's at that U by 0.02 eV per cell, so the two may fill their orbitals differently.

#### Matching

HSE06's gap is 3.0162 eV, and the scan's gaps run from 0.7879 to 1.9088 eV. No two neighbouring runs with a gap and HSE06's spin state lie on either side of it, so the gap fixes no U.

The gap reaches half of HSE06's at U = 2 + 2 × (1.5081 − 1.4963) / (1.9022 − 1.4963) = 2.06 eV. No shell that gets a U is given a lower one, so that the crystal stays clearly an insulator, as it is in HSE06.

Yb's mean moment is 0.9835 μB in HSE06, and 0.9790 and 0.9870 at U = 4 and 6 eV. So U = 4 + 2 × (0.9835 − 0.9790) / (0.9870 − 0.9790) = 5.13 eV. Atom by atom the same working gives 5.00, 5.25, and those that match have a standard deviation of 0.12 eV. The moment changes by 0.0040 μB per eV there, so its last printed digit is worth 0.25 eV. In quadrature these give ± 0.28 eV, which is numerical only.

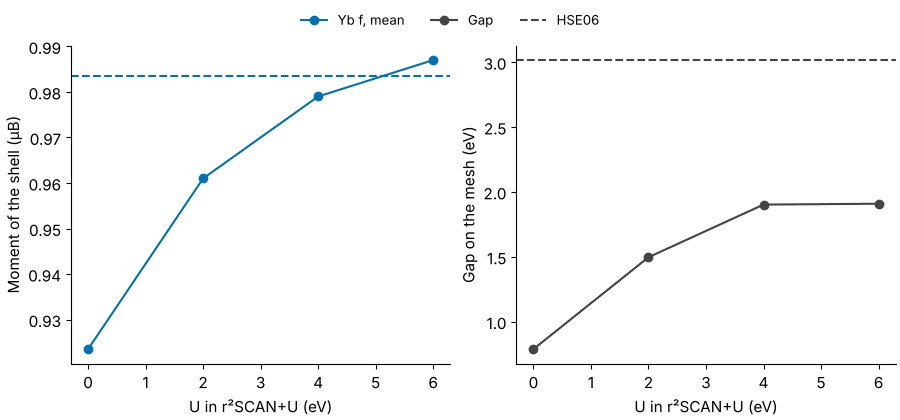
The open shell's moment (left) and the gap (right) in r²SCAN+U against U. The dashed lines are HSE06's values on the same cell and k-mesh.

### Linear response

The exact energy is straight between whole numbers of electrons, and a semilocal functional's is curved. DFT+U assumes that the same should hold for one shell. Linear response measures that curvature. The levels of one atom's shell are lowered by a small amount α, and the shell's electrons N are counted. With the density held the answer is χ₀ = dN/dα, which comes from the orbitals mixing anew, and in a metal also from their refilling. Once the density is self-consistent it is χ, which the electrons' repulsion has made smaller. Then U = 1/χ − 1/χ₀. In VASP the shift is LDAUTYPE = 3, whose LDAUU and LDAUJ lower the two spins' levels. It can't be joined with a U, so the state that answers is plain r²SCAN's. A meta-GGA's potential depends on the kinetic-energy density too, so that is held along with the density. The occupation matrices are held with them, which is why the bare count is read from the table of charges. Only the shifted atom's own answer is inverted, and not the matrix over all sites.

#### Yb (atom 38), in a cell of 38 atoms

The cell is the primitive one, which puts the shifted atom's nearest image 4.96 Å away, and the k-mesh is 3×2×2. The shifted atom is made a species of its own, so these outputs number the ions anew, with it as ion 1. Of the other Yb, ion 38 lies 6.23 Å from it.

The main lines of the ground state's input and its cycles, both from its last start if it needed several, the shell's occupation matrix for each spin, and the charges and moments:

```
ENCUT = 500
LASPH = True
LMAXMIX = 6
EDIFF = 1.14e-05
ISMEAR = 0
SIGMA = 0.03
ISPIN = 2
METAGGA = R2SCAN
LDAU = True
LDAUTYPE = 3
LDAUL = 3 -1 -1 -1 -1 -1 3
LDAUU = 0 0 0 0 0 0 0
LDAUJ = 0 0 0 0 0 0 0
ISTART = 1
ICHARG = 0
```

```
       N       E                     dE             d eps       ncg     rms          rms(c)
DAV:   1    -0.416520348902E+03   -0.41652E+03   -0.51211E-05  5600   0.205E-02    0.108E-02
DAV:   2    -0.416520348979E+03   -0.77431E-07   -0.42950E-06  4456   0.198E-02    0.908E-03
DAV:   3    -0.416520348879E+03    0.10040E-06   -0.13477E-06  3760   0.113E-02    0.103E-02
DAV:   4    -0.416520348984E+03   -0.10518E-06   -0.12603E-06  3696   0.115E-02    0.967E-03
DAV:   5    -0.416520349010E+03   -0.26273E-07   -0.88383E-07  3608   0.102E-02
   1 F= -.41652035E+03 E0= -.41652035E+03  d E =-.263496E-37  mag=     2.0000
```

```
spin component  1
  0.9948 -0.0005 -0.0007  0.0007  0.0005 -0.0005  0.0006
 -0.0005  0.9966  0.0005 -0.0008 -0.0002  0.0001 -0.0012
 -0.0007  0.0005  0.9973 -0.0007  0.0007  0.0003 -0.0013
  0.0007 -0.0008 -0.0007  0.9955  0.0005  0.0005  0.0010
  0.0005 -0.0002  0.0007  0.0005  0.9958  0.0001 -0.0003
 -0.0005  0.0001  0.0003  0.0005  0.0001  0.9954  0.0005
  0.0006 -0.0012 -0.0013  0.0010 -0.0003  0.0005  0.9972
spin component  2
  0.9173  0.0881  0.1357 -0.1324 -0.0156  0.0156 -0.1407
  0.0881  0.8934 -0.1566  0.1528  0.0180 -0.0176  0.1615
  0.1357 -0.1566  0.7542  0.2359  0.0298 -0.0275  0.2490
 -0.1324  0.1528  0.2359  0.7640 -0.0275  0.0279 -0.2430
 -0.0156  0.0180  0.0298 -0.0275  0.9917  0.0034 -0.0300
  0.0156 -0.0176 -0.0275  0.0279  0.0034  0.9911  0.0292
 -0.1407  0.1615  0.2490 -0.2430 -0.0300  0.0292  0.7374
```

```
 total charge
# of ion       s       p       d       f       tot
    1        1.994   5.475   0.367  13.011  20.848
   38        1.994   5.483   0.378  13.013  20.868

 magnetization (x)
# of ion       s       p       d       f       tot
    1       -0.007  -0.050   0.005   0.923   0.871
   38       -0.007  -0.050   0.003   0.924   0.870
```

The two traces add to 6.9726 + 6.0491 = 13.0217 f electrons. The table of charges is a slightly different projection, and has 13.011. A run with the density held has this input, and a self-consistent one ICHARG = 1 in place of 11:

```
ENCUT = 500
LASPH = True
LMAXMIX = 6
EDIFF = 1.14e-05
ISMEAR = 0
SIGMA = 0.03
ISPIN = 2
METAGGA = R2SCAN
LDAU = True
LDAUTYPE = 3
LDAUL = 3 -1 -1 -1 -1 -1 3
LDAUU = 0.2 0.0 0.0 0.0 0.0 0.0 0.0
LDAUJ = 0.2 0.0 0.0 0.0 0.0 0.0 0.0
ISTART = 1
ICHARG = 11
```

With the density held, and LDAUU = 0 and LDAUJ = 0, which should give back the ground state:

```
DAV:   5    -0.416520349275E+03   -0.50215E-07   -0.49922E-07  3512   0.748E-03
DAV:   6    -0.416520349321E+03   -0.45544E-07   -0.45849E-07  3520   0.554E-03
   1 F= -.41652035E+03 E0= -.41652035E+03  d E =-.188005E-33  mag=     2.0000

 total charge
# of ion       s       p       d       f       tot
    1        1.994   5.475   0.367  13.011  20.848
   38        1.994   5.483   0.378  13.013  20.868

 magnetization (x)
# of ion       s       p       d       f       tot
    1       -0.007  -0.050   0.005   0.923   0.871
   38       -0.007  -0.050   0.003   0.924   0.870
```

With the density held, and LDAUU = 0.2 and LDAUJ = 0.2:

```
DAV:   5    -0.419127045137E+03   -0.15112E-06   -0.15129E-06  3528   0.115E-02
DAV:   6    -0.419127045234E+03   -0.96068E-07   -0.96155E-07  3528   0.950E-03
   1 F= -.41912705E+03 E0= -.41912705E+03  d E =-.360063E-36  mag=     2.0000

 total charge
# of ion       s       p       d       f       tot
    1        1.994   5.475   0.367  13.036  20.872
   38        1.994   5.483   0.378  13.013  20.868

 magnetization (x)
# of ion       s       p       d       f       tot
    1       -0.007  -0.050   0.005   0.900   0.848
   38       -0.007  -0.050   0.003   0.924   0.870
```

With the density held, and LDAUU = -0.2 and LDAUJ = -0.2:

```
DAV:   5    -0.413917804184E+03   -0.15218E-06   -0.15207E-06  3520   0.114E-02
DAV:   6    -0.413917804280E+03   -0.95995E-07   -0.95929E-07  3528   0.952E-03
   1 F= -.41391780E+03 E0= -.41391780E+03  d E =-.662041E-28  mag=     2.0000

 total charge
# of ion       s       p       d       f       tot
    1        1.994   5.475   0.367  12.994  20.831
   38        1.994   5.483   0.378  13.013  20.869

 magnetization (x)
# of ion       s       p       d       f       tot
    1       -0.007  -0.050   0.005   0.939   0.886
   38       -0.007  -0.050   0.003   0.924   0.870
```

Self-consistent, with LDAUU = 0.2 and LDAUJ = 0.2:

```
DAV:   9    -0.419125744840E+03    0.20052E-04   -0.60612E-05  7424   0.550E-01    0.205E-01
DAV:  10    -0.419125746016E+03   -0.11768E-05   -0.59746E-05  6704   0.101E-01
   1 F= -.41912575E+03 E0= -.41912575E+03  d E =-.153656E-33  mag=     2.0000

spin component  1
  0.9948 -0.0004 -0.0005  0.0006  0.0005 -0.0004  0.0005
 -0.0004  0.9966  0.0003 -0.0007 -0.0002  0.0000 -0.0010
 -0.0005  0.0003  0.9969 -0.0004  0.0007  0.0002 -0.0010
  0.0006 -0.0007 -0.0004  0.9954  0.0005  0.0006  0.0008
  0.0005 -0.0002  0.0007  0.0005  0.9959  0.0001 -0.0003
 -0.0004  0.0000  0.0002  0.0006  0.0001  0.9955  0.0006
  0.0005 -0.0010 -0.0010  0.0008 -0.0003  0.0006  0.9971
spin component  2
  0.9181  0.0873  0.1341 -0.1313 -0.0155  0.0150 -0.1395
  0.0873  0.8945 -0.1546  0.1514  0.0179 -0.0170  0.1601
  0.1341 -0.1546  0.7579  0.2331  0.0295 -0.0265  0.2461
 -0.1313  0.1514  0.2331  0.7660 -0.0273  0.0270 -0.2410
 -0.0155  0.0179  0.0295 -0.0273  0.9917  0.0033 -0.0298
  0.0150 -0.0170 -0.0265  0.0270  0.0033  0.9913  0.0282
 -0.1395  0.1601  0.2461 -0.2410 -0.0298  0.0282  0.7394
```

The traces are 6.9722 + 6.0589 = 13.0311.

Self-consistent, with LDAUU = -0.2 and LDAUJ = -0.2:

```
DAV:   9    -0.413916972891E+03    0.42151E-04   -0.88679E-05  5944   0.919E-01    0.170E-01
DAV:  10    -0.413916977031E+03   -0.41404E-05   -0.68237E-05  7688   0.381E-01
   1 F= -.41391698E+03 E0= -.41391698E+03  d E =-.254989E-29  mag=     2.0000

spin component  1
  0.9948 -0.0005 -0.0008  0.0007  0.0005 -0.0005  0.0007
 -0.0005  0.9966  0.0006 -0.0009 -0.0002  0.0002 -0.0012
 -0.0008  0.0006  0.9974 -0.0009  0.0006  0.0004 -0.0014
  0.0007 -0.0009 -0.0009  0.9955  0.0005  0.0004  0.0010
  0.0005 -0.0002  0.0006  0.0005  0.9957  0.0001 -0.0003
 -0.0005  0.0002  0.0004  0.0004  0.0001  0.9954  0.0004
  0.0007 -0.0012 -0.0014  0.0010 -0.0003  0.0004  0.9972
spin component  2
  0.9167  0.0888  0.1372 -0.1335 -0.0157  0.0161 -0.1417
  0.0888  0.8925 -0.1583  0.1541  0.0181 -0.0182  0.1627
  0.1372 -0.1583  0.7508  0.2384  0.0301 -0.0285  0.2515
 -0.1335  0.1541  0.2384  0.7622 -0.0277  0.0287 -0.2447
 -0.0157  0.0181  0.0301 -0.0277  0.9916  0.0035 -0.0302
  0.0161 -0.0182 -0.0285  0.0287  0.0035  0.9908  0.0301
 -0.1417  0.1627  0.2515 -0.2447 -0.0302  0.0301  0.7357
```

The traces are 6.9726 + 6.0403 = 13.0129.

With the density held, and LDAUU = 0.1 and LDAUJ = 0.1:

```
DAV:   5    -0.417823077880E+03   -0.91117E-07   -0.90971E-07  3528   0.100E-02
DAV:   6    -0.417823077947E+03   -0.66859E-07   -0.67012E-07  3528   0.794E-03
   1 F= -.41782308E+03 E0= -.41782308E+03  d E =-.514919E-35  mag=     2.0000

 total charge
# of ion       s       p       d       f       tot
    1        1.994   5.475   0.367  13.023  20.859
   38        1.994   5.483   0.378  13.013  20.868

 magnetization (x)
# of ion       s       p       d       f       tot
    1       -0.007  -0.050   0.005   0.913   0.861
   38       -0.007  -0.050   0.003   0.924   0.870
```

With the density held, and LDAUU = -0.1 and LDAUJ = -0.1:

```
DAV:   5    -0.415218644897E+03   -0.89807E-07   -0.89772E-07  3528   0.995E-03
DAV:   6    -0.415218644964E+03   -0.66237E-07   -0.66456E-07  3528   0.791E-03
   1 F= -.41521864E+03 E0= -.41521864E+03  d E =-.317007E-31  mag=     2.0000

 total charge
# of ion       s       p       d       f       tot
    1        1.994   5.475   0.367  13.002  20.838
   38        1.994   5.483   0.378  13.013  20.869

 magnetization (x)
# of ion       s       p       d       f       tot
    1       -0.007  -0.050   0.005   0.932   0.879
   38       -0.007  -0.050   0.003   0.924   0.870
```

Self-consistent, with LDAUU = 0.1 and LDAUJ = 0.1:

```
DAV:   9    -0.417822779402E+03    0.17104E-05   -0.14238E-05  4432   0.847E-02    0.213E-01
DAV:  10    -0.417822774755E+03    0.46471E-05   -0.69585E-06  3968   0.120E-01
   1 F= -.41782277E+03 E0= -.41782277E+03  d E =-.928936E-33  mag=     2.0000

spin component  1
  0.9948 -0.0005 -0.0006  0.0007  0.0006 -0.0004  0.0006
 -0.0005  0.9966  0.0004 -0.0008 -0.0002  0.0001 -0.0011
 -0.0006  0.0004  0.9972 -0.0007  0.0007  0.0003 -0.0012
  0.0007 -0.0008 -0.0007  0.9955  0.0005  0.0006  0.0010
  0.0006 -0.0002  0.0007  0.0005  0.9958  0.0001 -0.0003
 -0.0004  0.0001  0.0003  0.0006  0.0001  0.9954  0.0005
  0.0006 -0.0011 -0.0012  0.0010 -0.0003  0.0005  0.9972
spin component  2
  0.9177  0.0877  0.1349 -0.1319 -0.0156  0.0152 -0.1401
  0.0877  0.8940 -0.1555  0.1522  0.0180 -0.0173  0.1608
  0.1349 -0.1555  0.7561  0.2345  0.0296 -0.0269  0.2476
 -0.1319  0.1522  0.2345  0.7648 -0.0274  0.0274 -0.2421
 -0.0156  0.0180  0.0296 -0.0274  0.9917  0.0034 -0.0299
  0.0152 -0.0173 -0.0269  0.0274  0.0034  0.9912  0.0286
 -0.1401  0.1608  0.2476 -0.2421 -0.0299  0.0286  0.7383
```

The traces are 6.9725 + 6.0538 = 13.0263.

Self-consistent, with LDAUU = -0.1 and LDAUJ = -0.1:

```
DAV:   9    -0.415218423340E+03   -0.51840E-06   -0.18866E-05  5024   0.212E-01    0.190E-01
DAV:  10    -0.415218425807E+03   -0.24670E-05   -0.14269E-05  4584   0.104E-01
   1 F= -.41521843E+03 E0= -.41521843E+03  d E =-.173875E-30  mag=     2.0000

spin component  1
  0.9949 -0.0005 -0.0007  0.0007  0.0006 -0.0005  0.0007
 -0.0005  0.9967  0.0006 -0.0009 -0.0002  0.0002 -0.0012
 -0.0007  0.0006  0.9974 -0.0008  0.0006  0.0004 -0.0014
  0.0007 -0.0009 -0.0008  0.9956  0.0005  0.0005  0.0011
  0.0006 -0.0002  0.0006  0.0005  0.9958  0.0001 -0.0003
 -0.0005  0.0002  0.0004  0.0005  0.0001  0.9955  0.0004
  0.0007 -0.0012 -0.0014  0.0011 -0.0003  0.0004  0.9973
spin component  2
  0.9170  0.0885  0.1364 -0.1330 -0.0157  0.0158 -0.1412
  0.0885  0.8930 -0.1574  0.1535  0.0181 -0.0178  0.1621
  0.1364 -0.1574  0.7526  0.2371  0.0299 -0.0279  0.2502
 -0.1330  0.1535  0.2371  0.7631 -0.0276  0.0283 -0.2439
 -0.0157  0.0181  0.0299 -0.0276  0.9916  0.0035 -0.0301
  0.0158 -0.0178 -0.0279  0.0283  0.0035  0.9909  0.0296
 -0.1412  0.1621  0.2502 -0.2439 -0.0301  0.0296  0.7365
```

The traces are 6.9732 + 6.0447 = 13.0179.

With the density held, and LDAUU = 0.2 and LDAUJ = -0.2:

```
DAV:   5    -0.416706887479E+03   -0.14842E-06   -0.14814E-06  3520   0.115E-02
DAV:   6    -0.416706887573E+03   -0.94133E-07   -0.94346E-07  3528   0.941E-03
   1 F= -.41670689E+03 E0= -.41670689E+03  d E =-.662041E-28  mag=     2.0000

 total charge
# of ion       s       p       d       f       tot
    1        1.994   5.475   0.367  12.996  20.832
   38        1.994   5.483   0.378  13.013  20.869

 magnetization (x)
# of ion       s       p       d       f       tot
    1       -0.007  -0.050   0.005   0.941   0.888
   38       -0.007  -0.050   0.003   0.924   0.870
```

With the density held, and LDAUU = -0.2 and LDAUJ = 0.2:

```
DAV:   5    -0.416337961843E+03   -0.15519E-06   -0.15522E-06  3528   0.114E-02
DAV:   6    -0.416337961940E+03   -0.97509E-07   -0.97738E-07  3528   0.961E-03
   1 F= -.41633796E+03 E0= -.41633796E+03  d E =-.360063E-36  mag=     2.0000

 total charge
# of ion       s       p       d       f       tot
    1        1.994   5.475   0.367  13.034  20.870
   38        1.994   5.483   0.378  13.013  20.868

 magnetization (x)
# of ion       s       p       d       f       tot
    1       -0.007  -0.050   0.005   0.898   0.846
   38       -0.007  -0.050   0.003   0.924   0.870
```

Self-consistent, with LDAUU = 0.2 and LDAUJ = -0.2:

```
DAV:  11    -0.416706426189E+03    0.14423E-04   -0.57657E-06  3872   0.103E-01    0.228E+00
DAV:  12    -0.416706436106E+03   -0.99166E-05   -0.62408E-06  3624   0.512E-02
   1 F= -.41670644E+03 E0= -.41670644E+03  d E =-.104347E-28  mag=     2.0000

spin component  1
  0.9953 -0.0006 -0.0008  0.0008  0.0006 -0.0006  0.0007
 -0.0006  0.9972  0.0006 -0.0009 -0.0002  0.0002 -0.0012
 -0.0008  0.0006  0.9982 -0.0010  0.0007  0.0005 -0.0015
  0.0008 -0.0009 -0.0010  0.9961  0.0005  0.0004  0.0011
  0.0006 -0.0002  0.0007  0.0005  0.9963  0.0000 -0.0002
 -0.0006  0.0002  0.0005  0.0004  0.0000  0.9960  0.0004
  0.0007 -0.0012 -0.0015  0.0011 -0.0002  0.0004  0.9977
spin component  2
  0.9163  0.0889  0.1372 -0.1336 -0.0158  0.0161 -0.1418
  0.0889  0.8921 -0.1583  0.1542  0.0182 -0.0181  0.1627
  0.1372 -0.1583  0.7505  0.2385  0.0301 -0.0284  0.2516
 -0.1336  0.1542  0.2385  0.7615 -0.0277  0.0287 -0.2450
 -0.0158  0.0182  0.0301 -0.0277  0.9912  0.0036 -0.0303
  0.0161 -0.0181 -0.0284  0.0287  0.0036  0.9904  0.0300
 -0.1418  0.1627  0.2516 -0.2450 -0.0303  0.0300  0.7352
```

The traces are 6.9768 + 6.0372 = 13.0140.

Self-consistent, with LDAUU = -0.2 and LDAUJ = 0.2:

```
DAV:   9    -0.416337003592E+03   -0.15318E-04   -0.40808E-05  5608   0.562E-01    0.183E+00
DAV:  10    -0.416336999643E+03    0.39490E-05   -0.83951E-06  4304   0.933E-02
   1 F= -.41633700E+03 E0= -.41633700E+03  d E =-.125423E-33  mag=     2.0000

spin component  1
  0.9942 -0.0004 -0.0004  0.0005  0.0005 -0.0003  0.0005
 -0.0004  0.9958  0.0002 -0.0006 -0.0002  0.0001 -0.0010
 -0.0004  0.0002  0.9960 -0.0003  0.0007  0.0002 -0.0009
  0.0005 -0.0006 -0.0003  0.9947  0.0005  0.0007  0.0008
  0.0005 -0.0002  0.0007  0.0005  0.9952  0.0002 -0.0003
 -0.0003  0.0001  0.0002  0.0007  0.0002  0.9947  0.0006
  0.0005 -0.0010 -0.0009  0.0008 -0.0003  0.0006  0.9964
spin component  2
  0.9185  0.0872  0.1340 -0.1312 -0.0154  0.0150 -0.1393
  0.0872  0.8950 -0.1545  0.1513  0.0179 -0.0170  0.1600
  0.1340 -0.1545  0.7585  0.2329  0.0294 -0.0265  0.2460
 -0.1312  0.1513  0.2329  0.7667 -0.0273  0.0270 -0.2408
 -0.0154  0.0179  0.0294 -0.0273  0.9922  0.0033 -0.0297
  0.0150 -0.0170 -0.0265  0.0270  0.0033  0.9918  0.0283
 -0.1393  0.1600  0.2460 -0.2408 -0.0297  0.0283  0.7401
```

The traces are 6.9670 + 6.0628 = 13.0298.

For shifts of ±0.2 eV, χ₀ = (13.036 − 12.994) / 0.4 = 0.10500 and χ = (13.0311 − 13.0129) / 0.4 = 0.04550 electrons per eV. So U = 1/χ − 1/χ₀ = 21.98 − 9.52 = 12.45 eV, which the rounding of the printed numbers leaves uncertain by 0.21.

The energy falls by Nα + χα²/2, so the last cycles' energies give the same quantities by another road: χ₀ = (2 × (-416.5203493) − (-419.1270452) − (-413.9178043)) / 0.2² = 0.10377, and χ = (2 × (-416.5203490) − (-419.1257460) − (-413.9169770)) / 0.2² = 0.05063. From these U = 10.12 eV.

For shifts of ±0.1 eV, χ₀ = (13.023 − 13.002) / 0.2 = 0.10500 and χ = (13.0263 − 13.0179) / 0.2 = 0.04200 electrons per eV. So U = 1/χ − 1/χ₀ = 23.81 − 9.52 = 14.29 eV, which the rounding of the printed numbers leaves uncertain by 0.47.

The energy falls by Nα + χα²/2, so the last cycles' energies give the same quantities by another road: χ₀ = (2 × (-416.5203493) − (-417.8230779) − (-415.2186450)) / 0.1² = 0.10243, and χ = (2 × (-416.5203490) − (-417.8227748) − (-415.2184258)) / 0.1² = 0.05025. From these U = 10.14 eV.

For Hund's J the two spins are counted apart. With the density held they are half the sum and half the difference of the charge and the moment.

| Run | Lowering of ↑ (eV) | Of ↓ (eV) | ↑ electrons | ↓ electrons |
| --- | --- | --- | --- | --- |
| bare | 0.2 | 0.2 | 6.9680 | 6.0680 |
| bare | -0.2 | -0.2 | 6.9665 | 6.0275 |
| bare | 0.2 | -0.2 | 6.9685 | 6.0275 |
| bare | -0.2 | 0.2 | 6.9660 | 6.0680 |
| screened | 0.2 | 0.2 | 6.9722 | 6.0589 |
| screened | -0.2 | -0.2 | 6.9726 | 6.0403 |
| screened | 0.2 | -0.2 | 6.9768 | 6.0372 |
| screened | -0.2 | 0.2 | 6.9670 | 6.0628 |

Half the sum of the two kinds of shift's slopes is the answer to ↑ alone, and half their difference that to ↓ alone. With a row for each spin that answers and a column for each that is shifted, χ₀ = [[0.0050, -0.0013], [0.0000, 0.1013]] and χ = [[0.0118, -0.0128], [-0.0087, 0.0553]]. Moving the printed numbers at random by their rounding moves J by more than 0.3 eV, so these matrices give none.

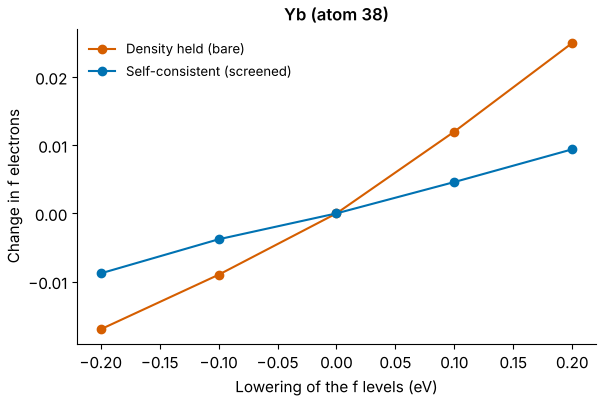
The electrons that one atom's shell gains as its levels are lowered, in the cell of 38 atoms. U is the inverse slope of the screened line less that of the bare one.

#### Results of the linear response

Yb (atom 38) has U = 10.12 eV in the cell of 38 atoms, from the energies, since the counts have too few digits. Its errors are 2.34 eV from the difference between counts and energies, 0.02 eV from halving the shift (by the energies), or 2.34 eV in quadrature.

### The U that is adopted

All of this crystal's polymorphs share one U for each element, so that their results can be compared. It was fixed on polymorph F3, and is rounded to 0.1 eV. Yb takes the U that matches HSE06's moment, as neither the gap nor a linear response had fixed this f shell's own U.

| Element | U (eV) | Fixed by |
| --- | --- | --- |
| Yb | 5.1 | HSE06's moment |

```
```

### Limits

The open shells' moments start parallel. That need not be the lowest spin order, so gaps in another order or on another k-mesh will differ. There is no spin–orbit coupling, and the atoms are held where r²SCAN+rVV10 put them. The runs leave out rVV10. A U belongs to the projectors on which it acts, here those of VASP's Yb_h, and doesn't carry over to another code or another PAW file. An open f shell can have several metastable orbital fillings, which weren't searched, and its moment here is of spin alone. Only the atoms named were shifted. Any other kind of site may answer differently, which the errors leave out. A matched U is a fit to HSE06, and the linear response's is a curvature of r²SCAN's energy, so the two need not agree, and neither's error covers their difference. The response is from one cell only, whose size is untested, for Yb (atom 38). The response's U is taken from the energies, as the counts have too few digits, for Yb (atom 38). The moment on Yb changes by only 0.0040 μB per eV, so it fixes the Hubbard U poorly. The linear response's U for Yb (atom 38) lies above one at which the scan's electrons didn't settle, so it wasn't adopted. HSE06 started from a second run at U = 4 eV, which didn't end at the scan's energy, so the match may compare two fillings of the orbitals. The electrons didn't settle at U = 8 eV.

## Charges and bonding of YbVPSe2NO13 in polymorph F3

Values are for ordering F3-1 (P1) alone. It stands for 100% of this polymorph's weight at 300 K, which includes any orderings that have no DFT of their own.

Bader's analysis divides space at the surfaces across which the electron density has no gradient, so that each nucleus has a basin. The basins were found in the density of all electrons, rebuilt from the projector-augmented waves, with the weights of Yu and Trinkle in critic2. The smooth valence density was then added up in them, since a grid can't resolve the cusps at the nuclei.

The cell has 38 atoms, and these vectors in Å, which fix the axes x, y and z and all fractional coordinates: a₁ = (4.9584, 0.0012, -0.0107); a₂ = (-1.2930, 10.1730, 0.0117); a₃ = (-1.3869, -3.4954, 10.2029). The density is that of r²SCAN+rVV10 in VASP at 600 eV, on a 4×2×2 mesh of k-points, and is tabulated on a grid of 72×150×160 points. A Hubbard U − J of 5.1 eV on the f shell of Yb is added, as calculated in VASP for this composition, chosen within the range tried to match HSE06's moment, and the structure is kept as it was relaxed, without a U and with the relaxation's own spins. The spins are in the lowest collinear order that was found for a cell of 38 atoms, with opposed sublattices.

```
       N       E                     dE             d eps       ncg     rms          rms(c)
DAV:   1    -0.407574811993E+03   -0.40757E+03   -0.62497E-04 11434   0.241E-01    0.118E-01
DAV:   2    -0.407574806432E+03    0.55606E-05   -0.10045E-04  7900   0.107E-01    0.120E-01
DAV:   3    -0.407574806365E+03    0.66797E-07   -0.49621E-05  6736   0.674E-02    0.120E-01
DAV:   4    -0.407574805363E+03    0.10019E-05   -0.26738E-05  6264   0.740E-02    0.110E-01
DAV:   5    -0.407574805682E+03   -0.31857E-06   -0.17017E-05  5760   0.974E-02
   1 F= -.40757481E+03 E0= -.40757481E+03  d E =-.887818E-69  mag=    -0.0000
```

This is critic2's table, with the atoms in order of atomic number. Volumes are in bohr³, each of 0.14818 Å³. The last column has the valence electrons in each basin, and the columns cp, ncp and mult, which label the sites, aren't used. Nor are Pop and Lap, the sums of the whole density and its Laplacian, which the cusps spoil.

```
* Integrated atomic properties
# Integrable properties 1 to 4
# Id   cp   ncp   Name  Z   mult     Volume            Pop             Lap          electrons
  1    1    1      N    7   --   4.01858825E+01  6.01942964E+00  4.41154798E-02  4.02685340E+00
  2    2    2      N    7   --   3.51248515E+01  6.03530750E+00 -2.72015982E-01  4.05210396E+00
  3    3    3      O    8   --   9.45099306E+01  9.01765515E+00 -3.82470527E-02  7.02128637E+00
  4    4    4      O    8   --   1.15179848E+02  8.61339565E+00 -1.03329956E-01  6.56673621E+00
  5    5    5      O    8   --   1.06999910E+02  9.33524883E+00 -9.81279415E-02  7.36137492E+00
  6    6    6      O    8   --   1.00064185E+02  8.98771779E+00  2.49222201E-01  6.98687173E+00
  7    7    7      O    8   --   1.02519922E+02  8.81629501E+00  1.42482693E+00  6.82557982E+00
  8    8    8      O    8   --   1.18623748E+02  9.48237190E+00 -2.91149828E-01  7.46764943E+00
  9    9    9      O    8   --   8.89869611E+01  9.15050623E+00 -4.64893473E-02  7.04808888E+00
  10   10   10     O    8   --   9.72176091E+01  8.64521506E+00  2.79532065E-01  6.64980889E+00
  11   11   11     O    8   --   1.19432646E+02  9.46874170E+00 -3.00490917E+00  7.48609782E+00
  12   12   12     O    8   --   9.68081144E+01  9.31694000E+00 -1.15231385E-01  7.34117238E+00
  13   13   13     O    8   --   1.20996796E+02  9.23621882E+00 -3.42109806E+00  7.14449201E+00
  14   14   14     O    8   --   1.04861965E+02  9.08107453E+00 -7.48825609E-01  7.06710569E+00
  15   15   15     O    8   --   1.08065209E+02  8.60226673E+00 -5.37512992E-01  6.55971554E+00
  16   16   16     O    8   --   1.13405563E+02  9.09792318E+00  1.43467199E-01  7.07011364E+00
  17   17   17     O    8   --   9.51742865E+01  8.49425350E+00  3.43064041E-01  6.53753010E+00
  18   18   18     O    8   --   1.15338594E+02  9.34908193E+00 -1.30064000E+00  7.36685207E+00
  19   19   19     O    8   --   8.39586597E+01  9.01485128E+00  1.33319431E+00  7.04827446E+00
  20   20   20     O    8   --   1.06526790E+02  9.08857280E+00 -4.28561497E-02  7.09150498E+00
  21   21   21     O    8   --   1.11073658E+02  9.49611449E+00 -5.44090889E-01  7.48689618E+00
  22   22   22     O    8   --   8.81814104E+01  9.09797944E+00  5.96657490E-01  7.11898172E+00
  23   23   23     O    8   --   8.50884307E+01  8.63106378E+00 -9.34328710E-01  6.64311505E+00
  24   24   24     O    8   --   8.74624695E+01  9.36301986E+00 -1.47439948E-01  7.36629654E+00
  25   25   25     O    8   --   9.60670197E+01  9.34286593E+00  1.24717209E-01  7.35762535E+00
  26   26   26     O    8   --   1.00992137E+02  9.17085449E+00  7.31806862E+00  7.12138907E+00
  27   27   27     O    8   --   1.06237045E+02  8.82996608E+00 -4.44516906E+00  6.70306051E+00
  28   28   28     O    8   --   1.13393957E+02  8.60130471E+00  4.58610027E+00  6.59015922E+00
  29   29   29     P    15  --   2.08062672E+01  1.09180584E+01  3.36583050E-01  1.25578461E+00
  30   30   30     P    15  --   2.05679786E+01  1.30696991E+01  4.77390879E+00  1.23048195E+00
  31   31   31     V    23  --   4.29209568E+01  1.99131351E+01 -9.23255556E-01  1.06227682E+01
  32   32   32     V    23  --   4.49782118E+01  2.29310254E+01 -7.97827760E-01  1.06889265E+01
  33   33   33     Se   34  --   1.01416315E+02  3.11301143E+01  8.44135414E-03  3.91191273E+00
  34   34   34     Se   34  --   9.96338904E+01  3.04756688E+01 -2.36600239E-01  3.93677398E+00
  35   35   35     Se   34  --   1.01276767E+02  3.05074915E+01  4.42673964E-01  3.91130949E+00
  36   36   36     Se   34  --   1.22582806E+02  3.18719919E+01  2.04902328E-01  3.94477326E+00
  37   37   37     Yb   70  --   8.44610256E+01  6.51098144E+01  3.45331085E+00  2.16910611E+01
  38   38   38     Yb   70  --   8.20175814E+01  7.19476262E+01 -7.61364054E+00  2.16994706E+01
------------------------------------------------------------------------------------------------
  Sum                            3.47313940E+03  5.75260861E+02 -8.68105587E-12  2.73999998E+02
```

critic2 took 6.2 s, reading the grids included, with 16 threads (AMD EPYC).

The basins hold 274.000 of the cell's 274 valence electrons, and fill 514.67 of its 514.67 Å³. An atom's charge is the valence count that the calculation gives it, less the electrons N in its basin. Its radius is that of a sphere of the basin's volume.

The moments are sums of VASP's spin density in soft-edged spheres round the atoms, as large as can be without overlapping (radii Yb 0.97 Å). They miss the spin between the spheres, so they can lie below VASP's projected moments.

| Site | Atoms | Fractional position | Valence | N | Charge (e) | Volume (Å³) | Radius (Å) | Moment in a sphere (μB) |
| --- | --- | --- | --- | --- | --- | --- | --- | --- |
| Yb1 | 1 | 0.699 0.132 0.508 | 24 | 21.691 | +2.309 | 12.52 | 1.44 | +0.99 |
| Yb2 | 1 | 0.025 0.613 0.061 | 24 | 21.700 | +2.300 | 12.15 | 1.43 | -0.99 |
| V1 | 1 | 0.936 0.833 0.602 | 13 | 10.623 | +2.377 | 6.36 | 1.15 | 0.00 |
| V2 | 1 | 0.209 0.198 0.012 | 13 | 10.689 | +2.311 | 6.67 | 1.17 | 0.00 |
| P1 | 1 | 0.369 0.783 0.413 | 5 | 1.256 | +3.744 | 3.08 | 0.90 | 0.00 |
| P2 | 1 | 0.680 0.273 0.857 | 5 | 1.230 | +3.769 | 3.05 | 0.90 | 0.00 |
| Se1 | 1 | 0.736 0.136 0.164 | 6 | 3.912 | +2.088 | 15.03 | 1.53 | 0.00 |
| Se2 | 1 | 0.801 0.577 0.735 | 6 | 3.937 | +2.063 | 14.76 | 1.52 | 0.00 |
| Se3 | 1 | 0.507 0.833 0.810 | 6 | 3.911 | +2.089 | 15.01 | 1.53 | 0.00 |
| Se4 | 1 | 0.491 0.494 0.237 | 6 | 3.945 | +2.055 | 18.16 | 1.63 | 0.00 |
| N1 | 1 | 0.244 0.288 0.525 | 5 | 4.027 | +0.973 | 5.95 | 1.12 | 0.00 |
| N2 | 1 | 0.572 0.777 0.096 | 5 | 4.052 | +0.948 | 5.20 | 1.08 | 0.00 |
| O1 | 1 | 0.293 0.882 0.703 | 6 | 7.021 | -1.021 | 14.00 | 1.50 | 0.00 |
| O2 | 1 | 0.052 0.347 0.562 | 6 | 6.567 | -0.567 | 17.07 | 1.60 | 0.00 |
| O3 | 1 | 0.089 0.754 0.453 | 6 | 7.361 | -1.361 | 15.86 | 1.56 | 0.00 |
| O4 | 1 | 0.473 0.650 0.739 | 6 | 6.987 | -0.987 | 14.83 | 1.52 | 0.00 |
| O5 | 1 | 0.913 0.982 0.582 | 6 | 6.826 | -0.826 | 15.19 | 1.54 | 0.00 |
| O6 | 1 | 0.444 0.927 0.410 | 6 | 7.468 | -1.468 | 17.58 | 1.61 | 0.00 |
| O7 | 1 | 0.806 0.885 0.769 | 6 | 7.048 | -1.048 | 13.19 | 1.47 | 0.00 |
| O8 | 1 | 0.206 0.156 0.493 | 6 | 6.650 | -0.650 | 14.41 | 1.51 | 0.00 |
| O9 | 1 | 0.671 0.221 0.710 | 6 | 7.486 | -1.486 | 17.70 | 1.62 | 0.00 |
| O10 | 1 | 0.587 0.743 0.505 | 6 | 7.341 | -1.341 | 14.35 | 1.51 | 0.00 |
| O11 | 1 | 0.720 0.160 0.320 | 6 | 7.144 | -1.144 | 17.93 | 1.62 | 0.00 |
| O12 | 1 | 0.930 0.641 0.628 | 6 | 7.067 | -1.067 | 15.54 | 1.55 | 0.00 |
| O13 | 1 | 0.471 0.349 0.519 | 6 | 6.560 | -0.560 | 16.01 | 1.56 | 0.00 |
| O14 | 1 | 0.057 0.225 0.176 | 6 | 7.070 | -1.070 | 16.81 | 1.59 | 0.00 |
| O15 | 1 | 0.383 0.842 0.123 | 6 | 6.537 | -0.537 | 14.10 | 1.50 | 0.00 |
| O16 | 1 | 0.384 0.241 0.884 | 6 | 7.367 | -1.367 | 17.09 | 1.60 | 0.00 |
| O17 | 1 | 0.547 0.264 0.136 | 6 | 7.048 | -1.048 | 12.44 | 1.44 | 0.00 |
| O18 | 1 | 0.786 0.555 0.206 | 6 | 7.091 | -1.091 | 15.79 | 1.56 | 0.00 |
| O19 | 1 | 0.795 0.427 0.915 | 6 | 7.487 | -1.487 | 16.46 | 1.58 | 0.00 |
| O20 | 1 | 0.259 0.442 0.096 | 6 | 7.119 | -1.119 | 13.07 | 1.46 | 0.00 |
| O21 | 1 | 0.512 0.650 0.023 | 6 | 6.643 | -0.643 | 12.61 | 1.44 | 0.00 |
| O22 | 1 | 0.348 0.675 0.273 | 6 | 7.366 | -1.366 | 12.96 | 1.46 | 0.00 |
| O23 | 1 | 0.860 0.189 0.922 | 6 | 7.358 | -1.358 | 14.24 | 1.50 | 0.00 |
| O24 | 1 | 0.987 0.678 0.881 | 6 | 7.121 | -1.121 | 14.97 | 1.53 | 0.00 |
| O25 | 1 | 0.222 0.039 0.981 | 6 | 6.703 | -0.703 | 15.74 | 1.55 | 0.00 |
| O26 | 1 | 0.823 0.827 0.140 | 6 | 6.590 | -0.590 | 16.80 | 1.59 | 0.00 |

For an error bar the charges were found again in r²SCAN+U with lighter settings: 500 eV, a 2×1×1 mesh, a grid of 60×128×128 points and no rVV10.

```
* Integrated atomic properties
# Integrable properties 1 to 4
# Id   cp   ncp   Name  Z   mult     Volume            Pop             Lap          electrons
  1    1    1      N    7   --   4.01678773E+01  6.00814612E+00  5.15800921E-01  4.01187312E+00
  2    2    2      N    7   --   3.51764005E+01  6.00971364E+00  8.96042794E-01  4.04419242E+00
  3    3    3      O    8   --   9.45921486E+01  9.03206347E+00  4.68031766E-01  7.01971463E+00
  4    4    4      O    8   --   1.14792670E+02  8.57931139E+00 -6.04706406E+00  6.57206934E+00
  5    5    5      O    8   --   1.06005695E+02  9.31885330E+00 -1.62793091E-01  7.35493875E+00
  6    6    6      O    8   --   1.00177430E+02  8.91544236E+00  1.76135838E+00  6.98808211E+00
  7    7    7      O    8   --   1.02635535E+02  8.76710071E+00 -5.38193570E+01  6.81991219E+00
  8    8    8      O    8   --   1.18853746E+02  9.39322847E+00  3.73603181E+00  7.46355267E+00
  9    9    9      O    8   --   8.90253593E+01  8.99383135E+00 -4.69706991E+00  7.04678749E+00
  10   10   10     O    8   --   9.72248457E+01  8.67586688E+00 -9.27434844E+01  6.65450294E+00
  11   11   11     O    8   --   1.18837077E+02  9.48408128E+00  3.30925376E+01  7.47674283E+00
  12   12   12     O    8   --   9.65125187E+01  9.30717831E+00 -1.24994204E+00  7.33607909E+00
  13   13   13     O    8   --   1.20384560E+02  9.14151404E+00  1.26038037E+02  7.13990291E+00
  14   14   14     O    8   --   1.05862238E+02  9.06844944E+00  3.94067814E+00  7.06550100E+00
  15   15   15     O    8   --   1.07929932E+02  8.49373126E+00  1.91635009E+01  6.56613095E+00
  16   16   16     O    8   --   1.13349714E+02  8.99497697E+00  3.22032353E-01  7.06904114E+00
  17   17   17     O    8   --   9.52485824E+01  8.60246132E+00 -1.08245324E+00  6.54193709E+00
  18   18   18     O    8   --   1.14978545E+02  9.50247086E+00  3.63297074E+00  7.36101326E+00
  19   19   19     O    8   --   8.42872461E+01  9.01201558E+00 -9.67786856E-01  7.04954505E+00
  20   20   20     O    8   --   1.06507400E+02  9.12607404E+00 -3.78405402E+00  7.08952714E+00
  21   21   21     O    8   --   1.11128358E+02  9.44572858E+00  6.13515147E+00  7.48152889E+00
  22   22   22     O    8   --   8.83523898E+01  9.04213380E+00 -2.22229919E-01  7.11806895E+00
  23   23   23     O    8   --   8.49006340E+01  8.69940649E+00  3.69173525E+00  6.64519251E+00
  24   24   24     O    8   --   8.72619159E+01  9.37761593E+00  1.79781549E+00  7.36249189E+00
  25   25   25     O    8   --   9.59814702E+01  9.33991630E+00  1.01423094E+01  7.35272196E+00
  26   26   26     O    8   --   1.00593467E+02  9.13032410E+00  2.51762739E+00  7.11865748E+00
  27   27   27     O    8   --   1.06177125E+02  8.64291963E+00 -3.71589511E-01  6.69726607E+00
  28   28   28     O    8   --   1.13318039E+02  8.60239341E+00  5.12068853E-02  6.59312969E+00
  29   29   29     P    15  --   2.11589478E+01  1.22010264E+01 -3.62704628E+00  1.27604179E+00
  30   30   30     P    15  --   2.08929452E+01  1.13655264E+01  4.54167638E-01  1.25183062E+00
  31   31   31     V    23  --   4.30660376E+01  2.02889809E+01 -4.35765248E-01  1.06302887E+01
  32   32   32     V    23  --   4.51835767E+01  1.93296432E+01 -4.58014749E-01  1.06983161E+01
  33   33   33     Se   34  --   1.01633738E+02  3.09405725E+01 -3.66355806E+01  3.91520375E+00
  34   34   34     Se   34  --   9.99497884E+01  4.24351571E+01 -1.00114009E+01  3.94159544E+00
  35   35   35     Se   34  --   1.00956447E+02  3.02589091E+01 -3.55496156E+00  3.91108478E+00
  36   36   36     Se   34  --   1.22708511E+02  3.04203173E+01  7.56700139E-01  3.94613039E+00
  37   37   37     Yb   70  --   8.46263308E+01  4.10260904E+02  3.76715521E+00  2.16902332E+01
  38   38   38     Yb   70  --   8.21689524E+01  6.13558657E+01 -3.10124038E+00  2.16988703E+01
  39    --   --    ??   --  --   1.73050756E-01  1.77183486E-04  2.97304620E-02  1.77190506E-04
  40    --   --    ??   --  --   3.58155026E-01  1.21803484E-04  6.12123807E-02  1.21799456E-04
------------------------------------------------------------------------------------------------
  Sum                            3.47313940E+03  9.15564150E+02  4.34656339E-11  2.73999998E+02
```

critic2 took 3.0 s, reading the grids included, with 16 threads (AMD EPYC).

Then they were found with those settings in the hybrid HSE06, with no U.

```
       N       E                     dE             d eps       ncg     rms          rms(c)
DAV:   1    -0.330325829275E+03   -0.33033E+03   -0.48989E+00  2200   0.268E+01    0.182E+01
DAV:   2    -0.330266477882E+03    0.59351E-01   -0.84605E-01  2360   0.108E+01    0.196E+01
DAV:   3    -0.330305013804E+03   -0.38536E-01   -0.30276E-01  2416   0.469E+00    0.165E+01
DAV:   4    -0.330292556746E+03    0.12457E-01   -0.78977E-02  2400   0.224E+00    0.134E+01
DAV:   5    -0.330295195690E+03   -0.26389E-02   -0.24321E-02  2376   0.116E+00    0.974E+00
DAV:   6    -0.330292626149E+03    0.25695E-02   -0.52083E-03  1328   0.820E-01    0.752E+00
DAV:   7    -0.330292070774E+03    0.55538E-03   -0.36711E-03  1248   0.542E-01    0.568E+00
DAV:   8    -0.330291689842E+03    0.38093E-03   -0.16015E-03   984   0.500E-01    0.425E+00
DAV:   9    -0.330291547111E+03    0.14273E-03   -0.11878E-03   832   0.393E-01    0.318E+00
DAV:  10    -0.330291486664E+03    0.60447E-04   -0.49293E-04   704   0.365E-01    0.238E+00
DAV:  11    -0.330291478168E+03    0.84968E-05   -0.48928E-04   704   0.321E-01    0.178E+00
DAV:  12    -0.330291505462E+03   -0.27295E-04   -0.42910E-04   704   0.308E-01    0.132E+00
DAV:  13    -0.330291549917E+03   -0.44455E-04   -0.42610E-04   720   0.290E-01    0.974E-01
DAV:  14    -0.330291597178E+03   -0.47261E-04   -0.34091E-04   704   0.269E-01
   1 F= -.33029160E+03 E0= -.33029160E+03  d E =-.264303E-30  mag=    -0.0000
```

```
* Integrated atomic properties
# Integrable properties 1 to 4
# Id   cp   ncp   Name  Z   mult     Volume            Pop             Lap          electrons
  1    1    1      N    7   --   3.97798804E+01  5.99743494E+00  4.25883651E-01  4.00129799E+00
  2    2    2      N    7   --   3.48767087E+01  5.99890325E+00  1.00165780E+00  4.03352071E+00
  3    3    3      O    8   --   9.50453582E+01  9.05994768E+00  4.90482672E-01  7.04689919E+00
  4    4    4      O    8   --   1.15400126E+02  8.58609430E+00 -5.89253410E+00  6.57878390E+00
  5    5    5      O    8   --   1.06017060E+02  9.32879648E+00 -1.64294108E-01  7.36481202E+00
  6    6    6      O    8   --   1.00710054E+02  8.94101381E+00  1.22809584E+00  7.01317736E+00
  7    7    7      O    8   --   1.02567722E+02  8.77382825E+00 -4.43700338E+01  6.82657130E+00
  8    8    8      O    8   --   1.18880093E+02  9.40023957E+00  3.89789975E+00  7.47049724E+00
  9    9    9      O    8   --   8.92599073E+01  9.01782039E+00 -4.37521215E+00  7.07040410E+00
  10   10   10     O    8   --   9.74981385E+01  8.68470354E+00 -8.30579577E+01  6.66333120E+00
  11   11   11     O    8   --   1.18773482E+02  9.49237956E+00  3.53330853E+01  7.48482576E+00
  12   12   12     O    8   --   9.65572318E+01  9.31899723E+00 -1.72786102E+00  7.34784414E+00
  13   13   13     O    8   --   1.20626477E+02  9.16073510E+00  1.16087081E+02  7.15890094E+00
  14   14   14     O    8   --   1.06233001E+02  9.09213585E+00  4.24848142E+00  7.08866913E+00
  15   15   15     O    8   --   1.08305097E+02  8.50080503E+00  2.02030374E+01  6.57309574E+00
  16   16   16     O    8   --   1.13743257E+02  9.01878070E+00  4.63989206E-01  7.09251209E+00
  17   17   17     O    8   --   9.54853761E+01  8.60859337E+00 -1.07475344E+00  6.54825407E+00
  18   18   18     O    8   --   1.15208590E+02  9.51382699E+00  3.59723427E+00  7.37223849E+00
  19   19   19     O    8   --   8.46496393E+01  9.04314812E+00 -7.86228547E-01  7.08012754E+00
  20   20   20     O    8   --   1.06976265E+02  9.14459317E+00 -4.08629857E+00  7.10758125E+00
  21   21   21     O    8   --   1.11222435E+02  9.45282613E+00  5.87219828E+00  7.48840764E+00
  22   22   22     O    8   --   8.84789730E+01  9.06021929E+00 -1.86647708E-01  7.13556567E+00
  23   23   23     O    8   --   8.50903402E+01  8.70657159E+00  4.08838398E+00  6.65226625E+00
  24   24   24     O    8   --   8.73614871E+01  9.38944804E+00  1.80764858E+00  7.37419776E+00
  25   25   25     O    8   --   9.60645787E+01  9.35393400E+00  7.77706271E+00  7.36653119E+00
  26   26   26     O    8   --   1.01037302E+02  9.15099357E+00  2.55759409E+00  7.13898784E+00
  27   27   27     O    8   --   1.06150357E+02  8.64813532E+00 -3.61382423E-01  6.70266335E+00
  28   28   28     O    8   --   1.13941247E+02  8.61023025E+00  5.99222490E-02  6.60113265E+00
  29   29   29     P    15  --   2.11648535E+01  1.22117926E+01 -3.64786109E+00  1.28657297E+00
  30   30   30     P    15  --   2.09280341E+01  1.13776799E+01  4.42671164E-01  1.26375465E+00
  31   31   31     V    23  --   4.27907748E+01  2.02168157E+01 -4.04190904E-01  1.05581852E+01
  32   32   32     V    23  --   4.49015183E+01  1.92627139E+01 -4.86445120E-01  1.06313849E+01
  33   33   33     Se   34  --   1.00476516E+02  3.09018910E+01 -3.52368620E+01  3.87741382E+00
  34   34   34     Se   34  --   9.86753863E+01  4.23892251E+01 -9.59049441E+00  3.89648033E+00
  35   35   35     Se   34  --   1.00002570E+02  3.02164949E+01 -3.68478430E+00  3.86975136E+00
  36   36   36     Se   34  --   1.21558636E+02  3.03710123E+01  7.97354737E-01  3.89772697E+00
  37   37   37     Yb   70  --   8.42567439E+01  4.10233055E+02 -8.31282160E+00  2.16635003E+01
  38   38   38     Yb   70  --   8.18745697E+01  6.13281598E+01 -3.02471137E+00  2.16718534E+01
  39    --   --    ??   --  --   1.69195469E-01  1.58663537E-04  2.83726595E-02  1.59209457E-04
  40    --   --    ??   --  --   4.00415998E-01  1.16289664E-04  6.32380277E-02  1.17892230E-04
------------------------------------------------------------------------------------------------
  Sum                            3.47313940E+03  9.15564250E+02  1.30710720E-11  2.73999998E+02
```

The error bar is the root of the sum of the squares of the two changes in each element's mean. It covers the settings and the choice between these two functionals, and not the choice of how to divide space.

| Element | First run (e) | Lighter settings (e) | HSE06 (e) | ± |
| --- | --- | --- | --- | --- |
| Yb | +2.305 | +2.305 | +2.332 | 0.027 |
| V | +2.344 | +2.336 | +2.405 | 0.070 |
| P | +3.757 | +3.736 | +3.725 | 0.024 |
| Se | +2.074 | +2.072 | +2.115 | 0.043 |
| N | +0.960 | +0.972 | +0.983 | 0.016 |
| O | -1.040 | -1.038 | -1.052 | 0.014 |

Hirshfeld's rule divides space otherwise. It shares the density at each point among the atoms in proportion to their free, neutral densities, and usually gives smaller charges. Here it was applied to the smooth valence density of the first run.

```
* Integrated atomic properties
# Integrable properties 1 to 4
# Id   cp   ncp   Name  Z   mult     Volume            Pop             Lap          electrons
  1    1    1      N    7   --   6.57825858E+01  6.70938418E+00  2.03408249E+00  4.72333672E+00
  2    2    2      N    7   --   5.42225118E+01  6.72009010E+00  1.99034723E+00  4.74314530E+00
  3    3    3      O    8   --   6.25736341E+01  8.21770623E+00 -2.05751387E+00  6.20733295E+00
  4    4    4      O    8   --   8.58442583E+01  8.20836425E+00 -1.34614655E+00  6.15999444E+00
  5    5    5      O    8   --   6.53109133E+01  8.22645790E+00 -2.38300164E+00  6.24485659E+00
  6    6    6      O    8   --   7.06519261E+01  8.21531387E+00 -2.02274306E+00  6.19295811E+00
  7    7    7      O    8   --   6.75066664E+01  8.24678552E+00 -1.54185482E+00  6.25869606E+00
  8    8    8      O    8   --   6.83473331E+01  8.33152548E+00 -2.37735460E+00  6.30760943E+00
  9    9    9      O    8   --   6.19918919E+01  8.34474788E+00 -2.01336800E+00  6.22672940E+00
  10   10   10     O    8   --   6.99118843E+01  8.16544605E+00 -1.58782883E+00  6.16944318E+00
  11   11   11     O    8   --   6.75119948E+01  8.32829118E+00 -2.39095823E+00  6.33706764E+00
  12   12   12     O    8   --   6.17005186E+01  8.22579600E+00 -2.39575528E+00  6.24294231E+00
  13   13   13     O    8   --   7.35147078E+01  8.41788425E+00 -1.95448506E+00  6.30919978E+00
  14   14   14     O    8   --   7.20654956E+01  8.28173837E+00 -1.91693454E+00  6.25066964E+00
  15   15   15     O    8   --   8.43802142E+01  8.19946846E+00 -1.33825961E+00  6.15493401E+00
  16   16   16     O    8   --   7.30870408E+01  8.30413070E+00 -1.97363106E+00  6.26186017E+00
  17   17   17     O    8   --   7.67715002E+01  8.10854646E+00 -1.27890158E+00  6.14997368E+00
  18   18   18     O    8   --   6.71982307E+01  8.24146653E+00 -2.41993217E+00  6.25223125E+00
  19   19   19     O    8   --   5.75225329E+01  8.21301377E+00 -2.17933265E+00  6.23400780E+00
  20   20   20     O    8   --   6.94509508E+01  8.28844081E+00 -1.90055620E+00  6.27343928E+00
  21   21   21     O    8   --   6.31868614E+01  8.34825863E+00 -2.44916481E+00  6.33035954E+00
  22   22   22     O    8   --   5.93432304E+01  8.25495646E+00 -2.15361425E+00  6.26122251E+00
  23   23   23     O    8   --   6.50357663E+01  8.16410913E+00 -1.55350025E+00  6.17525977E+00
  24   24   24     O    8   --   5.51596793E+01  8.23724461E+00 -2.64290109E+00  6.22839898E+00
  25   25   25     O    8   --   5.91332324E+01  8.23774552E+00 -2.47198143E+00  6.24597333E+00
  26   26   26     O    8   --   6.78735871E+01  8.38440801E+00 -1.93520288E+00  6.31942636E+00
  27   27   27     O    8   --   7.78700277E+01  8.37683039E+00 -1.17080767E+00  6.25127402E+00
  28   28   28     O    8   --   8.28627525E+01  8.18200380E+00 -1.37372765E+00  6.16936428E+00
  29   29   29     P    15  --   1.17728807E+02  1.41724206E+01  6.13879649E+00  4.54811524E+00
  30   30   30     P    15  --   1.23711469E+02  1.63527351E+01  6.13994775E+00  4.55213097E+00
  31   31   31     V    23  --   1.36239869E+02  2.17421953E+01  5.25241950E+00  1.24369327E+01
  32   32   32     V    23  --   1.37835530E+02  2.47368697E+01  5.01670270E+00  1.24777223E+01
  33   33   33     Se   34  --   1.62214616E+02  3.26427066E+01  3.48153407E+00  5.47766242E+00
  34   34   34     Se   34  --   1.56410878E+02  3.19654672E+01  3.55615802E+00  5.47492478E+00
  35   35   35     Se   34  --   1.49169522E+02  3.19812907E+01  3.50273680E+00  5.43432339E+00
  36   36   36     Se   34  --   1.74662613E+02  3.33033535E+01  3.38933296E+00  5.42532142E+00
  37   37   37     Yb   70  --   2.20624582E+02  6.66492524E+01  5.08013021E+00  2.32201143E+01
  38   38   38     Yb   70  --   1.88729586E+02  7.35344155E+01  5.24726957E+00  2.32710443E+01
------------------------------------------------------------------------------------------------
  Sum                            3.47313940E+03  5.75260861E+02 -3.77538001E-10  2.73999998E+02
```

critic2 took 9.1 s, reading the grids included, with 16 threads (AMD EPYC).

| Element | Valence | Mean N | Hirshfeld charge (e) | Bader charge (e) |
| --- | --- | --- | --- | --- |
| Yb | 24 | 23.246 | +0.754 | +2.305 |
| V | 13 | 12.457 | +0.543 | +2.344 |
| P | 5 | 4.550 | +0.450 | +3.757 |
| Se | 6 | 5.453 | +0.547 | +2.074 |
| N | 5 | 4.733 | +0.267 | +0.960 |
| O | 6 | 6.239 | -0.239 | -1.040 |

The nominal charges are oxidation states that were assumed with the composition, and not calculated, so they need not be this structure's. Against them the mean Bader charges are Yb +2.30 for +3 (77%), V +2.34 for +5 (47%), P +3.76 for +5 (75%), Se +2.07 for +4 (52%), N +0.96 for +5 (19%) and O -1.04 for -2 (52%).

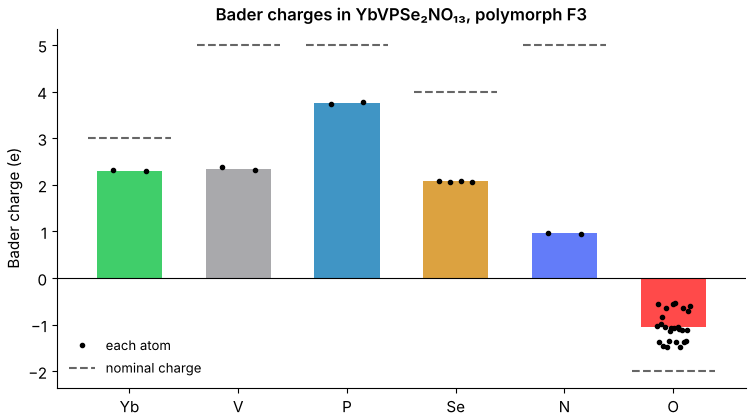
The Bader charge of each atom (dots) and each element's mean (bars), with the assumed nominal charges (dashed).

Neighbours are pairs with no third atom in the sphere that they span, and within 1.2 times either atom's nearest distance, with each distance scaled by the two covalent radii. A contact with under a fifth of the density of the densest one between the same elements is left out, as is one whose line dips twice. Along each pair's straight line the density of all electrons was interpolated, and its least value found. That lies close to the bond critical point of an unbent bond. It is low where closed shells touch, and higher where electrons are shared. Its place divides the distance into two radii.

| Pair | Distance (Å) | In the cell | Least density (e/Å³) | First radius (Å) | Second radius (Å) |
| --- | --- | --- | --- | --- | --- |
| N1–O13 | 1.234 | 1 | 3.430 | 0.58 | 0.65 |
| N2–O15 | 1.234 | 1 | 3.432 | 0.58 | 0.65 |
| N1–O2 | 1.240 | 1 | 3.385 | 0.58 | 0.66 |
| N2–O26 | 1.252 | 1 | 3.289 | 0.59 | 0.66 |
| N2–O21 | 1.274 | 1 | 3.123 | 0.60 | 0.68 |
| N1–O8 | 1.281 | 1 | 3.082 | 0.61 | 0.67 |
| P1–O6 | 1.497 | 1 | 1.638 | 0.61 | 0.88 |
| P2–O9 | 1.510 | 1 | 1.588 | 0.62 | 0.89 |
| P2–O19 | 1.512 | 1 | 1.582 | 0.62 | 0.89 |
| P1–O3 | 1.529 | 1 | 1.519 | 0.61 | 0.92 |
| P1–O10 | 1.546 | 1 | 1.468 | 0.62 | 0.93 |
| P2–O16 | 1.548 | 1 | 1.450 | 0.62 | 0.93 |
| P2–O23 | 1.562 | 1 | 1.397 | 0.62 | 0.94 |
| P1–O22 | 1.573 | 1 | 1.382 | 0.63 | 0.94 |
| Se4–O18 | 1.637 | 1 | 1.627 | 0.79 | 0.85 |
| Se1–O11 | 1.649 | 1 | 1.582 | 0.79 | 0.86 |
| Se2–O12 | 1.653 | 1 | 1.580 | 0.79 | 0.86 |
| Se3–O7 | 1.676 | 1 | 1.501 | 0.80 | 0.87 |
| Se2–O24 | 1.683 | 1 | 1.489 | 0.81 | 0.88 |
| Se4–O20 | 1.689 | 1 | 1.490 | 0.81 | 0.88 |
| Se1–O14 | 1.700 | 1 | 1.444 | 0.82 | 0.88 |
| Se3–O1 | 1.702 | 1 | 1.408 | 0.82 | 0.89 |
| Se3–O4 | 1.771 | 1 | 1.242 | 0.85 | 0.92 |
| Se1–O17 | 1.777 | 1 | 1.220 | 0.85 | 0.92 |
| Se2–O4 | 1.878 | 1 | 0.978 | 0.92 | 0.96 |
| Se4–O22 | 2.015 | 1 | 0.716 | 0.99 | 1.03 |
| V2–O25 | 1.579 | 1 | 1.986 | 0.82 | 0.76 |
| V1–O5 | 1.620 | 1 | 1.732 | 0.84 | 0.78 |
| V2–O23 | 1.848 | 1 | 0.882 | 0.92 | 0.92 |
| V2–O16 | 1.865 | 1 | 0.856 | 0.93 | 0.93 |
| V1–O10 | 1.873 | 1 | 0.846 | 0.94 | 0.94 |
| V1–O3 | 1.879 | 1 | 0.833 | 0.94 | 0.94 |
| V1–O1 | 1.879 | 1 | 0.814 | 0.94 | 0.94 |
| V2–O17 | 1.914 | 1 | 0.789 | 0.96 | 0.96 |
| V1–O7 | 1.945 | 1 | 0.702 | 0.97 | 0.97 |
| V2–O14 | 1.982 | 1 | 0.663 | 0.99 | 0.99 |
| V1–O12 | 2.068 | 1 | 0.507 | 1.03 | 1.03 |
| Yb1–O9 | 2.146 | 1 | 0.527 | 1.14 | 1.01 |
| Yb2–O19 | 2.153 | 1 | 0.527 | 1.14 | 1.01 |
| Yb1–O11 | 2.161 | 1 | 0.502 | 1.15 | 1.02 |
| Yb1–O6 | 2.189 | 1 | 0.482 | 1.14 | 1.05 |
| Yb2–O24 | 2.247 | 1 | 0.441 | 1.17 | 1.08 |
| Yb1–O5 | 2.258 | 1 | 0.410 | 1.17 | 1.08 |
| Yb2–O18 | 2.259 | 1 | 0.409 | 1.20 | 1.06 |
| Yb2–O20 | 2.320 | 1 | 0.366 | 1.21 | 1.11 |
| Yb1–O8 | 2.476 | 1 | 0.253 | 1.26 | 1.21 |
| Yb2–O22 | 2.482 | 1 | 0.238 | 1.29 | 1.19 |
| Yb2–O26 | 2.488 | 1 | 0.254 | 1.27 | 1.22 |
| Yb1–O2 | 2.497 | 1 | 0.248 | 1.27 | 1.22 |
| Yb2–O21 | 2.505 | 1 | 0.237 | 1.28 | 1.23 |
| Yb1–O8 | 2.526 | 1 | 0.224 | 1.29 | 1.24 |
| Yb1–O13 | 2.592 | 1 | 0.195 | 1.32 | 1.27 |
| Yb2–O15 | 2.604 | 1 | 0.189 | 1.33 | 1.28 |
| Yb2–O21 | 2.615 | 1 | 0.180 | 1.33 | 1.28 |

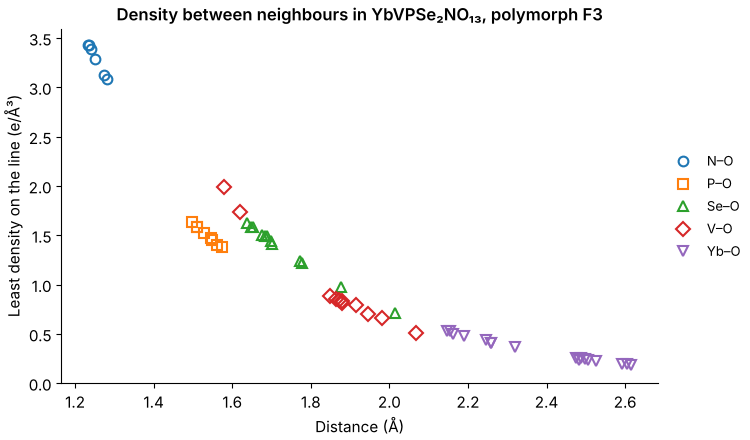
The least electron density on the straight line between each pair of neighbours, against their distance.

This is the density in e/Å³ along the densest contact of each pair of elements, against the share of the way from the first atom to the second.

| Share | N–O, 1.23 Å | P–O, 1.50 Å | Se–O, 1.64 Å | V–O, 1.58 Å | Yb–O, 2.15 Å |
| --- | --- | --- | --- | --- | --- |
| 0.15 | 15.1 | 46.7 | 82.7 | 27.6 | 65.2 |
| 0.20 | 6.33 | 18.6 | 37.8 | 13.6 | 18.5 |
| 0.25 | 4.47 | 7.25 | 15 | 10.5 | 7.89 |
| 0.30 | 3.97 | 3.17 | 6.12 | 7.39 | 4.19 |
| 0.35 | 3.71 | 1.91 | 2.99 | 4.86 | 2.28 |
| 0.40 | 3.53 | 1.64 | 1.95 | 3.23 | 1.24 |
| 0.45 | 3.44 | 1.72 | 1.66 | 2.35 | 0.732 |
| 0.50 | 3.45 | 1.95 | 1.65 | 2.01 | 0.547 |
| 0.55 | 3.58 | 2.28 | 1.81 | 2.05 | 0.545 |
| 0.60 | 3.81 | 2.74 | 2.12 | 2.37 | 0.699 |
| 0.65 | 4.17 | 3.35 | 2.59 | 2.96 | 1.04 |
| 0.70 | 4.66 | 4.13 | 3.29 | 3.85 | 1.63 |
| 0.75 | 5.29 | 5.09 | 4.21 | 5.03 | 2.61 |
| 0.80 | 6.71 | 6.25 | 5.33 | 6.41 | 4.1 |
| 0.85 | 14 | 9.08 | 7.33 | 8.84 | 6.06 |

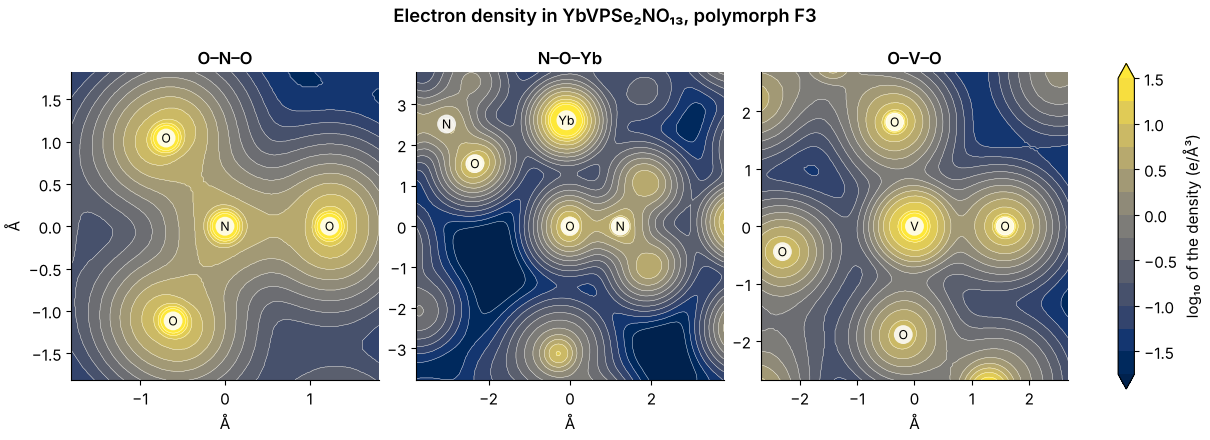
The density of all electrons in planes through O–N–O, N–O–Yb and O–V–O, with contours a quarter of a decade apart. Atoms within 0.35 Å of a plane are labelled.

The electron localisation function, ELF, is near 1 where electrons pair, 0.5 in a uniform gas, and near 0 between closed shells. It was found from the smooth valence orbitals, as the mean of the two spins', on a grid of 30×64×70 points, so it is only qualitative near a nucleus, and means nothing inside the cores. These are its values along the same lines.

| Share | N–O | P–O | Se–O | V–O | Yb–O |
| --- | --- | --- | --- | --- | --- |
| 0.25 | 0.58 | 0.29 | 0.60 | 0.71 | 0.84 |
| 0.30 | 0.72 | 0.50 | 0.65 | 0.69 | 0.78 |
| 0.35 | 0.81 | 0.66 | 0.69 | 0.61 | 0.64 |
| 0.40 | 0.85 | 0.76 | 0.72 | 0.48 | 0.41 |
| 0.45 | 0.86 | 0.81 | 0.74 | 0.36 | 0.20 |
| 0.50 | 0.85 | 0.84 | 0.76 | 0.37 | 0.12 |
| 0.55 | 0.81 | 0.84 | 0.77 | 0.48 | 0.19 |
| 0.60 | 0.74 | 0.84 | 0.78 | 0.63 | 0.47 |
| 0.65 | 0.65 | 0.81 | 0.77 | 0.75 | 0.74 |
| 0.70 | 0.54 | 0.76 | 0.73 | 0.78 | 0.83 |
| 0.75 | 0.42 | 0.66 | 0.65 | 0.73 | 0.85 |

| Pair | Mean ELF where the density is least |
| --- | --- |
| N–O | 0.86 |
| P–O | 0.79 |
| Se–O | 0.73 |
| V–O | 0.24 |
| Yb–O | 0.09 |

Its maxima above 0.6 that lie over 0.45 Å from every nucleus mark bonding pairs, lone pairs, or the closed outer shell of an anion or a cation. One this close to a heavy atom can lie inside its core. In a void with almost no density the function is unreliable. Those over 0.5 Å beyond the nearest atom's covalent radius aren't listed. This is the highest beside each site.

| Nearest site | ELF | Fractional position | Distance (Å) | Next nearest | Its distance (Å) |
| --- | --- | --- | --- | --- | --- |
| Se3 | 0.99 | 0.500 0.859 0.886 | 0.79 | O7 | 2.14 |
| Se4 | 0.99 | 0.467 0.469 0.300 | 0.82 | O18 | 2.23 |
| Se2 | 0.98 | 0.767 0.484 0.714 | 0.90 | O12 | 2.21 |
| Se1 | 0.98 | 0.700 0.062 0.100 | 0.84 | O14 | 2.15 |
| O15 | 0.92 | 0.433 0.906 0.157 | 0.65 | N2 | 1.58 |
| O26 | 0.92 | 0.833 0.891 0.171 | 0.63 | N2 | 1.57 |
| O2 | 0.92 | 0.067 0.406 0.571 | 0.58 | N1 | 1.58 |
| O13 | 0.92 | 0.467 0.406 0.529 | 0.57 | N1 | 1.52 |
| O21 | 0.91 | 0.633 0.625 0.014 | 0.69 | N2 | 1.63 |
| O8 | 0.91 | 0.100 0.141 0.514 | 0.62 | N1 | 1.55 |
| O4 | 0.90 | 0.400 0.625 0.771 | 0.62 | Se3 | 2.03 |
| O14 | 0.89 | 0.067 0.281 0.214 | 0.59 | Se1 | 1.97 |
| O12 | 0.89 | 0.900 0.594 0.571 | 0.64 | Se2 | 1.95 |
| O10 | 0.89 | 0.567 0.688 0.514 | 0.61 | P1 | 1.93 |
| O24 | 0.89 | 0.067 0.719 0.871 | 0.58 | Se2 | 1.94 |
| O18 | 0.89 | 0.867 0.562 0.257 | 0.62 | Se4 | 1.87 |
| O7 | 0.89 | 0.867 0.938 0.814 | 0.62 | Se3 | 1.95 |
| O25 | 0.89 | 0.233 0.984 0.971 | 0.55 | V2 | 2.13 |
| O22 | 0.88 | 0.433 0.703 0.243 | 0.65 | P1 | 1.87 |
| O17 | 0.88 | 0.633 0.297 0.114 | 0.63 | Se1 | 1.99 |
| O1 | 0.88 | 0.367 0.922 0.686 | 0.61 | Se3 | 1.95 |
| O20 | 0.88 | 0.333 0.438 0.057 | 0.59 | Se4 | 1.89 |
| O5 | 0.88 | 0.867 0.031 0.571 | 0.62 | Yb1 | 1.66 |
| O23 | 0.88 | 0.833 0.125 0.900 | 0.62 | P2 | 1.93 |
| O3 | 0.88 | 0.000 0.703 0.429 | 0.61 | P1 | 1.96 |
| O11 | 0.88 | 0.767 0.219 0.357 | 0.61 | Se1 | 1.99 |
| O16 | 0.88 | 0.300 0.266 0.857 | 0.60 | P2 | 1.88 |
| O6 | 0.87 | 0.367 0.953 0.386 | 0.57 | P1 | 1.86 |
| O19 | 0.87 | 0.733 0.469 0.900 | 0.61 | P2 | 1.89 |
| O9 | 0.87 | 0.600 0.172 0.671 | 0.59 | Yb1 | 1.85 |
| Yb1 | 0.86 | 0.700 0.109 0.543 | 0.51 | O9 | 1.87 |
| N1 | 0.86 | 0.233 0.234 0.514 | 0.52 | O8 | 0.76 |
| Yb2 | 0.85 | 0.033 0.594 0.100 | 0.52 | O18 | 1.87 |
| N2 | 0.85 | 0.500 0.812 0.114 | 0.56 | O15 | 0.69 |
| V2 | 0.82 | 0.200 0.250 0.029 | 0.51 | O23 | 1.83 |
| V1 | 0.81 | 0.933 0.781 0.600 | 0.52 | O12 | 1.55 |

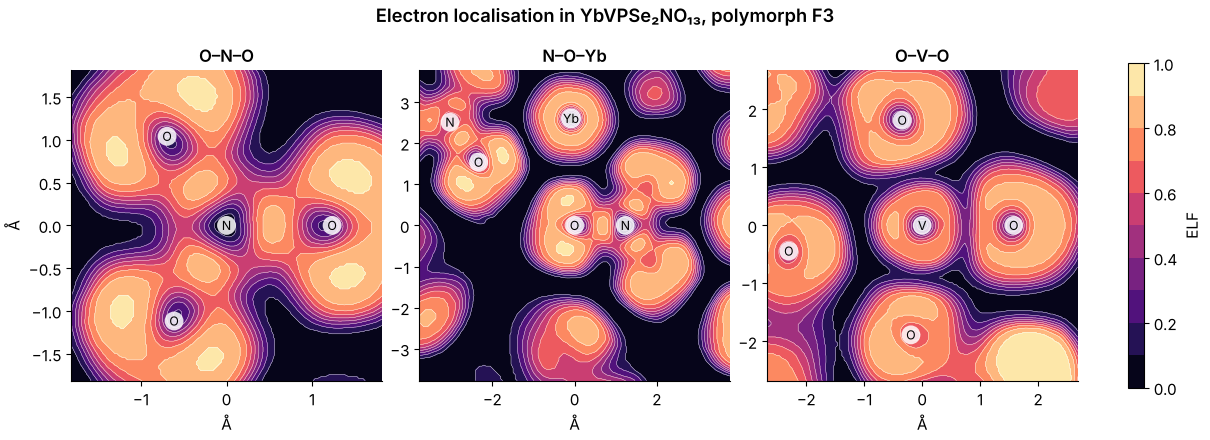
The electron localisation function of the valence electrons in planes through O–N–O, N–O–Yb and O–V–O. Atoms within 0.35 Å of a plane are labelled, and values inside their cores mean nothing. Any specks or ragged edges where the density is low are numerical noise.

VASP averages an electron's electrostatic energy in the smooth density over a small sphere round each nucleus. Between atoms of one element, a lower energy tends to bind the core electrons more tightly. It isn't a core level, which also feels exchange and correlation, and the true shape of the atom's own shells inside its sphere. So calculated core levels can split by more or less. These are VASP's values in eV, with the atoms in order of atomic number.

```
 average (electrostatic) potential at core
       1-130.3752       2-130.3589       3-122.1295       4-122.6754       5-121.6225
       6-122.1951       7-122.1102       8-121.0682       9-121.7872      10-122.6657
      11-120.8253      12-121.8426      13-121.2735      14-121.1153      15-122.6890
      16-121.3629      17-122.6534      18-121.3906      19-121.8630      20-121.4491
      21-120.7981      22-121.3571      23-122.6796      24-122.2354      25-121.6485
      26-121.1165      27-121.9534      28-122.7126      29-136.9259      30-136.5098
      31-106.3534      32-105.7776      33 -62.4275      34 -62.3276      35 -62.9720
      36 -62.7303      37 -78.6084      38 -78.6999
```

| Site | Energy at the core (eV) | Below the element's mean (eV) | Madelung potential of the Bader charges (V) | Of the nominal charges (V) |
| --- | --- | --- | --- | --- |
| Yb1 | -78.608 | -0.05 | -21.86 | -33.01 |
| Yb2 | -78.700 | +0.05 | -21.63 | -31.03 |
| V1 | -106.353 | +0.29 | -27.83 | -56.66 |
| V2 | -105.778 | -0.29 | -25.37 | -51.33 |
| P1 | -136.926 | +0.21 | -42.85 | -60.15 |
| P2 | -136.510 | -0.21 | -43.29 | -58.46 |
| Se1 | -62.428 | -0.19 | -22.00 | -40.40 |
| Se2 | -62.328 | -0.29 | -22.54 | -42.74 |
| Se3 | -62.972 | +0.36 | -21.84 | -41.34 |
| Se4 | -62.730 | +0.12 | -22.99 | -41.92 |
| N1 | -130.375 | +0.01 | -16.07 | -65.90 |
| N2 | -130.359 | -0.01 | -14.57 | -63.68 |
| O1 | -122.129 | +0.31 | +13.40 | +26.26 |
| O2 | -122.675 | +0.86 | +7.53 | +35.04 |
| O3 | -121.623 | -0.19 | +21.07 | +30.26 |
| O4 | -122.195 | +0.38 | +12.40 | +25.85 |
| O5 | -122.110 | +0.29 | +11.60 | +23.16 |
| O6 | -121.068 | -0.75 | +22.57 | +26.41 |
| O7 | -121.787 | -0.03 | +13.45 | +26.41 |
| O8 | -122.666 | +0.85 | +8.59 | +32.20 |
| O9 | -120.825 | -0.99 | +23.24 | +29.39 |
| O10 | -121.843 | +0.03 | +21.10 | +31.42 |
| O11 | -121.273 | -0.54 | +13.97 | +23.92 |
| O12 | -121.115 | -0.70 | +11.66 | +24.15 |
| O13 | -122.689 | +0.87 | +7.46 | +35.65 |
| O14 | -121.363 | -0.45 | +13.44 | +28.34 |
| O15 | -122.653 | +0.84 | +8.01 | +35.91 |
| O16 | -121.391 | -0.43 | +22.00 | +33.37 |
| O17 | -121.863 | +0.05 | +14.31 | +30.25 |
| O18 | -121.449 | -0.37 | +12.61 | +23.54 |
| O19 | -120.798 | -1.02 | +23.21 | +30.12 |
| O20 | -121.357 | -0.46 | +13.18 | +25.17 |
| O21 | -122.680 | +0.86 | +9.00 | +35.15 |
| O22 | -122.235 | +0.42 | +21.40 | +30.69 |
| O23 | -121.648 | -0.17 | +22.36 | +34.61 |
| O24 | -121.117 | -0.70 | +14.05 | +24.69 |
| O25 | -121.953 | +0.14 | +11.06 | +28.42 |
| O26 | -122.713 | +0.90 | +8.74 | +35.77 |

The Madelung potentials are Ewald sums over point charges at the other nuclei. A higher one binds electrons more tightly, but it leaves out the atom's own charge and the shapes of its neighbours, so it need not follow small shifts. Their energy, E = ½ Σ qV, is -15.80 eV per atom with the Bader charges and -54.88 with the nominal ones.

## Elastic constants of YbVPSe2NO13, polymorph F3

The elastic tensor says how hard the crystal is to deform in each way, and so whether it is mechanically stable, how stiff a polycrystal or a film of it would be, and how fast sound travels in it. It is found here by straining the cell a little, relaxing the atoms and reading the stress.

The values are for this polymorph's structure F3-1.

### The set-up

The calculations are in VASP, with the projector augmented-wave method, plane waves up to 600 eV and r²SCAN+rVV10 with a Hubbard U of 5.1 eV on Yb's f shell (fitted to HSE06's moment). The cell has 38 atoms, and its k-mesh is 4×2×2, centred on Γ. To keep one filling of the f shell, each distorted cell's run starts in the cell that it came from, where it must give that cell's energy to 0.1 meV per atom, if need be by restarting from that cell's on-site density matrices. It then carries those orbitals over. There is no spin–orbit coupling. Every distorted cell keeps that mesh and the same Fourier grids, of which the finer is 72×150×160, so that the errors of the grids cancel between cells. VASP calculates one fixed geometry at a time, which is called a point, and a quasi-Newton optimiser outside it moves the atoms between points, with a first guess at the curvatures that it corrects as it goes. The U comes from a separate calculation on this compound, and is held fixed as the cell is strained. No error bar here covers its uncertainty. The spins are in the lowest collinear order that fits this cell. A larger cell may hold a lower one. The cell's moment is 0.00 μB, and the moments within the atoms' spheres are 0.99, -0.99 μB on Yb.

The U and these settings move the minimum a little, so the cell was relaxed again, from where an earlier relaxation had ended, and then the atoms alone. The points' volumes were 514.67, 514.67, 504.43, 516.94, 521.39, 515.35, 516.21, 516.21, 516.21, 505.94, 511.93, 514.33, 514.33, 504.10, 526.56, 518.05, 524.10, 518.06, 519.45, 517.06, 518.35, 520.99, 518.45, 518.73, 518.56, 518.03, 518.37, 518.35, 518.35, 518.35, 518.35, 518.35, 518.35, 518.35, 518.35, 518.35, 518.35 and 518.35 Å³. A soft crystal's stress depends strongly on where its atoms sit, so the limit on forces is 3 meV/Å, or 6 after eight points. A relaxation that never meets its limits ends by calculating its best geometry again. VASP's input for the last of these points was:

```
ENCUT = 600
PREC = Normal
LASPH = True
GGA_COMPAT = False
LMAXMIX = 6
LREAL = False
ISIF = 2
ALGO = Normal
EDIFF = 1.9e-06
NELM = 100
NELMIN = 14
NBANDS = 178
ISMEAR = 0
SIGMA = 0.03
NGXF = 72
NGYF = 150
NGZF = 160
NGX = 32
NGY = 64
NGZ = 72
AMIX = 0.2
AMIX_MAG = 0.6
BMIX_MAG = 0.3
AMIN = 0.03
ISPIN = 2
MAGMOM = 0.0 0.0 0.0 0.0 0.0 0.0 0.0 0.0 0.0 0.0 0.0 0.0 0.0 0.0 0.0 0.0 0.0 0.0 0.0 0.0 0.0 0.0 0.0 0.0 0.0 0.0 0.0 0.0 0.0 0.0 0.0 0.0 0.0 0.0 0.0 0.0 0.865 -0.867
LDAU = True
LDAUTYPE = 2
LDAUL = -1 -1 -1 -1 -1 3
LDAUU = 0.0 0.0 0.0 0.0 0.0 5.1
LDAUJ = 0 0 0 0 0 0
METAGGA = R2SCAN
LUSE_VDW = True
IVDW_NL = 2
BPARAM = 11.95
CPARAM = 0.0093
```

The run was last resumed at point 29, which starts the electrons afresh. There they settled only in a direct minimisation of the energy, which isn't listed, and were then checked in these cycles, whose columns are the step, the energy in eV, its change, the change of the band energy, the number of evaluations, and the residuals of the orbitals and of the density:

```
DAV:   1    -0.407587341047E+03   -0.40759E+03   -0.11216E-05  8060   0.418E-02    0.105E-02
DAV:   2    -0.407587341271E+03   -0.22461E-06   -0.45258E-06  6680   0.258E-02    0.769E-03
DAV:   3    -0.407587341437E+03   -0.16519E-06   -0.28741E-06  5650   0.175E-02    0.857E-03
DAV:   4    -0.407587341600E+03   -0.16374E-06   -0.18491E-06  5460   0.174E-02    0.784E-03
DAV:   5    -0.407587341753E+03   -0.15242E-06   -0.15810E-06  5310   0.131E-02
```

For each point the next listing has VASP's last cycle, its energy in eV and its stress, and then the largest force. The stress is in kbar, in the order xx, yy, zz, xy, yz, zx, and is positive in compression. Below, stresses are multiplied by −0.1, to be in GPa and positive in tension, and are put in the order xx, yy, zz, yz, xz, xy.

```
point 1
DAV: 144    -0.407565382206E+03   -0.10480E-04   -0.73543E-06  5048   0.678E-02
   1 F= -.40756538E+03 E0= -.40756538E+03  d E =-.303324E-15  mag=     0.0009
  in kB      -6.21672    -4.85279    -4.23620     0.11129    -1.15517     0.65528
  largest force 218.1 meV/Å
point 2
DAV:   5    -0.407575135205E+03   -0.13886E-06   -0.13986E-06  5180   0.127E-02
   1 F= -.40757514E+03 E0= -.40757514E+03  d E =-.123234E-21  mag=    -0.0000
  in kB      -4.69214    -4.06399    -5.66879    -0.49665    -0.51958     0.66204
  largest force 226.4 meV/Å
point 3
DAV:  38    -0.407549569153E+03   -0.18448E-05   -0.22372E-06  6470   0.263E-02
   1 F= -.40754957E+03 E0= -.40754957E+03  d E =-.134596E-19  mag=    -0.0000
  in kB      -0.44026    -0.02189    -1.63087    -0.56647    -0.43566     0.74912
  largest force 237.5 meV/Å
point 4
DAV:  28    -0.407569373665E+03    0.14687E-05   -0.18981E-05 10690   0.262E-02
   1 F= -.40756937E+03 E0= -.40756937E+03  d E =-.109551E-14  mag=     0.0000
  in kB      -7.56633    -4.69790    -4.65210     0.70697    -0.45983    -0.03670
  largest force 330.3 meV/Å
point 5
DAV:  26    -0.407576692576E+03   -0.44528E-06   -0.15487E-05 11120   0.278E-02
   1 F= -.40757669E+03 E0= -.40757669E+03  d E =-.248959E-15  mag=    -0.0000
  in kB      -9.02780    -8.96120    -9.21898     0.21330     0.36182    -0.22839
  largest force 108.3 meV/Å
point 6
DAV:  27    -0.407585350592E+03    0.43577E-06   -0.12958E-05 10340   0.273E-02
   1 F= -.40758535E+03 E0= -.40758535E+03  d E =-.289974E-12  mag=     0.0000
  in kB      -2.81959    -3.49702    -3.15449     0.11281     0.01715    -0.14770
  largest force 107.3 meV/Å
point 7
DAV:  21    -0.407587374626E+03   -0.10615E-06   -0.51159E-06  7160   0.248E-02
   1 F= -.40758737E+03 E0= -.40758737E+03  d E =-.234231E-65  mag=     0.0000
  in kB      -8.98939    -8.75152    -8.82374    -0.28692    -0.13139    -0.04972
  largest force 127.4 meV/Å
point 8
DAV:   5    -0.407587425765E+03   -0.17442E-06   -0.12568E-06  5320   0.129E-02
   1 F= -.40758743E+03 E0= -.40758743E+03  d E =-.148014E-65  mag=     0.0000
  in kB      -5.66933    -5.51141    -5.30150    -0.22313    -0.14263     0.05345
  largest force 119.0 meV/Å
point 9
DAV:   5    -0.407587428194E+03   -0.37441E-06   -0.15972E-06  5620   0.108E-02
   1 F= -.40758743E+03 E0= -.40758743E+03  d E =-.352425E-70  mag=     0.0000
  in kB      -5.59961    -5.45020    -5.23600    -0.22691    -0.14622     0.05199
  largest force 118.9 meV/Å
point 10
DAV:  55    -0.407565756691E+03    0.12588E-05   -0.16585E-05  9620   0.536E-02
   1 F= -.40756576E+03 E0= -.40756576E+03  d E =-.306486E-14  mag=     0.0000
  in kB       0.69686     0.59929     0.84542    -0.26712    -0.18192     0.24127
  largest force 114.8 meV/Å
point 11
DAV:  38    -0.407563034034E+03    0.34390E-07   -0.19034E-06  6480   0.108E-02
   1 F= -.40756303E+03 E0= -.40756303E+03  d E =-.146435E-12  mag=     0.0000
  in kB      -4.29899    -4.51378    -3.64680     0.13892    -0.77066     0.13637
  largest force 500.1 meV/Å
point 12
DAV:  19    -0.407588718433E+03   -0.18710E-05   -0.60649E-06  8310   0.520E-02
   1 F= -.40758872E+03 E0= -.40758872E+03  d E =-.108013E-70  mag=     0.0000
  in kB      -6.35612    -6.94362    -6.67842    -0.19808     0.23371     0.15584
  largest force 82.1 meV/Å
point 13
DAV:   5    -0.407588684469E+03    0.18267E-06   -0.11260E-06  5310   0.257E-02
   1 F= -.40758868E+03 E0= -.40758868E+03  d E =-.135719E-16  mag=     0.0000
  in kB      -4.00819    -4.53824    -4.24833    -0.20966     0.26961     0.04934
  largest force 81.8 meV/Å
point 14
DAV:  42    -0.407557831661E+03   -0.11774E-05   -0.36703E-06  8110   0.108E-02
   1 F= -.40755783E+03 E0= -.40755783E+03  d E =-.203475E-21  mag=     0.0000
  in kB      -2.13540    -3.11673    -2.55503    -0.27975     0.43330     0.02236
  largest force 85.5 meV/Å
point 15
DAV:  37    -0.407551101745E+03   -0.34916E-06   -0.56061E-06  8220   0.127E-02
   1 F= -.40755110E+03 E0= -.40755110E+03  d E =-.446402E-51  mag=     0.0000
  in kB     -14.47197   -13.07073   -13.90253    -0.06426    -0.36136     0.42390
  largest force 242.9 meV/Å
point 16
DAV:  32    -0.407585166545E+03   -0.16660E-06   -0.15869E-05 10620   0.132E-01
   1 F= -.40758517E+03 E0= -.40758517E+03  d E =-.615550E-65  mag=     0.0000
  in kB      -5.99814    -5.93301    -5.99117     0.07542    -0.05614    -0.11704
  largest force 118.6 meV/Å
point 17
DAV:  29    -0.407567861512E+03   -0.30144E-06   -0.95288E-07  5010   0.143E-02
   1 F= -.40756786E+03 E0= -.40756786E+03  d E =-.180825E-12  mag=     0.0000
  in kB     -11.26755   -10.59245   -11.04453    -0.04344     0.13274    -0.06837
  largest force 76.1 meV/Å
point 18
DAV:  26    -0.407586871314E+03    0.10276E-06   -0.96489E-06  8300   0.483E-02
   1 F= -.40758687E+03 E0= -.40758687E+03  d E =-.551581E-17  mag=     0.0000
  in kB      -6.50365    -6.27271    -6.37504     0.18472     0.02395     0.13932
  largest force 56.7 meV/Å
point 19
DAV:  20    -0.407584540072E+03   -0.13403E-05   -0.93104E-06  9410   0.158E-02
   1 F= -.40758454E+03 E0= -.40758454E+03  d E =-.697671E-16  mag=     0.0000
  in kB     -12.02063   -12.37347   -12.17214    -0.21932     0.04955    -0.06687
  largest force 40.5 meV/Å
point 20
DAV:  23    -0.407587954823E+03   -0.15505E-05   -0.50315E-06  8370   0.163E-02
   1 F= -.40758795E+03 E0= -.40758795E+03  d E =-.127719E-65  mag=     0.0000
  in kB      -4.02593    -4.49389    -4.10216    -0.29644    -0.00910    -0.13497
  largest force 55.2 meV/Å
point 21
DAV:  18    -0.407588067285E+03   -0.16594E-05   -0.14259E-05 10910   0.187E-02
   1 F= -.40758807E+03 E0= -.40758807E+03  d E =-.598215E-17  mag=     0.0000
  in kB       4.52625     6.02040     5.18148     0.01395     0.18491    -0.22691
  largest force 62.4 meV/Å
point 22
DAV:  26    -0.407462959835E+03    0.90855E-06   -0.54203E-06  7790   0.208E-02
   1 F= -.40746296E+03 E0= -.40746296E+03  d E =-.200274E-17  mag=     0.0000
  in kB      -9.53177   -11.29360   -10.22345    -1.09732    -1.37679    -1.10197
  largest force 1227.9 meV/Å
point 23
DAV:  19    -0.407582788058E+03   -0.13324E-05   -0.10376E-05 10480   0.176E-02
   1 F= -.40758279E+03 E0= -.40758279E+03  d E =-.108860E-16  mag=     0.0000
  in kB      -5.50532    -5.55630    -5.95422    -0.34681     0.17300    -0.05110
  largest force 92.0 meV/Å
point 24
DAV:  11    -0.407585155316E+03    0.55917E-06   -0.96964E-06  9770   0.163E-02
   1 F= -.40758516E+03 E0= -.40758516E+03  d E =-.213138E-16  mag=     0.0000
  in kB      -7.08424    -6.90208    -7.32307    -0.20325    -0.02720    -0.30140
  largest force 94.5 meV/Å
point 25
DAV:  10    -0.407586245827E+03   -0.19208E-06   -0.11581E-05 10440   0.189E-02
   1 F= -.40758625E+03 E0= -.40758625E+03  d E =-.504426E-16  mag=     0.0000
  in kB      -6.61407    -7.10061    -6.70251    -0.20786    -0.03009    -0.35759
  largest force 47.2 meV/Å
point 26
DAV:  19    -0.407583334359E+03   -0.89555E-06   -0.14477E-05 11990   0.180E-02
   1 F= -.40758333E+03 E0= -.40758333E+03  d E =-.797566E-15  mag=     0.0000
  in kB      -5.15002    -5.60924    -4.97265     0.04574    -0.00925     0.65754
  largest force 85.0 meV/Å
point 27
DAV:  20    -0.407587359713E+03    0.14238E-06   -0.14892E-06  5560   0.111E-02
   1 F= -.40758736E+03 E0= -.40758736E+03  d E =-.402790E-16  mag=     0.0000
  in kB      -6.76316    -6.90525    -6.72403     0.04480    -0.05595     0.25076
  largest force 20.4 meV/Å
point 28
DAV:  10    -0.407587326978E+03   -0.11042E-05   -0.60978E-06  8560   0.172E-02
   1 F= -.40758733E+03 E0= -.40758733E+03  d E =-.117334E-15  mag=     0.0000
  in kB      -6.86634    -6.83211    -6.83391     0.07934     0.05190     0.02016
  largest force 19.4 meV/Å
point 29
DAV:   5    -0.407587341753E+03   -0.15242E-06   -0.15810E-06  5310   0.131E-02
   1 F= -.40758734E+03 E0= -.40758734E+03  d E =-.203334E-11  mag=     0.0000
  in kB      -6.95549    -6.82117    -6.84694     0.08940     0.07237     0.07142
  largest force 19.7 meV/Å
point 30
DAV:   9    -0.407587227336E+03   -0.45754E-06   -0.35217E-06  8670   0.134E-02
   1 F= -.40758723E+03 E0= -.40758723E+03  d E =-.789764E-72  mag=     0.0000
  in kB      -6.88957    -7.01372    -6.98426     0.23646     0.10563    -0.00272
  largest force 16.7 meV/Å
point 31
DAV:   9    -0.407587426820E+03   -0.28208E-06   -0.36003E-06  7690   0.137E-02
   1 F= -.40758743E+03 E0= -.40758743E+03  d E =-.920314E-11  mag=     0.0000
  in kB      -6.97754    -6.87087    -6.91490     0.11379     0.08687     0.03846
  largest force 15.8 meV/Å
point 32
DAV:   9    -0.407587144775E+03    0.22148E-07   -0.28148E-06  7890   0.112E-02
   1 F= -.40758714E+03 E0= -.40758714E+03  d E =-.457049E-72  mag=     0.0000
  in kB      -7.10068    -6.85970    -7.03242     0.08803     0.22019    -0.09847
  largest force 54.9 meV/Å
point 33
DAV:  14    -0.407587384305E+03   -0.13426E-06   -0.87582E-07  5080   0.121E-02
   1 F= -.40758738E+03 E0= -.40758738E+03  d E =-.874596E-11  mag=     0.0000
  in kB      -6.97403    -6.80791    -6.96701     0.10356     0.11678     0.02262
  largest force 11.5 meV/Å
point 34
DAV:  14    -0.407587309702E+03   -0.17815E-06   -0.59688E-07  5040   0.106E-02
   1 F= -.40758731E+03 E0= -.40758731E+03  d E =-.700875E-11  mag=     0.0000
  in kB      -7.07356    -6.93123    -7.12261     0.12261     0.17110    -0.01966
  largest force 11.5 meV/Å
point 35
DAV:  14    -0.407587399031E+03   -0.95104E-07   -0.45100E-07  5040   0.937E-03
   1 F= -.40758740E+03 E0= -.40758740E+03  d E =-.498396E-72  mag=     0.0000
  in kB      -7.03661    -6.85158    -6.96575     0.11995     0.14950     0.01478
  largest force 6.3 meV/Å
point 36
DAV:  14    -0.407587380216E+03   -0.84092E-07   -0.48154E-07  5030   0.807E-03
   1 F= -.40758738E+03 E0= -.40758738E+03  d E =-.122730E-10  mag=     0.0000
  in kB      -6.99847    -6.95136    -7.02299     0.14422     0.17423     0.01605
  largest force 11.8 meV/Å
point 37
DAV:  14    -0.407587416005E+03   -0.41331E-07   -0.42619E-07  5370   0.673E-03
   1 F= -.40758742E+03 E0= -.40758742E+03  d E =-.549238E-72  mag=     0.0000
  in kB      -7.00022    -6.88886    -7.00518     0.14234     0.14830     0.00430
  largest force 4.3 meV/Å
point 38
DAV:  14    -0.407587416446E+03   -0.76034E-08   -0.51294E-08  4850   0.292E-03
   1 F= -.40758742E+03 E0= -.40758742E+03  d E =-.878262E-72  mag=     0.0000
  in kB      -6.99985    -6.88883    -7.00483     0.14226     0.14773     0.00424
  largest force 3.4 meV/Å
```

The last point's cell, and its atoms' positions in Å and forces in eV/Å, follow. The atoms are in the order 2 N, 26 O, 2 P, 2 V, 4 Se and 2 Yb.

```
  volume of cell :      518.35
      direct lattice vectors                 reciprocal lattice vectors
     4.957253200  0.000721800  0.007123600     0.201668772  0.025361103  0.036292084
    -1.288732400 10.243936300  0.002743200    -0.000062391  0.097601897  0.033528122
    -1.395321600 -3.506018100 10.203582700    -0.000140778 -0.000043946  0.097970441

 POSITION                                       TOTAL-FORCE (eV/Angst)
 -----------------------------------------------------------------------------------
      0.08083      1.09456      5.36980         0.000205      0.000527     -0.000771
      1.72177      7.60449      0.98322        -0.000744      0.000431      0.000675
     -0.65984      6.56772      7.17217        -0.000417      0.001045      0.000139
     -1.00953      1.56818      5.71384        -0.001673     -0.000276     -0.000950
     -1.16004      6.15196      4.62197         0.000765     -0.001660      0.000848
      0.47685      4.08497      7.53736        -0.000444      0.001318     -0.000455
      2.44971      8.00935      5.95886         0.001323      0.000349     -0.002117
      0.44070      8.06889      4.18894         0.000055     -0.000547      0.000391
      1.78453      6.36953      7.85307         0.000121      0.001631     -0.000464
      0.11585     -0.14300      5.03689         0.001149     -0.000375     -0.001370
      2.05838     -0.24976      7.25427        -0.000142     -0.000441      0.000188
      1.25337      5.85846      5.14516         0.000842     -0.000291      0.000060
      2.88739      0.54540      3.28225         0.000273     -0.000865     -0.001089
      2.91362      4.38089      6.41745         0.000277      0.000316     -0.000051
      1.14117      1.72727      5.33908         0.000305      0.001077      0.001321
     -0.24806      1.67113      1.80485        -0.000119     -0.000722     -0.000014
      0.68412      8.21353      1.23714        -0.000946     -0.002081     -0.000718
      0.36548     -0.61624      9.03162         0.000270      0.000895      0.000203
      2.19043      2.23007      1.38703         0.000005      0.000053      0.000302
      2.89890      4.95395      2.10260        -0.000246      0.000090     -0.000479
      2.12955      1.15646      9.32755         0.000430      0.000697     -0.000671
      0.57232      4.19144      0.99595        -0.000331      0.000027      0.000271
      1.66365      6.56164      0.25019         0.001070      0.000548     -0.000632
      0.47881      5.98692      2.77785         0.000056     -0.000184      0.000115
      2.73788     -1.28186      9.43224         0.000552      0.000694      0.000041
      2.78385      3.84612      8.99789        -0.001020      0.000626      0.000567
     -0.30740     -3.02058     10.00007         0.000273      0.000392     -0.001402
      2.84814      7.93241      1.42720        -0.001906      0.000476      0.000842
      0.25040      6.58285      4.21839         0.000007      0.000012      0.000623
      1.83229     -0.20992      8.74770        -0.000145     -0.000056     -0.000217
      2.72910      6.42767      6.15296         0.000221     -0.000006      0.000776
      0.77044      1.99401      0.13380        -0.000100      0.000051      0.000276
      3.23808      0.82581      1.69193        -0.000009      0.000378     -0.000072
      2.20582      3.34694      7.49679        -0.000475      0.000109      0.000137
      0.30720      5.69160      8.26550         0.000448      0.000125      0.000303
      1.45398      4.25708      2.43221        -0.000194     -0.000009     -0.000285
      2.55311     -0.41918      5.18291        -0.000112     -0.001976      0.002702
     -0.76450      6.04375      0.60852         0.000376     -0.002375      0.000976
 -----------------------------------------------------------------------------------
    total drift:                               -0.004323     -0.008852      0.001872
```

This is the unstrained structure of polymorph F3. Reduced by its symmetry, with the conventional cell in Å and degrees and one atom of each site, it is:

```
P1; a 4.957, b 10.325, c 10.879, α 107.7, β 97.3, γ 97.2
Yb 0.692 0.133 0.507
Yb 0.021 0.610 0.059
V 0.937 0.833 0.602
V 0.211 0.199 0.013
P 0.371 0.784 0.413
P 0.682 0.273 0.857
Se 0.735 0.137 0.165
Se 0.802 0.578 0.734
Se 0.506 0.833 0.809
Se 0.489 0.497 0.238
N 0.239 0.287 0.526
N 0.576 0.775 0.096
O 0.294 0.882 0.702
O 0.044 0.345 0.560
O 0.090 0.755 0.453
O 0.473 0.651 0.738
O 0.913 0.981 0.583
O 0.446 0.928 0.410
O 0.806 0.885 0.769
O 0.203 0.155 0.493
O 0.672 0.219 0.710
O 0.588 0.744 0.504
O 0.715 0.163 0.321
O 0.932 0.643 0.628
O 0.468 0.348 0.523
O 0.058 0.224 0.177
O 0.391 0.843 0.121
O 0.386 0.243 0.885
O 0.549 0.264 0.135
O 0.787 0.554 0.205
O 0.797 0.425 0.913
O 0.258 0.442 0.097
O 0.511 0.649 0.024
O 0.349 0.677 0.272
O 0.862 0.191 0.924
O 0.986 0.677 0.881
O 0.224 0.040 0.980
O 0.827 0.822 0.139
Yb has 7 O at 2.14–2.54 Å; V has 5 or 6 O at 1.58–2.07 Å, not counting any longer bonds; P has 4 O at 1.50–1.58 Å; Se has 2 or 3 O at 1.64–1.88 Å; N has 3 O at 1.23–1.28 Å.
```

Tensors and directions refer to the frame that has x along a and y in the plane of a and b. In it the conventional cell's vectors, in Å, are:

```
a = 4.9573 0.0007 0.0071
b = -1.2887 10.2439 0.0027
c = -1.3953 -3.5060 10.2036
```

### The strained cells

Hooke's law in Voigt's notation is σ = C ε, where the indices 1 to 6 stand for xx, yy, zz, yz, xz and xy, and a shear is the engineering strain, twice the tensor's entry. The symmetry of this cell leaves 21 independent constants. Each strain gives six stresses, and 6 strains fix them all. Each is taken with both signs, and half the difference of the two stresses is used, which cancels the stress at rest and the term of second order. In each run the first point has the atoms carried along by the strain, and the later ones relax them at a fixed cell. The last geometry is calculated again, from its own orbitals, since the stress settles later than the energy. The forces' change between such repeats is their noise, and can take them a little over the limit.

Strain 1 is ε₁ = 1%.

```
the start, in the cell that it came from
   1 F= -.40758744E+03 E0= -.40758744E+03  d E =-.733465E-30  mag=     0.0000
point 1
DAV:  31    -0.407525151289E+03   -0.26103E-06   -0.24178E-06  5680   0.231E-02
   1 F= -.40752515E+03 E0= -.40752515E+03  d E =-.726152E-58  mag=     0.0000
  in kB     -38.46595   -14.32264   -13.88546    -1.61550     1.37277     0.34204
  largest force 562.9 meV/Å
point 2
DAV:  18    -0.407550047055E+03   -0.12439E-05   -0.36573E-06  6672   0.249E-02
   1 F= -.40755005E+03 E0= -.40755005E+03  d E =-.166320E-11  mag=    -0.0000
  in kB     -15.20459    -9.96565    -9.26691     0.22757    -0.91979     0.05862
  largest force 142.8 meV/Å
point 3
DAV:  16    -0.407541640133E+03   -0.46236E-06   -0.51601E-06  8720   0.159E-02
   1 F= -.40754164E+03 E0= -.40754164E+03  d E =-.211660E-58  mag=     0.0000
  in kB     -10.08591    -4.81486    -5.59392     1.66668    -0.36199     0.56832
  largest force 266.7 meV/Å
point 4
DAV:  17    -0.407559765437E+03   -0.12644E-05   -0.85050E-06  9152   0.217E-02
   1 F= -.40755977E+03 E0= -.40755977E+03  d E =-.917893E-56  mag=     0.0000
  in kB     -16.58536    -8.11144    -8.17491     0.04950    -0.23578     0.27222
  largest force 44.7 meV/Å
point 5
DAV:  14    -0.407559994145E+03   -0.42997E-06   -0.46200E-06  7216   0.140E-02
   1 F= -.40755999E+03 E0= -.40755999E+03  d E =-.128410E-54  mag=    -0.0000
  in kB     -17.76500    -8.94181    -9.06709     0.20615    -0.14457     0.25112
  largest force 22.7 meV/Å
point 6
DAV:  14    -0.407560489294E+03   -0.31241E-06   -0.42176E-06  7032   0.163E-02
   1 F= -.40756049E+03 E0= -.40756049E+03  d E =-.410710E-55  mag=    -0.0000
  in kB     -17.98700    -9.26578    -9.28442     0.19487    -0.19752     0.20902
  largest force 21.9 meV/Å
point 7
DAV:  16    -0.407560740658E+03   -0.54869E-06   -0.35656E-06  6048   0.206E-02
   1 F= -.40756074E+03 E0= -.40756074E+03  d E =-.220414E-54  mag=    -0.0000
  in kB     -17.71864    -8.73374    -8.97876     0.24350    -0.10629     0.29516
  largest force 18.6 meV/Å
point 8
DAV:  15    -0.407559570505E+03    0.16509E-05   -0.14253E-05 12488   0.416E-02
   1 F= -.40755957E+03 E0= -.40755957E+03  d E =-.210510E-53  mag=    -0.0000
  in kB     -17.75539    -7.86972    -8.70396     0.43861     0.21039     0.60187
  largest force 17.2 meV/Å
point 9
DAV:  14    -0.407560710007E+03   -0.18593E-05   -0.53791E-06  7472   0.271E-02
   1 F= -.40756071E+03 E0= -.40756071E+03  d E =-.290210E-54  mag=    -0.0000
  in kB     -17.65570    -8.33197    -8.79269     0.31772     0.02135     0.42628
  largest force 9.3 meV/Å
point 10
DAV:  14    -0.407560808236E+03   -0.23134E-06   -0.10225E-06  5088   0.114E-02
   1 F= -.40756081E+03 E0= -.40756081E+03  d E =-.227999E-54  mag=    -0.0000
  in kB     -17.69540    -8.49885    -8.86554     0.26532    -0.03476     0.37481
  largest force 4.4 meV/Å
point 11
DAV:  14    -0.407560812302E+03   -0.15440E-07   -0.12727E-07  4584   0.380E-03
   1 F= -.40756081E+03 E0= -.40756081E+03  d E =-.254304E-54  mag=    -0.0000
  in kB     -17.69295    -8.50226    -8.86492     0.26497    -0.03510     0.37540
  largest force 4.4 meV/Å
```

The last point's cell, positions and forces are:

```
  volume of cell :      523.53
      direct lattice vectors                 reciprocal lattice vectors
     5.006825700  0.000721800  0.007123600     0.199672053  0.025361103  0.036292084
    -1.301619700 10.243936300  0.002743200    -0.000061774  0.097601897  0.033528122
    -1.409274800 -3.506018100 10.203582700    -0.000139384 -0.000043946  0.097970441

 POSITION                                       TOTAL-FORCE (eV/Angst)
 -----------------------------------------------------------------------------------
      0.08555      1.07817      5.37757         0.000389     -0.000359      0.000818
      1.72228      7.59352      0.96487         0.001190     -0.001835     -0.000865
     -0.67406      6.57748      7.17669         0.000801      0.000635      0.000147
     -1.00819      1.54431      5.72639        -0.000620      0.000323      0.000793
     -1.14328      6.13858      4.63452         0.000373     -0.000510     -0.000255
      0.48359      4.10905      7.53242        -0.001017      0.000637     -0.001831
      2.48560      8.00838      5.93541         0.000203      0.001059     -0.001329
      0.44460      8.06695      4.19761        -0.000266      0.000443     -0.000154
      1.79446      6.39557      7.83009        -0.000174      0.000410      0.000556
      0.12891     -0.15325      5.03289         0.000541     -0.000598     -0.000628
      2.07677     -0.26329      7.25956         0.001049     -0.000508     -0.001908
      1.28725      5.86035      5.12995         0.000053     -0.000165      0.000680
      2.93465      0.54037      3.28688        -0.000548     -0.000302      0.002086
      2.93557      4.38741      6.42862         0.000375      0.000676     -0.000700
      1.14306      1.71891      5.35455         0.000991     -0.000386     -0.000495
     -0.26245      1.68373      1.80569         0.000198      0.000953      0.001593
      0.68924      8.20760      1.23133        -0.003241      0.001966      0.002168
      0.39812     -0.63327      9.05108         0.000908     -0.001764     -0.001715
      2.20219      2.22383      1.40518        -0.000445      0.000782      0.000700
      2.91035      4.96977      2.09030         0.000239     -0.000774      0.000576
      2.15306      1.15467      9.32766        -0.001675      0.000229      0.000989
      0.57807      4.19162      0.99718        -0.000558     -0.000160     -0.000249
      1.65217      6.55418      0.23137        -0.000233     -0.002114     -0.000080
      0.47698      5.98721      2.77629        -0.000073     -0.000232     -0.000353
      2.78689     -1.27411      9.43565        -0.000533     -0.000978      0.000038
      2.78662      3.85081      9.00357         0.000218      0.000094      0.000479
     -0.32062     -3.02178     10.01510        -0.000855     -0.003421     -0.002480
      2.85402      7.91807      1.40089         0.001962      0.000719      0.002162
      0.26324      6.57970      4.22162         0.000448     -0.000053     -0.000128
      1.86097     -0.21688      8.75531        -0.001676     -0.001167      0.001617
      2.76727      6.42873      6.14207         0.000076     -0.001982      0.000274
      0.78299      1.99558      0.14344        -0.000449      0.002682      0.001693
      3.27486      0.83367      1.69537        -0.000732     -0.000170     -0.002948
      2.20969      3.35815      7.50155         0.000624     -0.000694      0.001071
      0.32102      5.71781      8.25720         0.001096     -0.000139     -0.000223
      1.46863      4.26733      2.42779         0.000971      0.000388      0.000516
      2.57450     -0.41844      5.18560        -0.000512      0.004362     -0.000368
     -0.77754      6.04400      0.60796         0.000905      0.001955     -0.002247
 -----------------------------------------------------------------------------------
    total drift:                               -0.003296      0.001783     -0.004077
```

Strain 1 reversed is ε₁ = −1%.

```
the start, in the cell that it came from
   1 F= -.40758744E+03 E0= -.40758744E+03  d E =-.733465E-30  mag=     0.0000
point 1
DAV:  30    -0.407540866795E+03   -0.17596E-05   -0.11816E-05  9520   0.144E-02
   1 F= -.40754087E+03 E0= -.40754087E+03  d E =-.133130E-24  mag=     0.0000
  in kB      26.00298     1.48416     0.96030     2.18352    -1.26100    -0.40791
  largest force 610.6 meV/Å
point 2
DAV:  16    -0.407556167452E+03   -0.11707E-05   -0.10927E-05  9920   0.196E-02
   1 F= -.40755617E+03 E0= -.40755617E+03  d E =-.248611E-11  mag=     0.0000
  in kB      -0.35995    -6.52497    -5.38029     0.00926     1.02857    -0.26353
  largest force 163.8 meV/Å
point 3
DAV:  19    -0.407558978005E+03   -0.54746E-06   -0.75111E-06  9048   0.444E-02
   1 F= -.40755898E+03 E0= -.40755898E+03  d E =-.482587E-11  mag=     0.0000
  in kB      -3.89079    -7.15815    -8.11062    -0.69012     1.45229    -0.72665
  largest force 296.7 meV/Å
point 4
DAV:  34    -0.407561023551E+03    0.13331E-05   -0.62769E-06  7808   0.285E-02
   1 F= -.40756102E+03 E0= -.40756102E+03  d E =-.967753E-11  mag=     0.0000
  in kB       8.43397    -4.99401    -3.87599    -0.58231    -0.92659     0.27690
  largest force 108.1 meV/Å
point 5
DAV:  19    -0.407559617739E+03    0.19490E-06   -0.19734E-06  5712   0.202E-02
   1 F= -.40755962E+03 E0= -.40755962E+03  d E =-.373682E-69  mag=     0.0000
  in kB      12.31891    -2.18794    -1.21196     1.31906     0.08464    -0.27504
  largest force 298.2 meV/Å
point 6
DAV:  16    -0.407575840313E+03   -0.14901E-06   -0.10238E-05  9776   0.202E-02
   1 F= -.40757584E+03 E0= -.40757584E+03  d E =-.667245E-11  mag=     0.0000
  in kB       4.99685    -4.91837    -4.71827    -0.32490     0.19247    -0.27341
  largest force 69.9 meV/Å
point 7
DAV:  15    -0.407575282373E+03   -0.75027E-06   -0.78202E-06  8216   0.198E-02
   1 F= -.40757528E+03 E0= -.40757528E+03  d E =-.134876E-69  mag=     0.0000
  in kB       3.97843    -4.74160    -4.58065     0.23226     0.39897    -0.33591
  largest force 52.3 meV/Å
point 8
DAV:  14    -0.407577434489E+03   -0.17283E-05   -0.11967E-05  9792   0.437E-02
   1 F= -.40757743E+03 E0= -.40757743E+03  d E =-.113091E-10  mag=     0.0000
  in kB       5.22494    -5.06832    -4.52558    -0.02758     0.12242    -0.35680
  largest force 17.0 meV/Å
point 9
DAV:  16    -0.407577539455E+03   -0.69969E-07   -0.24229E-06  5840   0.325E-02
   1 F= -.40757754E+03 E0= -.40757754E+03  d E =-.406531E-71  mag=     0.0000
  in kB       4.58306    -5.12583    -4.88926     0.00816     0.26158    -0.31644
  largest force 19.9 meV/Å
point 10
DAV:  15    -0.407577493632E+03   -0.91231E-06   -0.47890E-06  7472   0.249E-02
   1 F= -.40757749E+03 E0= -.40757749E+03  d E =-.149513E-71  mag=     0.0000
  in kB       4.03901    -5.35825    -5.32303     0.04624     0.53095    -0.39068
  largest force 31.8 meV/Å
point 11
DAV:  14    -0.407577776327E+03   -0.41098E-06   -0.27636E-06  5968   0.163E-02
   1 F= -.40757778E+03 E0= -.40757778E+03  d E =-.907920E-71  mag=     0.0000
  in kB       4.66712    -5.04158    -4.69845     0.03693     0.35084    -0.25012
  largest force 6.4 meV/Å
point 12
DAV:  38    -0.407577719196E+03    0.13074E-05   -0.63884E-06  7768   0.118E-01
   1 F= -.40757772E+03 E0= -.40757772E+03  d E =-.202244E-12  mag=     0.0000
  in kB       6.60763    -3.30767    -2.98706     0.04761     0.31941    -0.30804
  largest force 8.3 meV/Å
point 13
DAV:  14    -0.407577708160E+03   -0.30263E-06   -0.14747E-06  5448   0.148E-02
   1 F= -.40757771E+03 E0= -.40757771E+03  d E =-.911987E-12  mag=     0.0000
  in kB       4.69851    -4.92790    -4.92557     0.07889     0.38728    -0.31780
  largest force 11.6 meV/Å
point 14
DAV:  14    -0.407577849945E+03    0.38919E-06   -0.32317E-06  5584   0.427E-02
   1 F= -.40757785E+03 E0= -.40757785E+03  d E =-.487219E-11  mag=     0.0000
  in kB       4.67285    -4.97240    -4.87796     0.06713     0.36269    -0.26568
  largest force 9.7 meV/Å
point 15
DAV:  14    -0.407577766542E+03   -0.44974E-06   -0.13868E-06  5080   0.190E-02
   1 F= -.40757777E+03 E0= -.40757777E+03  d E =-.739213E-11  mag=     0.0000
  in kB       4.53506    -5.08554    -4.91820     0.05949     0.46157    -0.28749
  largest force 8.8 meV/Å
point 16
DAV:  14    -0.407577747339E+03   -0.50710E-07   -0.15079E-06  5112   0.136E-02
   1 F= -.40757775E+03 E0= -.40757775E+03  d E =-.214510E-71  mag=     0.0000
  in kB       4.55504    -4.87180    -4.82827     0.07933     0.38765    -0.29086
  largest force 7.4 meV/Å
point 17
DAV:  14    -0.407577819454E+03   -0.13056E-06   -0.63307E-07  4992   0.125E-02
   1 F= -.40757782E+03 E0= -.40757782E+03  d E =-.129375E-10  mag=     0.0000
  in kB       4.61023    -5.03335    -4.92719     0.04619     0.35146    -0.28630
  largest force 7.4 meV/Å
point 18
DAV:  14    -0.407577113283E+03   -0.57420E-06   -0.10323E-05  9600   0.220E-02
   1 F= -.40757711E+03 E0= -.40757711E+03  d E =-.433061E-11  mag=     0.0000
  in kB       4.91481    -5.39737    -4.92568    -0.04507     0.24095    -0.33840
  largest force 28.1 meV/Å
point 19
DAV:  14    -0.407577841565E+03   -0.70097E-06   -0.50613E-06  6680   0.225E-02
   1 F= -.40757784E+03 E0= -.40757784E+03  d E =-.819036E-72  mag=     0.0000
  in kB       4.64680    -5.05956    -4.82523     0.04405     0.36680    -0.27938
  largest force 4.8 meV/Å
point 20
DAV:  14    -0.407577843101E+03   -0.85998E-07   -0.13290E-07  4568   0.658E-03
   1 F= -.40757784E+03 E0= -.40757784E+03  d E =-.100668E-71  mag=     0.0000
  in kB       4.63998    -5.07069    -4.82443     0.04390     0.36367    -0.27872
  largest force 5.9 meV/Å
```

The last point's cell, positions and forces are:

```
  volume of cell :      513.16
      direct lattice vectors                 reciprocal lattice vectors
     4.907680700  0.000721800  0.007123600     0.203705829  0.025361103  0.036292084
    -1.275845100 10.243936300  0.002743200    -0.000063022  0.097601897  0.033528122
    -1.381368400 -3.506018100 10.203582700    -0.000142200 -0.000043946  0.097970441

 POSITION                                       TOTAL-FORCE (eV/Angst)
 -----------------------------------------------------------------------------------
      0.07718      1.11113      5.35917         0.001531      0.001189      0.000163
      1.71455      7.61286      1.00021         0.000419     -0.000951      0.000506
     -0.64716      6.56146      7.16980        -0.000060     -0.000055     -0.000063
     -1.01305      1.58502      5.69859        -0.001799      0.003347      0.002109
     -1.17618      6.16082      4.61126         0.000375     -0.000979     -0.000011
      0.46898      4.06515      7.54348        -0.000850      0.000080     -0.000174
      2.41618      8.01073      5.97820        -0.000060      0.000422     -0.001502
      0.43543      8.06756      4.18157        -0.000730      0.000127      0.000328
      1.77358      6.34818      7.87502        -0.000414      0.000523     -0.000032
      0.11078     -0.13126      5.03410        -0.002057     -0.001355     -0.000357
      2.04027     -0.23626      7.24840        -0.000241     -0.000403     -0.000572
      1.21968      5.85464      5.16171         0.001052     -0.000853      0.000707
      2.84118      0.54452      3.27570         0.000307      0.000112      0.001174
      2.89140      4.37639      6.41005        -0.000081     -0.000342     -0.000738
      1.13656      1.74172      5.32487         0.000918     -0.002787     -0.000698
     -0.23181      1.65491      1.80398         0.000097     -0.001322      0.000460
      0.67038      8.21401      1.24159         0.001289      0.002458      0.000110
      0.33732     -0.59518      9.01604        -0.000416      0.001510     -0.000003
      2.18050      2.23549      1.37202        -0.000755     -0.000134      0.000827
      2.88709      4.93899      2.11301         0.000333     -0.000217     -0.000493
      2.11247      1.16081      9.32498         0.000290      0.000329     -0.000566
      0.56672      4.18859      0.99664        -0.000300     -0.000022      0.000761
      1.67003      6.56726      0.26660        -0.001954      0.000509      0.000345
      0.48110      5.98351      2.78120         0.000262      0.001024     -0.000018
      2.69356     -1.28678      9.42783        -0.000476     -0.000505      0.000492
      2.77552      3.84485      8.99548         0.000180      0.000256      0.000020
     -0.28989     -3.01635      9.98343         0.000659     -0.000075     -0.002527
      2.83367      7.94608      1.45317         0.001807     -0.001735     -0.000365
      0.23761      6.58274      4.21664        -0.000444      0.000534     -0.000364
      1.80762     -0.20082      8.73987        -0.000580     -0.000288      0.000124
      2.69116      6.42703      6.16386         0.000544     -0.000027      0.001888
      0.76120      1.99460      0.12489         0.000672      0.000548      0.001104
      3.20264      0.81598      1.68765        -0.000665      0.000590     -0.000276
      2.19897      3.33851      7.49459         0.000221     -0.000196      0.000403
      0.29311      5.66999      8.27489         0.001079     -0.000229      0.000128
      1.44080      4.24524      2.43752        -0.000211      0.000114      0.000314
      2.53019     -0.42200      5.17918         0.001631     -0.000141     -0.005712
     -0.74971      6.04440      0.61002        -0.001574     -0.001056      0.002506
 -----------------------------------------------------------------------------------
    total drift:                               -0.002802     -0.007592     -0.007182
```

Strain 2 is ε₂ = 1%.

```
the start, in the cell that it came from
   1 F= -.40758735E+03 E0= -.40758735E+03  d E =-.771607E-12  mag=     0.0006
point 1
DAV:  44    -0.407529649981E+03    0.41852E-06   -0.16436E-06  5200   0.234E-02
   1 F= -.40752965E+03 E0= -.40752965E+03  d E =-.105110E-44  mag=     0.0000
  in kB     -14.44248   -34.74435   -12.79451     0.65261    -2.06654    -0.33731
  largest force 687.6 meV/Å
point 2
DAV:  24    -0.407529749962E+03   -0.10488E-05   -0.11066E-05  9110   0.141E-02
   1 F= -.40752975E+03 E0= -.40752975E+03  d E =-.290759E-51  mag=    -0.0000
  in kB     -15.95669   -36.67153   -14.28031     0.63819    -2.12024    -0.37448
  largest force 686.1 meV/Å
point 3
DAV:  16    -0.407570076130E+03   -0.16994E-05   -0.12462E-05 10670   0.206E-02
   1 F= -.40757008E+03 E0= -.40757008E+03  d E =-.741773E-13  mag=     0.0000
  in kB      -8.77161    -9.95532   -10.09009     0.56358     0.32461     0.83108
  largest force 95.3 meV/Å
point 4
DAV:  17    -0.407567673929E+03   -0.34686E-06   -0.17300E-06  5950   0.102E-02
   1 F= -.40756767E+03 E0= -.40756767E+03  d E =-.144387E-11  mag=     0.0000
  in kB      -8.71127    -9.17144    -9.34023     0.15450     0.70759     0.84760
  largest force 91.4 meV/Å
point 5
DAV:  11    -0.407572330643E+03   -0.22170E-06   -0.73286E-06  8840   0.184E-02
   1 F= -.40757233E+03 E0= -.40757233E+03  d E =-.851796E-12  mag=     0.0000
  in kB      -8.59143   -10.66162    -9.98522     0.09223     0.62013     0.75289
  largest force 76.2 meV/Å
point 6
DAV:  16    -0.407570099617E+03   -0.88876E-06   -0.40847E-06  6720   0.134E-02
   1 F= -.40757010E+03 E0= -.40757010E+03  d E =-.106929E-11  mag=     0.0000
  in kB      -8.12253   -11.08180    -9.53172    -0.07162     0.70561     1.02240
  largest force 101.8 meV/Å
point 7
DAV:  14    -0.407571921912E+03    0.46702E-06   -0.35770E-06  6850   0.127E-02
   1 F= -.40757192E+03 E0= -.40757192E+03  d E =-.833428E-12  mag=     0.0000
  in kB      -8.76129   -10.64895    -9.91991     0.21269     0.43619     0.75152
  largest force 33.4 meV/Å
point 8
DAV:  14    -0.407572249700E+03   -0.21300E-06   -0.54417E-06  8440   0.527E-02
   1 F= -.40757225E+03 E0= -.40757225E+03  d E =-.131091E-11  mag=     0.0000
  in kB      -8.46983   -10.44871    -9.62248     0.20251     0.48328     0.74538
  largest force 14.7 meV/Å
point 9
DAV:  14    -0.407572288722E+03   -0.11107E-06   -0.43050E-07  4990   0.111E-02
   1 F= -.40757229E+03 E0= -.40757229E+03  d E =-.157335E-11  mag=     0.0000
  in kB      -8.68246   -10.67559    -9.79064     0.26273     0.47159     0.80611
  largest force 8.1 meV/Å
point 10
DAV:  14    -0.407572329548E+03   -0.54239E-07   -0.46472E-07  5040   0.846E-03
   1 F= -.40757233E+03 E0= -.40757233E+03  d E =-.188352E-11  mag=     0.0000
  in kB      -8.67459   -10.72740    -9.85037     0.23857     0.49789     0.83591
  largest force 5.7 meV/Å
point 11
DAV:  14    -0.407572330127E+03   -0.65811E-08   -0.73349E-08  4980   0.320E-03
   1 F= -.40757233E+03 E0= -.40757233E+03  d E =-.217944E-11  mag=     0.0000
  in kB      -8.66751   -10.71696    -9.84134     0.23813     0.49855     0.83614
  largest force 5.5 meV/Å
```

The last point's cell, positions and forces are:

```
  volume of cell :      523.53
      direct lattice vectors                 reciprocal lattice vectors
     4.957253200  0.000729000  0.007123600     0.201668772  0.025110003  0.036292084
    -1.288732400 10.346375700  0.002743200    -0.000062391  0.096635542  0.033528122
    -1.395321600 -3.541078300 10.203582700    -0.000140778 -0.000043511  0.097970441

 POSITION                                       TOTAL-FORCE (eV/Angst)
 -----------------------------------------------------------------------------------
      0.07552      1.07762      5.37543         0.000031      0.000410      0.000384
      1.72337      7.66096      0.96557        -0.000659     -0.000869     -0.000651
     -0.66322      6.63373      7.16993         0.000438     -0.000815      0.001181
     -1.01376      1.55862      5.71207         0.000812     -0.003469      0.002815
     -1.16360      6.22581      4.61940         0.000478      0.000325     -0.000170
      0.46885      4.15134      7.53049         0.000882     -0.000747      0.000364
      2.44555      8.08073      5.96016        -0.000054      0.002227      0.000349
      0.43674      8.14591      4.19082         0.002138      0.001406     -0.001155
      1.78230      6.43406      7.85564         0.000036      0.000718      0.001407
      0.10616     -0.16308      5.05103         0.001297      0.000517     -0.001362
      2.06166     -0.27247      7.25855        -0.001002      0.000895     -0.002694
      1.24932      5.93341      5.14517         0.000392     -0.000564      0.001195
      2.89284      0.52645      3.27975         0.000253      0.002954      0.001047
      2.90715      4.44260      6.41296         0.000322     -0.000346     -0.000032
      1.13928      1.70441      5.34349        -0.001455      0.001474     -0.000149
     -0.24599      1.68717      1.81522        -0.000321     -0.000602     -0.000411
      0.69259      8.28139      1.21622        -0.003856     -0.003886     -0.000055
      0.37890     -0.60308      9.05703         0.000200      0.001217      0.000033
      2.19167      2.24902      1.41023         0.000543     -0.000014      0.000425
      2.89815      5.01158      2.09484         0.000021      0.000798      0.000006
      2.14913      1.17004      9.30730         0.001239      0.001979      0.000211
      0.56738      4.23976      1.01394         0.000318      0.000312     -0.000581
      1.65485      6.61138      0.24063         0.001204     -0.001037     -0.001549
      0.48038      6.06171      2.77742         0.000294     -0.000996      0.000640
      2.75120     -1.26969      9.44913         0.001159     -0.000481     -0.000081
      2.77267      3.87761      8.98944         0.001676      0.000114     -0.000147
     -0.29616     -3.01919      9.99676         0.001713     -0.001160     -0.000430
      2.85366      7.98164      1.40444        -0.003969      0.002098     -0.001394
      0.24675      6.65962      4.21818        -0.000405     -0.000160      0.000357
      1.84481     -0.20708      8.75340        -0.000010     -0.001975     -0.000241
      2.72466      6.49996      6.15327        -0.000482     -0.001363      0.000374
      0.78350      2.02619      0.15057        -0.001289      0.000813      0.000110
      3.24095      0.84131      1.69382        -0.000463     -0.000378      0.000063
      2.19412      3.40161      7.48203        -0.000038     -0.000331     -0.000917
      0.30312      5.75547      8.26275         0.000306     -0.000143      0.000172
      1.45034      4.33046      2.44456         0.000401      0.000636      0.001903
      2.54896     -0.43770      5.18366        -0.003947      0.000928      0.000562
     -0.76547      6.09524      0.59192         0.001795     -0.000485     -0.001581
 -----------------------------------------------------------------------------------
    total drift:                               -0.001001      0.004836      0.004921
```

Strain 2 reversed is ε₂ = −1%.

```
the start, in the cell that it came from
   1 F= -.40758744E+03 E0= -.40758744E+03  d E =-.733465E-30  mag=     0.0000
point 1
DAV:  34    -0.407544619272E+03   -0.11768E-06   -0.29953E-06  6432   0.140E-02
   1 F= -.40754462E+03 E0= -.40754462E+03  d E =-.211923E-25  mag=     0.0000
  in kB       1.38441    23.91273    -0.42301    -0.46495     2.65482     0.35390
  largest force 741.5 meV/Å
point 2
DAV:  18    -0.407577162483E+03   -0.16358E-05   -0.26028E-06  6776   0.787E-02
   1 F= -.40757716E+03 E0= -.40757716E+03  d E =-.359687E-14  mag=     0.0000
  in kB      -6.13682    -3.65433    -4.30059    -0.55194    -0.13257    -0.59444
  largest force 183.9 meV/Å
point 3
DAV:  19    -0.407575570424E+03    0.93276E-06   -0.13398E-05 11624   0.791E-02
   1 F= -.40757557E+03 E0= -.40757557E+03  d E =-.524904E-71  mag=     0.0000
  in kB      -6.19140   -10.43337    -5.31728     0.44738    -1.08000    -1.18140
  largest force 262.7 meV/Å
point 4
DAV:  20    -0.407587171099E+03    0.32962E-06   -0.10744E-05 10032   0.376E-02
   1 F= -.40758717E+03 E0= -.40758717E+03  d E =-.245722E-12  mag=     0.0000
  in kB      -4.71789    -2.71238    -3.88746    -0.01797    -0.02222    -0.61030
  largest force 88.7 meV/Å
point 5
DAV:  15    -0.407588223876E+03   -0.13161E-06   -0.94535E-06  9480   0.318E-02
   1 F= -.40758822E+03 E0= -.40758822E+03  d E =-.341171E-12  mag=     0.0000
  in kB      -4.84601    -2.81173    -4.01642     0.05314    -0.20303    -0.82425
  largest force 47.2 meV/Å
point 6
DAV:  14    -0.407587973164E+03   -0.48203E-07   -0.26518E-06  6056   0.182E-02
   1 F= -.40758797E+03 E0= -.40758797E+03  d E =-.160358E-71  mag=     0.0000
  in kB      -5.51481    -2.77802    -3.94817    -0.04516    -0.37404    -0.94675
  largest force 114.2 meV/Å
point 7
DAV:  16    -0.407588815046E+03    0.92045E-06   -0.11936E-05  9608   0.309E-02
   1 F= -.40758882E+03 E0= -.40758882E+03  d E =-.275130E-11  mag=     0.0000
  in kB      -4.91675    -2.59231    -4.02396     0.00070    -0.24617    -0.83370
  largest force 13.5 meV/Å
point 8
DAV:  14    -0.407588991605E+03   -0.35933E-06   -0.37343E-06  6200   0.228E-02
   1 F= -.40758899E+03 E0= -.40758899E+03  d E =-.797116E-72  mag=     0.0000
  in kB      -5.21967    -2.53522    -3.84372    -0.00121    -0.16077    -0.79737
  largest force 16.3 meV/Å
point 9
DAV:  14    -0.407588986154E+03   -0.34729E-06   -0.16823E-06  5128   0.178E-02
   1 F= -.40758899E+03 E0= -.40758899E+03  d E =-.827659E-72  mag=     0.0000
  in kB      -4.84009    -2.65754    -3.98149    -0.06735    -0.22527    -0.79453
  largest force 22.4 meV/Å
point 10
DAV:  14    -0.407588999542E+03   -0.27113E-06   -0.18695E-06  5056   0.202E-02
   1 F= -.40758900E+03 E0= -.40758900E+03  d E =-.235015E-71  mag=     0.0000
  in kB      -5.04360    -2.51063    -3.91549     0.00602    -0.18676    -0.84774
  largest force 18.9 meV/Å
point 11
DAV:  14    -0.407589082250E+03    0.89717E-06   -0.82973E-07  4992   0.187E-02
   1 F= -.40758908E+03 E0= -.40758908E+03  d E =-.308822E-71  mag=     0.0000
  in kB      -5.02420    -2.62285    -4.01301    -0.03325    -0.22883    -0.81221
  largest force 5.6 meV/Å
point 12
DAV:  14    -0.407589090715E+03   -0.12318E-06   -0.71743E-07  4992   0.112E-02
   1 F= -.40758909E+03 E0= -.40758909E+03  d E =-.339537E-71  mag=     0.0000
  in kB      -5.00774    -2.60282    -3.93282    -0.04638    -0.19728    -0.83839
  largest force 6.8 meV/Å
point 13
DAV:  14    -0.407589094505E+03   -0.16207E-06   -0.90996E-07  4992   0.139E-02
   1 F= -.40758909E+03 E0= -.40758909E+03  d E =-.227619E-71  mag=     0.0000
  in kB      -4.94749    -2.54631    -3.88541    -0.06752    -0.23970    -0.82615
  largest force 9.9 meV/Å
point 14
DAV:  14    -0.407589054931E+03   -0.14356E-06   -0.42921E-07  4960   0.116E-02
   1 F= -.40758905E+03 E0= -.40758905E+03  d E =-.311764E-71  mag=     0.0000
  in kB      -5.05451    -2.56593    -4.05664    -0.00517    -0.16303    -0.83821
  largest force 5.7 meV/Å
point 15
DAV:  32    -0.407588939403E+03    0.15127E-05   -0.53917E-06  6016   0.398E-02
   1 F= -.40758894E+03 E0= -.40758894E+03  d E =-.106570E-14  mag=     0.0000
  in kB      -4.48696    -1.98005    -3.51491    -0.08790    -0.10335    -0.74738
  largest force 7.6 meV/Å
point 16
DAV:  14    -0.407588842476E+03   -0.17265E-05   -0.79513E-06  8328   0.320E-02
   1 F= -.40758884E+03 E0= -.40758884E+03  d E =-.927359E-11  mag=     0.0000
  in kB      -5.13360    -2.49149    -3.83003    -0.12540    -0.32495    -0.77368
  largest force 17.9 meV/Å
point 17
DAV:  14    -0.407589064015E+03   -0.55432E-06   -0.24422E-07  5088   0.618E-03
   1 F= -.40758906E+03 E0= -.40758906E+03  d E =-.705263E-72  mag=     0.0000
  in kB      -5.02473    -2.65548    -4.03039    -0.04498    -0.25703    -0.85013
  largest force 18.6 meV/Å
point 18
DAV:  17    -0.407531746064E+03   -0.19687E-06   -0.44146E-06  8120   0.143E-02
   1 F= -.40753175E+03 E0= -.40753175E+03  d E =-.378957E-15  mag=     0.0000
  in kB      -4.50315    -6.01152    -7.90779    -0.50081     0.18779    -0.89792
  largest force 397.4 meV/Å
point 19
DAV:  21    -0.407587982973E+03   -0.13086E-05   -0.96503E-06  9816   0.543E-02
   1 F= -.40758798E+03 E0= -.40758798E+03  d E =-.835818E-11  mag=     0.0000
  in kB      -4.76420    -2.40032    -4.23740     0.14432     0.07595    -0.94969
  largest force 36.7 meV/Å
point 20
DAV:  14    -0.407589065348E+03   -0.89137E-06   -0.41834E-06  6720   0.250E-02
   1 F= -.40758907E+03 E0= -.40758907E+03  d E =-.121467E-70  mag=     0.0000
  in kB      -4.94191    -2.59948    -3.97945    -0.08679    -0.26714    -0.85576
  largest force 6.9 meV/Å
point 21
DAV:  14    -0.407589067743E+03   -0.85656E-07   -0.10995E-07  4944   0.600E-03
   1 F= -.40758907E+03 E0= -.40758907E+03  d E =-.168644E-70  mag=     0.0000
  in kB      -4.93505    -2.60440    -3.96390    -0.07508    -0.26557    -0.85870
  largest force 8.9 meV/Å
```

The last point's cell, positions and forces are:

```
  volume of cell :      513.16
      direct lattice vectors                 reciprocal lattice vectors
     4.957253200  0.000714600  0.007123600     0.201668772  0.025617276  0.036292084
    -1.288732400 10.141496900  0.002743200    -0.000062392  0.098587775  0.033528122
    -1.395321600 -3.470957900 10.203582700    -0.000140778 -0.000044390  0.097970441

 POSITION                                       TOTAL-FORCE (eV/Angst)
 -----------------------------------------------------------------------------------
      0.08666      1.11312      5.36057         0.001803     -0.001543      0.000167
      1.71941      7.54693      1.00330         0.000559     -0.002975     -0.000945
     -0.65570      6.50796      7.17374         0.000443     -0.000107     -0.001618
     -1.00646      1.57858      5.70770        -0.002878      0.001897      0.000688
     -1.15462      6.06748      4.62559        -0.000253      0.000936      0.000446
      0.48330      4.02605      7.54655         0.000540     -0.000516      0.003027
      2.45827      7.93753      5.94818        -0.001198      0.001713      0.002227
      0.43859      7.98886      4.19144         0.000206      0.000767      0.000282
      1.78751      6.31250      7.84776         0.001495     -0.000744     -0.000973
      0.12806     -0.12111      5.01921        -0.001306     -0.000044      0.001583
      2.05676     -0.22890      7.25056        -0.000772      0.000033      0.004310
      1.25943      5.78127      5.14478        -0.000358      0.000184     -0.000166
      2.88147      0.55385      3.27956        -0.000907      0.003881     -0.001624
      2.92077      4.32160      6.42841        -0.000213      0.000557      0.001038
      1.14335      1.75242      5.33563         0.000904     -0.002131     -0.001956
     -0.24932      1.65098      1.79489        -0.000594      0.000310     -0.000336
      0.67412      8.14366      1.25889         0.001129      0.004959      0.000521
      0.35311     -0.62749      9.00731        -0.000026      0.000859     -0.000196
      2.18943      2.20802      1.36457        -0.000717      0.000651     -0.001838
      2.89951      4.89409      2.10991        -0.001245     -0.000989      0.000097
      2.11035      1.14452      9.34593         0.001584      0.000035      0.000226
      0.57628      4.14213      0.97890        -0.000181     -0.000802      0.000326
      1.67335      6.51152      0.26146        -0.001110      0.000515     -0.000401
      0.47824      5.91161      2.77846         0.000467     -0.001774      0.000704
      2.72508     -1.29101      9.41771         0.000428     -0.002442      0.000989
      2.79021      3.81716      9.01127        -0.000354     -0.000449     -0.000626
     -0.32002     -3.02080      9.99979         0.006720     -0.000247      0.001101
      2.84074      7.88211      1.45503        -0.000249     -0.004183     -0.000272
      0.25382      6.50249      4.21987         0.000081     -0.000714     -0.000120
      1.82052     -0.21149      8.74205         0.000467      0.000124     -0.000986
      2.73524      6.35535      6.15089         0.001092     -0.001663     -0.000218
      0.75836      1.96238      0.11708        -0.003828      0.000864      0.001304
      3.23637      0.80663      1.68709        -0.000567     -0.001700      0.001232
      2.21391      3.29597      7.51617        -0.000018      0.000421     -0.001594
      0.31257      5.63627      8.26861        -0.001804     -0.000940      0.000023
      1.45742      4.18250      2.41998        -0.000195      0.001125      0.002289
      2.55680     -0.40194      5.18132         0.001099      0.007049     -0.005249
     -0.76457      5.99164      0.62706        -0.000244     -0.002917     -0.003464
 -----------------------------------------------------------------------------------
    total drift:                               -0.004825     -0.004480     -0.008190
```

Strain 3 is ε₃ = 1%.

```
the start, in the cell that it came from
   1 F= -.40758744E+03 E0= -.40758744E+03  d E =-.733465E-30  mag=     0.0000
point 1
DAV:  25    -0.407536053796E+03    0.87588E-06   -0.59484E-06  6176   0.397E-02
   1 F= -.40753605E+03 E0= -.40753605E+03  d E =-.385735E-17  mag=     0.0000
  in kB     -17.53466   -16.28631   -35.71516    -0.10326     0.36035    -0.34695
  largest force 549.7 meV/Å
point 2
DAV:  13    -0.407563775704E+03   -0.73818E-06   -0.92219E-06 10576   0.169E-02
   1 F= -.40756378E+03 E0= -.40756378E+03  d E =-.414470E-14  mag=     0.0000
  in kB      -9.54180   -10.59434   -14.89400    -0.40038     0.63779     1.14934
  largest force 56.1 meV/Å
point 3
DAV:  14    -0.407551477420E+03    0.15031E-06   -0.21317E-06  6728   0.133E-02
   1 F= -.40755148E+03 E0= -.40755148E+03  d E =-.564316E-11  mag=     0.0000
  in kB      -6.17592   -10.33864    -9.38497    -0.85941     0.05050     1.08223
  largest force 140.4 meV/Å
point 4
DAV:  13    -0.407563927050E+03   -0.16212E-05   -0.64385E-06  8480   0.188E-02
   1 F= -.40756393E+03 E0= -.40756393E+03  d E =-.103394E-12  mag=     0.0000
  in kB      -8.36659    -9.53998   -13.79072    -0.46915     0.54827     1.07086
  largest force 56.6 meV/Å
point 5
DAV:  16    -0.407557501617E+03    0.18035E-06   -0.11111E-05  9448   0.575E-02
   1 F= -.40755750E+03 E0= -.40755750E+03  d E =-.221648E-15  mag=     0.0000
  in kB      -7.63579    -8.06816   -16.22399    -0.34506     0.87914     1.37746
  largest force 163.0 meV/Å
point 6
DAV:  14    -0.407564746611E+03   -0.84900E-06   -0.74419E-06  9184   0.252E-02
   1 F= -.40756475E+03 E0= -.40756475E+03  d E =-.863013E-12  mag=     0.0000
  in kB      -8.64976    -9.54226   -13.75239    -0.32951     0.83706     1.00151
  largest force 44.8 meV/Å
point 7
DAV:  14    -0.407565152315E+03   -0.87686E-06   -0.70021E-06  8336   0.266E-02
   1 F= -.40756515E+03 E0= -.40756515E+03  d E =-.397557E-12  mag=     0.0000
  in kB      -8.37573    -9.63107   -14.39396    -0.39414     0.74320     0.82867
  largest force 22.7 meV/Å
point 8
DAV:  14    -0.407565127977E+03   -0.32323E-06   -0.93378E-07  5024   0.159E-02
   1 F= -.40756513E+03 E0= -.40756513E+03  d E =-.142281E-11  mag=     0.0000
  in kB      -8.71437    -9.41586   -14.76382    -0.32174     0.72978     0.89438
  largest force 31.6 meV/Å
point 9
DAV:  14    -0.407565338056E+03   -0.10266E-06   -0.23923E-07  4992   0.722E-03
   1 F= -.40756534E+03 E0= -.40756534E+03  d E =-.196228E-11  mag=     0.0000
  in kB      -8.68640    -9.56412   -14.50416    -0.33683     0.76748     0.88453
  largest force 9.4 meV/Å
point 10
DAV:  14    -0.407565390594E+03   -0.21384E-06   -0.15492E-06  5048   0.126E-02
   1 F= -.40756539E+03 E0= -.40756539E+03  d E =-.269565E-11  mag=     0.0000
  in kB      -8.75787    -9.68761   -14.76458    -0.36180     0.76086     0.82964
  largest force 10.0 meV/Å
point 11
DAV:  14    -0.407565391742E+03   -0.17866E-06   -0.13316E-06  5040   0.158E-02
   1 F= -.40756539E+03 E0= -.40756539E+03  d E =-.551468E-11  mag=     0.0000
  in kB      -8.81943    -9.66019   -15.03003    -0.36085     0.74128     0.82006
  largest force 10.4 meV/Å
point 12
DAV:  14    -0.407565398727E+03   -0.34227E-06   -0.61364E-07  4992   0.159E-02
   1 F= -.40756540E+03 E0= -.40756540E+03  d E =-.844232E-11  mag=     0.0000
  in kB      -8.82220    -9.54772   -14.77735    -0.31728     0.77384     0.82054
  largest force 8.3 meV/Å
point 13
DAV:  24    -0.407565220759E+03   -0.19820E-06   -0.91918E-06  6600   0.129E-02
   1 F= -.40756522E+03 E0= -.40756522E+03  d E =-.508960E-69  mag=     0.0000
  in kB      -8.59057    -9.45557   -14.67664    -0.38119     0.83005     0.83899
  largest force 6.1 meV/Å
point 14
DAV:  16    -0.407565142549E+03   -0.13398E-05   -0.19089E-06  5488   0.235E-02
   1 F= -.40756514E+03 E0= -.40756514E+03  d E =-.477379E-12  mag=     0.0000
  in kB      -8.89379    -9.74456   -15.48397    -0.38648     0.88013     0.80462
  largest force 15.6 meV/Å
point 15
DAV:  15    -0.407564741640E+03    0.26354E-06   -0.47755E-06  7000   0.458E-02
   1 F= -.40756474E+03 E0= -.40756474E+03  d E =-.356805E-11  mag=     0.0000
  in kB      -9.36707   -10.10099   -15.95449    -0.36132     0.93487     0.83501
  largest force 9.6 meV/Å
point 16
DAV:  14    -0.407565248705E+03   -0.11739E-05   -0.65053E-06  8080   0.903E-02
   1 F= -.40756525E+03 E0= -.40756525E+03  d E =-.917747E-11  mag=     0.0000
  in kB      -8.99455    -9.79522   -15.41392    -0.35771     0.84945     0.80650
  largest force 6.2 meV/Å
point 17
DAV:  14    -0.407565264647E+03   -0.19282E-06   -0.55832E-07  4968   0.124E-02
   1 F= -.40756526E+03 E0= -.40756526E+03  d E =-.725263E-59  mag=     0.0000
  in kB      -9.04810    -9.83019   -15.42839    -0.31257     0.83340     0.79229
  largest force 15.2 meV/Å
point 18
DAV:  14    -0.407565345655E+03   -0.21471E-06   -0.62733E-07  4944   0.135E-02
   1 F= -.40756535E+03 E0= -.40756535E+03  d E =-.292102E-58  mag=     0.0000
  in kB      -8.99674    -9.78840   -15.29319    -0.34643     0.79762     0.77921
  largest force 9.8 meV/Å
point 19
DAV:  14    -0.407565308558E+03    0.90446E-06   -0.20566E-06  5808   0.608E-02
   1 F= -.40756531E+03 E0= -.40756531E+03  d E =-.103717E-58  mag=     0.0000
  in kB      -9.07466    -9.94574   -15.29079    -0.35892     0.81068     0.86641
  largest force 9.1 meV/Å
point 20
DAV:  14    -0.407565256450E+03   -0.45079E-06   -0.82099E-06  8392   0.284E-02
   1 F= -.40756526E+03 E0= -.40756526E+03  d E =-.215790E-58  mag=     0.0000
  in kB      -9.00334    -9.81214   -15.40589    -0.34954     0.84112     0.80167
  largest force 6.3 meV/Å
point 21
DAV:  14    -0.407565257448E+03   -0.32938E-07   -0.95378E-08  4440   0.374E-03
   1 F= -.40756526E+03 E0= -.40756526E+03  d E =-.297314E-58  mag=     0.0000
  in kB      -9.01828    -9.82592   -15.42370    -0.34465     0.83976     0.79931
  largest force 6.6 meV/Å
```

The last point's cell, positions and forces are:

```
  volume of cell :      523.53
      direct lattice vectors                 reciprocal lattice vectors
     4.957253200  0.000721800  0.007194800     0.201668772  0.025361103  0.035932757
    -1.288732400 10.243936300  0.002770600    -0.000062391  0.097601898  0.033196160
    -1.395321600 -3.506018100 10.305618500    -0.000140777 -0.000043945  0.097000437

 POSITION                                       TOTAL-FORCE (eV/Angst)
 -----------------------------------------------------------------------------------
      0.07731      1.08891      5.45033         0.000276     -0.000676      0.001183
      1.71065      7.59356      0.97201        -0.000034      0.000981      0.000431
     -0.65052      6.58278      7.21620         0.000608      0.003281     -0.001333
     -1.01461      1.55570      5.79897        -0.000385      0.000810      0.000348
     -1.14497      6.14563      4.66600         0.002268     -0.004027     -0.000414
      0.47783      4.10679      7.61936        -0.001278      0.003939     -0.000034
      2.45338      8.00732      5.99740         0.000561      0.000829     -0.003209
      0.44837      8.07045      4.23158        -0.002481      0.000321      0.001223
      1.79525      6.39354      7.90271         0.002273      0.002711     -0.002310
      0.11557     -0.14430      5.10178        -0.002209     -0.000287      0.000545
      2.05259     -0.27489      7.34158        -0.000954     -0.004476      0.001505
      1.26849      5.85683      5.17795         0.002039     -0.000141     -0.000950
      2.89417      0.56666      3.34506        -0.000817      0.002303      0.001608
      2.91333      4.39075      6.50040         0.000652      0.000335      0.001495
      1.13663      1.72370      5.42948         0.000706     -0.002239      0.001881
     -0.25807      1.66400      1.81551         0.002160     -0.005479     -0.001650
      0.66917      8.19430      1.23267        -0.001667      0.000363      0.000643
      0.37475     -0.62559      9.14678         0.000689      0.005463      0.003630
      2.18051      2.21870      1.41049         0.000558     -0.000609      0.001496
      2.89655      4.96281      2.10131        -0.000935      0.000803     -0.001938
      2.14035      1.15187      9.40628         0.005233      0.000891     -0.002139
      0.56564      4.19656      1.01275        -0.002133     -0.001184      0.002814
      1.65528      6.55237      0.23612        -0.001393     -0.000759     -0.000768
      0.48363      5.99304      2.80795         0.001313      0.000317      0.001338
      2.74724     -1.28452      9.53178         0.000784     -0.000469      0.002342
      2.77577      3.85199      9.08610        -0.002883      0.001575      0.000259
     -0.31142     -3.02977     10.11138         0.003869      0.000927     -0.003766
      2.83582      7.92606      1.41355        -0.001728     -0.000419     -0.002802
      0.26257      6.58250      4.25316         0.000117     -0.001709     -0.000314
      1.83786     -0.22053      8.83876        -0.000558     -0.000406      0.000190
      2.74013      6.42661      6.19298        -0.000674     -0.000942     -0.000133
      0.76994      1.98424      0.14475         0.000207      0.002149     -0.002338
      3.22581      0.81778      1.74198        -0.001652     -0.000316     -0.001085
      2.19946      3.36053      7.58268         0.000860     -0.000538      0.000590
      0.31769      5.72726      8.32435        -0.001252     -0.002680      0.000376
      1.45278      4.26723      2.44436        -0.000697     -0.000004     -0.000222
      2.54414     -0.41758      5.25177        -0.000239     -0.001299     -0.001596
     -0.77073      6.04121      0.59477        -0.001206      0.000665      0.003104
 -----------------------------------------------------------------------------------
    total drift:                               -0.005918     -0.000141      0.004239
```

Strain 3 reversed is ε₃ = −1%.

```
the start, in the cell that it came from
   1 F= -.40758744E+03 E0= -.40758744E+03  d E =-.733465E-30  mag=     0.0000
point 1
DAV:  32    -0.407552315881E+03   -0.42121E-06   -0.12709E-06  5256   0.148E-02
   1 F= -.40755232E+03 E0= -.40755232E+03  d E =-.641450E-19  mag=     0.0000
  in kB       2.08563     0.90051    21.04712     0.44223    -0.06828     0.31421
  largest force 600.4 meV/Å
point 2
DAV:  14    -0.407573285267E+03   -0.14755E-05   -0.84277E-06  9408   0.237E-02
   1 F= -.40757329E+03 E0= -.40757329E+03  d E =-.228648E-13  mag=     0.0000
  in kB      -4.94622    -4.36147    -1.19406     0.52938    -0.26063    -0.74718
  largest force 169.6 meV/Å
point 3
DAV:  16    -0.407545598036E+03   -0.12859E-05   -0.17239E-05 11288   0.233E-02
   1 F= -.40754560E+03 E0= -.40754560E+03  d E =-.114253E-17  mag=     0.0000
  in kB     -11.74553    -6.67124    -6.40700     1.22689    -0.60422    -1.34215
  largest force 313.9 meV/Å
point 4
DAV:  19    -0.407580993135E+03   -0.87079E-07   -0.95917E-06  8936   0.365E-02
   1 F= -.40758099E+03 E0= -.40758099E+03  d E =-.537028E-11  mag=     0.0000
  in kB      -3.98162    -3.50768     1.09353     0.66912    -0.55843    -0.94923
  largest force 59.7 meV/Å
point 5
DAV:  14    -0.407581685982E+03   -0.46712E-06   -0.15903E-06  5664   0.208E-02
   1 F= -.40758169E+03 E0= -.40758169E+03  d E =-.789431E-70  mag=     0.0000
  in kB      -4.91054    -3.86214     1.91407     0.48758    -0.61752    -0.60386
  largest force 27.9 meV/Å
point 6
DAV:  15    -0.407581125815E+03   -0.23349E-06   -0.56842E-06  7488   0.185E-02
   1 F= -.40758113E+03 E0= -.40758113E+03  d E =-.160430E-69  mag=     0.0000
  in kB      -4.67273    -3.70315     2.15032     0.78121    -0.38758    -0.57651
  largest force 36.5 meV/Å
point 7
DAV:  16    -0.407582369472E+03   -0.65477E-06   -0.15383E-05 12216   0.431E-02
   1 F= -.40758237E+03 E0= -.40758237E+03  d E =-.118034E-70  mag=     0.0000
  in kB      -4.89291    -3.97107     1.75981     0.54670    -0.51511    -0.63947
  largest force 8.5 meV/Å
point 8
DAV:  14    -0.407582647378E+03   -0.18150E-06   -0.13736E-06  5112   0.163E-02
   1 F= -.40758265E+03 E0= -.40758265E+03  d E =-.696640E-71  mag=     0.0000
  in kB      -4.73947    -3.90701     1.58940     0.59342    -0.46218    -0.73012
  largest force 15.5 meV/Å
point 9
DAV:  14    -0.407582606968E+03   -0.49230E-06   -0.27468E-06  5440   0.257E-02
   1 F= -.40758261E+03 E0= -.40758261E+03  d E =-.258857E-70  mag=     0.0000
  in kB      -4.98907    -3.92012     1.59093     0.70715    -0.41614    -0.67959
  largest force 17.1 meV/Å
point 10
DAV:  14    -0.407582691062E+03   -0.28050E-06   -0.13555E-06  4992   0.155E-02
   1 F= -.40758269E+03 E0= -.40758269E+03  d E =-.463839E-70  mag=     0.0000
  in kB      -4.81286    -3.80079     1.61675     0.66381    -0.48756    -0.69883
  largest force 8.8 meV/Å
point 11
DAV:  14    -0.407582646224E+03   -0.31561E-06   -0.20035E-06  5152   0.165E-02
   1 F= -.40758265E+03 E0= -.40758265E+03  d E =-.254322E-70  mag=     0.0000
  in kB      -4.89941    -3.81993     1.56024     0.62741    -0.47358    -0.70634
  largest force 14.1 meV/Å
point 12
DAV:  14    -0.407582690496E+03   -0.53645E-06   -0.43143E-06  6280   0.199E-02
   1 F= -.40758269E+03 E0= -.40758269E+03  d E =-.218014E-70  mag=     0.0000
  in kB      -4.81889    -3.81894     1.64673     0.64138    -0.49110    -0.65002
  largest force 3.6 meV/Å
point 13
DAV:  14    -0.407582691717E+03   -0.31603E-07   -0.19450E-07  4656   0.438E-03
   1 F= -.40758269E+03 E0= -.40758269E+03  d E =-.235310E-70  mag=     0.0000
  in kB      -4.91084    -3.90457     1.57321     0.64169    -0.49200    -0.65309
  largest force 5.2 meV/Å
```

The last point's cell, positions and forces are:

```
  volume of cell :      513.16
      direct lattice vectors                 reciprocal lattice vectors
     4.957253200  0.000721800  0.007052400     0.201668771  0.025361103  0.036658670
    -1.288732400 10.243936300  0.002715800    -0.000062392  0.097601897  0.033866789
    -1.395321600 -3.506018100 10.101546900    -0.000140778 -0.000043946  0.098960041

 POSITION                                       TOTAL-FORCE (eV/Angst)
 -----------------------------------------------------------------------------------
      0.08700      1.10224      5.28141         0.001076     -0.001169      0.001816
      1.72964      7.61367      0.99669         0.000452      0.000884      0.000320
     -0.66993      6.55048      7.13126        -0.000476      0.000283     -0.001433
     -1.00407      1.57988      5.61835        -0.001139      0.003494     -0.000152
     -1.17585      6.15942      4.58120         0.002432     -0.000234     -0.000298
      0.47647      4.06160      7.45603        -0.000368      0.002200      0.001740
      2.44799      8.01253      5.92389        -0.000353     -0.000253      0.000250
      0.43487      8.06589      4.14949         0.000393      0.000931      0.000899
      1.77261      6.34543      7.80656         0.002460     -0.001379      0.000219
      0.12206     -0.13938      4.96367         0.000244     -0.002380      0.003272
      2.06681     -0.21552      7.16553        -0.001805     -0.000128     -0.000480
      1.23716      5.85980      5.11845         0.001278     -0.000153      0.000183
      2.87855      0.51795      3.21286         0.000538     -0.002607      0.000361
      2.91396      4.37133      6.33551         0.001856     -0.000081      0.000692
      1.14667      1.73521      5.24461         0.000705      0.000486     -0.005146
     -0.23949      1.67911      1.79313        -0.002057      0.001122      0.000463
      0.69259      8.22657      1.24221         0.000251      0.000148     -0.001369
      0.35852     -0.61106      8.91224        -0.000109      0.000584      0.000268
      2.20068      2.24130      1.36137        -0.002232     -0.001080      0.002649
      2.90083      4.94569      2.10652         0.000207     -0.000380      0.000016
      2.11360      1.16222      9.25188         0.000263     -0.000239     -0.000615
      0.57943      4.18820      0.97934         0.000233      0.000087     -0.000166
      1.67396      6.57057      0.26436         0.000192     -0.001672      0.000705
      0.47458      5.97827      2.75312         0.000626      0.001196     -0.000158
      2.73218     -1.27580      9.32848        -0.001756     -0.001131      0.000382
      2.79164      3.84045      8.91067         0.002676     -0.002649     -0.001173
     -0.30517     -3.01229      9.89006        -0.001722     -0.000101      0.000921
      2.85472      7.94016      1.44636         0.000188      0.000264     -0.001852
      0.23843      6.58219      4.18806        -0.000333      0.000634      0.000609
      1.82723     -0.19710      8.65492        -0.000993      0.000363      0.000092
      2.71804      6.42928      6.11643         0.000558      0.000331      0.000330
      0.77198      2.00399      0.12181         0.000501     -0.001656     -0.000216
      3.25101      0.83346      1.63816         0.000981      0.000454      0.000282
      2.21296      3.33288      7.41153        -0.001895      0.001757     -0.001640
      0.29651      5.65351      8.20857        -0.000502     -0.000075     -0.000280
      1.45489      4.24650      2.42090        -0.000230      0.000164      0.000048
      2.56608     -0.42129      5.11246        -0.001507      0.001667     -0.003009
     -0.76079      6.04721      0.62339        -0.000631      0.000317      0.001469
 -----------------------------------------------------------------------------------
    total drift:                               -0.003449     -0.003412     -0.004909
```

Strain 4 is ε₄ = 1.5%.

```
the start, in the cell that it came from
   1 F= -.40758741E+03 E0= -.40758741E+03  d E =-.495110E-72  mag=     0.0004
point 1
DAV:  12    -0.407556648397E+03   -0.15233E-05   -0.45389E-06  9460   0.179E-02
   1 F= -.40755665E+03 E0= -.40755665E+03  d E =-.275286E-71  mag=    -0.0000
  in kB      -4.49375    -9.77459    -6.25239    -0.13323   -12.34730    -0.44857
  largest force 482.3 meV/Å
point 2
DAV:  11    -0.407576735285E+03    0.94489E-06   -0.13609E-05 11410   0.197E-02
   1 F= -.40757674E+03 E0= -.40757674E+03  d E =-.382148E-68  mag=     0.0000
  in kB      -8.72191    -6.86176    -6.59323     0.67052    -3.92636     0.27861
  largest force 83.0 meV/Å
point 3
DAV:  19    -0.407549504083E+03   -0.18075E-05   -0.17768E-06  6100   0.631E-02
   1 F= -.40754950E+03 E0= -.40754950E+03  d E =-.212791E-17  mag=    -0.0000
  in kB     -13.04291    -6.56857    -8.74711     2.54818     2.27250     1.84598
  largest force 463.1 meV/Å
point 4
DAV:  16    -0.407574533063E+03   -0.71559E-07   -0.16494E-06  6000   0.265E-02
   1 F= -.40757453E+03 E0= -.40757453E+03  d E =-.427913E-69  mag=     0.0000
  in kB      -7.74960    -4.77727    -7.30749     0.89616    -1.52218     0.56858
  largest force 136.3 meV/Å
point 5
DAV:  16    -0.407577619209E+03   -0.44281E-06   -0.10799E-06  5550   0.267E-02
   1 F= -.40757762E+03 E0= -.40757762E+03  d E =-.295881E-64  mag=     0.0000
  in kB      -8.17715    -6.10130    -6.37530     0.93486    -3.05468     0.32182
  largest force 36.7 meV/Å
point 6
DAV:  14    -0.407578241592E+03    0.18568E-05   -0.86727E-06  9820   0.217E-02
   1 F= -.40757824E+03 E0= -.40757824E+03  d E =-.159203E-66  mag=    -0.0000
  in kB      -7.59214    -5.88662    -6.41292     0.73090    -2.99979     0.32168
  largest force 56.3 meV/Å
point 7
DAV:  14    -0.407578118063E+03   -0.20493E-07   -0.38464E-06  6410   0.171E-02
   1 F= -.40757812E+03 E0= -.40757812E+03  d E =-.744944E-68  mag=     0.0000
  in kB      -7.20995    -6.24320    -6.61827     0.59518    -3.59016     0.51611
  largest force 29.0 meV/Å
point 8
DAV:  14    -0.407578639211E+03    0.15790E-06   -0.14372E-06  5040   0.127E-02
   1 F= -.40757864E+03 E0= -.40757864E+03  d E =-.548937E-66  mag=     0.0000
  in kB      -7.54545    -6.16194    -6.36452     0.63821    -3.66810     0.40997
  largest force 15.1 meV/Å
point 9
DAV:  14    -0.407578737628E+03   -0.74371E-07   -0.58875E-07  5080   0.947E-03
   1 F= -.40757874E+03 E0= -.40757874E+03  d E =-.122741E-65  mag=     0.0000
  in kB      -7.47418    -6.29386    -6.38701     0.65869    -3.71977     0.39669
  largest force 14.3 meV/Å
point 10
DAV:  14    -0.407578778581E+03   -0.10183E-06   -0.85368E-07  5030   0.117E-02
   1 F= -.40757878E+03 E0= -.40757878E+03  d E =-.444372E-65  mag=     0.0000
  in kB      -7.49855    -6.24420    -6.33519     0.65133    -3.71027     0.34353
  largest force 8.0 meV/Å
point 11
DAV:  14    -0.407578782850E+03   -0.12407E-06   -0.10917E-06  5070   0.127E-02
   1 F= -.40757878E+03 E0= -.40757878E+03  d E =-.177405E-65  mag=    -0.0000
  in kB      -7.42133    -6.10010    -6.11682     0.64534    -3.71536     0.33813
  largest force 10.7 meV/Å
point 12
DAV:  14    -0.407578829372E+03   -0.55439E-07   -0.89638E-07  5030   0.127E-02
   1 F= -.40757883E+03 E0= -.40757883E+03  d E =-.157269E-65  mag=    -0.0000
  in kB      -7.35712    -6.29714    -6.21459     0.62057    -3.71747     0.29575
  largest force 8.5 meV/Å
point 13
DAV:  14    -0.407578861575E+03   -0.12789E-06   -0.11732E-06  5030   0.103E-02
   1 F= -.40757886E+03 E0= -.40757886E+03  d E =-.537468E-65  mag=    -0.0000
  in kB      -7.36773    -6.22008    -6.21658     0.64758    -3.77857     0.32365
  largest force 8.1 meV/Å
point 14
DAV:  14    -0.407578896486E+03   -0.64050E-07   -0.55634E-07  5030   0.945E-03
   1 F= -.40757890E+03 E0= -.40757890E+03  d E =-.876873E-65  mag=     0.0000
  in kB      -7.40805    -6.24691    -6.11014     0.60771    -3.80053     0.28793
  largest force 6.2 meV/Å
point 15
DAV:  14    -0.407578890262E+03   -0.67892E-07   -0.63934E-07  5030   0.954E-03
   1 F= -.40757889E+03 E0= -.40757889E+03  d E =-.236995E-65  mag=    -0.0000
  in kB      -7.26312    -6.22038    -6.05089     0.58403    -3.77528     0.26417
  largest force 6.4 meV/Å
point 16
DAV:  14    -0.407578914193E+03   -0.11006E-06   -0.93857E-07  5030   0.124E-02
   1 F= -.40757891E+03 E0= -.40757891E+03  d E =-.673098E-65  mag=    -0.0000
  in kB      -7.30976    -6.24738    -6.14115     0.61433    -3.80404     0.28230
  largest force 7.4 meV/Å
point 17
DAV:  14    -0.407578925598E+03   -0.62668E-07   -0.52316E-07  5000   0.930E-03
   1 F= -.40757893E+03 E0= -.40757893E+03  d E =-.133777E-64  mag=    -0.0000
  in kB      -7.35399    -6.24547    -6.05109     0.59368    -3.84389     0.27490
  largest force 7.1 meV/Å
point 18
DAV:  14    -0.407578922065E+03   -0.55494E-07   -0.57734E-07  5010   0.989E-03
   1 F= -.40757892E+03 E0= -.40757892E+03  d E =-.390139E-65  mag=    -0.0000
  in kB      -7.25104    -6.24050    -6.02689     0.59467    -3.82255     0.24424
  largest force 7.4 meV/Å
point 19
DAV:  14    -0.407578897379E+03   -0.53566E-07   -0.51825E-07  4940   0.872E-03
   1 F= -.40757890E+03 E0= -.40757890E+03  d E =-.186243E-64  mag=     0.0000
  in kB      -7.40554    -6.24705    -6.10712     0.60856    -3.80100     0.29007
  largest force 6.9 meV/Å
point 20
DAV:  14    -0.407578897707E+03   -0.98917E-08   -0.78562E-08  4620   0.324E-03
   1 F= -.40757890E+03 E0= -.40757890E+03  d E =-.213169E-64  mag=     0.0000
  in kB      -7.41556    -6.25563    -6.11522     0.60822    -3.80029     0.28951
  largest force 5.1 meV/Å
```

The last point's cell, positions and forces are:

```
  volume of cell :      518.32
      direct lattice vectors                 reciprocal lattice vectors
     4.957253200  0.000775200  0.007129000     0.201668772  0.025090324  0.036103906
    -1.288732400 10.243956900  0.079572700    -0.000062391  0.097355913  0.032797952
    -1.395321600 -3.429491200 10.177287600    -0.000140777 -0.000778768  0.097976281

 POSITION                                       TOTAL-FORCE (eV/Angst)
 -----------------------------------------------------------------------------------
      0.07622      1.14387      5.36199         0.000108     -0.000034      0.001533
      1.72356      7.61453      1.03402         0.000166     -0.000108     -0.000361
     -0.66758      6.60544      7.21707        -0.000393      0.001813      0.000018
     -1.01642      1.62769      5.68034        -0.001220     -0.002112      0.002821
     -1.17211      6.20584      4.66508         0.000099     -0.001813     -0.000463
      0.47398      4.12051      7.56178         0.000341      0.002499      0.000043
      2.43292      8.05032      6.02048         0.001932      0.000896     -0.001653
      0.43926      8.11142      4.23702        -0.001233     -0.002014      0.000014
      1.77709      6.40338      7.90447         0.000710      0.003729     -0.001118
      0.11325     -0.10340      5.06431         0.000623     -0.001054     -0.001164
      2.07666     -0.16013      7.26424        -0.001258     -0.001413      0.000054
      1.24086      5.90025      5.19733         0.000748     -0.000192     -0.000220
      2.89505      0.54553      3.28247        -0.000727     -0.000470      0.001408
      2.90977      4.42476      6.43935         0.000110      0.001874     -0.001806
      1.13804      1.77475      5.32213        -0.001494      0.002864      0.000994
     -0.23237      1.66453      1.81912        -0.000328      0.002860      0.000409
      0.68606      8.22443      1.28432         0.001233     -0.001276     -0.000422
      0.37114     -0.52633      9.03104         0.000298     -0.002804      0.000117
      2.20233      2.23262      1.40217        -0.000091      0.000458     -0.000053
      2.89608      4.96387      2.16082         0.000446      0.000527     -0.001226
      2.13773      1.23284      9.35058        -0.000705     -0.002476     -0.001816
      0.57224      4.20915      1.04801         0.000307     -0.000513     -0.001175
      1.66626      6.57026      0.30212         0.000489      0.001269      0.000017
      0.47373      6.01523      2.83037         0.000264     -0.000972     -0.000862
      2.74506     -1.20602      9.43454         0.001269     -0.000082     -0.000711
      2.78492      3.90498      9.01483         0.000269      0.000758     -0.000141
     -0.28891     -2.94143      9.97648        -0.002598      0.001414      0.001418
      2.84987      7.94247      1.47823        -0.000462     -0.001396     -0.000773
      0.24350      6.62625      4.26583         0.000397      0.001028     -0.001781
      1.84263     -0.12822      8.75664         0.000156      0.001553      0.000013
      2.72094      6.46783      6.19885        -0.000279     -0.001088     -0.001333
      0.78496      1.99115      0.15419         0.000537     -0.001258      0.000152
      3.24883      0.82758      1.69421         0.000612      0.001322     -0.001561
      2.20382      3.39054      7.51925        -0.000273     -0.001660      0.002079
      0.29883      5.72175      8.30540         0.000362     -0.001985     -0.000116
      1.44539      4.27787      2.48584        -0.000213     -0.000505      0.000277
      2.54190     -0.37938      5.18802        -0.001136      0.002323      0.004347
     -0.76718      6.04960      0.65932         0.000934     -0.001962      0.003041
 -----------------------------------------------------------------------------------
    total drift:                               -0.006132     -0.004355      0.007195
```

Strain 4 reversed is ε₄ = −1.5%.

```
the start, in the cell that it came from
   1 F= -.40758750E+03 E0= -.40758750E+03  d E =-.126108E-16  mag=    -0.0007
point 1
DAV:  25    -0.407555450691E+03    0.95042E-07   -0.14823E-05 10792   0.258E-02
   1 F= -.40755545E+03 E0= -.40755545E+03  d E =-.862122E-11  mag=     0.0000
  in kB      -8.60766    -2.95442    -7.00841     0.10936    13.06224     0.35943
  largest force 499.0 meV/Å
point 2
DAV:  29    -0.407555436886E+03    0.53118E-07   -0.50801E-06  8860   0.170E-02
   1 F= -.40755544E+03 E0= -.40755544E+03  d E =-.654555E-71  mag=     0.0000
  in kB      -8.79792    -3.06051    -7.19942     0.15883    13.34622     0.40613
  largest force 498.6 meV/Å
point 3
DAV:  17    -0.407572699551E+03   -0.65367E-06   -0.20285E-06  6140   0.155E-02
   1 F= -.40757270E+03 E0= -.40757270E+03  d E =-.329446E-64  mag=     0.0000
  in kB      -5.90188    -7.56998    -7.49954    -0.79395     3.50840     0.13936
  largest force 80.2 meV/Å
point 4
DAV:  22    -0.407565193155E+03   -0.17233E-05   -0.49363E-06  8100   0.321E-02
   1 F= -.40756519E+03 E0= -.40756519E+03  d E =-.280464E-15  mag=     0.0000
  in kB      -5.38875    -7.83842    -8.07570     0.59485     2.16048    -0.37277
  largest force 185.7 meV/Å
point 5
DAV:  15    -0.407576583203E+03   -0.16866E-05   -0.27198E-06  6780   0.303E-02
   1 F= -.40757658E+03 E0= -.40757658E+03  d E =-.478443E-16  mag=     0.0000
  in kB      -6.34678    -7.30798    -7.89278    -0.40628     4.07480     0.02882
  largest force 35.8 meV/Å
point 6
DAV:  15    -0.407576058204E+03    0.44283E-06   -0.81518E-07  5580   0.173E-02
   1 F= -.40757606E+03 E0= -.40757606E+03  d E =-.765650E-16  mag=     0.0000
  in kB      -5.98949    -6.93132    -7.69176    -0.46180     4.26586    -0.04649
  largest force 26.3 meV/Å
point 7
DAV:  14    -0.407577071881E+03   -0.98078E-06   -0.76351E-06  9890   0.246E-02
   1 F= -.40757707E+03 E0= -.40757707E+03  d E =-.477946E-15  mag=     0.0000
  in kB      -6.43887    -7.31338    -7.78893    -0.39664     4.13506    -0.01630
  largest force 16.4 meV/Å
point 8
DAV:  15    -0.407576998215E+03   -0.51839E-06   -0.62385E-06  7960   0.176E-02
   1 F= -.40757700E+03 E0= -.40757700E+03  d E =-.182434E-14  mag=     0.0000
  in kB      -6.83311    -7.50581    -7.97394    -0.28638     4.19506    -0.18490
  largest force 54.4 meV/Å
point 9
DAV:  14    -0.407577257859E+03    0.42541E-06   -0.11706E-06  5060   0.373E-02
   1 F= -.40757726E+03 E0= -.40757726E+03  d E =-.341226E-14  mag=     0.0000
  in kB      -6.68245    -7.52951    -7.99902    -0.30292     4.18137    -0.19373
  largest force 23.9 meV/Å
point 10
DAV:  14    -0.407576587259E+03   -0.14577E-05   -0.54643E-06  8130   0.235E-02
   1 F= -.40757659E+03 E0= -.40757659E+03  d E =-.115889E-13  mag=     0.0000
  in kB      -6.25670    -6.85486    -7.53791    -0.28876     4.26991    -0.06319
  largest force 61.4 meV/Å
point 11
DAV:  14    -0.407577359543E+03    0.22927E-07   -0.85839E-07  5140   0.107E-02
   1 F= -.40757736E+03 E0= -.40757736E+03  d E =-.696555E-14  mag=     0.0000
  in kB      -6.54936    -7.36947    -7.91373    -0.27308     4.23617    -0.21391
  largest force 13.7 meV/Å
point 12
DAV:  14    -0.407577161141E+03   -0.35651E-06   -0.70726E-07  4940   0.163E-02
   1 F= -.40757716E+03 E0= -.40757716E+03  d E =-.128665E-13  mag=     0.0000
  in kB      -6.46944    -7.22716    -7.97255    -0.23683     4.28230    -0.30947
  largest force 18.7 meV/Å
point 13
DAV:  14    -0.407577325443E+03   -0.19202E-06   -0.77797E-07  5020   0.123E-02
   1 F= -.40757733E+03 E0= -.40757733E+03  d E =-.131987E-13  mag=     0.0000
  in kB      -6.47150    -7.34898    -7.93591    -0.27538     4.23329    -0.25993
  largest force 10.9 meV/Å
point 14
DAV:  14    -0.407577302925E+03   -0.12502E-06   -0.80129E-07  5180   0.969E-03
   1 F= -.40757730E+03 E0= -.40757730E+03  d E =-.308613E-13  mag=     0.0000
  in kB      -6.60126    -7.39834    -7.98144    -0.26649     4.20421    -0.22247
  largest force 9.8 meV/Å
point 15
DAV:  14    -0.407577347474E+03   -0.74797E-07   -0.53301E-07  4940   0.761E-03
   1 F= -.40757735E+03 E0= -.40757735E+03  d E =-.255581E-13  mag=     0.0000
  in kB      -6.50800    -7.36548    -7.94859    -0.25052     4.22531    -0.23185
  largest force 4.2 meV/Å
point 16
DAV:  14    -0.407577349002E+03    0.21286E-07   -0.95355E-08  4680   0.393E-03
   1 F= -.40757735E+03 E0= -.40757735E+03  d E =-.306051E-13  mag=     0.0000
  in kB      -6.50851    -7.36778    -7.94835    -0.25095     4.22485    -0.23087
  largest force 4.6 meV/Å
```

The last point's cell, positions and forces are:

```
  volume of cell :      518.32
      direct lattice vectors                 reciprocal lattice vectors
     4.957253200  0.000668400  0.007118200     0.201668772  0.025634736  0.036484345
    -1.288732400 10.243915700 -0.074086300    -0.000062392  0.097858863  0.034262064
    -1.395321600 -3.582545000 10.229877800    -0.000140778  0.000690871  0.097975623

 POSITION                                       TOTAL-FORCE (eV/Angst)
 -----------------------------------------------------------------------------------
      0.08626      1.04656      5.37285        -0.000108      0.000397     -0.000233
      1.71618      7.59396      0.93507         0.000277      0.000019      0.000029
     -0.65293      6.53000      7.12898        -0.000172     -0.000039     -0.000285
     -1.00105      1.51244      5.73914        -0.002355      0.000761     -0.001747
     -1.14888      6.09646      4.58130         0.000468     -0.001476      0.000263
      0.47908      4.04858      7.51159        -0.000276      0.001041      0.001243
      2.46721      7.96896      5.89765         0.000051     -0.000753     -0.000102
      0.44017      8.02605      4.14484        -0.001097     -0.000544      0.001642
      1.79061      6.33478      7.80168         0.000726      0.000479     -0.000256
      0.11761     -0.18154      5.00938         0.000562     -0.002427      0.000131
      2.04316     -0.33454      7.24336         0.000473     -0.000954     -0.001252
      1.26508      5.81651      5.09583        -0.000053     -0.000324     -0.000454
      2.88268      0.54090      3.27871        -0.000343     -0.002154     -0.001462
      2.91834      4.33641      6.39711        -0.000589     -0.000613      0.000571
      1.14660      1.67888      5.35057         0.000929      0.001142      0.001076
     -0.26108      1.67252      1.78694         0.000390     -0.000520      0.000544
      0.67716      8.20023      1.19278        -0.001902     -0.000453     -0.000940
      0.36232     -0.70402      9.03091         0.000579      0.002096      0.000342
      2.18090      2.22421      1.36912        -0.000435      0.000555      0.000980
      2.90024      4.94479      2.04643         0.000222      0.000545     -0.000187
      2.12268      1.08166      9.30571         0.002962      0.001204     -0.001223
      0.57123      4.17404      0.94773        -0.000733     -0.000242      0.000612
      1.65897      6.55356      0.19933         0.000929     -0.000803     -0.000184
      0.48294      5.95908      2.72849         0.000256      0.000068     -0.000452
      2.73371     -1.35549      9.42803         0.000181     -0.000300      0.000525
      2.78020      3.78815      8.98266         0.000617      0.000243      0.000502
     -0.32228     -3.09985     10.01713         0.000620      0.001081     -0.000443
      2.84172      7.92276      1.38002        -0.001659      0.001409      0.000540
      0.25602      6.53917      4.17457        -0.000112     -0.000164      0.000222
      1.82447     -0.28948      8.73794        -0.000301      0.000011      0.000901
      2.73656      6.38837      6.10925        -0.000244      0.000700     -0.000199
      0.75932      1.99576      0.11080         0.000492     -0.000541     -0.000058
      3.22929      0.82037      1.68622        -0.000093     -0.000624     -0.000112
      2.20802      3.30306      7.47534        -0.000246      0.000075     -0.000166
      0.31466      5.65953      8.22582        -0.000708     -0.000032      0.000015
      1.46076      4.23835      2.38221         0.000013      0.000530      0.000453
      2.56435     -0.45765      5.17683        -0.000194      0.004412     -0.001306
     -0.76393      6.03915      0.55985         0.000872     -0.003807      0.000470
 -----------------------------------------------------------------------------------
    total drift:                               -0.001860     -0.004385     -0.002444
```

Strain 5 is ε₅ = 1.5%.

```
the start, in the cell that it came from
   1 F= -.40758742E+03 E0= -.40758742E+03  d E =-.315704E-11  mag=     0.0000
point 1
DAV:  26    -0.407551726739E+03    0.99836E-06   -0.12158E-06  5080   0.145E-02
   1 F= -.40755173E+03 E0= -.40755173E+03  d E =-.109666E-15  mag=     0.0000
  in kB      -5.97593    -7.30025    -7.22318     2.12355    -0.29057   -14.62886
  largest force 522.1 meV/Å
point 2
DAV:  12    -0.407575575185E+03   -0.13888E-05   -0.89621E-06 10600   0.193E-02
   1 F= -.40757558E+03 E0= -.40757558E+03  d E =-.123816E-15  mag=     0.0000
  in kB      -7.37432    -6.30060    -5.54284     0.47584    -0.00042    -2.78572
  largest force 99.6 meV/Å
point 3
DAV:  15    -0.407571439785E+03   -0.12158E-05   -0.11900E-05 12200   0.596E-02
   1 F= -.40757144E+03 E0= -.40757144E+03  d E =-.689771E-17  mag=     0.0000
  in kB      -4.61986    -4.70094    -5.25552     0.32220     0.59237    -0.16787
  largest force 121.9 meV/Å
point 4
DAV:  24    -0.407575338193E+03   -0.57658E-06   -0.17737E-05 11328   0.225E-02
   1 F= -.40757534E+03 E0= -.40757534E+03  d E =-.877902E-14  mag=     0.0000
  in kB      -7.02414    -5.58144    -5.01536     0.44657     0.02808    -2.03563
  largest force 108.2 meV/Å
point 5
DAV:  19    -0.407567702142E+03   -0.76066E-06   -0.11422E-06  5536   0.145E-02
   1 F= -.40756770E+03 E0= -.40756770E+03  d E =-.114586E-16  mag=    -0.0000
  in kB      -6.35314    -5.36923    -4.81005     0.51710     0.06848    -2.14941
  largest force 153.9 meV/Å
point 6
DAV:  19    -0.407577543035E+03   -0.93771E-06   -0.15394E-05 10232   0.225E-02
   1 F= -.40757754E+03 E0= -.40757754E+03  d E =-.344156E-17  mag=     0.0000
  in kB      -5.97350    -5.22817    -4.65173     0.29557     0.14384    -2.79037
  largest force 58.3 meV/Å
point 7
DAV:  14    -0.407578815252E+03    0.36317E-06   -0.92141E-06  9904   0.205E-02
   1 F= -.40757882E+03 E0= -.40757882E+03  d E =-.697335E-17  mag=     0.0000
  in kB      -6.10592    -5.25315    -5.28302     0.30078     0.27896    -3.23174
  largest force 44.5 meV/Å
point 8
DAV:  16    -0.407578932126E+03    0.10935E-06   -0.18117E-06  5416   0.127E-02
   1 F= -.40757893E+03 E0= -.40757893E+03  d E =-.525114E-17  mag=     0.0000
  in kB      -6.66594    -5.76344    -6.01574     0.64260     0.42904    -3.18688
  largest force 37.9 meV/Å
point 9
DAV:  19    -0.407572777583E+03   -0.11055E-05   -0.15454E-06  5216   0.328E-02
   1 F= -.40757278E+03 E0= -.40757278E+03  d E =-.176311E-16  mag=     0.0000
  in kB      -7.72818    -7.18231    -7.98068     1.65714     0.87540    -2.74427
  largest force 162.3 meV/Å
point 10
DAV:  17    -0.407578976860E+03    0.96526E-07   -0.62603E-06  9680   0.386E-02
   1 F= -.40757898E+03 E0= -.40757898E+03  d E =-.298959E-16  mag=     0.0000
  in kB      -6.49813    -5.52956    -6.27118     0.91168     0.61514    -3.15443
  largest force 25.5 meV/Å
point 11
DAV:  14    -0.407579352680E+03   -0.75917E-06   -0.31490E-06  5896   0.193E-02
   1 F= -.40757935E+03 E0= -.40757935E+03  d E =-.325625E-16  mag=     0.0000
  in kB      -6.49824    -5.65080    -6.06275     0.68802     0.46135    -3.16210
  largest force 16.2 meV/Å
point 12
DAV:  14    -0.407579490785E+03   -0.20036E-06   -0.81626E-07  5144   0.167E-02
   1 F= -.40757949E+03 E0= -.40757949E+03  d E =-.311703E-16  mag=     0.0000
  in kB      -6.51477    -5.70837    -5.95439     0.55976     0.42264    -3.23549
  largest force 13.6 meV/Å
point 13
DAV:  14    -0.407579518216E+03   -0.15037E-06   -0.12645E-06  5016   0.142E-02
   1 F= -.40757952E+03 E0= -.40757952E+03  d E =-.483415E-16  mag=     0.0000
  in kB      -6.56006    -5.58569    -5.77879     0.54744     0.31853    -3.32327
  largest force 11.4 meV/Å
point 14
DAV:  14    -0.407579601948E+03   -0.27682E-06   -0.11927E-06  4992   0.168E-02
   1 F= -.40757960E+03 E0= -.40757960E+03  d E =-.334686E-16  mag=     0.0000
  in kB      -6.36881    -5.56884    -5.82010     0.53978     0.29324    -3.31945
  largest force 8.5 meV/Å
point 15
DAV:  14    -0.407579601100E+03   -0.14992E-06   -0.11925E-06  5448   0.103E-02
   1 F= -.40757960E+03 E0= -.40757960E+03  d E =-.376306E-16  mag=     0.0000
  in kB      -6.51366    -5.54050    -5.76315     0.53836     0.36630    -3.35645
  largest force 7.3 meV/Å
point 16
DAV:  14    -0.407579593884E+03   -0.21143E-06   -0.10805E-06  4992   0.133E-02
   1 F= -.40757959E+03 E0= -.40757959E+03  d E =-.509643E-16  mag=     0.0000
  in kB      -6.43598    -5.60547    -5.77305     0.55412     0.29728    -3.35896
  largest force 10.1 meV/Å
point 17
DAV:  14    -0.407579620698E+03   -0.17092E-06   -0.12937E-06  5016   0.127E-02
   1 F= -.40757962E+03 E0= -.40757962E+03  d E =-.383216E-16  mag=     0.0000
  in kB      -6.50290    -5.60283    -5.86598     0.56173     0.34346    -3.33816
  largest force 6.4 meV/Å
point 18
DAV:  25    -0.407579546914E+03   -0.17011E-05   -0.89402E-06  7352   0.208E-02
   1 F= -.40757955E+03 E0= -.40757955E+03  d E =-.287420E-56  mag=     0.0000
  in kB      -6.17759    -5.24065    -5.56937     0.57026     0.37241    -3.33176
  largest force 3.6 meV/Å
point 19
DAV:  31    -0.407579557258E+03    0.12001E-05   -0.77425E-06  8530   0.301E-02
   1 F= -.40757956E+03 E0= -.40757956E+03  d E =-.470484E-68  mag=     0.0000
  in kB      -6.46082    -5.75838    -5.89772     0.55516     0.27851    -3.30981
  largest force 7.7 meV/Å
point 20
DAV:  15    -0.407579511939E+03   -0.51349E-06   -0.48183E-06  7770   0.516E-02
   1 F= -.40757951E+03 E0= -.40757951E+03  d E =-.224040E-66  mag=     0.0000
  in kB      -6.43909    -5.76064    -5.88950     0.55945     0.31713    -3.51529
  largest force 13.3 meV/Å
point 21
DAV:  20    -0.407555549877E+03   -0.11722E-05   -0.39282E-06  8260   0.205E-02
   1 F= -.40755555E+03 E0= -.40755555E+03  d E =-.285704E-16  mag=     0.0000
  in kB      -6.41738    -8.75559    -6.35255     0.16647    -0.56025    -4.67837
  largest force 215.4 meV/Å
point 22
DAV:  22    -0.407579594589E+03   -0.46195E-06   -0.14755E-06  5800   0.188E-02
   1 F= -.40757959E+03 E0= -.40757959E+03  d E =-.438638E-17  mag=     0.0000
  in kB      -6.53480    -5.63716    -5.88385     0.57142     0.35462    -3.33350
  largest force 9.4 meV/Å
point 23
DAV:  14    -0.407579598014E+03   -0.17601E-07   -0.20939E-07  5040   0.473E-03
   1 F= -.40757960E+03 E0= -.40757960E+03  d E =-.842662E-17  mag=     0.0000
  in kB      -6.50885    -5.60438    -5.86877     0.56154     0.34522    -3.33866
  largest force 1.9 meV/Å
```

The last point's cell, positions and forces are:

```
  volume of cell :      518.32
      direct lattice vectors                 reciprocal lattice vectors
     4.957306600  0.000721800  0.044303000     0.201407911  0.025361103  0.034781524
    -1.288711800 10.243936300 -0.006922300    -0.000313870  0.097601897  0.033530476
    -1.318794700 -3.506018100 10.193117800    -0.000875605 -0.000043946  0.097977008

 POSITION                                       TOTAL-FORCE (eV/Angst)
 -----------------------------------------------------------------------------------
      0.12366      1.10206      5.35873         0.000147      0.000124      0.000978
      1.72106      7.60713      0.99787        -0.000934      0.000523      0.000331
     -0.63546      6.55132      7.17023         0.000311      0.000759     -0.000245
     -0.97069      1.59304      5.65867        -0.000662     -0.000592     -0.000823
     -1.12591      6.14356      4.62023         0.000757     -0.000067      0.000369
      0.51592      4.06693      7.55044        -0.000147      0.001163      0.000049
      2.48491      8.00215      5.97898        -0.000976      0.000003     -0.000785
      0.47723      8.06471      4.20566        -0.000151      0.000253     -0.000454
      1.80200      6.36013      7.87307         0.000680      0.000211      0.000020
      0.15590     -0.14360      5.05129         0.000817     -0.001236      0.001127
      2.15694     -0.23132      7.27318        -0.000689     -0.000268     -0.000613
      1.28590      5.85234      5.15927         0.000607     -0.000288      0.000085
      2.90180      0.52303      3.28667         0.000189     -0.000254     -0.000121
      2.94918      4.37305      6.43327         0.000546      0.000145      0.000424
      1.19171      1.72268      5.34652        -0.000234      0.000683      0.001153
     -0.24123      1.67345      1.79418         0.000358      0.001063      0.000248
      0.67973      8.21543      1.24379         0.001109      0.000414     -0.000853
      0.46564     -0.60267      9.04314        -0.000784     -0.000486     -0.000033
      2.20046      2.22134      1.40208        -0.000212     -0.000104     -0.000326
      2.91720      4.95511      2.12119        -0.000017     -0.000521      0.000369
      2.23258      1.16559      9.34984        -0.000348     -0.000416     -0.000397
      0.59062      4.19799      1.00633         0.000389     -0.000023     -0.000627
      1.66759      6.56685      0.26107         0.000256     -0.000491     -0.000388
      0.51289      5.98934      2.78685         0.000255     -0.000161     -0.000232
      2.83764     -1.27062      9.45000        -0.000324     -0.000237     -0.000456
      2.83714      3.85501      9.01590         0.000526     -0.000309      0.000321
     -0.21874     -3.01521      9.98449        -0.001402     -0.000435      0.001089
      2.84195      7.93306      1.45369         0.000955     -0.000402      0.000077
      0.28630      6.57937      4.23203        -0.000107      0.000499      0.000073
      1.93360     -0.19879      8.76663        -0.000085      0.000362     -0.000332
      2.75646      6.42077      6.18154         0.000675      0.000206      0.000778
      0.78571      1.99821      0.13945         0.000781     -0.000284     -0.000536
      3.24969      0.82105      1.69968         0.000502      0.000377      0.000023
      2.25255      3.34169      7.52065        -0.000335     -0.000137     -0.000608
      0.32240      5.67393      8.27186        -0.000491     -0.000214     -0.000085
      1.46587      4.26546      2.44594        -0.000283     -0.000174     -0.000321
      2.60059     -0.42047      5.19735        -0.000423      0.001433      0.000536
     -0.75065      6.05139      0.60449        -0.001258     -0.001120      0.000186
 -----------------------------------------------------------------------------------
    total drift:                               -0.003785     -0.003812     -0.007657
```

Strain 5 reversed is ε₅ = −1.5%.

```
the start, in the cell that it came from
   1 F= -.40758741E+03 E0= -.40758741E+03  d E =-.159879E-13  mag=     0.0001
point 1
DAV:  23    -0.407551584649E+03   -0.49565E-06   -0.50849E-06  7840   0.497E-02
   1 F= -.40755158E+03 E0= -.40755158E+03  d E =-.651997E-15  mag=     0.0000
  in kB      -7.41396    -6.26799    -6.29636    -1.86814     0.50224    14.59492
  largest force 530.7 meV/Å
point 2
DAV:  11    -0.407551337347E+03   -0.14054E-05   -0.18451E-05 11750   0.210E-02
   1 F= -.40755134E+03 E0= -.40755134E+03  d E =-.241797E-11  mag=     0.0000
  in kB      -7.56526    -5.83445    -6.17159    -1.83003     0.58970    13.50131
  largest force 537.4 meV/Å
point 3
DAV:  16    -0.407577450858E+03   -0.85431E-06   -0.16149E-05 12230   0.241E-02
   1 F= -.40757745E+03 E0= -.40757745E+03  d E =-.367356E-70  mag=    -0.0000
  in kB      -7.25817    -8.04238    -8.28019    -0.34683     0.08894     3.81007
  largest force 62.9 meV/Å
point 4
DAV:  16    -0.407575060106E+03   -0.10251E-05   -0.18875E-06  6290   0.258E-02
   1 F= -.40757506E+03 E0= -.40757506E+03  d E =-.143371E-69  mag=    -0.0000
  in kB      -8.09849    -8.09422    -8.56504     0.08247     0.22316     2.93637
  largest force 72.1 meV/Å
point 5
DAV:  15    -0.407578976691E+03    0.50672E-06   -0.47454E-06  6950   0.216E-02
   1 F= -.40757898E+03 E0= -.40757898E+03  d E =-.294952E-69  mag=    -0.0000
  in kB      -7.06479    -7.88408    -8.15425    -0.16045     0.11406     3.73198
  largest force 31.8 meV/Å
point 6
DAV:  15    -0.407578703385E+03    0.61237E-06   -0.75702E-07  5450   0.193E-02
   1 F= -.40757870E+03 E0= -.40757870E+03  d E =-.162876E-70  mag=    -0.0000
  in kB      -7.53288    -8.40246    -8.18193    -0.30455    -0.00232     3.70520
  largest force 21.1 meV/Å
point 7
DAV:  14    -0.407579279615E+03   -0.10183E-06   -0.89220E-07  5320   0.136E-02
   1 F= -.40757928E+03 E0= -.40757928E+03  d E =-.858882E-69  mag=    -0.0000
  in kB      -7.37759    -8.03463    -8.18703    -0.27955     0.02429     3.68781
  largest force 7.8 meV/Å
point 8
DAV:  14    -0.407579273753E+03   -0.15293E-06   -0.90333E-07  5010   0.117E-02
   1 F= -.40757927E+03 E0= -.40757927E+03  d E =-.611951E-68  mag=    -0.0000
  in kB      -7.47425    -8.10667    -8.11420    -0.23294     0.00090     3.60673
  largest force 14.1 meV/Å
point 9
DAV:  14    -0.407579303804E+03   -0.10265E-06   -0.92150E-07  5480   0.942E-03
   1 F= -.40757930E+03 E0= -.40757930E+03  d E =-.167403E-68  mag=    -0.0000
  in kB      -7.31464    -8.07846    -8.14478    -0.24230     0.02053     3.58933
  largest force 8.0 meV/Å
point 10
DAV:  14    -0.407579309926E+03   -0.59194E-07   -0.35440E-07  4950   0.722E-03
   1 F= -.40757931E+03 E0= -.40757931E+03  d E =-.104190E-67  mag=    -0.0000
  in kB      -7.37493    -8.01372    -8.06759    -0.29582    -0.01951     3.64882
  largest force 7.2 meV/Å
point 11
DAV:  14    -0.407579319953E+03   -0.10035E-06   -0.67169E-07  5030   0.101E-02
   1 F= -.40757932E+03 E0= -.40757932E+03  d E =-.972517E-68  mag=    -0.0000
  in kB      -7.31263    -8.14473    -8.08636    -0.25156    -0.03626     3.60215
  largest force 5.8 meV/Å
point 12
DAV:  14    -0.407579316510E+03   -0.91059E-07   -0.48373E-07  4970   0.959E-03
   1 F= -.40757932E+03 E0= -.40757932E+03  d E =-.225780E-67  mag=    -0.0000
  in kB      -7.41879    -8.04297    -8.09694    -0.24824     0.02585     3.59914
  largest force 6.1 meV/Å
point 13
DAV:  14    -0.407579316568E+03   -0.10780E-06   -0.73838E-07  4980   0.106E-02
   1 F= -.40757932E+03 E0= -.40757932E+03  d E =-.675552E-67  mag=    -0.0000
  in kB      -7.32915    -8.08123    -8.09527    -0.29519    -0.03420     3.58300
  largest force 7.0 meV/Å
point 14
DAV:  14    -0.407579331110E+03   -0.91106E-07   -0.55436E-07  5010   0.106E-02
   1 F= -.40757933E+03 E0= -.40757933E+03  d E =-.588427E-67  mag=    -0.0000
  in kB      -7.31237    -8.06765    -8.06862    -0.27212    -0.03332     3.60848
  largest force 4.6 meV/Å
point 15
DAV:  14    -0.407579331586E+03   -0.83637E-08   -0.57975E-08  4800   0.278E-03
   1 F= -.40757933E+03 E0= -.40757933E+03  d E =-.121005E-66  mag=    -0.0000
  in kB      -7.32011    -8.07023    -8.07249    -0.27242    -0.03452     3.60748
  largest force 2.7 meV/Å
```

The last point's cell, positions and forces are:

```
  volume of cell :      518.32
      direct lattice vectors                 reciprocal lattice vectors
     4.957199800  0.000721800 -0.030055800     0.201952321  0.025361103  0.037806727
    -1.288753000 10.243936300  0.012408700     0.000189080  0.097601897  0.033529540
    -1.471848500 -3.506018100 10.214047600     0.000594034 -0.000043946  0.097974896

 POSITION                                       TOTAL-FORCE (eV/Angst)
 -----------------------------------------------------------------------------------
      0.03894      1.08759      5.37561        -0.000168     -0.001136      0.000316
      1.71599      7.59927      0.96851         0.000811     -0.000200      0.000376
     -0.68507      6.58567      7.17726        -0.000276     -0.000531     -0.000870
     -1.04700      1.54365      5.75954        -0.001554     -0.000603      0.001015
     -1.19389      6.15553      4.62717        -0.000464     -0.000106     -0.001637
      0.43716      4.10461      7.52164         0.000228      0.000246      0.001930
      2.41672      8.01678      5.93700         0.000639     -0.000037     -0.001177
      0.40153      8.07071      4.17628        -0.000041      0.000199      0.000199
      1.76596      6.38104      7.83389         0.000256      0.000590     -0.001038
      0.07701     -0.14163      5.01871         0.000789     -0.001024     -0.000796
      1.96375     -0.26661      7.23442        -0.000479     -0.000655      0.000885
      1.22125      5.86333      5.13451        -0.001242     -0.000069     -0.000596
      2.87172      0.56032      3.27293         0.000340      0.000294      0.000411
      2.87913      4.38895      6.40459        -0.000972     -0.000522      0.000630
      1.09134      1.73236      5.32971         0.000832      0.002592      0.000217
     -0.25296      1.66401      1.81487         0.000105      0.000580      0.000562
      0.67929      8.20479      1.23125         0.000997      0.002094     -0.001456
      0.26953     -0.62364      9.02181        -0.000558     -0.000942     -0.000080
      2.18239      2.23914      1.37305         0.000164      0.000052     -0.000037
      2.87905      4.95393      2.08353         0.000292     -0.002169      0.000694
      2.03343      1.15056      9.30273        -0.001348     -0.000010      0.000003
      0.55170      4.18333      0.98949         0.000845      0.000179     -0.001038
      1.65656      6.55469      0.23800         0.000838     -0.000253      0.001135
      0.44461      5.98249      2.77257         0.000610      0.000338     -0.001292
      2.64223     -1.29005      9.41413        -0.000500      0.000485      0.001005
      2.72482      3.84083      8.98272         0.000868     -0.000038      0.000153
     -0.39041     -3.02150     10.01205         0.000948      0.000076      0.000620
      2.84596      7.93259      1.40132         0.001281     -0.000784      0.000515
      0.21396      6.58377      4.20861        -0.000015      0.000158     -0.000120
      1.73559     -0.21811      8.72788        -0.000131     -0.000267      0.000075
      2.70202      6.43495      6.12666         0.000362      0.000391      0.000424
      0.75910      1.99315      0.12791        -0.000873     -0.000320     -0.000187
      3.22767      0.82850      1.68098        -0.000401      0.000074      0.000212
      2.15792      3.35333      7.47481        -0.000131      0.000363     -0.000238
      0.29196      5.70904      8.26009         0.000189      0.000200      0.000523
      1.44202      4.24794      2.42085        -0.000495      0.001103      0.000245
      2.50566     -0.41857      5.16693         0.000030      0.000587     -0.001130
     -0.78014      6.03777      0.61420        -0.001778     -0.000936     -0.000457
 -----------------------------------------------------------------------------------
    total drift:                               -0.002738     -0.005373     -0.002550
```

Strain 6 is ε₆ = 1.5%.

```
the start, in the cell that it came from
   1 F= -.40758744E+03 E0= -.40758744E+03  d E =-.733465E-30  mag=     0.0000
point 1
DAV:  29    -0.407550259904E+03    0.27162E-06   -0.23679E-06  5832   0.296E-02
   1 F= -.40755026E+03 E0= -.40755026E+03  d E =-.342979E-14  mag=     0.0000
  in kB      -9.53474    -5.71826    -7.31626   -15.42169     0.14030     1.98726
  largest force 462.9 meV/Å
point 2
DAV:  13    -0.407577080517E+03   -0.50907E-06   -0.39616E-06  7168   0.140E-02
   1 F= -.40757708E+03 E0= -.40757708E+03  d E =-.534443E-16  mag=    -0.0000
  in kB      -7.29602    -6.40266    -8.19448    -1.60843     0.82488     0.71043
  largest force 118.9 meV/Å
point 3
DAV:  14    -0.407569273678E+03    0.18503E-05   -0.12719E-05 10512   0.366E-02
   1 F= -.40756927E+03 E0= -.40756927E+03  d E =-.110977E-67  mag=    -0.0000
  in kB      -6.96173    -7.21440    -8.50642     1.16094     0.26680     0.06123
  largest force 153.1 meV/Å
point 4
DAV:  18    -0.407578850828E+03   -0.17134E-05   -0.13570E-05 12672   0.456E-02
   1 F= -.40757885E+03 E0= -.40757885E+03  d E =-.827663E-16  mag=    -0.0000
  in kB      -5.95657    -5.78926    -7.70748    -1.07066     0.66397     0.30972
  largest force 67.5 meV/Å
point 5
DAV:  17    -0.407580396303E+03   -0.61486E-06   -0.14620E-05 12816   0.377E-02
   1 F= -.40758040E+03 E0= -.40758040E+03  d E =-.126994E-15  mag=    -0.0000
  in kB      -7.23672    -6.59780    -7.89404    -2.43054     0.87438     0.64989
  largest force 54.9 meV/Å
point 6
DAV:  16    -0.407580824072E+03    0.41779E-07   -0.27929E-06  6008   0.217E-02
   1 F= -.40758082E+03 E0= -.40758082E+03  d E =-.106231E-15  mag=    -0.0000
  in kB      -6.89122    -6.58499    -7.63518    -2.76706     0.58525     0.61764
  largest force 39.3 meV/Å
point 7
DAV:  15    -0.407580982647E+03    0.61537E-06   -0.10610E-05  8832   0.247E-02
   1 F= -.40758098E+03 E0= -.40758098E+03  d E =-.291413E-15  mag=    -0.0000
  in kB      -6.38789    -6.24794    -7.52628    -2.60940     0.42478     0.35434
  largest force 44.9 meV/Å
point 8
DAV:  14    -0.407581760332E+03   -0.81513E-06   -0.86555E-06  8992   0.227E-02
   1 F= -.40758176E+03 E0= -.40758176E+03  d E =-.634686E-16  mag=    -0.0000
  in kB      -6.58966    -6.46584    -7.69442    -2.53363     0.56155     0.33873
  largest force 22.6 meV/Å
point 9
DAV:  14    -0.407581651628E+03   -0.41166E-06   -0.27045E-06  5592   0.166E-02
   1 F= -.40758165E+03 E0= -.40758165E+03  d E =-.432649E-15  mag=    -0.0000
  in kB      -7.02110    -6.59434    -7.59633    -2.51184     0.66861     0.55847
  largest force 25.9 meV/Å
point 10
DAV:  14    -0.407581919494E+03    0.81750E-06   -0.65628E-06  9024   0.510E-02
   1 F= -.40758192E+03 E0= -.40758192E+03  d E =-.115223E-15  mag=    -0.0000
  in kB      -6.62810    -6.59970    -7.68185    -2.62564     0.52669     0.42476
  largest force 10.6 meV/Å
point 11
DAV:  14    -0.407581882534E+03   -0.81622E-07   -0.98548E-07  5000   0.125E-02
   1 F= -.40758188E+03 E0= -.40758188E+03  d E =-.170178E-15  mag=    -0.0000
  in kB      -6.84602    -6.45112    -7.65441    -2.50048     0.60084     0.43248
  largest force 8.5 meV/Å
point 12
DAV:  14    -0.407581919761E+03   -0.79370E-07   -0.12959E-06  4992   0.139E-02
   1 F= -.40758192E+03 E0= -.40758192E+03  d E =-.196200E-15  mag=    -0.0000
  in kB      -6.68422    -6.57845    -7.67233    -2.54509     0.57794     0.49049
  largest force 7.7 meV/Å
point 13
DAV:  14    -0.407581940731E+03   -0.13436E-06   -0.12092E-06  4992   0.125E-02
   1 F= -.40758194E+03 E0= -.40758194E+03  d E =-.181786E-15  mag=    -0.0000
  in kB      -6.82705    -6.56924    -7.65815    -2.58007     0.58368     0.45097
  largest force 6.4 meV/Å
point 14
DAV:  36    -0.407581816524E+03    0.57069E-06   -0.60911E-06  7824   0.307E-02
   1 F= -.40758182E+03 E0= -.40758182E+03  d E =-.261162E-64  mag=    -0.0000
  in kB      -6.83133    -6.50374    -7.74044    -2.58253     0.45318     0.43283
  largest force 7.5 meV/Å
point 15
DAV:  16    -0.407581694848E+03   -0.18094E-05   -0.54923E-06  7016   0.327E-02
   1 F= -.40758169E+03 E0= -.40758169E+03  d E =-.182319E-16  mag=    -0.0000
  in kB      -6.70242    -6.33781    -7.80908    -2.24082     0.66834     0.48767
  largest force 13.3 meV/Å
point 16
DAV:  14    -0.407581932561E+03   -0.24171E-06   -0.61553E-07  5112   0.175E-02
   1 F= -.40758193E+03 E0= -.40758193E+03  d E =-.310311E-16  mag=    -0.0000
  in kB      -6.82943    -6.52380    -7.74920    -2.41794     0.62059     0.43070
  largest force 10.5 meV/Å
point 17
DAV:  14    -0.407581877260E+03   -0.25040E-07   -0.32151E-07  4992   0.590E-03
   1 F= -.40758188E+03 E0= -.40758188E+03  d E =-.446532E-16  mag=    -0.0000
  in kB      -6.71014    -6.50738    -7.76117    -2.34658     0.61918     0.37473
  largest force 21.0 meV/Å
point 18
DAV:  14    -0.407581942343E+03   -0.92932E-07   -0.36391E-07  4992   0.843E-03
   1 F= -.40758194E+03 E0= -.40758194E+03  d E =-.813523E-16  mag=    -0.0000
  in kB      -6.67565    -6.55039    -7.69887    -2.53062     0.54006     0.41263
  largest force 3.9 meV/Å
point 19
DAV:  14    -0.407581942978E+03   -0.14552E-07   -0.73929E-08  4464   0.316E-03
   1 F= -.40758194E+03 E0= -.40758194E+03  d E =-.103787E-15  mag=    -0.0000
  in kB      -6.67601    -6.55148    -7.69557    -2.52706     0.54199     0.41297
  largest force 4.7 meV/Å
```

The last point's cell, positions and forces are:

```
  volume of cell :      518.32
      direct lattice vectors                 reciprocal lattice vectors
     4.957258600  0.037901200  0.007123600     0.201489898  0.023849929  0.036292083
    -1.211902900 10.234270800  0.002743200    -0.000794450  0.097607856  0.033528122
    -1.421616700 -3.516483000 10.203582700    -0.000140456 -0.000042892  0.097970441

 POSITION                                       TOTAL-FORCE (eV/Angst)
 -----------------------------------------------------------------------------------
      0.06013      1.09328      5.37224        -0.000174      0.000021     -0.000577
      1.75621      7.62359      0.98965        -0.000947      0.000590      0.000754
     -0.61744      6.56065      7.17510         0.000225      0.001200     -0.000696
     -1.03412      1.56166      5.70800        -0.000155      0.000423     -0.002249
     -1.10939      6.14500      4.62391         0.000256      0.000597     -0.000675
      0.52784      4.08904      7.52250        -0.000927      0.000913     -0.000377
      2.49149      8.02488      5.95814        -0.000550     -0.000159      0.001922
      0.48230      8.07452      4.18936         0.000636      0.000090      0.000859
      1.82737      6.38325      7.85523         0.000457     -0.000339     -0.000555
      0.10549     -0.14716      5.05315        -0.000438      0.000623      0.002935
      2.05686     -0.22481      7.25463        -0.000166     -0.000476     -0.000770
      1.30533      5.86786      5.14201        -0.000078      0.000297     -0.000082
      2.91873      0.55195      3.27660         0.000050      0.000044      0.000248
      2.96689      4.40296      6.42042        -0.000659      0.000126      0.000404
      1.11644      1.73396      5.33480         0.000217     -0.000450     -0.000906
     -0.21435      1.66105      1.80589        -0.000844     -0.000880     -0.000343
      0.72127      8.23316      1.24571         0.000643     -0.002298     -0.002299
      0.36958     -0.60530      9.03470        -0.000299     -0.000170      0.000498
      2.22276      2.24097      1.38760        -0.000704      0.000132     -0.000024
      2.94006      4.96494      2.10151        -0.000276      0.000311      0.000002
      2.12452      1.18023      9.32826         0.000258     -0.000984      0.000377
      0.61019      4.19543      0.99834         0.000457     -0.000587     -0.000054
      1.69957      6.57992      0.25773         0.001830      0.000926      0.000760
      0.52096      5.99343      2.77603        -0.000122      0.000832     -0.000001
      2.74659     -1.25185      9.43316        -0.000503     -0.001208      0.000452
      2.81579      3.85589      8.99630        -0.000414      0.000964      0.000450
     -0.29155     -3.01714      9.99060         0.001373     -0.000006      0.000547
      2.88560      7.95215      1.43047         0.000540      0.000977      0.001496
      0.29690      6.58803      4.21803         0.000607     -0.000791     -0.000256
      1.83261     -0.18726      8.74818         0.000220     -0.000171      0.000599
      2.77624      6.44396      6.15343         0.000418      0.000561     -0.001789
      0.80441      2.00423      0.13350        -0.002198      0.000488     -0.001986
      3.27820      0.84196      1.68919        -0.000576     -0.000705      0.000395
      2.25472      3.35841      7.48809         0.000473     -0.000000      0.000035
      0.35695      5.69007      8.26536        -0.001224     -0.000385     -0.000398
      1.49724      4.26494      2.43270        -0.000013     -0.000193     -0.000335
      2.53118     -0.40027      5.17680         0.004031      0.001068      0.002088
     -0.73020      6.03591      0.60991        -0.001426     -0.001380     -0.000449
 -----------------------------------------------------------------------------------
    total drift:                               -0.002806     -0.001886      0.003209
```

Strain 6 reversed is ε₆ = −1.5%.

```
the start, in the cell that it came from
   1 F= -.40758745E+03 E0= -.40758745E+03  d E =-.292510E-15  mag=    -0.0001
point 1
DAV:  15    -0.407548307053E+03   -0.18701E-05   -0.66748E-06  8296   0.165E-02
   1 F= -.40754831E+03 E0= -.40754831E+03  d E =-.265294E-17  mag=     0.0000
  in kB      -3.71676    -7.45340    -6.52518    15.57361     0.38545    -2.01028
  largest force 473.1 meV/Å
point 2
DAV:  21    -0.407573030303E+03   -0.78614E-06   -0.12881E-05 10456   0.239E-02
   1 F= -.40757303E+03 E0= -.40757303E+03  d E =-.120562E-14  mag=    -0.0000
  in kB      -6.32182    -8.81425    -6.35318     2.04913    -1.20899     0.16335
  largest force 111.4 meV/Å
point 3
DAV:  17    -0.407557505213E+03    0.14787E-06   -0.19821E-06  6448   0.142E-02
   1 F= -.40755751E+03 E0= -.40755751E+03  d E =-.845324E-11  mag=    -0.0000
  in kB      -8.97979    -5.92535    -5.67724    -1.47746     0.33923    -0.00017
  largest force 273.1 meV/Å
point 4
DAV:  36    -0.407572831287E+03   -0.13657E-05   -0.14301E-05  9736   0.167E-02
   1 F= -.40757283E+03 E0= -.40757283E+03  d E =-.201728E-17  mag=    -0.0000
  in kB      -6.59467    -9.08738    -6.57539     2.11537    -1.21885     0.16598
  largest force 108.6 meV/Å
point 5
DAV:  24    -0.407555801001E+03   -0.95559E-06   -0.11718E-06  5240   0.169E-02
   1 F= -.40755580E+03 E0= -.40755580E+03  d E =-.795700E-12  mag=    -0.0000
  in kB     -10.27667    -8.21415    -5.91732     3.96177    -0.15933    -0.10175
  largest force 305.3 meV/Å
point 6
DAV:  18    -0.407579902042E+03    0.17076E-05   -0.39714E-06  7816   0.198E-02
   1 F= -.40757990E+03 E0= -.40757990E+03  d E =-.120089E-14  mag=     0.0000
  in kB      -6.01217    -6.11120    -5.47736     2.85054    -0.09553    -0.39543
  largest force 57.0 meV/Å
point 7
DAV:  16    -0.407577083359E+03   -0.18233E-05   -0.73122E-06  8304   0.276E-02
   1 F= -.40757708E+03 E0= -.40757708E+03  d E =-.172878E-12  mag=     0.0000
  in kB      -7.29806    -5.26458    -5.75351     3.06239     0.30240    -0.43403
  largest force 58.6 meV/Å
point 8
DAV:  17    -0.407580830125E+03   -0.34198E-06   -0.65000E-06  7488   0.220E-02
   1 F= -.40758083E+03 E0= -.40758083E+03  d E =-.164042E-13  mag=     0.0000
  in kB      -6.92497    -6.78091    -6.09731     2.77388    -0.14813    -0.43995
  largest force 18.4 meV/Å
point 9
DAV:  14    -0.407580774419E+03    0.61489E-06   -0.54247E-06  7264   0.425E-02
   1 F= -.40758077E+03 E0= -.40758077E+03  d E =-.169386E-13  mag=     0.0000
  in kB      -6.97897    -6.82246    -6.17310     2.70401    -0.31901    -0.37086
  largest force 19.0 meV/Å
point 10
DAV:  14    -0.407580895268E+03   -0.44043E-06   -0.16957E-06  5152   0.234E-02
   1 F= -.40758090E+03 E0= -.40758090E+03  d E =-.175418E-13  mag=     0.0000
  in kB      -7.06562    -7.02130    -6.16325     2.74582    -0.19034    -0.38520
  largest force 6.6 meV/Å
point 11
DAV:  14    -0.407580882790E+03   -0.25265E-06   -0.14995E-06  5040   0.144E-02
   1 F= -.40758088E+03 E0= -.40758088E+03  d E =-.260051E-13  mag=     0.0000
  in kB      -6.96742    -6.93806    -6.11884     2.73030    -0.24218    -0.35888
  largest force 12.4 meV/Å
point 12
DAV:  14    -0.407580880198E+03   -0.26202E-06   -0.82577E-07  4992   0.134E-02
   1 F= -.40758088E+03 E0= -.40758088E+03  d E =-.184501E-13  mag=     0.0000
  in kB      -7.06143    -6.90454    -6.22901     2.68549    -0.25843    -0.39948
  largest force 9.3 meV/Å
point 13
DAV:  14    -0.407580881161E+03   -0.37742E-06   -0.67478E-07  4992   0.158E-02
   1 F= -.40758088E+03 E0= -.40758088E+03  d E =-.188503E-13  mag=     0.0000
  in kB      -7.00233    -6.99939    -6.20437     2.72671    -0.19505    -0.35136
  largest force 8.6 meV/Å
point 14
DAV:  14    -0.407580908115E+03   -0.40120E-06   -0.35673E-06  6184   0.189E-02
   1 F= -.40758091E+03 E0= -.40758091E+03  d E =-.235660E-13  mag=     0.0000
  in kB      -7.08054    -7.02891    -6.13753     2.71532    -0.24732    -0.36350
  largest force 6.1 meV/Å
point 15
DAV:  14    -0.407580906337E+03   -0.48396E-06   -0.96784E-07  4992   0.237E-02
   1 F= -.40758091E+03 E0= -.40758091E+03  d E =-.217956E-13  mag=     0.0000
  in kB      -6.98215    -6.94864    -6.21457     2.69974    -0.23758    -0.41231
  largest force 10.7 meV/Å
point 16
DAV:  41    -0.407580918003E+03    0.25537E-06   -0.38843E-06  6288   0.154E-02
   1 F= -.40758092E+03 E0= -.40758092E+03  d E =-.186400E-13  mag=     0.0000
  in kB      -7.04495    -7.12310    -6.15336     2.77402    -0.24247    -0.36150
  largest force 18.7 meV/Å
point 17
DAV:  14    -0.407580703206E+03    0.45866E-06   -0.24903E-06  5800   0.693E-02
   1 F= -.40758070E+03 E0= -.40758070E+03  d E =-.304739E-13  mag=     0.0000
  in kB      -6.91415    -7.02887    -6.34150     2.81437    -0.12484    -0.32570
  largest force 19.1 meV/Å
point 18
DAV:  23    -0.407580819497E+03   -0.16662E-05   -0.87052E-06  7720   0.216E-02
   1 F= -.40758082E+03 E0= -.40758082E+03  d E =-.402625E-13  mag=     0.0000
  in kB      -7.30045    -7.31741    -6.57099     2.70682    -0.19889    -0.30276
  largest force 16.9 meV/Å
point 19
DAV:  14    -0.407580660336E+03   -0.63464E-06   -0.41003E-06  6740   0.266E-02
   1 F= -.40758066E+03 E0= -.40758066E+03  d E =-.426519E-66  mag=     0.0000
  in kB      -7.00774    -6.87853    -6.14312     2.75217    -0.24592    -0.39572
  largest force 20.3 meV/Å
point 20
DAV:  14    -0.407580878261E+03   -0.21430E-06   -0.15295E-06  5060   0.158E-02
   1 F= -.40758088E+03 E0= -.40758088E+03  d E =-.204103E-17  mag=     0.0000
  in kB      -7.00853    -6.97440    -6.18822     2.73654    -0.21802    -0.36209
  largest force 6.6 meV/Å
point 21
DAV:  14    -0.407580876316E+03   -0.40521E-06   -0.28506E-07  5030   0.131E-02
   1 F= -.40758088E+03 E0= -.40758088E+03  d E =-.117825E-16  mag=     0.0000
  in kB      -7.03150    -7.03387    -6.23952     2.75043    -0.20633    -0.36481
  largest force 4.3 meV/Å
point 22
DAV:  14    -0.407580879175E+03   -0.13706E-06   -0.43711E-08  5010   0.499E-03
   1 F= -.40758088E+03 E0= -.40758088E+03  d E =-.519830E-16  mag=     0.0000
  in kB      -7.03577    -7.03815    -6.24341     2.74871    -0.20606    -0.36551
  largest force 4.9 meV/Å
```

The last point's cell, positions and forces are:

```
  volume of cell :      518.32
      direct lattice vectors                 reciprocal lattice vectors
     4.957247800 -0.036457600  0.007123600     0.201870335  0.026875130  0.036292084
    -1.365561900 10.253601800  0.002743200     0.000669661  0.097606920  0.033528122
    -1.369026500 -3.495553200 10.203582700    -0.000141115 -0.000045004  0.097970441

 POSITION                                       TOTAL-FORCE (eV/Angst)
 -----------------------------------------------------------------------------------
      0.10184      1.09661      5.36270         0.000151      0.000017      0.000398
      1.68317      7.58286      0.97809         0.000573      0.000154      0.000017
     -0.70221      6.58041      7.17053         0.000188     -0.000304     -0.000196
     -0.98634      1.57452      5.71113         0.000431     -0.000596      0.002771
     -1.20949      6.15156      4.62264        -0.000163     -0.000495     -0.000548
      0.42396      4.08829      7.55475        -0.000220      0.000158      0.000284
      2.41029      7.99374      5.95300        -0.000204      0.000140     -0.000311
      0.39584      8.05970      4.18972        -0.001057     -0.000353      0.000171
      1.74195      6.36273      7.85075        -0.000422      0.000121     -0.000197
      0.12866     -0.13806      5.01717        -0.000517     -0.000008     -0.002069
      2.06252     -0.27477      7.25236        -0.000550     -0.001334     -0.000529
      1.20263      5.84708      5.14998        -0.000425     -0.000255     -0.000532
      2.85642      0.53083      3.28306         0.000199      0.000664      0.000612
      2.86062      4.36082      6.42092        -0.000174     -0.000302     -0.000466
      1.16550      1.72250      5.34159         0.000346     -0.001353      0.000835
     -0.27956      1.67826      1.80387         0.000437     -0.001238      0.000194
      0.64191      8.19036      1.22999         0.001528      0.001060     -0.000766
      0.36490     -0.62541      9.02882         0.000335      0.002066      0.000075
      2.16052      2.21828      1.38679         0.000165     -0.000722      0.000482
      2.85680      4.94207      2.10393         0.000009     -0.000325     -0.000762
      2.13769      1.13489      9.32393         0.001074      0.000051     -0.001063
      0.53364      4.18509      0.99540        -0.000451      0.000580      0.000645
      1.62441      6.54122      0.24341         0.000291      0.000779      0.000424
      0.43664      5.97683      2.78149         0.000432     -0.000340     -0.000120
      2.73290     -1.30887      9.43116        -0.000737      0.000155      0.000167
      2.74687      3.83913      9.00442        -0.000962      0.000051     -0.000255
     -0.32076     -3.02226     10.00794         0.000592     -0.000567     -0.000625
      2.80572      7.91074      1.42611         0.000840     -0.001348     -0.000232
      0.20369      6.57386      4.22094        -0.000246     -0.000197     -0.000209
      1.83513     -0.23113      8.74575        -0.000065     -0.000518      0.000156
      2.68299      6.41193      6.15312         0.000236      0.000422      0.000091
      0.73982      1.98535      0.13434         0.000555      0.000111     -0.000415
      3.20028      0.80759      1.69145        -0.000093     -0.000828      0.000091
      2.15268      3.33899      7.51023        -0.000172     -0.000329      0.000748
      0.25822      5.70065      8.26768        -0.000359      0.000048      0.000059
      1.41022      4.24785      2.43340        -0.001005     -0.000013     -0.000158
      2.57354     -0.43939      5.18592         0.001160      0.002954     -0.002931
     -0.80029      6.05067      0.60873        -0.001721      0.001891      0.004161
 -----------------------------------------------------------------------------------
    total drift:                               -0.000216     -0.003944     -0.004599
```

### From the stresses to their changes

With a finite basis, VASP's normal stresses carry an offset, which its energies don't, and which falls as one over the volume. It can be read from any strain that changes the volume, provided that both its cells settled and stayed in the same state. Between the two signs, Simpson's rule gives the work per volume as (σ₊ + 4σ₀ + σ₋)·ε/3, and the excess of that over the rise in energy per volume, divided by the change in relative volume, is the offset.

| strain | work (MPa) | rise in energy (MPa) | change in relative volume | offset (GPa) |
| --- | --- | --- | --- | --- |
| 1 | 13.68 | 5.26 | 0.020 | 0.421 |
| 2 | 13.63 | 5.17 | 0.020 | 0.423 |
| 3 | 13.96 | 5.39 | 0.020 | 0.428 |

Their median, 0.423 GPa, times the unstrained volume over the cell's own, is taken off every normal stress from here on. The values span 0.007 GPa. That leaves the unstrained cell with a stress of 0.277 0.266 0.278 -0.015 0.000 -0.014 GPa.

Strain 1. Less the offset, the relaxed stress is 1.351 0.432 0.468 0.004 -0.038 -0.026 GPa, and the opposite strain's -0.891 0.080 0.056 -0.036 0.028 -0.004. Half their difference is 1.121 0.176 0.206 0.020 -0.033 -0.011 GPa. From the first points, with the atoms clamped, it is 3.228 0.795 0.747 -0.132 -0.037 0.190 GPa. The atoms relaxed away from where the strain put them. Taking half the difference between the two signs, the root mean square and the largest shift of each element are, in mÅ: N 21.8 and 24.2; O 22.2 and 37.2; P 12.4 and 13.9; V 12.9 and 15.3; Se 18.8 and 27.7; Yb 5.7 and 6.4.

Strain 2. Less the offset, the relaxed stress is 0.448 0.653 0.566 -0.050 -0.084 -0.024 GPa, and the opposite strain's 0.067 -0.166 -0.030 0.027 0.086 0.008. Half their difference is 0.191 0.410 0.298 -0.038 -0.085 -0.016 GPa. From the first points, with the atoms clamped, it is 0.796 2.937 0.623 0.236 0.035 -0.056 GPa. The atoms relaxed away from where the strain put them. Taking half the difference between the two signs, the root mean square and the largest shift of each element are, in mÅ: N 28.6 and 30.2; O 23.3 and 41.5; P 13.7 and 14.1; V 18.4 and 24.1; Se 22.6 and 33.9; Yb 17.1 and 19.6.

Strain 3. Less the offset, the relaxed stress is 0.483 0.564 1.124 -0.084 -0.080 0.034 GPa, and the opposite strain's 0.064 -0.036 -0.584 0.049 0.065 -0.064. Half their difference is 0.210 0.300 0.854 -0.067 -0.073 0.049 GPa. From the first points, with the atoms clamped, it is 0.985 0.864 2.842 -0.021 0.033 0.027 GPa. The atoms relaxed away from where the strain put them. Taking half the difference between the two signs, the root mean square and the largest shift of each element are, in mÅ: N 29.1 and 31.8; O 25.5 and 42.0; P 14.6 and 15.4; V 20.8 and 25.8; Se 32.2 and 45.7; Yb 21.1 and 21.2.

Strain 4. Less the offset, the relaxed stress is 0.319 0.203 0.189 0.380 -0.029 -0.061 GPa, and the opposite strain's 0.228 0.314 0.372 -0.422 0.023 0.025. Half their difference is 0.045 -0.056 -0.092 0.401 -0.026 -0.043 GPa. From the first points, with the atoms clamped, it is -0.206 0.341 -0.038 1.270 0.040 0.012 GPa. The atoms relaxed away from where the strain put them. Taking half the difference between the two signs, the root mean square and the largest shift of each element are, in mÅ: N 13.4 and 16.8; O 21.8 and 44.4; P 17.6 and 20.7; V 12.9 and 14.9; Se 21.4 and 32.0; Yb 10.6 and 14.2.

Strain 5. Less the offset, the relaxed stress is 0.228 0.138 0.164 -0.035 0.334 -0.056 GPa, and the opposite strain's 0.309 0.384 0.385 0.003 -0.361 0.027. Half their difference is -0.041 -0.123 -0.110 -0.019 0.347 -0.042 GPa. From the first points, with the atoms clamped, it is -0.072 0.052 0.046 0.040 1.461 -0.200 GPa. The atoms relaxed away from where the strain put them. Taking half the difference between the two signs, the root mean square and the largest shift of each element are, in mÅ: N 9.5 and 11.8; O 23.6 and 49.7; P 26.1 and 35.2; V 17.5 and 21.4; Se 27.5 and 50.1; Yb 11.0 and 12.3.

Strain 6. Less the offset, the relaxed stress is 0.245 0.233 0.347 -0.054 -0.041 0.253 GPa, and the opposite strain's 0.281 0.281 0.202 0.021 0.037 -0.275. Half their difference is -0.018 -0.024 0.073 -0.037 -0.039 0.264 GPa. From the first points, with the atoms clamped, it is 0.291 -0.087 0.040 0.012 -0.200 1.550 GPa. The atoms relaxed away from where the strain put them. Taking half the difference between the two signs, the root mean square and the largest shift of each element are, in mÅ: N 26.3 and 29.5; O 20.5 and 38.6; P 7.3 and 8.3; V 13.0 and 17.7; Se 23.5 and 33.5; Yb 15.1 and 18.6.

### Checks

The energies give a second estimate of each strain's stiffness, ε·Cε/|ε|², which owes nothing to the stresses. It can be much noisier, since the number of plane waves changes in steps with the cell, and so is only a check against gross errors. The sag is the work done on a cell, by the trapezoid rule, less its rise in energy, as a mean over the two signs. It is near zero if the response is linear, and large if the atoms or electrons fell into another state.

| strain | stiffness from the stresses (GPa) | from the energies (GPa) | mean sag (meV/atom) | largest shift of an atom (mÅ) | largest stress that the fit misses (GPa) |
| --- | --- | --- | --- | --- | --- |
| 1 | 112.1 | 111.8 | 0.001 | 38.8 | 0.008 |
| 2 | 41.0 | 41.5 | -0.002 | 42.6 | 0.008 |
| 3 | 85.4 | 83.1 | 0.010 | 47.2 | 0.004 |
| 4 | 26.8 | 25.5 | 0.012 | 48.7 | 0.005 |
| 5 | 23.2 | 21.8 | 0.013 | 53.8 | 0.004 |
| 6 | 17.6 | 16.5 | 0.010 | 40.1 | 0.003 |

To test the strain's size, strain 6 was repeated at half of it.

For ε₆ = 0.75%, the points were:

```
the start, in the cell that it came from
   1 F= -.40758754E+03 E0= -.40758754E+03  d E =-.132873E-11  mag=    -0.0010
point 1
DAV:  11    -0.407578250054E+03   -0.15621E-06   -0.15878E-05 10352   0.206E-02
   1 F= -.40757825E+03 E0= -.40757825E+03  d E =-.143506E-15  mag=     0.0000
  in kB      -8.25850    -6.42838    -7.07190    -6.64496     0.04382     0.96685
  largest force 222.2 meV/Å
point 2
DAV:  19    -0.407578463996E+03   -0.75411E-06   -0.66511E-06  9210   0.150E-02
   1 F= -.40757846E+03 E0= -.40757846E+03  d E =-.760020E-64  mag=    -0.0000
  in kB      -8.49486    -6.49743    -7.41104    -8.28777     0.00954     0.99412
  largest force 224.8 meV/Å
point 3
DAV:  13    -0.407585287194E+03   -0.11766E-05   -0.81124E-06  9470   0.467E-02
   1 F= -.40758529E+03 E0= -.40758529E+03  d E =-.545859E-66  mag=    -0.0000
  in kB      -6.79222    -6.51119    -7.33571    -0.68281     0.50871     0.19657
  largest force 53.0 meV/Å
point 4
DAV:  11    -0.407585332070E+03   -0.14957E-05   -0.34005E-06  7870   0.126E-02
   1 F= -.40758533E+03 E0= -.40758533E+03  d E =-.578172E-68  mag=     0.0000
  in kB      -6.68740    -6.79342    -7.45909    -0.19483     0.13726     0.07098
  largest force 47.9 meV/Å
point 5
DAV:  10    -0.407583707587E+03   -0.13328E-05   -0.18052E-05 14090   0.231E-02
   1 F= -.40758371E+03 E0= -.40758371E+03  d E =-.480393E-67  mag=     0.0000
  in kB      -6.65358    -6.96130    -7.83816    -0.98178     0.31044     0.18026
  largest force 46.9 meV/Å
point 6
DAV:  14    -0.407585941262E+03   -0.14744E-05   -0.84077E-06  8910   0.301E-02
   1 F= -.40758594E+03 E0= -.40758594E+03  d E =-.142279E-65  mag=    -0.0000
  in kB      -6.85786    -6.65283    -7.41479    -1.28924     0.32017     0.29645
  largest force 19.3 meV/Å
point 7
DAV:  14    -0.407586012303E+03   -0.20591E-06   -0.13543E-06  5140   0.136E-02
   1 F= -.40758601E+03 E0= -.40758601E+03  d E =-.102850E-63  mag=    -0.0000
  in kB      -7.10209    -6.56575    -7.33111    -2.09440     0.47564     0.54161
  largest force 47.3 meV/Å
point 8
DAV:  14    -0.407585882228E+03    0.14474E-06   -0.79845E-07  5260   0.362E-02
   1 F= -.40758588E+03 E0= -.40758588E+03  d E =-.359966E-17  mag=     0.0000
  in kB      -6.64574    -6.61556    -7.36175    -0.81779     0.44513     0.32820
  largest force 40.2 meV/Å
point 9
DAV:  14    -0.407586372473E+03    0.16161E-05   -0.19862E-06  5720   0.416E-02
   1 F= -.40758637E+03 E0= -.40758637E+03  d E =-.246475E-17  mag=    -0.0000
  in kB      -6.72072    -6.64079    -7.33495    -0.91018     0.38669     0.29761
  largest force 16.9 meV/Å
point 10
DAV:  14    -0.407586433969E+03   -0.54442E-07   -0.47490E-07  5030   0.892E-03
   1 F= -.40758643E+03 E0= -.40758643E+03  d E =-.658713E-17  mag=     0.0000
  in kB      -6.83504    -6.67398    -7.32687    -1.11379     0.35166     0.27130
  largest force 6.8 meV/Å
point 11
DAV:  14    -0.407586416398E+03   -0.58964E-07   -0.49326E-07  4940   0.868E-03
   1 F= -.40758642E+03 E0= -.40758642E+03  d E =-.711938E-17  mag=     0.0000
  in kB      -6.89821    -6.78589    -7.35842    -1.38673     0.33861     0.32914
  largest force 14.1 meV/Å
point 12
DAV:  14    -0.407586424874E+03   -0.72789E-07   -0.72544E-07  4970   0.102E-02
   1 F= -.40758642E+03 E0= -.40758642E+03  d E =-.121195E-16  mag=    -0.0000
  in kB      -6.87454    -6.64390    -7.26100    -1.22893     0.36343     0.32051
  largest force 6.6 meV/Å
point 13
DAV:  14    -0.407586436569E+03   -0.11507E-06   -0.10101E-06  5040   0.186E-02
   1 F= -.40758644E+03 E0= -.40758644E+03  d E =-.190531E-16  mag=    -0.0000
  in kB      -6.71201    -6.71394    -7.32811    -1.06740     0.33308     0.21045
  largest force 10.9 meV/Å
point 14
DAV:  14    -0.407586454502E+03   -0.47559E-07   -0.38431E-07  5040   0.767E-03
   1 F= -.40758645E+03 E0= -.40758645E+03  d E =-.211697E-16  mag=     0.0000
  in kB      -6.89808    -6.75312    -7.33978    -1.21886     0.36187     0.30101
  largest force 7.2 meV/Å
point 15
DAV:  14    -0.407586452165E+03   -0.32080E-07   -0.35407E-07  4870   0.720E-03
   1 F= -.40758645E+03 E0= -.40758645E+03  d E =-.217634E-16  mag=    -0.0000
  in kB      -6.81778    -6.69049    -7.25428    -1.26107     0.30744     0.26153
  largest force 6.8 meV/Å
point 16
DAV:  14    -0.407586460934E+03   -0.40680E-07   -0.30020E-07  5030   0.693E-03
   1 F= -.40758646E+03 E0= -.40758646E+03  d E =-.366413E-16  mag=    -0.0000
  in kB      -6.86254    -6.74365    -7.32699    -1.17479     0.34778     0.24680
  largest force 3.7 meV/Å
point 17
DAV:  14    -0.407586461158E+03   -0.17455E-07   -0.48572E-08  4690   0.413E-03
   1 F= -.40758646E+03 E0= -.40758646E+03  d E =-.377592E-16  mag=    -0.0000
  in kB      -6.86180    -6.74410    -7.32716    -1.17594     0.34748     0.24738
  largest force 5.0 meV/Å
```

For ε₆ = −0.75%, the points were:

```
the start, in the cell that it came from
   1 F= -.40758744E+03 E0= -.40758744E+03  d E =-.733465E-30  mag=     0.0000
point 1
DAV:  11    -0.407577589481E+03   -0.44229E-06   -0.17516E-05 10432   0.209E-02
   1 F= -.40757759E+03 E0= -.40757759E+03  d E =-.330968E-16  mag=     0.0000
  in kB      -5.47637    -7.24125    -6.83498     7.26606     0.24487    -0.98410
  largest force 232.3 meV/Å
point 2
DAV:  12    -0.407584049400E+03    0.78604E-06   -0.56451E-06  7640   0.191E-02
   1 F= -.40758405E+03 E0= -.40758405E+03  d E =-.609441E-15  mag=     0.0000
  in kB      -6.83398    -7.85924    -6.74857     1.26275    -0.42802     0.00825
  largest force 63.8 meV/Å
point 3
DAV:  13    -0.407581738845E+03   -0.28354E-06   -0.77562E-06  9304   0.154E-02
   1 F= -.40758174E+03 E0= -.40758174E+03  d E =-.321494E-12  mag=     0.0000
  in kB      -7.24333    -6.81459    -6.12904    -1.02101    -0.52265    -0.04642
  largest force 68.8 meV/Å
point 4
DAV:  12    -0.407585332743E+03    0.73340E-06   -0.22561E-06  6456   0.211E-02
   1 F= -.40758533E+03 E0= -.40758533E+03  d E =-.265467E-14  mag=     0.0000
  in kB      -6.99603    -7.22399    -6.48886     0.84563    -0.25577    -0.07767
  largest force 59.4 meV/Å
point 5
DAV:  17    -0.407585049698E+03   -0.13070E-05   -0.11339E-06  5464   0.211E-02
   1 F= -.40758505E+03 E0= -.40758505E+03  d E =-.306033E-23  mag=     0.0000
  in kB      -6.71360    -7.13882    -6.15373     1.01285    -0.14591    -0.16257
  largest force 34.5 meV/Å
point 6
DAV:  27    -0.407580278371E+03   -0.67360E-06   -0.74368E-06  8128   0.164E-02
   1 F= -.40758028E+03 E0= -.40758028E+03  d E =-.922180E-15  mag=     0.0000
  in kB      -5.93456    -7.37198    -5.62413     0.03119    -1.15180    -0.34368
  largest force 46.6 meV/Å
point 7
DAV:  15    -0.407584689152E+03   -0.92112E-06   -0.18844E-06  5976   0.381E-02
   1 F= -.40758469E+03 E0= -.40758469E+03  d E =-.351145E-15  mag=     0.0000
  in kB      -6.68108    -7.11456    -5.98945     0.56774    -0.55671    -0.21657
  largest force 29.2 meV/Å
point 8
DAV:  14    -0.407585217179E+03   -0.45333E-06   -0.83679E-07  4984   0.196E-02
   1 F= -.40758522E+03 E0= -.40758522E+03  d E =-.776749E-15  mag=     0.0000
  in kB      -6.77238    -7.16837    -6.26874     0.80908    -0.41913    -0.14665
  largest force 20.5 meV/Å
point 9
DAV:  14    -0.407585332224E+03   -0.18549E-06   -0.78515E-07  4992   0.122E-02
   1 F= -.40758533E+03 E0= -.40758533E+03  d E =-.202826E-14  mag=     0.0000
  in kB      -6.74663    -7.02939    -6.22411     1.01458    -0.39874    -0.22178
  largest force 16.0 meV/Å
point 10
DAV:  14    -0.407585410875E+03   -0.16934E-06   -0.66231E-07  4992   0.115E-02
   1 F= -.40758541E+03 E0= -.40758541E+03  d E =-.184918E-14  mag=     0.0000
  in kB      -6.69413    -6.96069    -6.21022     1.20916    -0.36749    -0.21698
  largest force 11.5 meV/Å
point 11
DAV:  14    -0.407585519462E+03   -0.52654E-06   -0.18604E-06  5008   0.232E-02
   1 F= -.40758552E+03 E0= -.40758552E+03  d E =-.223921E-14  mag=     0.0000
  in kB      -6.84093    -6.97965    -6.25439     1.22918    -0.29025    -0.23407
  largest force 13.5 meV/Å
point 12
DAV:  14    -0.407585599442E+03   -0.12353E-06   -0.11479E-06  4992   0.152E-02
   1 F= -.40758560E+03 E0= -.40758560E+03  d E =-.437464E-14  mag=     0.0000
  in kB      -6.84716    -7.02972    -6.37440     1.20232    -0.24298    -0.19705
  largest force 8.0 meV/Å
point 13
DAV:  14    -0.407585643805E+03    0.58545E-06   -0.57276E-07  4976   0.203E-02
   1 F= -.40758564E+03 E0= -.40758564E+03  d E =-.341180E-14  mag=     0.0000
  in kB      -6.97950    -6.97316    -6.40217     1.37270    -0.13219    -0.25732
  largest force 6.1 meV/Å
point 14
DAV:  14    -0.407585658338E+03   -0.67386E-07   -0.49320E-07  4992   0.177E-02
   1 F= -.40758566E+03 E0= -.40758566E+03  d E =-.269324E-14  mag=     0.0000
  in kB      -7.00701    -6.87984    -6.47474     1.51606    -0.12116    -0.28962
  largest force 9.2 meV/Å
point 15
DAV:  14    -0.407585614043E+03   -0.16914E-06   -0.12158E-06  5000   0.139E-02
   1 F= -.40758561E+03 E0= -.40758561E+03  d E =-.322731E-14  mag=     0.0000
  in kB      -6.93061    -6.81002    -6.64019     1.61903    -0.05253    -0.23541
  largest force 7.4 meV/Å
point 16
DAV:  14    -0.407585700819E+03   -0.15034E-06   -0.11697E-06  4992   0.143E-02
   1 F= -.40758570E+03 E0= -.40758570E+03  d E =-.443002E-14  mag=     0.0000
  in kB      -7.00308    -6.90464    -6.65338     1.54612    -0.00965    -0.18303
  largest force 8.9 meV/Å
point 17
DAV:  14    -0.407585699508E+03   -0.17430E-06   -0.10673E-06  4968   0.144E-02
   1 F= -.40758570E+03 E0= -.40758570E+03  d E =-.391287E-14  mag=     0.0000
  in kB      -7.02889    -6.88040    -6.53308     1.39270    -0.06018    -0.20643
  largest force 6.6 meV/Å
point 18
DAV:  14    -0.407585711426E+03   -0.11400E-06   -0.72151E-07  4976   0.111E-02
   1 F= -.40758571E+03 E0= -.40758571E+03  d E =-.352706E-14  mag=     0.0000
  in kB      -6.98180    -6.88184    -6.62811     1.45492    -0.06949    -0.20859
  largest force 7.3 meV/Å
point 19
DAV:  14    -0.407585722970E+03   -0.16754E-06   -0.77384E-07  4848   0.133E-02
   1 F= -.40758572E+03 E0= -.40758572E+03  d E =-.504400E-14  mag=     0.0000
  in kB      -6.96857    -6.89927    -6.54341     1.51748    -0.08769    -0.19568
  largest force 8.9 meV/Å
point 20
DAV:  14    -0.407585652092E+03   -0.20580E-06   -0.21346E-06  5024   0.195E-02
   1 F= -.40758565E+03 E0= -.40758565E+03  d E =-.431147E-14  mag=     0.0000
  in kB      -6.97673    -6.97490    -6.40903     1.34884    -0.15084    -0.25868
  largest force 12.4 meV/Å
point 21
DAV:  14    -0.407585653431E+03   -0.19623E-07   -0.17169E-07  4656   0.473E-03
   1 F= -.40758565E+03 E0= -.40758565E+03  d E =-.436450E-14  mag=     0.0000
  in kB      -6.97128    -6.97215    -6.40357     1.34834    -0.14833    -0.25561
  largest force 6.3 meV/Å
```

Less the offset, the relaxed stress is 0.264 0.252 0.310 -0.035 -0.025 0.118 GPa, and the opposite strain's 0.275 0.275 0.218 0.015 0.026 -0.135. Half their difference is -0.005 -0.011 0.046 -0.025 -0.025 0.126 GPa. Doubled, that is -0.011 -0.023 0.092 -0.050 -0.050 0.252 GPa, against the whole strain's -0.018 -0.024 0.073 -0.037 -0.039 0.264. The difference has a part of 0.0094 GPa that is common to the three normal stresses, and at most 0.0122 GPa besides. The first is read as noise in the pressure, which any strain would have, and over a normal strain of 1% it is 0.94 GPa in a constant. The second holds noise as well as any curvature, and over the whole strain's smallest component, 1.5%, it is 0.81 GPa.

### The tensor

A least-squares fit of a tensor with the crystal's symmetry to all these stresses has 15 to spare. It leaves at most 0.75 GPa unexplained in a constant, and a standard deviation of 0.40 GPa. With the atoms relaxed it is, in GPa:

```
   112.1     18.3     20.8      2.7     -2.9     -1.2
    18.3     41.0     29.9     -3.7     -8.3     -1.6
    20.8     29.9     85.4     -6.3     -7.3      4.9
     2.7     -3.7     -6.3     26.8     -1.5     -2.7
    -2.9     -8.3     -7.3     -1.5     23.2     -2.7
    -1.2     -1.6      4.9     -2.7     -2.7     17.6
```

With the atoms clamped it is:

```
   322.8     79.5     86.6    -13.5     -4.5     19.3
    79.5    293.7     74.3     23.0      3.4     -5.7
    86.6     74.3    284.2     -2.4      3.2      2.7
   -13.5     23.0     -2.4     84.7      2.7      0.8
    -4.5      3.4      3.2      2.7     97.4    -13.3
    19.3     -5.7      2.7      0.8    -13.3    103.3
```

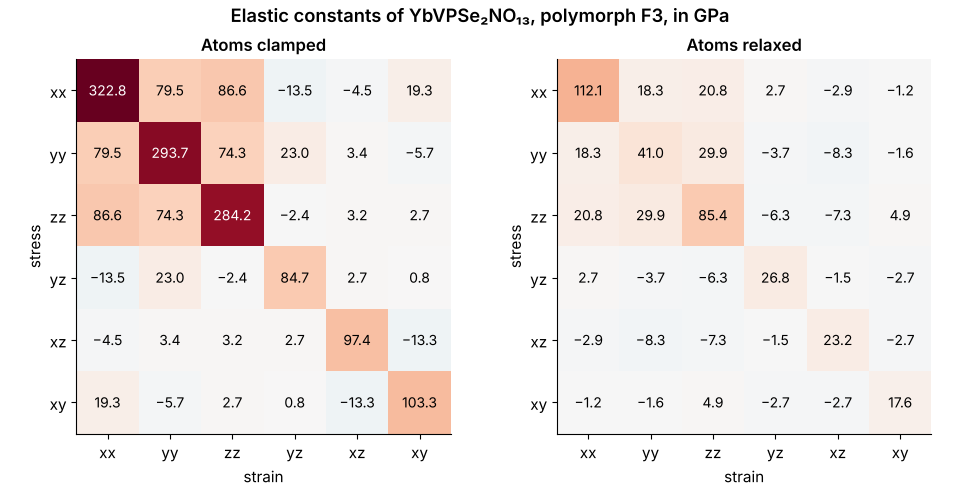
The elastic constants of polymorph F3 in GPa, with the atoms carried along by the strain (left) and after they relax (right). The atoms' own relaxation lowers the six diagonal constants by 65 to 86%.

The error bar of a constant is taken as the root of the summed squares of the fit's scatter and the change with the size of the strain, which is √(0.40² + 0.81²) = 0.91 GPa. A constant with an index of 1, 2 or 3 also has the noise in the pressure, which makes √(0.91² + 0.94²) = 1.31 GPa. It covers those alone, as far as the runs here test them. It leaves out the k-mesh, which wasn't tested, the cutoff, the Fourier grids, the limit on forces, the stress left in the unstrained cell, the functional's error and the effect of temperature.

A crystal is mechanically stable if every strain costs energy, which needs all six eigenvalues to be positive in Kelvin's form, where each shear's row and column is multiplied by √2. They are 20.3, 35.4, 43.1, 53.5, 85.1 and 136.0 GPa. It is mechanically stable, since the tensor's least eigenvalue is 20.3 GPa, for a strain in the proportions ε₁ = −0.09, ε₂ = 1, ε₃ = −0.4, ε₄ = 0.27, ε₅ = 0.59, ε₆ = 0.77. This tests uniform strains only. The atoms relax within each strained cell's own size and symmetry, so an unstable vibration need not show.

In 2 of the 15 cells the relaxation stopped above the limit on forces, at up to 9 meV/Å.

Less the basis's offset, the unstrained cell keeps a stress of up to 0.28 GPa, so it is a little off its minimum, which the error bars don't cover.

The f shell of Yb has several self-consistent fillings. The unstrained cell's is what an unconstrained start gave, and need not be the lowest. Spin–orbit coupling would change both it and its coupling to strain.

### A polycrystal's moduli

The compliance is the tensor's inverse. In 1/TPa it is:

```
    9.80    -3.72    -1.28    -1.82    -0.60     0.30
   -3.72    37.27   -11.41     4.36    10.57     8.59
   -1.28   -11.41    16.50     1.90     0.47    -5.33
   -1.82     4.36     1.90    39.58     5.27     6.58
   -0.60    10.57     0.47     5.27    48.44     9.00
    0.30     8.59    -5.33     6.58     9.00    61.52
```

Voigt's bound gives every grain the same strain. With A = C₁₁ + C₂₂ + C₃₃ = 238.5, B = C₁₂ + C₁₃ + C₂₃ = 69.0 and D = C₄₄ + C₅₅ + C₆₆ = 67.5 GPa, the bulk modulus is (A + 2B)/9 = 41.8 GPa and the shear modulus (A − B + 3D)/15 = 24.8 GPa. Reuss's bound gives every grain the same stress. The same sums of the compliance are A′ = 63.57, B′ = -16.42 and D′ = 149.54 per TPa, so the bulk modulus is 1/(A′ + 2B′) = 32.5 GPa and the shear modulus 15/(4A′ − 4B′ + 3D′) = 19.5 GPa.

Hill's means of the two bounds are K = 37.2 GPa and G = 22.2 GPa. Young's modulus is then 9KG/(3K + G) = 55.5 GPa, and Poisson's ratio (3K − 2G)/(6K + 2G) = 0.251. The universal index of anisotropy comes from the ratios of the bounds, as 5 × 24.794/19.516 + 41.841/32.538 − 6 = 1.64, where an isotropic solid has 0.

Pugh's ratio K/G is 1.68. The larger it is, the more easily the crystal shears for its resistance to compression.

### How it depends on direction

Written with four indices, C_ijkl is the entry of Voigt's matrix, and S_ijkl is that of the compliance above, halved for each of its two pairs of indices that is a shear. Along a unit vector n, Young's modulus is 1/(S_ijkl n_i n_j n_k n_l), and the linear compressibility, by which a pressure shortens that direction, is S_ijkk n_i n_j. The shear modulus and Poisson's ratio also depend on a second direction at right angles, so the table has their ranges. The squares of the three sound speeds are the eigenvalues of C_ijkl n_j n_l over the density. The directions are those of the conventional cell.

| direction | Young's modulus (GPa) | linear compressibility (1/TPa) | shear modulus (GPa) | Poisson's ratio | sound speeds (km/s) |
| --- | --- | --- | --- | --- | --- |
| [1 0 0] | 102.1 | 4.81 | 15.1 to 22.8 | 0.10 to 0.41 | 2.01, 2.44, 5.25 |
| [0 1 0] | 28.7 | 21.42 | 15.0 to 27.1 | 0.02 to 0.37 | 2.03, 2.62, 3.24 |
| [0 0 1] | 73.3 | 3.27 | 19.1 to 22.6 | 0.02 to 0.74 | 2.26, 2.46, 4.85 |
| [1 1 0] | 25.2 | 21.30 | 19.7 to 22.9 | 0.09 to 0.37 | 2.25, 2.41, 3.37 |
| [1 −1 0] | 39.1 | 15.85 | 15.9 to 26.8 | 0.11 to 0.27 | 2.33, 2.57, 3.79 |
| [1 0 1] | 62.2 | 7.01 | 19.8 to 28.5 | 0.10 to 0.46 | 2.27, 2.76, 4.46 |
| [1 0 −1] | 65.2 | 0.68 | 16.9 to 32.0 | 0.24 to 0.71 | 2.21, 2.97, 4.84 |
| [0 1 1] | 63.0 | 8.88 | 12.1 to 21.4 | 0.11 to 0.33 | 1.94, 2.43, 4.34 |
| [0 1 −1] | 55.4 | 13.48 | 13.1 to 21.1 | 0.02 to 0.23 | 1.85, 2.29, 4.44 |
| [1 1 1] | 49.7 | 13.10 | 12.1 to 22.4 | 0.10 to 0.25 | 1.92, 2.38, 4.06 |
| [1 1 −1] | 57.0 | 11.89 | 11.9 to 21.9 | 0.12 to 0.21 | 1.73, 2.46, 4.54 |
| [1 −1 1] | 50.9 | 13.73 | 14.6 to 27.1 | 0.03 to 0.27 | 1.97, 2.65, 4.19 |
| [1 −1 −1] | 58.6 | 4.76 | 15.1 to 26.7 | 0.14 to 0.58 | 2.19, 2.79, 4.48 |

Over all directions, given as Cartesian unit vectors, Young's modulus runs from 24.3 GPa along (0.31, 0.94, 0.15) to 102.3 GPa along (1.00, -0.01, 0.03), and the linear compressibility runs from -0.95 per TPa along (-0.67, -0.02, 0.74) to 22.74 per TPa along (0.14, 0.98, 0.15). The shear modulus runs from 11.0 to 42.2 GPa, and Poisson's ratio from -0.02 to 0.86.

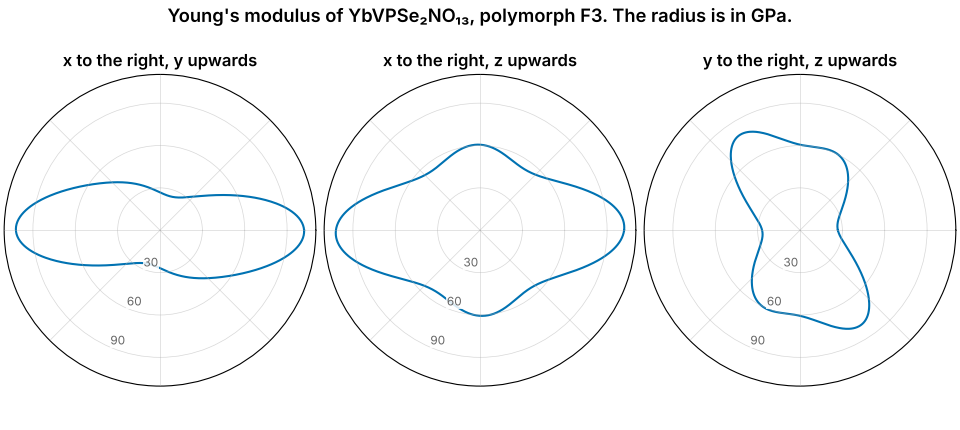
Young's modulus of polymorph F3 along each direction in the three Cartesian planes. An isotropic solid would give three equal circles. Over all directions, in these planes or not, it runs from 24.3 to 102.3 GPa.

### Sound and the Debye temperature

With the standard atomic masses, the cell's 1269.81 u in 518.35 Å³ make a density ρ of 4.068 g/cm³. In a polycrystal the longitudinal speed is √((K + 4G/3)/ρ) = 4.050 km/s and the transverse √(G/ρ) = 2.334 km/s. With these as v_l and v_t, Debye's mean speed is v = [(2/v_t³ + 1/v_l³)/3]^(−1/3) = 2.591 km/s. Averaging the single crystal's own 1/v³ over directions gives 2.517 km/s instead. With 38 atoms in the cell, Debye's wave number is k_D = (6π² N/V)^(1/3) = 1.6313 per Å, and the Debye temperature is ħ k_D v/k_B = 323 K. It governs the lattice's heat capacity at low temperatures, and ignores the optical branches.

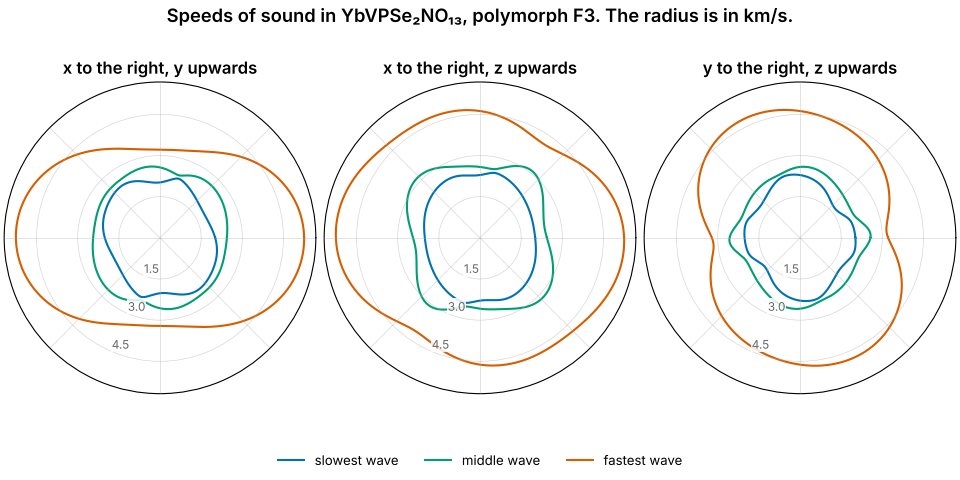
The phase speeds of the three sound waves of polymorph F3 along each direction in the three Cartesian planes. In these planes the slowest falls to 1.66 km/s, and the fastest reaches 5.26 km/s.

For error bars, the working above was repeated on 1,000 tensors. In each, every independent constant was shifted by a Gaussian draw with a standard deviation of 0.91 GPa. The noise in the pressure, 0.94 GPa, was drawn once for all the constants whose indices are both at most 3, and separately for each that has one such index. Half the range that holds the middle 68% of the results gives K = 37.2 ± 1.1 GPa, G = 22.2 ± 0.5 GPa, a Young's modulus of 55.5 ± 1.0 GPa, a Poisson's ratio of 0.251 ± 0.007, a longitudinal speed of 4.05 ± 0.04 km/s, a transverse speed of 2.33 ± 0.02 km/s and a Debye temperature of 323 ± 3 K. These leave out the uncertainty of Hill's mean itself, which the bounds put within ±4.7 GPa for K and ±2.6 GPa for G.

### Films

A film that is held to a substrate has an equal strain e in its plane and no stress on its faces. Its energy per volume is M e², where M is the plane's biaxial modulus, and its strain along the normal is proportional to e. The tensor gives these for the low-index planes:

| plane | biaxial modulus (GPa) | normal strain over e | energy at a misfit of 2% (meV/atom) |
| --- | --- | --- | --- |
| (1 0 0) | 88.2 | -0.37 | 3.0 |
| (0 1 0) | 95.1 | -1.14 | 3.2 |
| (0 0 1) | 78.6 | -0.57 | 2.7 |
| (1 1 0) | 77.1 | -0.85 | 2.6 |
| (1 0 1) | 84.5 | -0.66 | 2.9 |
| (1 0 −1) | 60.6 | -0.54 | 2.1 |
| (1 −1 0) | 85.4 | -0.41 | 2.9 |
| (0 1 1) | 92.0 | -0.53 | 3.1 |
| (0 1 −1) | 102.9 | -0.56 | 3.5 |
| (1 1 1) | 79.7 | -0.87 | 2.7 |
| (1 1 −1) | 68.3 | -0.67 | 2.3 |
| (1 −1 1) | 88.6 | -0.56 | 3.0 |
| (1 −1 −1) | 60.2 | -0.58 | 2.0 |

### How far to trust it

These are the constants of a perfect crystal at 0 K without vibrations. Warming usually softens a crystal, and pores soften a polycrystal much more. No error bar here covers the functional's own error. The cell has no centre of inversion, so a strain may polarise it. These constants are at zero electric field, and the sound speeds leave out the stiffening that such a polarisation would bring.

Further known sources of error: an incomplete relaxation.

## Compression and biaxial strain of YbVPSe2NO13, polymorph F3

The elastic constants hold for small strains. These calculations go further, to see how the crystal stiffens under pressure, which of its bonds give way, and what it would cost to hold it to a substrate. They also follow its gap.

The values are for this polymorph's structure F3-1.

### The set-up

The settings and the unstrained structure are those of the elastic constants: VASP with plane waves up to 600 eV and r²SCAN+rVV10 with a Hubbard U of 5.1 eV on Yb's f shell (fitted to HSE06's moment), in a cell of 38 atoms with a 4×2×2 k-mesh. To keep one filling of the f shell, each distorted cell's run starts in the cell that it came from, where it must give that cell's energy to 0.1 meV per atom, if need be by restarting from that cell's on-site density matrices. It then carries those orbitals over. There is no spin–orbit coupling. The spins are in the lowest collinear order that fits this cell. A larger cell may hold a lower one. Normal stresses first have the finite basis's offset taken off, which the strained cells put at 0.423 GPa, with tension positive, times the unstrained volume over the cell's own. The unstrained cell keeps a stress of 0.277 0.266 0.278 -0.015 0.000 -0.014 GPa, with tension positive and in the order xx, yy, zz, yz, xz, xy. All pressures, stresses and energies here are counted from the unstrained cell's. A gap is the least over the k-mesh and the two k-points at which an earlier k-mesh had its band edges, so an edge that moved elsewhere, or to another k-point that was equivalent before the strain, would be missed. That earlier run had no U, so the true gap may be smaller even at rest. The k-points are in the calculated cell's reciprocal vectors. A relaxation starts from a guess in the open learned potential PET-OMat, as far as that stays near the start, and DFT takes it to forces under 10 meV/Å, or 20 after eight points. One that doesn't get there may end by repeating its best geometry. For each point the listings have VASP's last cycle, its energy in eV and its stress, and then the largest force. The stress is in kbar, in the order xx, yy, zz, xy, yz, zx, and is positive in compression, so a tenth of the mean of the first three is a pressure in GPa. The unstrained cell's last point was:

```
DAV:  14    -0.407587416446E+03   -0.76034E-08   -0.51294E-08  4850   0.292E-03
   1 F= -.40758742E+03 E0= -.40758742E+03  d E =-.878262E-72  mag=     0.0000
  in kB      -6.99985    -6.88883    -7.00483     0.14226     0.14773     0.00424
```

The levels, in eV, are:

```
on the mesh  k = 0.5000 0.0000 0.5000  spin 1  highest filled 1.1236  lowest empty 3.3887
on the mesh  k = 0.0000 0.0000 0.0000  spin 2  highest filled 1.0481  lowest empty 3.0259
at an edge   k = 0.3333 0.0000 0.0000  spin 1  highest filled 1.0758  lowest empty 3.3208
at an edge   k = 0.3333 0.0000 0.0000  spin 2  highest filled 1.0766  lowest empty 3.3208
```

The gap is 3.0259 − 1.1236 = 1.9023 eV.

### Under pressure

At each pressure the cell and the atoms relax to the least enthalpy, E + PV. The cell keeps its atoms and whatever symmetry it has, so a transition that needs a larger or less symmetric one would not show. Space groups are those found within 0.01 Å.

At a target of 1.50 GPa the points were:

```
the start, in the cell that it came from
   1 F= -.40758746E+03 E0= -.40758746E+03  d E =-.274579E-16  mag=    -0.0004
point 1
DAV:  67    -0.407182011218E+03    0.14791E-05   -0.17910E-06  5600   0.381E-02
   1 F= -.40718201E+03 E0= -.40718201E+03  d E =-.661199E-24  mag=     0.0000
  in kB       1.26610     3.75194     3.74757     1.84015    -1.93477     1.51160
  largest force 1247.9 meV/Å
point 2
DAV:  23    -0.407335226709E+03    0.15882E-05   -0.11115E-05  9424   0.216E-02
   1 F= -.40733523E+03 E0= -.40733523E+03  d E =-.806759E-22  mag=     0.0000
  in kB       5.95962     9.07251     7.49842     2.23401    -1.83560     0.01625
  largest force 365.6 meV/Å
point 3
DAV:  29    -0.407334851662E+03   -0.83177E-06   -0.11512E-05 10580   0.161E-02
   1 F= -.40733485E+03 E0= -.40733485E+03  d E =-.829421E-38  mag=     0.0000
  in kB       3.58165     6.80671     5.18920     2.30712    -1.82709     0.03191
  largest force 368.1 meV/Å
point 4
DAV:  31    -0.407420118975E+03   -0.11566E-06   -0.14289E-06  5740   0.952E-03
   1 F= -.40742012E+03 E0= -.40742012E+03  d E =-.593586E-18  mag=    -0.0000
  in kB       3.45976     7.64179     5.87887     1.55370    -1.87844    -0.07620
  largest force 258.6 meV/Å
point 5
DAV:  25    -0.407476828399E+03   -0.12225E-05   -0.11683E-05 10350   0.164E-02
   1 F= -.40747683E+03 E0= -.40747683E+03  d E =-.103959E-17  mag=    -0.0000
  in kB       5.35899     7.49720     4.10401     0.31791    -0.84516     0.57300
  largest force 440.3 meV/Å
point 6
DAV:  20    -0.407483995284E+03   -0.17271E-05   -0.18473E-05 12160   0.238E-02
   1 F= -.40748400E+03 E0= -.40748400E+03  d E =-.234734E-13  mag=     0.0000
  in kB       9.37853     7.12878     6.35139    -0.42102     1.00976    -0.32715
  largest force 464.5 meV/Å
point 7
DAV:  37    -0.407504802009E+03    0.28325E-06   -0.16100E-05 10480   0.600E-02
   1 F= -.40750480E+03 E0= -.40750480E+03  d E =-.234560E-22  mag=     0.0000
  in kB       8.95361     8.41940     9.78386     1.40814    -0.05849     1.31785
  largest force 385.6 meV/Å
point 8
DAV:  14    -0.407494058556E+03   -0.17192E-05   -0.14066E-05 11190   0.183E-02
   1 F= -.40749406E+03 E0= -.40749406E+03  d E =-.416277E-28  mag=     0.0000
  in kB       8.88152     9.20348     3.72982    -0.25078     0.24878     0.31323
  largest force 609.0 meV/Å
point 9
DAV:  21    -0.407514468832E+03   -0.14612E-05   -0.91157E-06  8810   0.247E-02
   1 F= -.40751447E+03 E0= -.40751447E+03  d E =-.837770E-21  mag=     0.0000
  in kB       7.50845     9.96604     8.13960    -0.49824     0.22272     0.05777
  largest force 200.9 meV/Å
point 10
DAV:  26    -0.407526689231E+03   -0.44973E-06   -0.77184E-06  9170   0.156E-02
   1 F= -.40752669E+03 E0= -.40752669E+03  d E =-.541570E-20  mag=     0.0000
  in kB       6.31122     5.52080     6.67317     0.58506    -0.04476     0.21981
  largest force 133.5 meV/Å
point 11
DAV:  16    -0.407532248570E+03   -0.11458E-05   -0.33975E-06  7150   0.236E-02
   1 F= -.40753225E+03 E0= -.40753225E+03  d E =-.333014E-22  mag=     0.0000
  in kB       5.93268     5.69211     5.13420     0.36862    -0.21149     0.28039
  largest force 210.2 meV/Å
point 12
DAV:  25    -0.407482799767E+03   -0.91896E-06   -0.11812E-05 10600   0.466E-02
   1 F= -.40748280E+03 E0= -.40748280E+03  d E =-.109855E-27  mag=     0.0000
  in kB       9.26808    11.38356     9.78057    -0.14883     1.63857     2.39825
  largest force 648.1 meV/Å
point 13
DAV:  25    -0.407525720505E+03   -0.99968E-07   -0.12807E-06  5670   0.886E-03
   1 F= -.40752572E+03 E0= -.40752572E+03  d E =-.583135E-25  mag=     0.0000
  in kB       9.09128     8.41556     9.06661     0.00754     0.10939    -0.23776
  largest force 86.4 meV/Å
point 14
DAV:  11    -0.407525146473E+03    0.62180E-06   -0.10506E-05  9120   0.243E-02
   1 F= -.40752515E+03 E0= -.40752515E+03  d E =-.867358E-25  mag=     0.0000
  in kB       7.48640     7.96224     8.16052     0.29947     0.37666     0.40068
  largest force 172.8 meV/Å
point 15
DAV:  20    -0.407524179236E+03   -0.76740E-06   -0.11229E-05 10350   0.228E-02
   1 F= -.40752418E+03 E0= -.40752418E+03  d E =-.553746E-28  mag=     0.0000
  in kB       6.02271     6.47403     6.18633     0.31139     0.27821     0.82038
  largest force 223.4 meV/Å
point 16
DAV:  12    -0.407526456808E+03   -0.50232E-06   -0.39691E-06  7220   0.150E-02
   1 F= -.40752646E+03 E0= -.40752646E+03  d E =-.137931E-26  mag=     0.0000
  in kB       7.47240     7.70703     7.19018     0.06511     0.12456     0.26261
  largest force 47.6 meV/Å
point 17
DAV:  11    -0.407527705632E+03   -0.24455E-06   -0.33111E-06  7260   0.121E-02
   1 F= -.40752771E+03 E0= -.40752771E+03  d E =-.422513E-26  mag=     0.0000
  in kB       7.31488     7.15168     6.88588    -0.00140    -0.45878     0.01401
  largest force 122.2 meV/Å
point 18
DAV:  10    -0.407528766871E+03   -0.31983E-06   -0.13316E-05 12060   0.211E-02
   1 F= -.40752877E+03 E0= -.40752877E+03  d E =-.831946E-26  mag=     0.0000
  in kB       7.66341     7.96836     7.84460     0.33418    -0.13381     0.10360
  largest force 74.8 meV/Å
point 19
DAV:  10    -0.407529575931E+03   -0.48638E-06   -0.63039E-06  9540   0.140E-02
   1 F= -.40752958E+03 E0= -.40752958E+03  d E =-.222899E-25  mag=     0.0000
  in kB       8.16015     8.47929     7.79000     0.04087     0.28724     0.04320
  largest force 70.3 meV/Å
point 20
DAV:  10    -0.407529020495E+03   -0.32847E-06   -0.54314E-06  8520   0.131E-02
   1 F= -.40752902E+03 E0= -.40752902E+03  d E =-.198058E-25  mag=     0.0000
  in kB       7.79959     7.64886     8.08492     0.11458     0.25005     0.00602
  largest force 17.0 meV/Å
point 21
DAV:   9    -0.407528738967E+03   -0.56770E-06   -0.58108E-06  8870   0.131E-02
   1 F= -.40752874E+03 E0= -.40752874E+03  d E =-.192683E-25  mag=     0.0000
  in kB       8.15697     8.23306     7.99527    -0.04586     0.26236    -0.04798
  largest force 51.0 meV/Å
point 22
DAV:   9    -0.407530458328E+03   -0.12309E-05   -0.18190E-05 12120   0.242E-02
   1 F= -.40753046E+03 E0= -.40753046E+03  d E =-.477537E-25  mag=     0.0000
  in kB       8.01717     8.87837     7.65653     0.11055     0.23245     0.16464
  largest force 35.8 meV/Å
point 23
DAV:  11    -0.407532680018E+03    0.10954E-05   -0.57271E-06  8130   0.421E-02
   1 F= -.40753268E+03 E0= -.40753268E+03  d E =-.483976E-25  mag=     0.0000
  in kB       7.45551     8.27979     7.34922     0.41474     0.18900     0.14985
  largest force 50.9 meV/Å
point 24
DAV:  11    -0.407534493165E+03    0.40395E-06   -0.47933E-06  7050   0.136E-02
   1 F= -.40753449E+03 E0= -.40753449E+03  d E =-.579298E-25  mag=     0.0000
  in kB       7.43853     9.04384     7.12449     0.75485     0.31699     0.29665
  largest force 44.8 meV/Å
point 25
DAV:  11    -0.407535313777E+03   -0.63883E-06   -0.63373E-06  7120   0.123E-02
   1 F= -.40753531E+03 E0= -.40753531E+03  d E =-.728309E-25  mag=     0.0000
  in kB       7.19865     8.80867     7.10257     0.78222     0.16574     0.33084
  largest force 51.6 meV/Å
point 26
DAV:  20    -0.407533566706E+03   -0.14582E-05   -0.16010E-05 11030   0.194E-02
   1 F= -.40753357E+03 E0= -.40753357E+03  d E =-.699314E-26  mag=     0.0000
  in kB       8.80535     5.37278     9.39000    -0.69896    -0.63453    -0.52073
  largest force 80.8 meV/Å
point 27
DAV:  17    -0.407531200446E+03   -0.18984E-05   -0.22316E-06  6250   0.287E-02
   1 F= -.40753120E+03 E0= -.40753120E+03  d E =-.711378E-27  mag=     0.0000
  in kB       9.40564     6.93909     9.46869    -0.98584    -0.05407    -0.38869
  largest force 113.7 meV/Å
point 28
DAV:  10    -0.407535536330E+03   -0.15644E-05   -0.11977E-05 10420   0.183E-02
   1 F= -.40753554E+03 E0= -.40753554E+03  d E =-.171262E-25  mag=     0.0000
  in kB       8.86718     6.74069     9.14909    -0.68104    -0.40021    -0.27034
  largest force 25.4 meV/Å
point 29
DAV:   9    -0.407535877200E+03   -0.36917E-06   -0.11806E-05 10830   0.243E-02
   1 F= -.40753588E+03 E0= -.40753588E+03  d E =-.867160E-26  mag=     0.0000
  in kB       7.59943     6.28281     7.80298    -0.25924     0.25727    -0.24824
  largest force 63.1 meV/Å
point 30
DAV:   9    -0.407535008710E+03   -0.86702E-06   -0.70116E-06 10120   0.175E-02
   1 F= -.40753501E+03 E0= -.40753501E+03  d E =-.293850E-26  mag=     0.0000
  in kB       7.80552     6.81041     8.08816     0.06126     0.06925    -0.16970
  largest force 24.9 meV/Å
point 31
DAV:  10    -0.407532949260E+03    0.20355E-06   -0.79617E-06  8760   0.167E-02
   1 F= -.40753295E+03 E0= -.40753295E+03  d E =-.125473E-26  mag=     0.0000
  in kB       8.32876     5.99665     8.44141     0.23460    -0.14049    -0.43496
  largest force 21.1 meV/Å
```

The last point's cell, positions and forces are:

```
  volume of cell :      498.41
      direct lattice vectors                 reciprocal lattice vectors
     4.923029346 -0.005719849 -0.023818837     0.203340968  0.026401649  0.037891746
    -1.295561564  9.990938765 -0.008880986     0.000280816  0.100157322  0.033989132
    -1.444289815 -3.439432184 10.147063926     0.000477561  0.000149635  0.098669369

 POSITION                                       TOTAL-FORCE (eV/Angst)
 -----------------------------------------------------------------------------------
      0.06726      1.12746      5.29779        -0.005224     -0.014544      0.006682
      1.71140      7.46229      1.02354        -0.003324     -0.001178     -0.000153
     -0.67177      6.40600      7.13222         0.000500     -0.000952     -0.003892
     -1.01837      1.56566      5.70246        -0.005726     -0.002235     -0.008194
     -1.20302      5.95383      4.58181        -0.008976      0.002371      0.001419
      0.44677      3.91055      7.49276         0.000303     -0.004199     -0.006120
      2.41447      7.82771      5.89233        -0.009670     -0.002977      0.001664
      0.39410      7.86180      4.13341        -0.003209      0.001588      0.003652
      1.75767      6.18593      7.78800         0.007786      0.001408      0.006252
      0.10909     -0.09214      4.91088        -0.009034      0.011104      0.007901
      1.95176     -0.22351      7.15971         0.005560      0.002214     -0.005617
      1.20061      5.66010      5.11058        -0.001578      0.001750      0.008085
      2.80828      0.59378      3.23283        -0.001942     -0.010701      0.005503
      2.87984      4.21424      6.35686        -0.004895     -0.000550     -0.004386
      1.11295      1.78104      5.26379         0.014602      0.006433     -0.007604
     -0.25445      1.62267      1.77715         0.015889     -0.002399      0.011226
      0.65668      8.04278      1.27620         0.013161      0.005117     -0.001526
      0.21857     -0.66294      8.86925        -0.009835      0.000180      0.004551
      2.16750      2.19390      1.28429         0.002870      0.007403     -0.000910
      2.86976      4.78608      2.09534         0.009246      0.004856     -0.004052
      1.97174      1.09455      9.28603         0.004725      0.010314      0.003691
      0.55630      4.05728      0.92086        -0.002437      0.000912     -0.002906
      1.68527      6.43625      0.26951         0.002102      0.010522      0.008445
      0.44325      5.78501      2.74213         0.003684      0.004110     -0.005435
      2.57853     -1.34652      9.30548         0.007011      0.014243      0.005525
      2.75323      3.73843      8.94184        -0.001493      0.000721     -0.003087
     -0.40291     -3.03754      9.93861         0.006755     -0.008227     -0.003645
      2.82523      7.80722      1.48778        -0.014485     -0.010142     -0.003568
      0.20617      6.37695      4.17399        -0.002892     -0.002607      0.001878
      1.69003     -0.24136      8.64373         0.007398     -0.004261      0.000723
      2.68122      6.24167      6.09268         0.014294     -0.001316     -0.015458
      0.70756      1.91969      0.06948        -0.017498      0.004508     -0.008386
      3.19433      0.78251      1.64352        -0.008492     -0.001609     -0.005800
      2.18051      3.19389      7.45236         0.002861      0.001239      0.008057
      0.28428      5.51703      8.22143        -0.006601     -0.002731      0.012564
      1.43786      4.04660      2.37036        -0.003111     -0.009733      0.005395
      2.52343     -0.39123      5.11677        -0.008742     -0.013201     -0.002351
     -0.77156      5.90732      0.64834         0.010419      0.002568     -0.010122
 -----------------------------------------------------------------------------------
    total drift:                                0.011889     -0.008930     -0.010431
```

The levels, in eV, are:

```
on the mesh  k = 0.5000 0.0000 0.5000  spin 1  highest filled 1.4848  lowest empty 3.8072
on the mesh  k = 0.0000 0.0000 0.0000  spin 2  highest filled 1.4297  lowest empty 3.4487
at an edge   k = 0.3333 0.0000 0.0000  spin 1  highest filled 1.4440  lowest empty 3.7410
at an edge   k = 0.3333 0.0000 0.0000  spin 2  highest filled 1.4440  lowest empty 3.7410
```

The gap is 3.4487 − 1.4848 = 1.9639 eV.

At a target of 4.00 GPa the points were:

```
the start, in the cell that it came from
   1 F= -.40758752E+03 E0= -.40758752E+03  d E =-.817231E-21  mag=    -0.0008
point 1
DAV:  70    -0.406870447490E+03   -0.11042E-06   -0.11174E-05  8824   0.195E-02
   1 F= -.40687045E+03 E0= -.40687045E+03  d E =-.123672E-52  mag=    -0.0001
  in kB      27.56013    27.25831    22.58240    -2.87675     0.15833     2.13140
  largest force 499.4 meV/Å
point 2
DAV:  30    -0.407012357810E+03   -0.40446E-06   -0.66380E-06  8704   0.119E-02
   1 F= -.40701236E+03 E0= -.40701236E+03  d E =-.607790E-23  mag=    -0.0000
  in kB      26.86494    28.72578    27.38430     1.67926    -3.63127     1.15650
  largest force 434.6 meV/Å
point 3
DAV:  24    -0.407012308345E+03   -0.13643E-05   -0.12681E-05 10740   0.182E-02
   1 F= -.40701231E+03 E0= -.40701231E+03  d E =-.203323E-22  mag=    -0.0000
  in kB      26.96365    28.81680    27.64639     1.66549    -3.75338     1.11743
  largest force 433.9 meV/Å
point 4
DAV:  27    -0.407080969731E+03   -0.93035E-06   -0.23104E-06  5450   0.226E-02
   1 F= -.40708097E+03 E0= -.40708097E+03  d E =-.185786E-55  mag=     0.0000
  in kB      27.68966    30.73270    29.83476     0.71817    -2.07127     0.63210
  largest force 438.1 meV/Å
point 5
DAV:  13    -0.407102874865E+03    0.59706E-06   -0.10932E-05  9780   0.475E-02
   1 F= -.40710287E+03 E0= -.40710287E+03  d E =-.379086E-44  mag=     0.0000
  in kB      27.92153    31.85544    29.29306     0.40069    -0.85456     1.81528
  largest force 652.1 meV/Å
point 6
DAV:  25    -0.407069265505E+03   -0.11806E-05   -0.18552E-05 11820   0.192E-02
   1 F= -.40706927E+03 E0= -.40706927E+03  d E =-.227988E-69  mag=     0.0000
  in kB      40.19494    36.14047    31.90903    -2.97953     1.68284    -1.78684
  largest force 864.6 meV/Å
point 7
DAV:  60    -0.407103567817E+03   -0.18630E-05   -0.30430E-06  6720   0.216E-02
   1 F= -.40710357E+03 E0= -.40710357E+03  d E =-.337333E-38  mag=     0.0000
  in kB      30.96619    33.50015    31.48411    -0.33023    -0.19463     1.80087
  largest force 645.9 meV/Å
point 8
DAV:  25    -0.407147490067E+03    0.61867E-06   -0.57980E-07  5100   0.185E-02
   1 F= -.40714749E+03 E0= -.40714749E+03  d E =-.802319E-55  mag=     0.0000
  in kB      25.32342    23.52992    25.66810    -0.42267    -0.11289     0.27057
  largest force 435.0 meV/Å
point 9
DAV:  37    -0.407107987784E+03   -0.16815E-05   -0.52619E-06  7350   0.432E-02
   1 F= -.40710799E+03 E0= -.40710799E+03  d E =-.182137E-57  mag=     0.0000
  in kB      35.42970    34.36107    35.50719     1.20280     0.27044    -0.16278
  largest force 292.5 meV/Å
point 10
DAV:  19    -0.407116394952E+03   -0.12127E-05   -0.11115E-05  9270   0.123E-01
   1 F= -.40711639E+03 E0= -.40711639E+03  d E =-.586836E-39  mag=    -0.0000
  in kB      36.32234    38.37065    35.73949     0.76351     0.40647    -0.33390
  largest force 247.0 meV/Å
point 11
DAV:  22    -0.407134802738E+03   -0.13514E-05   -0.15050E-05 11320   0.179E-02
   1 F= -.40713480E+03 E0= -.40713480E+03  d E =-.494269E-49  mag=     0.0000
  in kB      33.24033    34.57000    33.26500     0.34753     0.28101     0.24143
  largest force 132.0 meV/Å
point 12
DAV:  18    -0.407166788803E+03   -0.13022E-05   -0.13060E-05 11150   0.183E-02
   1 F= -.40716679E+03 E0= -.40716679E+03  d E =-.143034E-37  mag=     0.0000
  in kB      28.46420    29.44073    27.98863    -0.30903     0.01117    -0.01671
  largest force 174.8 meV/Å
point 13
DAV:  21    -0.407126676378E+03   -0.13261E-05   -0.11813E-05 10800   0.184E-02
   1 F= -.40712668E+03 E0= -.40712668E+03  d E =-.787926E-41  mag=    -0.0000
  in kB      35.77366    35.63774    35.63468    -0.24947     0.27707    -0.44680
  largest force 181.6 meV/Å
point 14
DAV:  12    -0.407137377136E+03   -0.13448E-05   -0.66553E-06  9160   0.168E-02
   1 F= -.40713738E+03 E0= -.40713738E+03  d E =-.131774E-45  mag=     0.0000
  in kB      33.94830    33.91010    34.39843     0.26479     0.25548     0.00190
  largest force 84.0 meV/Å
point 15
DAV:  11    -0.407150414586E+03   -0.11137E-05   -0.70102E-06  7210   0.146E-02
   1 F= -.40715041E+03 E0= -.40715041E+03  d E =-.212986E-44  mag=     0.0000
  in kB      33.20102    33.55128    33.09734     0.49009     0.31546     0.29203
  largest force 50.1 meV/Å
point 16
DAV:  11    -0.407151573516E+03   -0.49684E-06   -0.48125E-06  8130   0.139E-02
   1 F= -.40715157E+03 E0= -.40715157E+03  d E =-.337183E-43  mag=     0.0000
  in kB      32.98688    32.85768    32.68242     0.00215    -0.02978    -0.16098
  largest force 63.7 meV/Å
point 17
DAV:  18    -0.407141666878E+03   -0.16031E-05   -0.98695E-06  9290   0.174E-02
   1 F= -.40714167E+03 E0= -.40714167E+03  d E =-.529531E-36  mag=     0.0000
  in kB      30.60805    30.61768    30.46574    -0.65329    -0.02428    -0.53966
  largest force 166.0 meV/Å
point 18
DAV:  17    -0.407104329277E+03    0.10598E-05   -0.41206E-06  8180   0.151E-02
   1 F= -.40710433E+03 E0= -.40710433E+03  d E =-.530231E-36  mag=     0.0000
  in kB      28.77475    28.12969    28.59558    -1.06617    -0.69312     0.00362
  largest force 243.5 meV/Å
point 19
DAV:  20    -0.407145237047E+03   -0.80879E-06   -0.13715E-05 12080   0.292E-02
   1 F= -.40714524E+03 E0= -.40714524E+03  d E =-.107819E-39  mag=     0.0000
  in kB      33.78859    33.52536    33.66570     0.06508     0.38920    -0.20104
  largest force 106.3 meV/Å
point 20
DAV:  12    -0.407150454197E+03   -0.18378E-05   -0.32288E-06  6830   0.131E-02
   1 F= -.40715045E+03 E0= -.40715045E+03  d E =-.128856E-41  mag=     0.0000
  in kB      32.93327    32.65124    33.13097     0.49705     0.08478     0.38959
  largest force 166.8 meV/Å
point 21
DAV:  19    -0.407140893926E+03    0.14934E-05   -0.16522E-05 12340   0.773E-02
   1 F= -.40714089E+03 E0= -.40714089E+03  d E =-.639380E-42  mag=     0.0000
  in kB      32.54804    32.21294    33.45844     0.84462    -0.43598     0.59892
  largest force 366.1 meV/Å
point 22
DAV:  14    -0.407149137904E+03   -0.69202E-07   -0.42426E-06  7250   0.137E-02
   1 F= -.40714914E+03 E0= -.40714914E+03  d E =-.964438E-47  mag=     0.0000
  in kB      31.73147    34.30774    30.92249    -0.04362    -0.24967     0.62372
  largest force 165.0 meV/Å
point 23
DAV:  25    -0.407157604593E+03   -0.18050E-05   -0.11372E-05  9680   0.270E-02
   1 F= -.40715760E+03 E0= -.40715760E+03  d E =-.613553E-42  mag=     0.0000
  in kB      32.46714    32.30512    32.57020     0.37349     0.15295     0.37993
  largest force 66.9 meV/Å
point 24
DAV:  11    -0.407156974114E+03   -0.84670E-06   -0.39256E-06  7090   0.129E-02
   1 F= -.40715697E+03 E0= -.40715697E+03  d E =-.372914E-40  mag=     0.0000
  in kB      33.46968    33.17961    33.54965     0.24791     0.23098     0.07518
  largest force 53.8 meV/Å
point 25
DAV:  11    -0.407159212251E+03   -0.14159E-05   -0.14067E-05 11160   0.174E-02
   1 F= -.40715921E+03 E0= -.40715921E+03  d E =-.164387E-38  mag=     0.0000
  in kB      32.37119    32.32230    32.38665    -0.11790     0.02290    -0.33826
  largest force 82.7 meV/Å
point 26
DAV:  18    -0.407144657043E+03   -0.16881E-05   -0.11756E-05 10630   0.169E-02
   1 F= -.40714466E+03 E0= -.40714466E+03  d E =-.916060E-42  mag=    -0.0000
  in kB      32.61040    33.12694    32.46648    -0.27441    -0.14820    -0.04831
  largest force 130.0 meV/Å
point 27
DAV:  12    -0.407157496238E+03   -0.12331E-05   -0.68266E-06  9630   0.150E-02
   1 F= -.40715750E+03 E0= -.40715750E+03  d E =-.214019E-41  mag=     0.0000
  in kB      32.64454    32.68465    32.53907     0.06949     0.18557    -0.26311
  largest force 42.5 meV/Å
point 28
DAV:  10    -0.407154943756E+03   -0.15938E-06   -0.37935E-06  8300   0.155E-02
   1 F= -.40715494E+03 E0= -.40715494E+03  d E =-.457235E-43  mag=     0.0000
  in kB      33.19318    33.54610    33.04186     0.32432    -0.07702     0.46232
  largest force 72.0 meV/Å
point 29
DAV:  11    -0.407158931729E+03   -0.42354E-06   -0.36928E-06  7450   0.149E-02
   1 F= -.40715893E+03 E0= -.40715893E+03  d E =-.287010E-43  mag=     0.0000
  in kB      32.47615    33.03413    32.21839     0.37337     0.11351     0.49599
  largest force 39.1 meV/Å
point 30
DAV:  12    -0.407160526899E+03   -0.14084E-05   -0.40835E-06  6830   0.173E-02
   1 F= -.40716053E+03 E0= -.40716053E+03  d E =-.464264E-43  mag=     0.0000
  in kB      32.55186    32.71912    32.67469     0.18936     0.18609     0.00078
  largest force 25.8 meV/Å
point 31
DAV:  10    -0.407162352183E+03   -0.71063E-06   -0.83157E-06  9400   0.188E-02
   1 F= -.40716235E+03 E0= -.40716235E+03  d E =-.457565E-43  mag=     0.0000
  in kB      32.61612    32.70226    32.78402    -0.02608     0.23821    -0.25458
  largest force 24.8 meV/Å
point 32
DAV:  11    -0.407163461313E+03    0.62417E-06   -0.26090E-06  6990   0.171E-02
   1 F= -.40716346E+03 E0= -.40716346E+03  d E =-.536970E-44  mag=     0.0000
  in kB      32.84130    32.95105    32.87343     0.05309     0.24835    -0.14729
  largest force 20.0 meV/Å
```

The last point's cell, positions and forces are:

```
  volume of cell :      473.96
      direct lattice vectors                 reciprocal lattice vectors
     4.874547077 -0.022593512 -0.064271172     0.205804252  0.028048315  0.039968235
    -1.318096815  9.682242092 -0.007522260     0.000933104  0.103435624  0.034408645
    -1.501986969 -3.338626269 10.076956070     0.001313323  0.000256106  0.099516920

 POSITION                                       TOTAL-FORCE (eV/Angst)
 -----------------------------------------------------------------------------------
      0.05402      1.15720      5.22088         0.001131      0.002973     -0.000147
      1.67790      7.27549      1.07399         0.006004     -0.008936     -0.005173
     -0.70133      6.21324      7.09527         0.000659      0.004954      0.003633
     -1.01018      1.54587      5.72328        -0.003281     -0.001631      0.000931
     -1.28015      5.75222      4.53676         0.005679     -0.004263     -0.005891
      0.39935      3.69401      7.44597        -0.006575      0.004940      0.005536
      2.34853      7.61867      5.84254         0.007909     -0.003331     -0.003583
      0.33632      7.62297      4.06881        -0.001632      0.000182      0.002029
      1.70575      5.95330      7.71780         0.003584      0.007816     -0.002764
      0.08806     -0.02730      4.74664         0.003096      0.004293     -0.003154
      1.80157     -0.20058      7.04367        -0.001959     -0.005331      0.001287
      1.10732      5.43047      5.08993        -0.001056      0.002167      0.000346
      2.70592      0.69104      3.18909        -0.005135     -0.007643      0.017371
      2.82473      4.02104      6.27306        -0.002726      0.007223     -0.000839
      1.08441      1.83311      5.18100         0.000138     -0.000182     -0.004623
     -0.25539      1.55256      1.74875         0.002494      0.001323      0.010356
      0.60071      7.81558      1.32331        -0.002574      0.006125     -0.002383
      0.03312     -0.69428      8.68645        -0.008358     -0.000592      0.001424
      2.14102      2.14447      1.15841        -0.004886      0.005511      0.000298
      2.81918      4.59502      2.08498         0.000156      0.004491      0.002511
      1.77839      1.03243      9.21674         0.002085     -0.002518     -0.000631
      0.51842      3.90362      0.84686        -0.001976     -0.001826      0.000860
      1.69553      6.27811      0.28739        -0.008566     -0.009368     -0.008326
      0.39295      5.54712      2.71532        -0.000018     -0.004495     -0.005140
      2.38064     -1.40855      9.15544        -0.001713      0.000784      0.000394
     -2.15909      3.63363      8.92445        -0.001281      0.000406     -0.001403
     -0.50579     -3.03625      9.86750        -0.002710     -0.000903     -0.001568
      2.77027      7.64068      1.56917         0.010752      0.002106      0.005257
      0.13638      6.14212      4.13247        -0.001849     -0.001955      0.005200
      1.50976     -0.27150      8.51597         0.001844     -0.003614      0.002501
      2.60138      6.02554      6.03133        -0.000989      0.007816     -0.004137
      0.62956      1.82456      0.00110        -0.001886     -0.005478      0.008462
      3.12982      0.72729      1.60362        -0.002610     -0.000343     -0.012044
      2.14329      3.01390      7.38884         0.000296     -0.001247      0.001945
      0.23586      5.29827      8.17697         0.004284     -0.002782      0.000961
      1.40451      3.81117      2.30663        -0.003770     -0.005253     -0.003572
      2.48165     -0.34871      5.04234         0.007687     -0.005889     -0.017284
     -0.79153      5.73813      0.68611         0.007751      0.014468      0.011364
 -----------------------------------------------------------------------------------
    total drift:                                0.010942     -0.002228      0.004502
```

The levels, in eV, are:

```
on the mesh  k = 0.0000 0.5000 0.0000  spin 2  highest filled 2.0207  lowest empty 4.0151
on the mesh  k = 0.0000 0.0000 0.0000  spin 2  highest filled 1.9592  lowest empty 4.0138
at an edge   k = 0.3333 0.0000 0.0000  spin 1  highest filled 1.9541  lowest empty 4.2968
at an edge   k = 0.3333 0.0000 0.0000  spin 2  highest filled 1.9542  lowest empty 4.2968
```

The gap is 4.0138 − 2.0207 = 1.9931 eV.

At a target of 7.00 GPa the points were:

```
the start, in the cell that it came from
   1 F= -.40758742E+03 E0= -.40758742E+03  d E =-.237104E-13  mag=    -0.0007
point 1
DAV:  24    -0.406370888979E+03   -0.32517E-06   -0.59363E-06  9330   0.126E-02
   1 F= -.40637089E+03 E0= -.40637089E+03  d E =-.723207E-20  mag=     0.0000
  in kB      51.41252    52.61825    50.94423    -1.47489    -1.48565     1.69415
  largest force 517.7 meV/Å
point 2
DAV:  27    -0.406431615260E+03   -0.29642E-06   -0.31315E-06  7760   0.124E-02
   1 F= -.40643162E+03 E0= -.40643162E+03  d E =-.309646E-12  mag=    -0.0000
  in kB      55.22471    56.91273    57.48353     1.51304    -4.16657     0.97113
  largest force 529.2 meV/Å
point 3
DAV:  31    -0.406428879751E+03   -0.13265E-05   -0.12861E-05 11570   0.192E-02
   1 F= -.40642888E+03 E0= -.40642888E+03  d E =-.271820E-14  mag=    -0.0000
  in kB      62.63989    62.28124    60.58506    -0.82740     0.78771     0.57125
  largest force 613.6 meV/Å
point 4
DAV:  34    -0.406425512309E+03   -0.17792E-05   -0.72769E-06  8800   0.161E-02
   1 F= -.40642551E+03 E0= -.40642551E+03  d E =-.122157E-12  mag=    -0.0000
  in kB      65.44767    65.04710    64.76822     0.36615    -0.22157    -0.60477
  largest force 193.8 meV/Å
point 5
DAV:  12    -0.406452900607E+03    0.25827E-06   -0.64542E-06  7410   0.294E-02
   1 F= -.40645290E+03 E0= -.40645290E+03  d E =-.147315E-11  mag=    -0.0000
  in kB      61.91116    62.52192    61.48609    -0.22071    -1.25184    -0.30228
  largest force 130.4 meV/Å
point 6
DAV:  14    -0.406464902500E+03   -0.13063E-05   -0.45003E-06  8380   0.125E-02
   1 F= -.40646490E+03 E0= -.40646490E+03  d E =-.557573E-59  mag=    -0.0000
  in kB      58.96564    59.20546    59.13589     0.17616    -0.01045     0.97424
  largest force 268.5 meV/Å
point 7
DAV:  13    -0.406449601536E+03   -0.12160E-06   -0.67187E-06  8130   0.889E-02
   1 F= -.40644960E+03 E0= -.40644960E+03  d E =-.485710E-12  mag=    -0.0000
  in kB      62.59788    63.33142    62.50278    -0.72324     1.60977     0.43708
  largest force 46.9 meV/Å
point 8
DAV:  11    -0.406449592968E+03   -0.59979E-06   -0.22360E-06  6820   0.133E-02
   1 F= -.40644959E+03 E0= -.40644959E+03  d E =-.146930E-11  mag=    -0.0000
  in kB      63.76353    62.46022    63.79595     0.80414     0.47919     0.15946
  largest force 133.0 meV/Å
point 9
DAV:  13    -0.406462939867E+03   -0.15869E-05   -0.68627E-06  8310   0.341E-02
   1 F= -.40646294E+03 E0= -.40646294E+03  d E =-.352592E-58  mag=     0.0000
  in kB      62.16873    61.34569    62.32667     0.42337     0.50409     0.45391
  largest force 81.0 meV/Å
point 10
DAV:  11    -0.406463087936E+03   -0.10462E-06   -0.94481E-06 10400   0.214E-02
   1 F= -.40646309E+03 E0= -.40646309E+03  d E =-.356939E-11  mag=    -0.0000
  in kB      62.46212    63.18051    62.42085     0.11263     0.39878     0.03996
  largest force 88.4 meV/Å
point 11
DAV:  13    -0.406463657759E+03    0.72202E-06   -0.58786E-06  7880   0.171E-02
   1 F= -.40646366E+03 E0= -.40646366E+03  d E =-.274953E-15  mag=    -0.0000
  in kB      61.26985    64.10648    60.29898    -0.02579    -0.76709     0.01021
  largest force 317.9 meV/Å
point 12
DAV:  23    -0.406461674246E+03   -0.73414E-06   -0.73962E-06  8480   0.159E-02
   1 F= -.40646167E+03 E0= -.40646167E+03  d E =-.131654E-11  mag=    -0.0000
  in kB      62.87832    63.70049    62.50311    -0.22027     0.02961    -0.32384
  largest force 78.7 meV/Å
point 13
DAV:  12    -0.406471595525E+03   -0.15516E-05   -0.29587E-06  7470   0.121E-02
   1 F= -.40647160E+03 E0= -.40647160E+03  d E =-.500054E-11  mag=    -0.0000
  in kB      61.51612    62.89169    62.18818    -0.41555     0.13693     0.32713
  largest force 169.2 meV/Å
point 14
DAV:  12    -0.406474532938E+03   -0.20660E-06   -0.21480E-06  6470   0.109E-02
   1 F= -.40647453E+03 E0= -.40647453E+03  d E =-.332075E-11  mag=    -0.0000
  in kB      62.12786    62.14805    61.96110     0.35329     0.11097     0.11997
  largest force 41.2 meV/Å
point 15
DAV:  10    -0.406468183555E+03   -0.18374E-06   -0.72905E-06 10360   0.151E-02
   1 F= -.40646818E+03 E0= -.40646818E+03  d E =-.235841E-11  mag=    -0.0000
  in kB      62.44183    62.35171    62.59042     0.23691     0.18268    -0.02322
  largest force 26.9 meV/Å
point 16
DAV:  10    -0.406466175214E+03    0.38901E-07   -0.37637E-06  8160   0.131E-02
   1 F= -.40646618E+03 E0= -.40646618E+03  d E =-.236165E-11  mag=    -0.0000
  in kB      62.80648    62.99369    62.86935    -0.11346     0.13506    -0.12784
  largest force 41.9 meV/Å
point 17
DAV:  10    -0.406470844752E+03   -0.18285E-05   -0.17682E-05 12090   0.183E-02
   1 F= -.40647084E+03 E0= -.40647084E+03  d E =-.572901E-11  mag=    -0.0000
  in kB      62.61233    62.63062    62.94062    -0.55040     0.13542    -0.14881
  largest force 29.0 meV/Å
point 18
DAV:  10    -0.406477082570E+03   -0.14038E-05   -0.13593E-05 10770   0.198E-02
   1 F= -.40647708E+03 E0= -.40647708E+03  d E =-.893307E-11  mag=    -0.0000
  in kB      62.07590    62.18235    62.26224     0.09363     0.16593     0.05011
  largest force 60.6 meV/Å
point 19
DAV:  10    -0.406474565012E+03   -0.14093E-05   -0.15025E-05 11520   0.193E-02
   1 F= -.40647457E+03 E0= -.40647457E+03  d E =-.801963E-11  mag=    -0.0000
  in kB      62.24293    62.40656    61.89769     0.72597     0.25941     0.12758
  largest force 23.8 meV/Å
point 20
DAV:  10    -0.406467761411E+03   -0.12940E-05   -0.65166E-06  8340   0.160E-02
   1 F= -.40646776E+03 E0= -.40646776E+03  d E =-.469773E-11  mag=    -0.0000
  in kB      62.18139    62.79346    61.45198     1.39877     0.18768     0.18931
  largest force 43.4 meV/Å
point 21
DAV:  32    -0.406335987152E+03   -0.63431E-06   -0.83227E-07  5040   0.198E-02
   1 F= -.40633599E+03 E0= -.40633599E+03  d E =-.511729E-15  mag=    -0.0000
  in kB      66.04517    64.57916    69.36774    -7.19975    -1.50458    -2.50721
  largest force 333.3 meV/Å
point 22
DAV:  31    -0.406335213555E+03    0.86566E-06   -0.14198E-06  6630   0.178E-02
   1 F= -.40633521E+03 E0= -.40633521E+03  d E =-.430510E-23  mag=    -0.0000
  in kB      65.49845    63.88664    68.90425    -7.26508    -1.33487    -2.48411
  largest force 332.3 meV/Å
point 23
DAV:  29    -0.406448007026E+03   -0.21778E-06   -0.48566E-06  7300   0.134E-02
   1 F= -.40644801E+03 E0= -.40644801E+03  d E =-.677665E-11  mag=    -0.0000
  in kB      58.51630    57.48962    61.09134    -0.79748     0.43947    -0.14407
  largest force 241.8 meV/Å
point 24
DAV:  29    -0.406447100861E+03    0.18637E-05   -0.30108E-06  5600   0.209E-02
   1 F= -.40644710E+03 E0= -.40644710E+03  d E =-.237203E-16  mag=    -0.0000
  in kB      64.05020    65.32817    61.12566     3.95770     1.02515     1.64429
  largest force 219.9 meV/Å
point 25
DAV:  38    -0.406434582559E+03    0.96752E-06   -0.20398E-06  5840   0.213E-02
   1 F= -.40643458E+03 E0= -.40643458E+03  d E =-.136309E-16  mag=    -0.0000
  in kB      63.95277    64.64857    63.87484     0.04433     0.16248    -0.55632
  largest force 50.7 meV/Å
point 26
DAV:  26    -0.406498577139E+03   -0.17625E-05   -0.62848E-06  7730   0.445E-02
   1 F= -.40649858E+03 E0= -.40649858E+03  d E =-.668659E-12  mag=    -0.0000
  in kB      55.07133    54.86823    55.03521    -0.09103    -0.07748    -0.02179
  largest force 45.2 meV/Å
point 27
DAV:  23    -0.406473790117E+03   -0.51238E-06   -0.46185E-06  7850   0.145E-02
   1 F= -.40647379E+03 E0= -.40647379E+03  d E =-.189714E-56  mag=    -0.0000
  in kB      60.78534    58.34498    61.98703    -1.06300    -0.06069     1.45035
  largest force 218.7 meV/Å
point 28
DAV:  32    -0.406450726267E+03   -0.13847E-05   -0.57575E-06  8040   0.164E-02
   1 F= -.40645073E+03 E0= -.40645073E+03  d E =-.113067E-11  mag=    -0.0000
  in kB      64.38000    63.58128    64.54794    -0.13430     0.13805     0.44132
  largest force 45.2 meV/Å
point 29
DAV:  13    -0.406456844635E+03   -0.12595E-05   -0.11538E-06  5610   0.224E-02
   1 F= -.40645684E+03 E0= -.40645684E+03  d E =-.114522E-10  mag=    -0.0000
  in kB      63.06634    62.73009    63.05020    -0.00040     0.10043     0.14941
  largest force 32.2 meV/Å
point 30
DAV:  18    -0.406454790437E+03   -0.42740E-06   -0.44597E-06  7350   0.138E-02
   1 F= -.40645479E+03 E0= -.40645479E+03  d E =-.694309E-11  mag=    -0.0000
  in kB      62.56707    63.39917    62.49748     0.43073     0.20944    -0.26234
  largest force 39.0 meV/Å
point 31
DAV:  11    -0.406456318279E+03   -0.11014E-05   -0.16155E-06  6470   0.170E-02
   1 F= -.40645632E+03 E0= -.40645632E+03  d E =-.208755E-11  mag=    -0.0000
  in kB      62.78071    63.32132    62.75329     0.20025     0.18915    -0.16342
  largest force 20.6 meV/Å
point 32
DAV:  12    -0.406458958535E+03   -0.33304E-06   -0.37756E-06  6570   0.160E-02
   1 F= -.40645896E+03 E0= -.40645896E+03  d E =-.154567E-12  mag=    -0.0000
  in kB      62.90072    62.90843    63.04792     0.01007     0.16061     0.12197
  largest force 22.0 meV/Å
```

The last point's cell, positions and forces are:

```
  volume of cell :      452.24
      direct lattice vectors                 reciprocal lattice vectors
     4.824054626 -0.031059293 -0.101589705     0.208368227  0.029210058  0.042056088
    -1.322890036  9.441833025 -0.003524769     0.001417565  0.106123269  0.034868686
    -1.557779040 -3.258773497  9.981447193     0.002121242  0.000334771  0.100626227

 POSITION                                       TOTAL-FORCE (eV/Angst)
 -----------------------------------------------------------------------------------
      0.03823      1.16444      5.14926         0.001793     -0.000561     -0.002770
      1.65041      7.11735      1.10406        -0.004076      0.002221     -0.002338
     -0.72050      6.07606      7.04715        -0.003876     -0.002952     -0.002678
     -0.98050      1.46338      5.79175        -0.014634      0.001470     -0.000119
     -1.34546      5.59312      4.47426         0.004126      0.001925     -0.000821
      0.36524      3.54262      7.37412        -0.000503     -0.003056      0.005181
      2.31835      7.47532      5.76095        -0.003347     -0.000935     -0.007942
      0.27607      7.44274      3.99961        -0.000107     -0.003488     -0.003355
      1.66367      5.78882      7.62330         0.004952     -0.006927     -0.002494
      0.05307      0.04228      4.55156         0.008552     -0.005275      0.006638
      1.64019     -0.22244      6.90352         0.002906      0.008414     -0.006487
      1.02495      5.26586      5.06379         0.000488     -0.004790      0.001395
      2.60952      0.78883      3.14265        -0.003025      0.004230      0.013870
      2.78782      3.88363      6.15960         0.002830     -0.008555      0.003120
      1.04581      1.87310      5.10244        -0.005929      0.002628     -0.000852
     -0.25141      1.50377      1.74160         0.004187     -0.003668     -0.002918
      0.56100      7.63419      1.34731        -0.011676      0.000109      0.003502
     -0.13730     -0.70543      8.52076        -0.001805      0.004062     -0.003251
      2.11927      2.10712      1.05928         0.000869     -0.004359     -0.001670
      2.77861      4.45642      2.05656         0.001414     -0.003982      0.003568
      1.62065      0.99369      9.08589        -0.002336      0.004108      0.007811
      0.48312      3.78643      0.79417        -0.004345      0.003756     -0.001291
      1.69650      6.15053      0.28414        -0.000283     -0.006642     -0.004954
      0.36573      5.36894      2.68268         0.000961     -0.003312     -0.002947
      2.20064     -1.44916      9.00814        -0.003449      0.000457     -0.003000
     -2.14103      3.55221      8.84459         0.000033     -0.003593      0.001800
     -0.59797     -3.02820      9.78905         0.006336      0.003062     -0.000426
      2.72484      7.48463      1.63271         0.018783      0.002027      0.011354
      0.07540      5.96556      4.08635        -0.004319      0.007114      0.002491
      1.34365     -0.29774      8.37084        -0.005255     -0.005064      0.001896
      2.53587      5.87597      5.95778         0.000648      0.011983      0.002345
     -0.99059     -1.50432      9.94604         0.002801     -0.004118     -0.007425
      3.07441      0.69439      1.57260         0.002763      0.005371     -0.007022
      2.11490      2.88534      7.28575        -0.001333     -0.002364      0.002413
      0.20267      5.13548      8.11586        -0.000461      0.004798      0.004886
      1.37696      3.64991      2.25973         0.000021     -0.002960      0.003422
      2.43166     -0.31345      4.95150         0.004311      0.001891      0.006099
     -0.80112      5.60305      0.69754         0.001986      0.006974     -0.017033
 -----------------------------------------------------------------------------------
    total drift:                                0.006203     -0.011024     -0.000807
```

The levels, in eV, are:

```
on the mesh  k = 0.0000 0.5000 0.0000  spin 2  highest filled 2.5378  lowest empty 4.5628
on the mesh  k = 0.0000 0.0000 0.0000  spin 1  highest filled 2.4638  lowest empty 4.5608
at an edge   k = 0.3333 0.0000 0.0000  spin 1  highest filled 2.4521  lowest empty 4.8146
at an edge   k = 0.3333 0.0000 0.0000  spin 2  highest filled 2.4517  lowest empty 4.8149
```

The gap is 4.5608 − 2.5378 = 2.0230 eV.

Together, the points are:

| pressure (GPa) | volume (Å³/atom) | energy (meV/atom) | a, b, c (Å) | space group | gap (eV) | cell's moment (μB) | largest atom's moment (μB) | N–O (Å) | P–O (Å) | Se–O (Å) | V–O (Å) | Yb–O (Å) |
| --- | --- | --- | --- | --- | --- | --- | --- | --- | --- | --- | --- | --- |
| 0.000 | 13.641 | 0.00 | 4.9573, 10.3247, 10.8790 | P1 | 1.902 | 0.00 | 0.99 | 1.2525 | 1.5354 | 1.7368 | 1.8601 | 2.3848 |
| 1.472 | 13.116 | 1.43 | 4.9231, 10.0746, 10.8110 | P1 | 1.964 | 0.00 | 0.99 | 1.2519 | 1.5328 | 1.7380 | 1.8559 | 2.3700 |
| 4.025 | 12.473 | 11.16 | 4.8750, 9.7716, 10.7214 | P1 | 1.993 | 0.00 | 0.99 | 1.2505 | 1.5296 | 1.7389 | 1.8500 | 2.3504 |
| 7.053 | 11.901 | 29.70 | 4.8252, 9.5341, 10.6149 | P1 | 2.023 | 0.00 | 0.99 | 1.2494 | 1.5264 | 1.7371 | 1.8438 | 2.3328 |

By 7.05 GPa the crystal's lengths have changed by -4.45% on average, and its mean bond lengths by -0.25% for N–O, -0.58% for P–O, +0.02% for Se–O, -0.87% for V–O and -2.18% for Yb–O. The columns of bonds follow the same pairs of atoms at every pressure, those that at rest are within 1.2 times an atom's nearest distance and under 1 Å longer than the sum of the covalent radii, or else under 1.1 times that sum, counting only a cation's distances to anions, and leaving out any over 1.4 times the shortest of its kind. No kind of bond shortens nearly as much as the cell, so the volume is lost largely by bending or from the spaces between the polyhedra.

The Birch–Murnaghan equation of third order is P = (3K/2)(x⁷ − x⁵)[1 + (3/4)(K′ − 4)(x² − 1)], with x = (V₀/V)^(1/3). With V₀ held at 13.641 Å³/atom, a fit to 4 points gives K = 33.8 ± 0.7 GPa and K′ = 6.33 ± 0.39, where the error bars are the standard errors of the fit. It returns the pressures 0.000 1.498 4.004 7.060 GPa, and misses none by more than 0.026. A single crystal under pressure has the same stress everywhere, so K should equal Reuss's bound from the elastic tensor, which is 32.5 GPa.

The parabola through the three points nearest to zero pressure gives the gap a slope of +53.0 ± 20.3 meV/GPa. Against the logarithm of the volume the slope, which is the gap's deformation potential, is -2.00 ± 0.54 eV. The error bar is the largest change as further points join the fit.

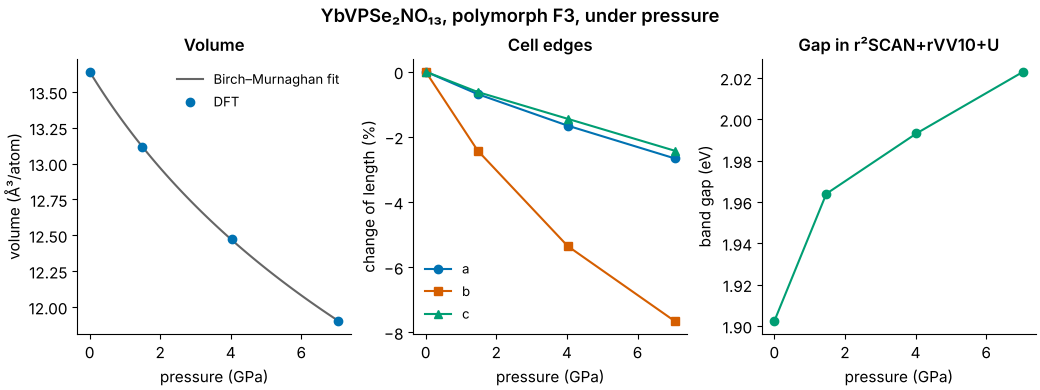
The volume of polymorph F3 against pressure (left), and the change in its cell's edges (middle) and its gap in DFT (right). That is the conventional P1 cell of these runs, whose a, b and c at rest are 4.96, 10.32 and 10.88 Å. At 7.05 GPa the volume is 12.8% smaller than at rest.

### As a strained film

The (0 0 1) planes are the lattice's most widely spaced, with the normal (0.00, 0.00, 1.00), and are the one orientation tried for a film. That plane is stretched or squeezed equally in all directions, as a substrate would hold it, with a positive misfit for a stretch, while the atoms, the thickness and the tilt of the cell's third axis relax. The cell is bulk crystal, with no surface or interface.

At a misfit of -2.0% the points were:

```
the start, in the cell that it came from
   1 F= -.40758741E+03 E0= -.40758741E+03  d E =-.583429E-19  mag=     0.0002
point 1
DAV:  64    -0.407055600304E+03   -0.19746E-06   -0.14634E-05 11760   0.197E-02
   1 F= -.40705560E+03 E0= -.40705560E+03  d E =-.201617E-12  mag=    -0.0000
  in kB      88.86683    83.39632    28.10373     3.16541     2.76269    -0.10605
  largest force 1911.4 meV/Å
point 2
DAV:  30    -0.407472871778E+03   -0.30657E-06   -0.35413E-06  7848   0.123E-02
   1 F= -.40747287E+03 E0= -.40747287E+03  d E =-.685430E-58  mag=     0.0000
  in kB      19.16910     6.33192    -5.58804    -2.45300     1.23851    -0.50394
  largest force 269.3 meV/Å
point 3
DAV:  26    -0.407472861501E+03   -0.55868E-06   -0.62469E-06  9810   0.115E-02
   1 F= -.40747286E+03 E0= -.40747286E+03  d E =-.681992E-26  mag=     0.0000
  in kB      19.28398     6.44994    -5.49501    -2.45818     1.23751    -0.49727
  largest force 269.4 meV/Å
point 4
DAV:  25    -0.407466672883E+03    0.78220E-06   -0.93219E-07  5040   0.397E-02
   1 F= -.40746667E+03 E0= -.40746667E+03  d E =-.304625E-18  mag=     0.0000
  in kB      13.47449    -0.93469   -11.57781    -0.58490    -0.72498     0.33886
  largest force 478.5 meV/Å
point 5
DAV:  29    -0.407487732727E+03   -0.30626E-06   -0.12366E-06  5160   0.119E-02
   1 F= -.40748773E+03 E0= -.40748773E+03  d E =-.303491E-17  mag=    -0.0000
  in kB      20.32547     3.25690    -6.07282    -0.96308    -0.35166    -0.38640
  largest force 98.6 meV/Å
point 6
DAV:  20    -0.407470909770E+03   -0.18810E-05   -0.13159E-05 10740   0.176E-02
   1 F= -.40747091E+03 E0= -.40747091E+03  d E =-.141589E-12  mag=     0.0000
  in kB      19.09223     2.55191    -5.53603    -1.61716     0.76406     0.65183
  largest force 291.3 meV/Å
point 7
DAV:  16    -0.407498476870E+03   -0.15280E-05   -0.36521E-06  6690   0.148E-02
   1 F= -.40749848E+03 E0= -.40749848E+03  d E =-.198760E-15  mag=     0.0000
  in kB      19.15482     2.14159    -7.12331    -1.54092     0.19116     0.60133
  largest force 86.4 meV/Å
point 8
DAV:  11    -0.407500615629E+03   -0.21592E-06   -0.15998E-05 12880   0.185E-02
   1 F= -.40750062E+03 E0= -.40750062E+03  d E =-.667811E-14  mag=     0.0000
  in kB      17.92625     2.51830    -6.67972    -1.51022     0.75291    -0.88574
  largest force 77.2 meV/Å
point 9
DAV:  13    -0.407486280473E+03    0.73893E-06   -0.48769E-06  7770   0.163E-02
   1 F= -.40748628E+03 E0= -.40748628E+03  d E =-.445180E-12  mag=     0.0000
  in kB      15.61449     1.97302    -6.66756    -1.70727     0.81474    -0.23339
  largest force 262.8 meV/Å
point 10
DAV:  22    -0.407481933150E+03   -0.82626E-07   -0.65613E-06  8930   0.171E-02
   1 F= -.40748193E+03 E0= -.40748193E+03  d E =-.172472E-66  mag=     0.0000
  in kB      14.50795     0.75657    -8.77001    -0.91041     0.12885    -0.25877
  largest force 105.5 meV/Å
point 11
DAV:  22    -0.407492225369E+03   -0.10935E-05   -0.50780E-06  7230   0.311E-02
   1 F= -.40749223E+03 E0= -.40749223E+03  d E =-.749209E-13  mag=     0.0000
  in kB      19.07536     3.78401    -6.20273    -0.57169    -0.63717    -0.03819
  largest force 128.6 meV/Å
point 12
DAV:  12    -0.407500101795E+03   -0.19165E-06   -0.15396E-05 11030   0.221E-02
   1 F= -.40750010E+03 E0= -.40750010E+03  d E =-.146387E-13  mag=     0.0000
  in kB      17.62604     2.99685    -8.03573    -0.52929     0.24408     0.27298
  largest force 161.6 meV/Å
point 13
DAV:  30    -0.407464604637E+03   -0.94756E-06   -0.11518E-05 10570   0.174E-02
   1 F= -.40746460E+03 E0= -.40746460E+03  d E =-.528328E-16  mag=     0.0000
  in kB      15.30461     0.81682    -8.30002    -1.56728     0.95267     0.18717
  largest force 243.2 meV/Å
point 14
DAV:  20    -0.407501037436E+03   -0.11240E-05   -0.13211E-05 11460   0.177E-02
   1 F= -.40750104E+03 E0= -.40750104E+03  d E =-.267424E-15  mag=     0.0000
  in kB      17.70419     1.92612    -7.47147    -1.24918     0.19804    -0.22071
  largest force 84.1 meV/Å
point 15
DAV:  12    -0.407503141540E+03    0.60719E-06   -0.14220E-05 13260   0.478E-02
   1 F= -.40750314E+03 E0= -.40750314E+03  d E =-.725569E-15  mag=     0.0000
  in kB      18.18509     2.62206    -6.60129    -1.37074     0.31264    -0.03197
  largest force 39.8 meV/Å
point 16
DAV:  22    -0.407501081072E+03   -0.10954E-05   -0.99749E-06 10520   0.147E-02
   1 F= -.40750108E+03 E0= -.40750108E+03  d E =-.260282E-12  mag=     0.0000
  in kB      17.37891     1.69031    -7.94232    -1.53740    -0.16406     0.13336
  largest force 76.1 meV/Å
point 17
DAV:  11    -0.407502472648E+03   -0.39128E-06   -0.39758E-06  7790   0.126E-02
   1 F= -.40750247E+03 E0= -.40750247E+03  d E =-.126026E-13  mag=     0.0000
  in kB      18.75105     2.46827    -7.09204    -1.58505     0.08783    -0.21007
  largest force 19.4 meV/Å
```

The last point's cell, positions and forces are:

```
  volume of cell :      504.01
      direct lattice vectors                 reciprocal lattice vectors
     4.858144953  0.000712026 -0.009247320     0.205905600  0.025843523  0.036513815
    -1.262992631 10.039054108  0.016780904     0.000048263  0.099561853  0.033021287
    -1.402143286 -3.425984160 10.331668983     0.000184217 -0.000138579  0.096768831

 POSITION                                       TOTAL-FORCE (eV/Angst)
 -----------------------------------------------------------------------------------
      0.05464      1.15054      5.45011         0.003279      0.010608     -0.006897
      1.69448      7.49365      1.03310         0.007569     -0.007436      0.003084
     -0.62406      6.46484      7.22145        -0.002144      0.001419     -0.002481
     -1.03287      1.60236      5.82307         0.011400     -0.001774     -0.005030
     -1.18051      6.00933      4.65831        -0.000611      0.003033     -0.001611
      0.45557      3.96776      7.66628        -0.001045      0.001317      0.001194
      2.37889      7.87000      6.02121         0.001336      0.001214      0.008454
      0.41918      7.92070      4.22203         0.000568     -0.003645     -0.000301
      1.77656      6.24957      7.94312         0.001403      0.001596     -0.000477
      0.09133     -0.08155      5.08732        -0.000680      0.001577     -0.001509
      1.96558     -0.22858      7.34011         0.000767      0.002763     -0.001324
      1.19948      5.70359      5.20694         0.000499      0.003224      0.000780
      2.78777      0.62316      3.35505        -0.000749     -0.000622     -0.004766
      2.86158      4.27507      6.51661        -0.001781      0.001554     -0.000693
      1.10769      1.79039      5.41720        -0.017058     -0.006605      0.006581
     -0.22820      1.59227      1.81357         0.000348     -0.008958     -0.004900
      0.63743      8.06566      1.28712        -0.008722      0.000719     -0.008630
      0.24929     -0.59977      9.09858        -0.001062      0.006919     -0.001745
      2.15560      2.19618      1.34505        -0.004089     -0.002461      0.001856
      2.86518      4.81919      2.12778         0.000199     -0.001333      0.003445
      2.03230      1.13742      9.44389         0.001684     -0.001445      0.001835
      0.55139      4.08837      0.98563        -0.001680     -0.001487      0.002580
      1.66973      6.45899      0.28354         0.009691      0.014690      0.008032
      0.47246      5.84612      2.81507        -0.000408     -0.003133     -0.000292
      2.58705     -1.31507      9.52031        -0.003418     -0.000701     -0.003339
      2.74691      3.79371      9.11723         0.000329     -0.000605     -0.000772
     -0.33432     -3.01145     10.12144         0.008905      0.007760     -0.010403
      2.80632      7.84280      1.48900        -0.007910     -0.012092      0.011185
      0.22965      6.43315      4.25018        -0.002860     -0.000550      0.000708
      1.72201     -0.20893      8.83022        -0.001906     -0.002379      0.000920
      2.66545      6.28515      6.20520        -0.001243     -0.002002     -0.003169
      0.72110      1.92177      0.10431         0.000459     -0.005275      0.014035
      3.14424      0.77211      1.74866         0.005172      0.006051      0.000282
      2.17639      3.25284      7.62566         0.001756      0.001980      0.001688
      0.29547      5.59734      8.36074        -0.001360      0.004689     -0.008484
      1.42953      4.09628      2.43116        -0.003086     -0.003066     -0.001824
      2.47434     -0.38263      5.25443         0.004186     -0.007345      0.007023
     -0.74458      5.93223      0.63446         0.002261      0.001797     -0.005036
 -----------------------------------------------------------------------------------
    total drift:                                0.006667      0.002961      0.011039
```

The levels, in eV, are:

```
on the mesh  k = 0.5000 0.0000 0.5000  spin 1  highest filled 1.4081  lowest empty 3.6889
on the mesh  k = 0.0000 0.0000 0.0000  spin 2  highest filled 1.3623  lowest empty 3.3711
at an edge   k = 0.3333 0.0000 0.0000  spin 1  highest filled 1.3659  lowest empty 3.6299
at an edge   k = 0.3333 0.0000 0.0000  spin 2  highest filled 1.3661  lowest empty 3.6299
```

The gap is 3.3711 − 1.4081 = 1.9630 eV.

At a misfit of +2.0% the points were:

```
the start, in the cell that it came from
   1 F= -.40758744E+03 E0= -.40758744E+03  d E =-.733465E-30  mag=     0.0000
point 1
DAV:  42    -0.407045748185E+03   -0.11489E-07   -0.45398E-06  7664   0.148E-02
   1 F= -.40704575E+03 E0= -.40704575E+03  d E =-.437545E-69  mag=    -0.0000
  in kB     -81.65820   -76.80917   -33.58463    -2.38519    -1.81686     0.03226
  largest force 1573.2 meV/Å
point 2
DAV:  45    -0.407452962741E+03    0.92082E-06   -0.86213E-06  8032   0.140E-02
   1 F= -.40745296E+03 E0= -.40745296E+03  d E =-.468371E-38  mag=     0.0000
  in kB     -23.59411    -9.52991    -8.04165     1.68196     1.13672    -0.73800
  largest force 377.2 meV/Å
point 3
DAV:  25    -0.407453700396E+03   -0.10145E-05   -0.78060E-06  8408   0.224E-02
   1 F= -.40745370E+03 E0= -.40745370E+03  d E =-.564435E-30  mag=     0.0000
  in kB     -26.87966   -12.13873    -5.30808     0.91297    -0.44585     0.06937
  largest force 345.9 meV/Å
point 4
DAV:  21    -0.407465565004E+03   -0.84417E-06   -0.34547E-06  6520   0.390E-02
   1 F= -.40746557E+03 E0= -.40746557E+03  d E =-.551468E-29  mag=     0.0000
  in kB     -29.91264   -15.37122    -7.28642     0.97135     0.04277     0.08094
  largest force 43.7 meV/Å
point 5
DAV:  11    -0.407466722491E+03    0.15906E-06   -0.81600E-06  7832   0.173E-02
   1 F= -.40746672E+03 E0= -.40746672E+03  d E =-.320795E-29  mag=     0.0000
  in kB     -28.64723   -14.19051    -7.42085     0.89958     0.21611    -0.13364
  largest force 55.2 meV/Å
point 6
DAV:  21    -0.407411056406E+03   -0.93711E-06   -0.64347E-06  8168   0.148E-02
   1 F= -.40741106E+03 E0= -.40741106E+03  d E =-.439416E-34  mag=    -0.0000
  in kB     -21.20914    -9.23166    -8.33253     0.81977     0.74011    -1.04406
  largest force 372.7 meV/Å
point 7
DAV:  24    -0.407464301299E+03    0.10976E-05   -0.14730E-05 11136   0.373E-02
   1 F= -.40746430E+03 E0= -.40746430E+03  d E =-.331555E-32  mag=     0.0000
  in kB     -26.14885   -11.35723    -6.60846     0.90151     0.31963    -0.09509
  largest force 122.6 meV/Å
point 8
DAV:  53    -0.407466584432E+03   -0.60017E-06   -0.49959E-06  7176   0.992E-03
   1 F= -.40746658E+03 E0= -.40746658E+03  d E =-.902369E-31  mag=     0.0000
  in kB     -29.23141   -14.83282    -7.81259     0.84520     0.10680    -0.15665
  largest force 31.1 meV/Å
point 9
DAV:  18    -0.407467228988E+03    0.73702E-07   -0.42076E-06  7328   0.155E-02
   1 F= -.40746723E+03 E0= -.40746723E+03  d E =-.171250E-31  mag=     0.0000
  in kB     -28.62111   -13.56626    -6.33445     0.93130     0.10950    -0.01250
  largest force 21.4 meV/Å
point 10
DAV:  10    -0.407467380605E+03   -0.10093E-05   -0.85466E-06  9616   0.171E-02
   1 F= -.40746738E+03 E0= -.40746738E+03  d E =-.857171E-30  mag=     0.0000
  in kB     -28.25157   -13.60262    -6.47632     0.99299     0.21558    -0.00372
  largest force 17.2 meV/Å
```

The last point's cell, positions and forces are:

```
  volume of cell :      533.08
      direct lattice vectors                 reciprocal lattice vectors
     5.056378167  0.000731883  0.019019648     0.197630008  0.024898247  0.036263474
    -1.314484573 10.448819925 -0.010360363    -0.000141787  0.095720473  0.034010694
    -1.398996695 -3.585876812 10.086341204    -0.000372813  0.000051371  0.099110532

 POSITION                                       TOTAL-FORCE (eV/Angst)
 -----------------------------------------------------------------------------------
      0.10361      1.02571      5.30309        -0.000765     -0.000105     -0.001063
      1.73290      7.70051      0.92097        -0.004000      0.002807      0.000727
     -0.68873      6.69189      7.12337        -0.000973     -0.000780     -0.000695
     -0.99005      1.50239      5.64223        -0.002555      0.002145      0.000909
     -1.13093      6.29115      4.58671         0.001135     -0.000541     -0.001039
      0.49451      4.23013      7.42215        -0.002993      0.000229     -0.002927
      2.52577      8.15069      5.88393        -0.001024      0.001431     -0.000697
      0.46624      8.21544      4.14908        -0.000133      0.000784     -0.000140
      1.80342      6.51354      7.76089        -0.000021      0.000212      0.001596
      0.14299     -0.20788      4.96904        -0.002066      0.000061     -0.001653
      2.12630     -0.29669      7.17451        -0.001540     -0.000310     -0.003030
      1.31490      6.01285      5.07610        -0.001464     -0.000704      0.001398
      2.98479      0.49003      3.22194        -0.002755     -0.002968      0.006829
      2.96345      4.50369      6.33557         0.001531     -0.000633     -0.002361
      1.16479      1.66181      5.28064         0.003178     -0.000909      0.001867
     -0.27239      1.75140      1.80937        -0.000260      0.001813      0.001936
      0.72194      8.35093      1.18401        -0.010896     -0.009654     -0.006765
      0.46774     -0.63424      8.98560        -0.001003     -0.000664     -0.002149
      2.21956      2.27023      1.44370         0.001284      0.001264      0.000039
      2.92934      5.08519      2.06408         0.001147      0.002200      0.000974
      2.21593      1.17196      9.20378         0.001758      0.002918      0.004476
      0.58725      4.28322      1.00607        -0.001284     -0.000581     -0.001682
      1.62852      6.65300      0.20273         0.006919     -0.005384     -0.000489
      0.48667      6.12375      2.73588        -0.000567     -0.000271      0.000904
      2.87336     -1.24973      9.35634        -0.001781     -0.001252     -0.000618
      2.80355      3.89783      8.88979         0.001775      0.000096      0.000583
     -0.29612     -3.02310      9.90549        -0.002908     -0.003965      0.001689
      2.87636      7.99983      1.34730         0.007608      0.011814      0.009860
      0.27821      6.72997      4.17970        -0.001631      0.000694     -0.001311
      1.92663     -0.21734      8.67092        -0.000875     -0.000214     -0.000393
      2.80119      6.57286      6.09197         0.001222     -0.001731     -0.001755
      0.81168      2.07249      0.17199         0.004770     -0.002081     -0.000756
      3.32395      0.89157      1.65430         0.000698     -0.002338     -0.004841
      2.22072      3.45664      7.37698        -0.002888     -0.000895      0.000603
      0.32859      5.82115      8.17511         0.001576      0.002758      0.002213
      1.48158      4.40711      2.42701        -0.002090     -0.000926      0.002219
      2.62165     -0.45887      5.11449         0.001264     -0.002779     -0.007377
     -0.78390      6.14656      0.57894         0.010609      0.008457      0.002918
 -----------------------------------------------------------------------------------
    total drift:                                0.006263     -0.003326     -0.004587
```

The levels, in eV, are:

```
on the mesh  k = 0.5000 0.0000 0.5000  spin 1  highest filled 0.8721  lowest empty 3.0930
on the mesh  k = 0.0000 0.0000 0.0000  spin 2  highest filled 0.7853  lowest empty 2.6933
at an edge   k = 0.3333 0.0000 0.0000  spin 1  highest filled 0.8309  lowest empty 3.0179
at an edge   k = 0.3333 0.0000 0.0000  spin 2  highest filled 0.8326  lowest empty 3.0179
```

The gap is 2.6933 − 0.8721 = 1.8212 eV.

The stress that the unstrained cell keeps does work on any strain, which would favour one sign. So the strain energy is the energy less V₀ σ₀:ε, where ε is the whole strain of the relaxed cell. Together, the points are:

| misfit (%) | energy (meV/atom) | strain energy (meV/atom) | from the elastic tensor (meV/atom) | mean tension in the plane (GPa) | strain along the normal (%) | space group | gap (eV) | cell's moment (μB) | largest atom's moment (μB) |
| --- | --- | --- | --- | --- | --- | --- | --- | --- | --- |
| -2.0 | 2.24 | 2.87 | 2.68 | -1.767 | 1.24 | P1 | 1.963 | 0.00 | 0.99 |
| 0.0 | 0.00 | 0.00 | 0.00 | 0.000 | 0.00 | P1 | 1.902 | 0.00 | 0.99 |
| 2.0 | 3.16 | 2.50 | 2.68 | 1.410 | -1.15 | P1 | 1.821 | 0.00 | 0.99 |

The elastic tensor gives this plane a biaxial modulus M of 78.6 GPa, an energy of M e² per volume, and a strain along the normal of -0.57 e. The strain energies depart from that as the response stops being linear.

A strain can split a band edge or change which band it is, so the gap's slope is given for each side, from the unstrained point and the nearest other. For each 1% by which the misfit rises it is -30 meV when squeezed and -41 meV when stretched.

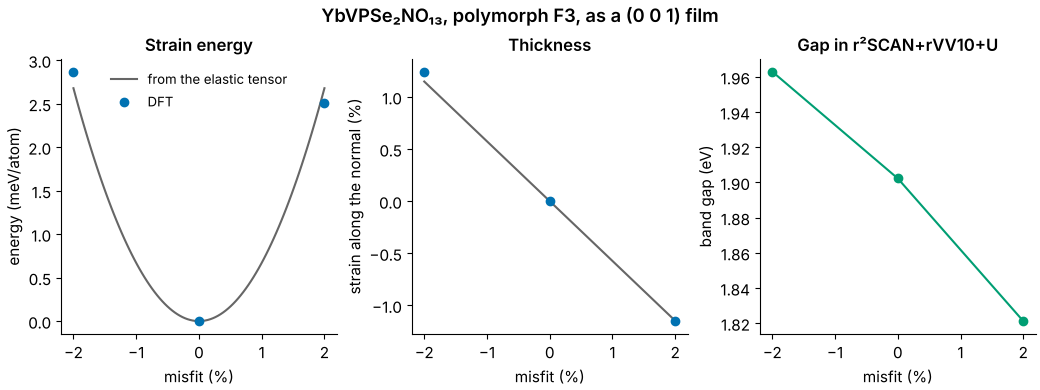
The strain energy of polymorph F3 when its (0 0 1) plane is stretched or squeezed equally in all directions (left), and its strain along the normal (middle) and its gap in DFT (right). The grey lines are what the elastic tensor predicts.

The f shell of Yb has several self-consistent fillings. The unstrained cell's is what an unconstrained start gave, and need not be the lowest. Spin–orbit coupling would change both it and its coupling to strain.

Of the relaxations that are used, 3 stopped short of the limits, with forces of up to 22 meV/Å.

### How far to trust it

The error bars are those of the fits, and leave out the functional's error and the effect of temperature. These runs follow this polymorph alone, in its own cell and symmetry, so they would miss most transitions. These gaps are those of r²SCAN+rVV10+U, which are usually too small, so their changes mean more than their sizes.

Further known sources of error: an incomplete relaxation.

## Ideal strength of YbVPSe2NO13, polymorph F3

The ideal strength is the highest stress that a perfect crystal bears before it gives way. A real one fails at its flaws far sooner, but the ideal strength sets the limit, and shows which bonds go first and whether shear or tension is the easier way to fail.

The values are for this polymorph's structure F3-1.

The settings and the unstrained structure are those of the elastic constants: VASP with plane waves up to 600 eV and r²SCAN+rVV10 with a Hubbard U of 5.1 eV on Yb's f shell (fitted to HSE06's moment), in a cell of 38 atoms with a 4×2×2 k-mesh. To keep one filling of the f shell, each distorted cell's run starts in the cell that it came from, where it must give that cell's energy to 0.1 meV per atom, if need be by restarting from that cell's on-site density matrices. It then carries those orbitals over. There is no spin–orbit coupling. The spins are in the lowest collinear order that fits this cell. A larger cell may hold a lower one. A load is applied in steps, each to the last one's relaxed cell. One strain is imposed, and the other five and the atoms relax until those stresses match the unstrained cell's, to forces under 10 meV/Å, or 20 after eight points. A relaxation starts from a guess in the open learned potential PET-OMat, where that stays near the start. That guess could break a bond too soon, so where the stress falls by over 3% straight after its highest, the step is done again without it. A load ends once its stress has fallen by about 2% from its highest, or after twelve steps, or at a step that doesn't settle. So only the first peak is found, which may be a slip or a change of structure rather than a fracture. The first pull is across the most widely spaced planes. The shear slides the most widely spaced planes along their shortest repeat, in one sense only. The cell keeps whatever symmetry the load leaves it, so a weaker way of failing that breaks that symmetry, or needs a larger cell, would be missed. The numbers of k-points and of points in the Fourier grids stay as they were, so along a stretch the k-mesh gets finer and the grids coarser.

For each point the listings have VASP's last cycle, its energy in eV and its stress, and then the largest force. The stress is in kbar, in the order xx, yy, zz, xy, yz, zx, and is positive in compression. In the tables it is multiplied by −0.1 and resolved on the load. It is the true stress, and the strain is the engineering one. Normal stresses first have the finite basis's offset taken off, which is 0.423 GPa, with tension positive, times the unstrained volume over the cell's own. The unstrained cell keeps a stress of 0.277 0.266 0.278 -0.015 0.000 -0.014 GPa, with tension positive and in the order xx, yy, zz, yz, xz, xy. Indices are the conventional cell's, and Cartesian directions refer to the frame that has x along a and y in the plane of a and b. The unstrained cell's last point was:

```
DAV:  14    -0.407587416446E+03   -0.76034E-08   -0.51294E-08  4850   0.292E-03
   1 F= -.40758742E+03 E0= -.40758742E+03  d E =-.878262E-72  mag=     0.0000
  in kB      -6.99985    -6.88883    -7.00483     0.14226     0.14773     0.00424
```

Gaps are followed on the k-mesh alone, whose points are in the calculated cell's reciprocal vectors, so the true one may be smaller.

The levels, in eV, are:

```
on the mesh  k = 0.5000 0.0000 0.5000  spin 1  highest filled 1.1236  lowest empty 3.3887
on the mesh  k = 0.0000 0.0000 0.0000  spin 2  highest filled 1.0481  lowest empty 3.0259
```

The gap is 3.0259 − 1.1236 = 1.9023 eV.

### The pull across (0 0 1)

In Cartesian axes the pull is along (0.00, 0.00, 1.00). Each step adds a strain of 4% to the last cell.

Step 1:

```
the start, in the cell that it came from
   1 F= -.40758732E+03 E0= -.40758732E+03  d E =-.650001E-72  mag=     0.0008
point 1
DAV:  40    -0.406918386584E+03   -0.94039E-06   -0.96824E-06  8208   0.200E-02
   1 F= -.40691839E+03 E0= -.40691839E+03  d E =-.726882E-16  mag=    -0.0000
  in kB     -38.85781   -34.57638  -102.07434    -0.51486     0.59917    -1.83053
  largest force 1920.6 meV/Å
point 2
DAV:  53    -0.406918854642E+03    0.15781E-05   -0.55408E-06  7650   0.202E-02
   1 F= -.40691885E+03 E0= -.40691885E+03  d E =-.489100E-46  mag=    -0.0000
  in kB     -38.94477   -34.42846  -101.99731    -0.44832     0.58996    -1.85693
  largest force 1917.0 meV/Å
point 3
DAV:  66    -0.407380918207E+03   -0.13397E-05   -0.29983E-06  6240   0.609E-02
   1 F= -.40738092E+03 E0= -.40738092E+03  d E =-.453568E-36  mag=    -0.0000
  in kB      -8.25066    -9.42847   -33.86152    -0.29677     2.09333     1.22170
  largest force 436.8 meV/Å
point 4
DAV:  49    -0.407402553421E+03    0.79766E-06   -0.81857E-06  9320   0.221E-02
   1 F= -.40740255E+03 E0= -.40740255E+03  d E =-.585958E-44  mag=     0.0000
  in kB      -8.96646    -8.48104   -31.97712     0.03592    -0.35825     0.36472
  largest force 352.3 meV/Å
point 5
DAV:  23    -0.407413118690E+03   -0.79134E-06   -0.10756E-05 10170   0.161E-02
   1 F= -.40741312E+03 E0= -.40741312E+03  d E =-.136996E-44  mag=    -0.0000
  in kB      -5.01446    -5.39192   -30.34232     0.08910    -0.42210    -0.66214
  largest force 311.9 meV/Å
point 6
DAV:  28    -0.407418305228E+03   -0.14227E-05   -0.31104E-06  7450   0.146E-02
   1 F= -.40741831E+03 E0= -.40741831E+03  d E =-.599254E-45  mag=    -0.0000
  in kB      -6.97449    -6.81314   -29.31605     0.28174     0.73368     0.04758
  largest force 230.8 meV/Å
point 7
DAV:  18    -0.407414822099E+03   -0.13033E-05   -0.53688E-06  8090   0.384E-02
   1 F= -.40741482E+03 E0= -.40741482E+03  d E =-.281047E-45  mag=     0.0000
  in kB      -7.42404    -8.22472   -29.74991    -0.59024     0.03868     0.30304
  largest force 251.1 meV/Å
point 8
DAV:  22    -0.407424229026E+03   -0.80812E-06   -0.94735E-06  9670   0.160E-02
   1 F= -.40742423E+03 E0= -.40742423E+03  d E =-.429232E-47  mag=    -0.0000
  in kB      -7.05229    -6.73675   -30.73231     0.12175     0.11627     0.24544
  largest force 127.9 meV/Å
point 9
DAV:  12    -0.407424977508E+03   -0.79792E-06   -0.33268E-06  8300   0.148E-02
   1 F= -.40742498E+03 E0= -.40742498E+03  d E =-.207687E-47  mag=    -0.0000
  in kB      -6.55096    -7.40429   -29.96548     0.19751     0.03810    -0.05159
  largest force 55.1 meV/Å
point 10
DAV:  18    -0.407418322054E+03   -0.89307E-06   -0.18222E-05 12840   0.208E-02
   1 F= -.40741832E+03 E0= -.40741832E+03  d E =-.366004E-49  mag=    -0.0000
  in kB      -7.39727    -9.13612   -28.82791     0.02976    -0.34244    -0.20242
  largest force 277.2 meV/Å
point 11
DAV:  12    -0.407426038033E+03   -0.62908E-07   -0.22711E-06  6680   0.107E-02
   1 F= -.40742604E+03 E0= -.40742604E+03  d E =-.739817E-49  mag=    -0.0000
  in kB      -7.56400    -7.58052   -29.25139    -0.04201     0.07657    -0.22571
  largest force 50.1 meV/Å
point 12
DAV:  21    -0.407426961641E+03   -0.40960E-06   -0.72624E-06  9130   0.171E-02
   1 F= -.40742696E+03 E0= -.40742696E+03  d E =-.548375E-48  mag=    -0.0000
  in kB      -7.44934    -6.66431   -28.46621    -0.11824    -0.03142    -0.16066
  largest force 84.3 meV/Å
point 13
DAV:  21    -0.407426890409E+03   -0.58597E-06   -0.55702E-06  8090   0.137E-02
   1 F= -.40742689E+03 E0= -.40742689E+03  d E =-.287262E-50  mag=    -0.0000
  in kB      -6.55141    -6.63240   -29.70592     0.36046     0.18898     0.25510
  largest force 48.6 meV/Å
point 14
DAV:  10    -0.407427023662E+03   -0.89252E-06   -0.12058E-05 10740   0.173E-02
   1 F= -.40742702E+03 E0= -.40742702E+03  d E =-.625023E-48  mag=    -0.0000
  in kB      -6.85349    -6.75915   -29.53543     0.22202     0.17356     0.38937
  largest force 20.5 meV/Å
point 15
DAV:  10    -0.407426729231E+03   -0.59601E-06   -0.10011E-05  9690   0.242E-02
   1 F= -.40742673E+03 E0= -.40742673E+03  d E =-.100416E-48  mag=    -0.0000
  in kB      -7.10558    -7.15045   -29.32270     0.12647     0.18095    -0.01304
  largest force 22.1 meV/Å
point 16
DAV:  10    -0.407426799651E+03   -0.12041E-05   -0.57028E-06  8450   0.167E-02
   1 F= -.40742680E+03 E0= -.40742680E+03  d E =-.218105E-48  mag=    -0.0000
  in kB      -7.00985    -6.74894   -29.07101     0.04599    -0.12274    -0.46230
  largest force 11.7 meV/Å
```

The last point's cell, positions and forces are:

```
  volume of cell :      525.62
      direct lattice vectors                 reciprocal lattice vectors
     4.939660036 -0.024229450  0.026356778     0.202393112  0.026782268  0.033985578
    -1.335745559 10.030758391  0.049998912     0.000319131  0.099577693  0.031730574
    -1.332121188 -3.369846383 10.588735204    -0.000505290 -0.000536860  0.094205562

 POSITION                                       TOTAL-FORCE (eV/Angst)
 -----------------------------------------------------------------------------------
      0.10665      1.14882      5.68033        -0.000397      0.000023     -0.002616
      1.65165      7.42650      1.00059        -0.002078     -0.000416     -0.000191
     -0.61579      6.52892      7.35499        -0.001799     -0.000365     -0.001179
     -0.99046      1.60062      6.03082        -0.003414      0.001479     -0.002599
     -1.11905      5.99222      4.81940        -0.000925      0.000752     -0.000820
      0.47612      4.06833      7.91251        -0.000913     -0.005244     -0.001114
      2.44631      7.86287      6.14840        -0.001168      0.002071     -0.004594
      0.45436      7.93272      4.40037        -0.000040      0.004824     -0.001618
      1.81884      6.35055      8.09372        -0.002200     -0.000970      0.000910
      0.14985     -0.06879      5.28047         0.001332     -0.004282     -0.001745
      2.07682     -0.28010      7.61289         0.000945     -0.000341     -0.004382
      1.28746      5.71024      5.32698         0.002381     -0.000348     -0.000065
      2.87625      0.66300      3.54809        -0.001192      0.002241     -0.007269
      2.90044      4.31207      6.78124         0.000701     -0.000817     -0.002642
      1.16665      1.78152      5.70480         0.001370      0.000271      0.004686
     -0.29443      1.58440      1.83998         0.000436      0.002258     -0.000136
      0.58701      7.98209      1.28354        -0.001061      0.001382     -0.003283
      0.41457     -0.59764      9.45739        -0.001476      0.001850     -0.000006
      2.13496      2.13806      1.46112         0.001284     -0.000822      0.001201
      2.86289      4.85847      2.15248         0.002260     -0.001630     -0.001135
      2.20637      1.14906      9.68775         0.001358     -0.003162     -0.001300
      0.52404      4.11281      1.08051         0.000641      0.000294      0.001108
      1.62195      6.40719      0.23544        -0.000015     -0.002112     -0.000640
      0.49455      5.87105      2.94466        -0.000196     -0.000401     -0.001397
      2.77598     -1.28776      9.82160         0.002110     -0.000328      0.000642
      2.76886      3.84806      9.38740        -0.003047     -0.001307     -0.005890
     -0.27928     -2.99444     10.43264         0.002861      0.003190      0.000939
      2.76261      7.77983      1.45178        -0.000076      0.000428      0.001429
      0.28628      6.43981      4.39735         0.000450      0.001410      0.000979
      1.87891     -0.21823      9.11595         0.000488      0.003222      0.004238
      2.75365      6.28336      6.35168         0.000614      0.002117      0.009460
      0.73227      1.88178      0.16997         0.001522     -0.000625     -0.002421
      3.15032      0.74871      1.90987        -0.002186     -0.004196      0.004503
      2.18106      3.31793      7.90303        -0.000463     -0.000851      0.001407
      0.32933      5.73662      8.52739         0.003387     -0.000461      0.005438
      1.42251      4.15293      2.50657        -0.001947      0.006731      0.000994
      2.54830     -0.36505      5.47045        -0.001976     -0.000927     -0.001262
     -0.80773      5.92659      0.60354         0.002429     -0.004935      0.010370
 -----------------------------------------------------------------------------------
    total drift:                                0.003549     -0.004378      0.015747
```

The levels, in eV, are:

```
on the mesh  k = 0.5000 0.0000 0.5000  spin 1  highest filled 1.0482  lowest empty 3.2789
on the mesh  k = 0.0000 0.0000 0.0000  spin 2  highest filled 0.9853  lowest empty 2.9398
```

The gap is 2.9398 − 1.0482 = 1.8916 eV.

Step 2:

```
the start, in the cell that it came from
   1 F= -.40742681E+03 E0= -.40742681E+03  d E =-.371271E-37  mag=    -0.0001
point 1
DAV:  46    -0.406484248120E+03   -0.15031E-05   -0.52338E-06  6128   0.234E-02
   1 F= -.40648425E+03 E0= -.40648425E+03  d E =-.734088E-15  mag=     0.0000
  in kB     -35.86610   -30.79594  -117.53305    -0.19642    -0.81806    -3.24862
  largest force 1916.2 meV/Å
point 2
DAV:  31    -0.406975823310E+03    0.32424E-06   -0.24308E-06  6016   0.149E-02
   1 F= -.40697582E+03 E0= -.40697582E+03  d E =-.162845E-32  mag=     0.0000
  in kB     -10.09927    -8.59219   -43.40432     0.14570     1.80114     1.41660
  largest force 518.5 meV/Å
point 3
DAV:  24    -0.406997276145E+03   -0.17063E-05   -0.18199E-05 10936   0.205E-02
   1 F= -.40699728E+03 E0= -.40699728E+03  d E =-.669590E-44  mag=     0.0000
  in kB      -3.61807    -4.98931   -44.88667    -0.29076     0.21130     1.41229
  largest force 211.1 meV/Å
point 4
DAV:  20    -0.407003409562E+03    0.13125E-05   -0.41907E-06  7560   0.176E-02
   1 F= -.40700341E+03 E0= -.40700341E+03  d E =-.304400E-35  mag=     0.0000
  in kB      -6.76798    -6.39633   -47.16714    -0.01138    -0.87462    -0.82205
  largest force 357.1 meV/Å
point 5
DAV:  25    -0.407005268085E+03   -0.10162E-05   -0.20850E-06  5328   0.197E-02
   1 F= -.40700527E+03 E0= -.40700527E+03  d E =-.587994E-32  mag=     0.0000
  in kB      -8.52688    -6.74577   -41.07515     0.02206     0.27494    -0.50400
  largest force 221.6 meV/Å
point 6
DAV:  44    -0.407006007531E+03   -0.11888E-05   -0.87779E-07  5176   0.125E-02
   1 F= -.40700601E+03 E0= -.40700601E+03  d E =-.309978E-30  mag=     0.0000
  in kB      -1.92746    -0.22632   -32.55100     0.96899     1.07722     0.27696
  largest force 329.6 meV/Å
point 7
DAV:  17    -0.407009439231E+03   -0.97107E-06   -0.60411E-06  8192   0.307E-02
   1 F= -.40700944E+03 E0= -.40700944E+03  d E =-.697554E-26  mag=     0.0000
  in kB      -7.12571    -6.85155   -40.29699     0.59123     0.37564    -0.04477
  largest force 84.9 meV/Å
point 8
DAV:  20    -0.407011439005E+03   -0.52914E-06   -0.63642E-06  8416   0.133E-02
   1 F= -.40701144E+03 E0= -.40701144E+03  d E =-.496428E-24  mag=     0.0000
  in kB      -7.01452    -7.30915   -41.40912    -0.28009    -0.46748    -0.07303
  largest force 70.2 meV/Å
point 9
DAV:  12    -0.407011245018E+03   -0.12988E-05   -0.11906E-05  8944   0.385E-02
   1 F= -.40701125E+03 E0= -.40701125E+03  d E =-.141070E-24  mag=     0.0000
  in kB      -8.01899    -6.27852   -43.44965     0.81619    -0.19370    -0.47686
  largest force 115.8 meV/Å
point 10
DAV:  13    -0.407011216793E+03   -0.21497E-06   -0.36602E-06  7272   0.133E-02
   1 F= -.40701122E+03 E0= -.40701122E+03  d E =-.340810E-22  mag=     0.0000
  in kB      -7.03495    -6.51800   -42.48877     0.12315    -0.17547     0.29851
  largest force 97.7 meV/Å
point 11
DAV:  69    -0.407010941334E+03   -0.52914E-06   -0.81901E-06  9248   0.266E-02
   1 F= -.40701094E+03 E0= -.40701094E+03  d E =-.619239E-23  mag=     0.0000
  in kB      -6.66764    -7.13204   -42.44792    -0.53267    -0.29548     0.08899
  largest force 94.4 meV/Å
point 12
DAV:  25    -0.407011604601E+03    0.42658E-06   -0.18090E-06  5960   0.204E-02
   1 F= -.40701160E+03 E0= -.40701160E+03  d E =-.117792E-19  mag=     0.0000
  in kB      -9.77691    -9.71708   -43.94704     0.03076     0.01340     0.37947
  largest force 89.7 meV/Å
point 13
DAV:  14    -0.407012113291E+03    0.17799E-05   -0.76308E-06  7800   0.505E-02
   1 F= -.40701211E+03 E0= -.40701211E+03  d E =-.956575E-23  mag=     0.0000
  in kB      -6.66942    -6.44984   -42.68163     1.06744     0.30376    -0.02957
  largest force 28.4 meV/Å
point 14
DAV:  12    -0.407012287206E+03   -0.44016E-07   -0.44137E-06  7344   0.195E-02
   1 F= -.40701229E+03 E0= -.40701229E+03  d E =-.100830E-22  mag=     0.0000
  in kB      -5.48969    -6.16555   -41.15232    -0.18397     0.05041    -0.09263
  largest force 106.8 meV/Å
point 15
DAV:  11    -0.407012710515E+03   -0.11074E-05   -0.95826E-06  9464   0.185E-02
   1 F= -.40701271E+03 E0= -.40701271E+03  d E =-.288761E-21  mag=     0.0000
  in kB      -5.79111    -5.68419   -41.41851    -0.81716     0.07528     0.18426
  largest force 23.8 meV/Å
point 16
DAV:  11    -0.407012043563E+03   -0.12292E-05   -0.14610E-05 10416   0.214E-02
   1 F= -.40701204E+03 E0= -.40701204E+03  d E =-.738876E-19  mag=     0.0000
  in kB      -7.62017    -7.68529   -42.40013    -0.48227     0.03550    -0.00130
  largest force 32.9 meV/Å
point 17
DAV:  11    -0.407013410899E+03   -0.14443E-05   -0.13625E-05  9864   0.182E-02
   1 F= -.40701341E+03 E0= -.40701341E+03  d E =-.192057E-19  mag=     0.0000
  in kB      -7.57136    -8.23304   -42.07388    -0.88091     0.21163    -0.00486
  largest force 20.7 meV/Å
point 18
DAV:  13    -0.407014823596E+03   -0.13897E-05   -0.14693E-05  8680   0.173E-02
   1 F= -.40701482E+03 E0= -.40701482E+03  d E =-.307054E-22  mag=     0.0000
  in kB      -5.97404    -6.73958   -40.96513    -0.58385     0.22373     0.10143
  largest force 38.6 meV/Å
point 19
DAV:  17    -0.407016225674E+03    0.23039E-07   -0.13378E-05  9584   0.197E-02
   1 F= -.40701623E+03 E0= -.40701623E+03  d E =-.433497E-23  mag=     0.0000
  in kB      -4.01878    -4.30222   -39.83486     0.05562     0.11810     0.09175
  largest force 41.1 meV/Å
```

The last point's cell, positions and forces are:

```
  volume of cell :      537.48
      direct lattice vectors                 reciprocal lattice vectors
     4.914911462 -0.043977086  0.071703653     0.203263961  0.027542498  0.030498677
    -1.369892028  9.921519599  0.170048217     0.000471765  0.100355463  0.029212737
    -1.212618497 -3.183769139 10.956888325    -0.001337514 -0.001737735  0.090613825

 POSITION                                       TOTAL-FORCE (eV/Angst)
 -----------------------------------------------------------------------------------
      0.17126      1.26359      5.97706        -0.007602      0.031550      0.025286
      1.56412      7.28820      0.97563         0.001920     -0.002034     -0.000966
     -0.54973      6.56926      7.67629        -0.002416      0.008160      0.004366
     -0.93155      1.72240      6.29819         0.020814     -0.004502     -0.001313
     -1.05782      6.03610      5.13215         0.002954     -0.012972     -0.007498
      0.52149      4.10998      8.26497        -0.004045     -0.010655      0.004790
      2.47771      7.88364      6.52788        -0.001530      0.004570      0.002012
      0.52875      7.96625      4.74872         0.002796      0.009468     -0.010752
      1.86948      6.38007      8.47400         0.007278      0.003522      0.005601
      0.21151      0.05950      5.53997         0.004690     -0.025439     -0.009253
      2.15060     -0.24450      7.99419        -0.002137     -0.005661     -0.000118
      1.33229      5.74026      5.69641        -0.014320     -0.017745     -0.015634
      2.88231      0.80828      3.81288        -0.010336     -0.005143      0.000237
      2.94093      4.34326      7.13410         0.002604     -0.000475      0.010619
      1.24038      1.87448      6.06712        -0.015293      0.013901     -0.006159
     -0.34945      1.48257      1.85647         0.007329      0.006249     -0.006104
      0.47058      7.76217      1.31083         0.001303     -0.000226     -0.000379
      0.54281     -0.49125      9.92700        -0.006857     -0.000907     -0.004182
      2.06896      2.05189      1.56967         0.001552      0.018247      0.012909
      2.82182      4.89761      2.26296         0.009899      0.003612     -0.003007
      2.37688      1.20235     10.05346         0.005585      0.015391      0.001753
      0.45042      4.19182      1.32317        -0.007428     -0.007431     -0.000309
      1.57084      6.30108      0.16820         0.002765     -0.002590     -0.007280
      0.59460      5.91788      3.28789         0.006966     -0.004414      0.007818
      2.90057     -1.23263     10.22376        -0.006077     -0.008315     -0.002399
      2.81366      3.92917      9.74314         0.002246      0.009264      0.005506
     -0.13497     -2.92112     10.85051        -0.002640     -0.010414     -0.017806
      2.65679      7.69195      1.41327         0.008852      0.015629      0.006813
      0.36019      6.47056      4.73557        -0.001942     -0.012068      0.000594
      2.00529     -0.16960      9.50802        -0.007887      0.006049     -0.010082
      2.79633      6.30274      6.71530         0.000861      0.004456      0.002180
      0.72718      1.75323      0.23461        -0.001702     -0.014388      0.030028
      3.04565      0.69480      2.15131         0.017087     -0.000509     -0.003951
      2.22320      3.36720      8.27370        -0.006436     -0.008597     -0.019490
      0.36631      5.78292      8.87631         0.004324      0.003848     -0.004450
      1.38206      4.23313      2.71046         0.004454     -0.009694     -0.011514
      2.59557     -0.25019      5.77947        -0.004432      0.016166      0.016458
      4.02558      5.80924      0.61894        -0.013198     -0.005901      0.005679
 -----------------------------------------------------------------------------------
    total drift:                               -0.005639     -0.008244     -0.007070
```

The levels, in eV, are:

```
on the mesh  k = 0.0000 0.5000 0.0000  spin 1  highest filled 0.8973  lowest empty 2.7780
on the mesh  k = 0.0000 0.5000 0.5000  spin 2  highest filled 0.8948  lowest empty 2.7770
```

The gap is 2.7770 − 0.8973 = 1.8797 eV.

The table follows the longest of each kind of bond that the unstrained crystal has, which are the contacts within 1.2 times an atom's nearest distance and under 1 Å longer than the sum of the covalent radii, or else under 1.1 times that sum, counting only a cation's distances to anions, and leaving out any over 1.4 times the shortest of its kind. Together, the steps are:

| strain (%) | stress (GPa) | energy (meV/atom) | volume (Å³/atom) | space group | gap on the mesh (eV) | cell's moment (μB) | largest atom's moment (μB) | longest N–O (Å) | longest P–O (Å) | longest Se–O (Å) | longest V–O (Å) | longest Yb–O (Å) |
| --- | --- | --- | --- | --- | --- | --- | --- | --- | --- | --- | --- | --- |
| 0.00 | 0.278 | 0.00 | 13.641 | P1 | 1.902 | 0.00 | 0.99 | 1.282 | 1.576 | 2.016 | 2.072 | 2.684 |
| 4.00 | 2.490 | 4.23 | 13.832 | P1 | 1.892 | 0.00 | 0.99 | 1.282 | 1.574 | 2.001 | 2.023 | 2.680 |
| 8.17 | 3.576 | 15.03 | 14.144 | P1 | 1.880 | 0.00 | 0.99 | 1.282 | 1.567 | 1.947 | 2.009 | 3.117 |

At step 2 the atoms were still moving when the relaxation stopped, with a force of 41 meV/Å, so that row is no relaxed state. In the relaxed steps the other five stresses stay within 0.050 GPa of the unstrained cell's. The first step's rise in stress over its strain is 55.3 GPa, where the elastic tensor, calculated separately, gives 60.6 for a very small one. The work of a step is the mean of stress times volume at its two ends, times its logarithmic strain, summed over the components. Up to step 1 that comes to 4.1 meV per atom, against a rise in energy of 4.2.

The stress was at its highest in the last relaxed step, and the next step did not settle, so that stress, 2.49 GPa at a strain of 4.0%, is only a lower bound on this path's strength.

### The shear on (0 0 −1) along [1 0 0]

In Cartesian axes the plane's normal is (0.00, 0.00, -1.00), and the side that it faces slides along (1.00, 0.00, 0.00). Each step adds a strain of 5.3% to the last cell.

Step 1:

```
the start, in the cell that it came from
   1 F= -.40758752E+03 E0= -.40758752E+03  d E =-.291075E-12  mag=    -0.0003
point 1
DAV:  46    -0.407128296186E+03   -0.12985E-05   -0.40692E-06  6736   0.185E-02
   1 F= -.40712830E+03 E0= -.40712830E+03  d E =-.122837E-55  mag=     0.0000
  in kB      -7.66809    -4.00036    -1.08868    -7.04840     0.64024    53.51486
  largest force 1937.2 meV/Å
point 2
DAV:  35    -0.407126963313E+03    0.68554E-07   -0.60970E-06  8250   0.127E-02
   1 F= -.40712696E+03 E0= -.40712696E+03  d E =-.221306E-69  mag=     0.0000
  in kB      -8.34763    -3.67022    -1.42939    -6.98335     1.00015    53.44901
  largest force 1933.9 meV/Å
point 3
DAV:  20    -0.407464808838E+03   -0.88578E-07   -0.70013E-06  7860   0.130E-02
   1 F= -.40746481E+03 E0= -.40746481E+03  d E =-.760333E-11  mag=    -0.0000
  in kB      -5.71769    -7.48536    -2.99348    -0.08965    -0.66163    13.60737
  largest force 221.7 meV/Å
point 4
DAV:  27    -0.407466571128E+03   -0.16091E-05   -0.63639E-06  7780   0.223E-02
   1 F= -.40746657E+03 E0= -.40746657E+03  d E =-.321815E-67  mag=    -0.0000
  in kB      -6.34619    -7.37027    -8.44461     0.56655    -0.05385    12.43127
  largest force 159.0 meV/Å
point 5
DAV:  25    -0.407480169320E+03    0.62507E-06   -0.31775E-06  7330   0.135E-02
   1 F= -.40748017E+03 E0= -.40748017E+03  d E =-.264144E-70  mag=    -0.0000
  in kB      -7.40652    -8.97954    -8.84113    -0.27141    -0.10911    13.65125
  largest force 165.7 meV/Å
point 6
DAV:  29    -0.407473037872E+03   -0.16859E-05   -0.15938E-05 10680   0.177E-02
   1 F= -.40747304E+03 E0= -.40747304E+03  d E =-.312042E-13  mag=    -0.0000
  in kB      -7.76568    -7.29784    -7.08152     0.68496     0.00928    12.93388
  largest force 194.5 meV/Å
point 7
DAV:  18    -0.407490072467E+03   -0.10430E-05   -0.10054E-05 10410   0.160E-02
   1 F= -.40749007E+03 E0= -.40749007E+03  d E =-.731841E-69  mag=    -0.0000
  in kB      -6.33676    -6.95357    -6.62477    -0.22430     0.34555    12.81416
  largest force 69.4 meV/Å
point 8
DAV:  20    -0.407491982446E+03   -0.51062E-06   -0.88843E-06  9330   0.215E-02
   1 F= -.40749198E+03 E0= -.40749198E+03  d E =-.355315E-71  mag=    -0.0000
  in kB      -7.67889    -7.55384    -7.43976     0.41038    -0.21369    12.46773
  largest force 162.4 meV/Å
point 9
DAV:  11    -0.407493311798E+03   -0.13926E-05   -0.77309E-06  9130   0.202E-02
   1 F= -.40749331E+03 E0= -.40749331E+03  d E =-.241642E-11  mag=    -0.0000
  in kB      -6.86046    -6.50737    -6.81753     0.26742     0.22649    12.05368
  largest force 61.0 meV/Å
point 10
DAV:  11    -0.407491676631E+03    0.11220E-05   -0.11825E-05 12000   0.167E-02
   1 F= -.40749168E+03 E0= -.40749168E+03  d E =-.288307E-70  mag=    -0.0000
  in kB      -7.91135    -7.02881    -7.28242    -0.20924     0.30458    12.18096
  largest force 85.8 meV/Å
point 11
DAV:  11    -0.407493812934E+03   -0.61681E-06   -0.45414E-06  8440   0.153E-02
   1 F= -.40749381E+03 E0= -.40749381E+03  d E =-.157388E-69  mag=    -0.0000
  in kB      -7.40664    -7.17607    -7.15262    -0.08164     0.24042    12.31785
  largest force 42.2 meV/Å
point 12
DAV:  10    -0.407493988857E+03   -0.75061E-06   -0.10294E-05 10200   0.168E-02
   1 F= -.40749399E+03 E0= -.40749399E+03  d E =-.645603E-69  mag=    -0.0000
  in kB      -6.97970    -7.00274    -6.57842     0.00882     0.02920    12.39936
  largest force 42.1 meV/Å
point 13
DAV:  10    -0.407494249581E+03    0.17394E-06   -0.33800E-06  8210   0.130E-02
   1 F= -.40749425E+03 E0= -.40749425E+03  d E =-.713452E-71  mag=    -0.0000
  in kB      -6.99646    -6.96140    -7.14095     0.17609     0.03950    12.24677
  largest force 9.0 meV/Å
```

The last point's cell, positions and forces are:

```
  volume of cell :      512.97
      direct lattice vectors                 reciprocal lattice vectors
     4.959893893 -0.024188849  0.007116221     0.201679836  0.026695914  0.047097691
    -1.340866110 10.143234619 -0.007585546     0.000432936  0.098670270  0.033641836
    -1.923136437 -3.469962585 10.202021650    -0.000140356  0.000054743  0.098011950

 POSITION                                       TOTAL-FORCE (eV/Angst)
 -----------------------------------------------------------------------------------
     -0.19513      1.08159      5.37853        -0.000886      0.002555     -0.000669
      1.66594      7.51936      0.98849         0.001210     -0.002800     -0.001035
     -0.96916      6.55787      7.15560        -0.000068     -0.001292     -0.000873
     -1.27481      1.49468      5.83311         0.000697     -0.005267      0.002000
     -1.43687      6.07974      4.59616        -0.001727     -0.000177      0.002504
      0.11110      4.07667      7.50357         0.000315     -0.002255     -0.001740
      2.14944      7.94173      5.92475         0.000822      0.003240      0.001453
      0.15489      7.98764      4.15079         0.002120     -0.000249     -0.001421
      1.47988      6.33341      7.81291         0.003064     -0.001697     -0.000444
     -0.14612     -0.12173      4.95659         0.001524      0.002028     -0.006253
      1.53654     -0.31366      7.23238        -0.002307      0.001280     -0.001376
      0.96817      5.78472      5.12877        -0.000277     -0.000189     -0.001286
      2.71098      0.60594      3.33036        -0.002595      0.003340     -0.000621
      2.58792      4.32386      6.44499         0.003221     -0.000653     -0.000999
      0.84057      1.75325      5.33069        -0.002762      0.001288      0.003235
     -0.34555      1.64810      1.83395        -0.000458     -0.002857     -0.002929
      0.62110      8.11091      1.24859         0.004680      0.005926      0.004976
     -0.22931     -0.68447      8.97255        -0.002187      0.003939     -0.001484
      2.09867      2.23983      1.37538         0.000270     -0.000680     -0.000056
      2.75287      4.88304      2.10784         0.001268     -0.000762     -0.001129
      1.51477      1.09707      9.31023         0.001657     -0.001128     -0.000085
      0.45898      4.11007      0.95404        -0.002180     -0.001245      0.000333
      1.62620      6.47942      0.25239        -0.005683     -0.003183      0.001728
      0.25520      5.89420      2.76039         0.000497     -0.000077      0.002189
      2.12837     -1.34948      9.42427        -0.001049     -0.003743     -0.001079
      2.32521      3.78205      9.02054         0.000836     -0.000736      0.000189
     -0.90475     -3.03417     10.06461         0.001417      0.002028     -0.005162
      2.78992      7.86519      1.43122         0.004275     -0.001304     -0.004369
     -0.02290      6.49741      4.17736        -0.004912     -0.002845      0.001096
      1.24308     -0.26696      8.71512        -0.000882      0.000602      0.000038
      2.43987      6.35827      6.11418        -0.000904      0.000872     -0.002500
      0.68789      1.95575      0.11787         0.002839     -0.000856      0.004245
      3.12868      0.81207      1.74458         0.003020     -0.000455      0.000053
      1.81465      3.30018      7.49260        -0.001932     -0.000934      0.002106
      0.00181      5.68527      8.24367        -0.002091      0.001344      0.003234
      1.33274      4.13516      2.40267        -0.000626     -0.000505      0.000867
      2.25904     -0.41690      5.19827        -0.005612      0.000746      0.002853
     -0.85495      5.97434      0.61536         0.005407      0.006699      0.002411
 -----------------------------------------------------------------------------------
    total drift:                               -0.004104     -0.004118     -0.002403
```

The levels, in eV, are:

```
on the mesh  k = 0.5000 0.0000 0.5000  spin 1  highest filled 1.2560  lowest empty 3.5325
on the mesh  k = 0.0000 0.0000 0.0000  spin 1  highest filled 1.1659  lowest empty 3.1581
```

The gap is 3.1581 − 1.2560 = 1.9021 eV.

Step 2:

```
the start, in the cell that it came from
   1 F= -.40749425E+03 E0= -.40749425E+03  d E =-.686216E-26  mag=    -0.0000
point 1
DAV:  46    -0.406812758488E+03    0.84349E-06   -0.12878E-05  9870   0.419E-02
   1 F= -.40681276E+03 E0= -.40681276E+03  d E =-.254434E-63  mag=    -0.0000
  in kB      -8.76516    -3.83316    -1.27235    -6.71341     0.07831    67.69346
  largest force 1927.2 meV/Å
point 2
DAV:  31    -0.407153715022E+03   -0.79624E-07   -0.23504E-06  5830   0.392E-02
   1 F= -.40715372E+03 E0= -.40715372E+03  d E =-.114927E-12  mag=    -0.0000
  in kB      -6.38317    -8.37033    -4.39023    -0.21431    -0.11735    26.55746
  largest force 221.9 meV/Å
point 3
DAV:  28    -0.407166946351E+03   -0.85272E-06   -0.73859E-06  9110   0.132E-02
   1 F= -.40716695E+03 E0= -.40716695E+03  d E =-.258184E-66  mag=     0.0000
  in kB      -5.78145    -6.20072    -6.53700     0.17070     0.12361    25.40899
  largest force 169.9 meV/Å
point 4
DAV:  35    -0.407180259619E+03   -0.23352E-06   -0.44130E-06  6870   0.575E-02
   1 F= -.40718026E+03 E0= -.40718026E+03  d E =-.620251E-14  mag=    -0.0000
  in kB      -6.80939    -8.27627    -7.73142    -0.07805    -0.01955    26.43015
  largest force 195.2 meV/Å
point 5
DAV:  18    -0.407174327612E+03   -0.12307E-05   -0.99309E-06 10170   0.149E-02
   1 F= -.40717433E+03 E0= -.40717433E+03  d E =-.263453E-14  mag=     0.0000
  in kB      -7.58520    -6.45102    -7.34559     0.22314     0.37416    25.28287
  largest force 144.4 meV/Å
point 6
DAV:  21    -0.407186225391E+03    0.72927E-07   -0.16829E-05 13570   0.790E-02
   1 F= -.40718623E+03 E0= -.40718623E+03  d E =-.461793E-13  mag=     0.0000
  in kB      -7.32631    -6.99775    -6.63447    -0.31274     0.37911    25.05737
  largest force 79.0 meV/Å
point 7
DAV:  11    -0.407187224055E+03   -0.71493E-06   -0.78044E-06  9170   0.148E-02
   1 F= -.40718722E+03 E0= -.40718722E+03  d E =-.799829E-15  mag=     0.0000
  in kB      -6.74606    -6.43179    -6.47140     0.21573    -0.08659    24.82192
  largest force 46.1 meV/Å
point 8
DAV:  11    -0.407188133075E+03   -0.61234E-06   -0.30801E-06  8710   0.125E-02
   1 F= -.40718813E+03 E0= -.40718813E+03  d E =-.735899E-15  mag=     0.0000
  in kB      -6.73111    -6.59630    -7.07133     0.31518     0.15910    24.79493
  largest force 28.3 meV/Å
point 9
DAV:  17    -0.407178686198E+03    0.63136E-06   -0.62568E-06  8790   0.784E-02
   1 F= -.40717869E+03 E0= -.40717869E+03  d E =-.229197E-15  mag=     0.0000
  in kB      -7.25489    -7.47590    -7.40062    -0.42545     0.48581    24.96194
  largest force 123.1 meV/Å
point 10
DAV:  18    -0.407187988901E+03   -0.18314E-05   -0.18679E-06  5480   0.350E-02
   1 F= -.40718799E+03 E0= -.40718799E+03  d E =-.461039E-14  mag=     0.0000
  in kB      -7.40571    -6.82860    -7.03476     0.03333     0.16906    24.90066
  largest force 29.1 meV/Å
point 11
DAV:  10    -0.407188233674E+03   -0.61126E-06   -0.26355E-06  8140   0.117E-02
   1 F= -.40718823E+03 E0= -.40718823E+03  d E =-.470398E-14  mag=     0.0000
  in kB      -7.47051    -7.16038    -7.18963     0.05949     0.18247    24.79368
  largest force 22.6 meV/Å
point 12
DAV:  12    -0.407184532305E+03   -0.73992E-06   -0.31234E-06  7310   0.135E-02
   1 F= -.40718453E+03 E0= -.40718453E+03  d E =-.300183E-12  mag=     0.0000
  in kB      -7.64684    -7.87375    -7.46626     0.04368    -0.12513    24.21138
  largest force 90.8 meV/Å
point 13
DAV:  23    -0.407163395990E+03   -0.87969E-06   -0.10004E-05  9410   0.161E-02
   1 F= -.40716340E+03 E0= -.40716340E+03  d E =-.130979E-55  mag=    -0.0000
  in kB      -7.37229    -8.92726    -7.48986     0.03130    -1.01629    23.22535
  largest force 365.6 meV/Å
point 14
DAV:  22    -0.407184228044E+03   -0.20061E-06   -0.71141E-06  8300   0.252E-02
   1 F= -.40718423E+03 E0= -.40718423E+03  d E =-.161941E-12  mag=     0.0000
  in kB      -6.17550    -6.81663    -6.44644     0.29819    -0.44643    23.77225
  largest force 99.2 meV/Å
point 15
DAV:  10    -0.407185631620E+03   -0.13666E-05   -0.35396E-06  8880   0.139E-02
   1 F= -.40718563E+03 E0= -.40718563E+03  d E =-.106334E-11  mag=     0.0000
  in kB      -6.79517    -7.25202    -6.95857     0.23584    -0.31974    23.96938
  largest force 110.6 meV/Å
point 16
DAV:  20    -0.407186204117E+03   -0.15350E-05   -0.23682E-06  5450   0.348E-02
   1 F= -.40718620E+03 E0= -.40718620E+03  d E =-.429889E-11  mag=     0.0000
  in kB      -7.66777    -6.56435    -7.00876     0.24445     0.50227    24.77727
  largest force 76.6 meV/Å
point 17
DAV:  11    -0.407186671184E+03   -0.49668E-06   -0.45490E-06  7350   0.120E-02
   1 F= -.40718667E+03 E0= -.40718667E+03  d E =-.312406E-12  mag=     0.0000
  in kB      -7.82421    -7.27242    -7.67960     0.13392     0.43140    24.67401
  largest force 87.6 meV/Å
point 18
DAV:  21    -0.407188507538E+03   -0.10216E-05   -0.89201E-07  5080   0.233E-02
   1 F= -.40718851E+03 E0= -.40718851E+03  d E =-.316242E-13  mag=     0.0000
  in kB      -6.69640    -6.62414    -6.50584     0.09349    -0.06557    24.43250
  largest force 37.2 meV/Å
```

The last point's cell, positions and forces are:

```
  volume of cell :      508.02
      direct lattice vectors                 reciprocal lattice vectors
     4.962575915 -0.059382713  0.007057379     0.201765085  0.028329077  0.057769902
    -1.413529389 10.044276977  0.011351654     0.001145226  0.099682533  0.033461510
    -2.443946038 -3.396225905 10.201071869    -0.000140861 -0.000130525  0.097951712

 POSITION                                       TOTAL-FORCE (eV/Angst)
 -----------------------------------------------------------------------------------
     -0.47075      1.08852      5.37972         0.003923     -0.011780     -0.005891
      1.61914      7.43480      1.01770         0.014241     -0.001776     -0.000819
     -1.28277      6.56679      7.14389         0.000699     -0.010454      0.003801
     -1.53715      1.44471      5.91554        -0.009734      0.008982      0.003419
     -1.73436      6.02723      4.58695        -0.005543      0.002684      0.001653
     -0.25674      4.08801      7.47997         0.009889     -0.010648      0.000900
      1.83217      7.88551      5.91403        -0.004093      0.000388      0.001205
     -0.15031      7.92473      4.14696        -0.000210     -0.000399     -0.001287
      1.17051      6.31920      7.80451        -0.012917     -0.007940     -0.000303
     -0.40960     -0.07978      4.88136         0.003608      0.003247      0.007204
      1.02617     -0.33552      7.22721         0.003182      0.006519     -0.002555
      0.65981      5.72723      5.14122         0.009946      0.003486     -0.004259
      2.49546      0.66108      3.38141        -0.004754     -0.000774      0.015716
      2.25134      4.28281      6.49806         0.000391      0.005670      0.000046
      0.54441      1.79195      5.33355         0.006096      0.005493     -0.004491
     -0.46688      1.63312      1.89152        -0.002465      0.004459     -0.009399
      0.56934      8.01141      1.28554        -0.030489      0.017241      0.012577
     -0.82518     -0.72317      8.92076         0.008938      0.008720     -0.009216
      1.98953      2.25241      1.37201        -0.003931      0.003516     -0.002483
      2.61150      4.79391      2.12286         0.005050      0.008481     -0.001799
      0.89434      1.06791      9.31537         0.009212     -0.004281     -0.006314
      0.34239      4.02321      0.92431        -0.012996      0.005101      0.007347
      1.59253      6.39684      0.28111        -0.002506     -0.019915     -0.014075
      0.01917      5.82371      2.76981         0.001633      0.002805      0.007221
      1.51025     -1.38824      9.42604         0.001858      0.005190     -0.005107
     -3.10810      3.80568      9.06103         0.001429      0.001206     -0.008032
     -1.53562     -3.00180     10.16276         0.003896     -0.018810      0.003207
      2.74122      7.79771      1.45487         0.015241      0.002031      0.003314
     -0.31234      6.42773      4.15394         0.001219      0.005100      0.007910
      0.65372     -0.28628      8.69225         0.000043     -0.001168      0.005893
      2.13587      6.29809      6.08827        -0.009950      0.007356      0.000239
      0.58845      1.92982      0.09922        -0.006236      0.013197      0.010527
      3.00610      0.78881      1.81570         0.002469     -0.005476     -0.006343
      1.41282      3.27582      7.51624         0.002961      0.000053      0.001115
     -0.31523      5.70041      8.23526         0.005264     -0.004177      0.002581
      1.23187      3.97283      2.37438         0.018666     -0.004678     -0.005609
      1.95101     -0.40875      5.23024        -0.004102     -0.004709     -0.000812
     -0.94125      5.91377      0.64716        -0.019928     -0.013941     -0.007077
 -----------------------------------------------------------------------------------
    total drift:                               -0.009520     -0.010252     -0.002411
```

The levels, in eV, are:

```
on the mesh  k = 0.5000 0.0000 0.5000  spin 1  highest filled 1.4136  lowest empty 3.7084
on the mesh  k = 0.0000 0.0000 0.0000  spin 2  highest filled 1.3361  lowest empty 3.3531
```

The gap is 3.3531 − 1.4136 = 1.9395 eV.

Step 3:

```
the start, in the cell that it came from
   1 F= -.40718829E+03 E0= -.40718829E+03  d E =-.453491E-16  mag=     0.0042
point 1
DAV:  48    -0.406295858565E+03    0.17329E-05   -0.94363E-07  5180   0.193E-02
   1 F= -.40629586E+03 E0= -.40629586E+03  d E =-.278734E-33  mag=     0.0000
  in kB      -8.54303    -2.59190    -0.95222    -6.14916    -0.44873    81.04887
  largest force 1881.5 meV/Å
point 2
DAV:  42    -0.406635070328E+03   -0.64558E-06   -0.77926E-06  9080   0.235E-02
   1 F= -.40663507E+03 E0= -.40663507E+03  d E =-.597892E-58  mag=    -0.0000
  in kB      -6.80022    -9.34789    -4.10883    -0.76193     0.08191    37.38252
  largest force 361.1 meV/Å
point 3
DAV:  22    -0.406650489519E+03   -0.14632E-05   -0.15658E-05 10930   0.169E-02
   1 F= -.40665049E+03 E0= -.40665049E+03  d E =-.279012E-57  mag=    -0.0000
  in kB      -4.80270    -4.14291    -5.39942    -0.10979     0.21148    35.76448
  largest force 267.4 meV/Å
point 4
DAV:  22    -0.406664672631E+03   -0.14346E-05   -0.72057E-06  8620   0.195E-02
   1 F= -.40666467E+03 E0= -.40666467E+03  d E =-.113212E-47  mag=    -0.0000
  in kB      -6.21018    -6.72447    -6.86068    -0.56316     0.54818    37.73615
  largest force 90.6 meV/Å
point 5
DAV:  19    -0.406647676279E+03    0.82263E-06   -0.10857E-05 10430   0.259E-02
   1 F= -.40664768E+03 E0= -.40664768E+03  d E =-.183503E-42  mag=    -0.0000
  in kB     -11.01968    -9.28104   -10.48275     0.37267    -0.21187    37.00885
  largest force 225.7 meV/Å
point 6
DAV:  13    -0.406671957749E+03    0.76814E-06   -0.14368E-05 11350   0.917E-02
   1 F= -.40667196E+03 E0= -.40667196E+03  d E =-.213914E-46  mag=    -0.0000
  in kB      -7.03846    -6.84774    -5.49325     0.11883    -0.19876    36.81624
  largest force 47.5 meV/Å
point 7
DAV:  20    -0.406668400919E+03   -0.46533E-06   -0.26190E-06  6230   0.105E-02
   1 F= -.40666840E+03 E0= -.40666840E+03  d E =-.259538E-47  mag=    -0.0000
  in kB      -6.47916    -5.21363    -6.66349     0.28973     0.03239    36.43438
  largest force 88.2 meV/Å
point 8
DAV:  11    -0.406672162682E+03   -0.15976E-05   -0.53011E-06  8400   0.138E-02
   1 F= -.40667216E+03 E0= -.40667216E+03  d E =-.109880E-46  mag=    -0.0000
  in kB      -7.08603    -6.61211    -7.47546     0.03760     0.24613    36.54172
  largest force 28.0 meV/Å
point 9
DAV:  10    -0.406671779501E+03   -0.12456E-05   -0.12614E-05 11920   0.186E-02
   1 F= -.40667178E+03 E0= -.40667178E+03  d E =-.470796E-49  mag=    -0.0000
  in kB      -7.13094    -6.56601    -7.65366     0.17464     0.39315    36.46053
  largest force 38.4 meV/Å
point 10
DAV:  17    -0.406670542752E+03   -0.18283E-05   -0.17472E-06  6140   0.761E-02
   1 F= -.40667054E+03 E0= -.40667054E+03  d E =-.229160E-51  mag=    -0.0000
  in kB      -8.47298    -7.35988    -8.02464     0.15248     0.52240    36.44636
  largest force 65.4 meV/Å
point 11
DAV:  17    -0.406672075641E+03    0.86486E-07   -0.16887E-05 11470   0.337E-02
   1 F= -.40667208E+03 E0= -.40667208E+03  d E =-.433281E-48  mag=    -0.0000
  in kB      -6.83393    -6.05212    -5.48135    -0.01126     0.03973    36.50961
  largest force 43.4 meV/Å
point 12
DAV:  16    -0.406672122377E+03   -0.33269E-07   -0.73229E-06  8880   0.447E-02
   1 F= -.40667212E+03 E0= -.40667212E+03  d E =-.688781E-43  mag=    -0.0000
  in kB      -9.27526    -8.83223    -8.94919     0.18463     0.19146    36.13856
  largest force 40.7 meV/Å
point 13
DAV:  15    -0.406671069122E+03   -0.71204E-06   -0.43705E-06  6370   0.171E-02
   1 F= -.40667107E+03 E0= -.40667107E+03  d E =-.407199E-41  mag=    -0.0000
  in kB      -5.14136    -5.65982    -5.78304     0.15477     0.09033    35.69029
  largest force 67.0 meV/Å
point 14
DAV:  11    -0.406669947584E+03   -0.15130E-05   -0.92425E-06 10220   0.149E-02
   1 F= -.40666995E+03 E0= -.40666995E+03  d E =-.356982E-39  mag=    -0.0000
  in kB      -6.63682    -7.19483    -7.36056     0.49697    -0.41948    35.53106
  largest force 57.4 meV/Å
point 15
DAV:  21    -0.406665784155E+03   -0.14609E-06   -0.18066E-06  6280   0.115E-02
   1 F= -.40666578E+03 E0= -.40666578E+03  d E =-.123541E-43  mag=     0.0000
  in kB      -8.68957    -6.95623    -6.95813     0.33827     0.03569    36.28713
  largest force 125.1 meV/Å
point 16
DAV:  14    -0.406671913012E+03    0.12711E-05   -0.15376E-05 11670   0.599E-02
   1 F= -.40667191E+03 E0= -.40667191E+03  d E =-.100020E-40  mag=    -0.0000
  in kB      -7.11031    -6.38113    -6.73807     0.28658     0.19096    35.75419
  largest force 32.2 meV/Å
point 17
DAV:  11    -0.406671437715E+03   -0.94603E-06   -0.91791E-06 10130   0.158E-02
   1 F= -.40667144E+03 E0= -.40667144E+03  d E =-.100228E-43  mag=    -0.0000
  in kB      -7.48533    -6.03712    -7.18312     0.49431     0.21577    36.16941
  largest force 60.1 meV/Å
point 18
DAV:  19    -0.406670800460E+03   -0.10216E-05   -0.11225E-05 10920   0.194E-02
   1 F= -.40667080E+03 E0= -.40667080E+03  d E =-.127996E-43  mag=    -0.0000
  in kB      -8.01164    -8.02794    -7.03430    -0.12750    -0.26092    36.41937
  largest force 70.2 meV/Å
```

The last point's cell, positions and forces are:

```
  volume of cell :      508.79
      direct lattice vectors                 reciprocal lattice vectors
     4.961699319 -0.091612693  0.006685885     0.201990413  0.029174697  0.068364766
    -1.478736456 10.072262795  0.070729015     0.001789344  0.099313949  0.032939394
    -2.965541015 -3.322986355 10.180068050    -0.000145092 -0.000709174  0.097957415

 POSITION                                       TOTAL-FORCE (eV/Angst)
 -----------------------------------------------------------------------------------
     -0.74508      1.13475      5.36337         0.003449      0.006253     -0.002521
      1.57360      7.42623      1.05017         0.023705      0.028688     -0.006368
     -1.63086      6.63744      7.17658        -0.012350     -0.006441      0.013763
     -1.80576      1.48745      5.91715         0.016385     -0.011483     -0.007770
     -2.07912      6.14123      4.60914         0.010253      0.002509     -0.015886
     -0.63395      4.14179      7.44178        -0.014231      0.012870     -0.003279
      1.48063      7.95572      5.98894        -0.016633      0.009608      0.013608
     -0.47501      8.01569      4.20022        -0.005226     -0.015274     -0.004929
      0.81546      6.36551      7.85323         0.003096     -0.007512      0.000166
     -0.68073     -0.03183      4.86847        -0.007658      0.007829      0.002295
      0.56282     -0.28535      7.22927        -0.001387     -0.006933      0.022579
      0.30270      5.81405      5.20129         0.007686      0.004088      0.021833
      2.28556      0.65872      3.39731         0.002620      0.002738     -0.013453
      1.88979      4.34035      6.54095        -0.009225     -0.018476      0.003715
      0.26521      1.84663      5.30113        -0.011048     -0.014522      0.000658
     -0.56663      1.60449      1.97222        -0.000076     -0.013033     -0.003990
      0.52231      7.99836      1.32035         0.007811      0.016161      0.009747
     -1.37971     -0.67491      8.87001        -0.000459      0.002814      0.001529
      1.90766      2.28732      1.38277        -0.003804     -0.005825     -0.007574
      2.49366      4.75891      2.15877        -0.015868     -0.024455     -0.000735
      0.31894      1.11365      9.31493         0.001562     -0.002308     -0.005304
      0.23019      3.98234      0.95292         0.006925     -0.005109      0.017296
      1.54809      6.36499      0.34542         0.001837      0.024845      0.011900
     -0.24917      5.90897      2.82869        -0.010250      0.027869     -0.003321
      0.92856     -1.35388      9.42747         0.005129     -0.001464      0.006231
     -3.58112      3.86464      9.09237        -0.007553     -0.003522      0.016473
      0.83864      0.41424      0.02244        -0.000870     -0.021293      0.007105
      2.69993      7.81920      1.45129        -0.046158     -0.044676     -0.028345
     -0.64139      6.51315      4.17212        -0.008832     -0.002036      0.014920
      0.11206     -0.23153      8.66996        -0.010849     -0.004919     -0.024330
      1.78134      6.35862      6.11319         0.045802     -0.024546     -0.033468
      0.53802      1.95771      0.07202        -0.003095      0.028155     -0.003876
      2.91267      0.74926      1.87344        -0.003339      0.005475      0.020978
      1.01611      3.32266      7.52127         0.005793      0.013525     -0.007524
     -0.67619      5.73956      8.24928         0.011061      0.012813      0.007114
      1.17520      3.84422      2.37400         0.002610      0.003337     -0.004318
      1.64858     -0.38426      5.26633         0.005416      0.011767     -0.017912
     -1.01151      5.92197      0.70281         0.027770      0.012481      0.002993
 -----------------------------------------------------------------------------------
    total drift:                                0.018684     -0.007670     -0.010448
```

The levels, in eV, are:

```
on the mesh  k = 0.5000 0.0000 0.5000  spin 1  highest filled 1.4906  lowest empty 3.5301
on the mesh  k = 0.0000 0.0000 0.0000  spin 1  highest filled 1.4295  lowest empty 3.4593
```

The gap is 3.4593 − 1.4906 = 1.9687 eV.

The table follows the longest of each kind of bond that the unstrained crystal has, which are the contacts within 1.2 times an atom's nearest distance and under 1 Å longer than the sum of the covalent radii, or else under 1.1 times that sum, counting only a cation's distances to anions, and leaving out any over 1.4 times the shortest of its kind. Together, the steps are:

| strain (%) | stress (GPa) | energy (meV/atom) | volume (Å³/atom) | space group | gap on the mesh (eV) | cell's moment (μB) | largest atom's moment (μB) | longest N–O (Å) | longest P–O (Å) | longest Se–O (Å) | longest V–O (Å) | longest Yb–O (Å) |
| --- | --- | --- | --- | --- | --- | --- | --- | --- | --- | --- | --- | --- |
| 0.00 | 0.000 | 0.00 | 13.641 | P1 | 1.902 | 0.00 | 0.99 | 1.282 | 1.576 | 2.016 | 2.072 | 2.684 |
| 5.34 | 1.225 | 2.45 | 13.499 | P1 | 1.902 | 0.00 | 0.99 | 1.276 | 1.568 | 2.094 | 2.066 | 2.673 |
| 10.67 | 2.443 | 10.50 | 13.369 | P1 | 1.940 | 0.00 | 0.99 | 1.273 | 1.577 | 2.248 | 2.101 | 2.663 |
| 16.00 | 3.642 | 24.12 | 13.389 | P1 | 1.969 | 0.00 | 0.99 | 1.274 | 1.581 | 2.549 | 2.226 | 2.674 |

At step 3 the atoms were still moving when the relaxation stopped, with a force of 70 meV/Å, so that row is no relaxed state. In the relaxed steps the other five stresses stay within 0.051 GPa of the unstrained cell's. The first step's rise in stress over its strain is 22.9 GPa, where the elastic tensor, calculated separately, gives 20.6 for a very small one. The work of a step is the mean of stress times volume at its two ends, times its logarithmic strain, summed over the components. Up to step 2 that comes to 10.5 meV per atom, against a rise in energy of 10.5.

The stress was at its highest in the last relaxed step, and the next step did not settle, so that stress, 2.44 GPa at a strain of 10.7%, is only a lower bound on this path's strength.

### All the loads

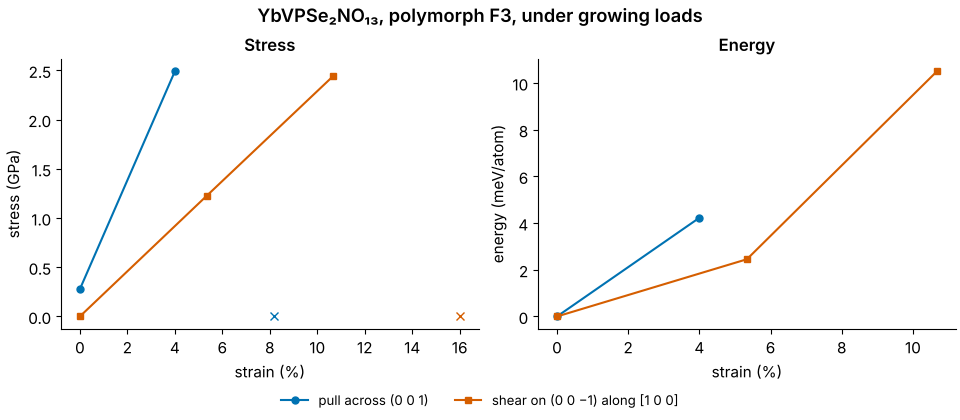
The stress (left) and the energy (right) of polymorph F3 along each load, with the other strains and the atoms relaxed at every step. A curve that ends without a peak gives only a lower bound on its strength. A cross at zero stress marks the strain of a further step, which isn't drawn since its atoms didn't settle.

The f shell of Yb has several self-consistent fillings. The unstrained cell's is what an unconstrained start gave, and need not be the lowest. Spin–orbit coupling would change both it and its coupling to strain. In the pull across (0 0 1), the atoms were still moving when the last step stopped, with a force of 41 meV/Å. In the shear on (0 0 −1) along [1 0 0], step 2 stopped short of the limits, with a force of 37 meV/Å. In the shear on (0 0 −1) along [1 0 0], the atoms were still moving when the last step stopped, with a force of 70 meV/Å. These strengths are for a perfect crystal at 0 K, with its symmetry kept, and along these loads alone. The weakest direction may be another, and vibrations and flaws would lower them all. Their ranges come from the steps' size alone, and leave out the k-mesh and the functional's error.

## Vibrations at the zone centre, in DFT: polymorph F3 of YbVPSe2NO13

The state of this polymorph that was run is F3-1.

### The relaxed cell

A calculation with spin can converge on a state that isn't the lowest. With a U, here 3.94 eV on Yb, several fillings of a partly filled shell can each be self-consistent too. So a single point in r²SCAN+rVV10+U came before the relaxation, on a coarse k-mesh and with scf.lower_state_search set to standard. At that setting our DFT code can try other magnetic orders of the same cell and keep a lower one. It doesn't always try any, and no setting proves that a state is the lowest.

That run ended at an energy of -72403.2147 eV, with a net moment of 0.00 μB in its cell. It left the order that it started from, going from parallel moments on 2 Yb to opposed moments (1 Yb up, 1 Yb down). The relaxed cell has a net moment of 0.00 μB, with opposed moments (1 Yb up, 1 Yb down). The table has each atom that was given a starting moment or ended either run with at least 0.3 μB. These moments needn't add up to the cell's.

| Atom | Start (μB) | After the single point (μB) | Relaxed (μB) |
|---|---:|---:|---:|
| Yb1 | 0.87 | 0.98 | 0.98 |
| Yb2 | 0.87 | -0.98 | -0.98 |

Frequencies are curvatures of the energy at its minimum, and a low one moves a lot with a small error in the structure. So the cell and the atoms were relaxed again with the settings that give the forces: r²SCAN+rVV10 with a Hubbard U of 3.94 eV on Yb in our DFT code, with projector-augmented waves up to 500 eV and a mesh of 6×3×3 k-points through Γ. All the runs here are without spin–orbit coupling. Our DFT code's steps follow, between which the energy can also shift slightly as the basis follows the cell. The aim was forces under 0.004 eV/Å and stresses under 0.01 GPa.

| Step | Energy above the lowest (meV/atom) | Largest force component (eV/Å) | Pressure (GPa) |
| --- | --- | --- | --- |
| 1 | 0.392 | 0.1724 | -0.135 |
| 2 | 0.108 | 0.1141 | 0.008 |
| 3 | 0.077 | 0.2601 | 0.001 |
| 4 | 0.039 | 0.1534 | -0.009 |
| 5 | 0.016 | 0.1134 | -0.007 |
| 6 | 0.007 | 0.0504 | 0.002 |
| 7 | 0.004 | 0.0157 | -0.003 |
| 8 | 0.003 | 0.0135 | -0.002 |
| 9 | 0.003 | 0.0123 | -0.003 |
| 10 | 0.002 | 0.0048 | -0.001 |
| 11 | 0.001 | 0.0071 | -0.001 |
| 12 | 0.001 | 0.0066 | -0.001 |
| 13 | 0.002 | 0.0136 | -0.001 |
| 14 | 0.002 | 0.0033 | 0.000 |
| 15 | 0.000 | 0.0032 | 0.000 |

The volume went from 13.544 to 13.545 Å³ per atom. The total energy at rest is -1905.3482 eV per atom, which compares only with runs of the same build and settings and the same U. The space group is P1 and the point group 1. The gap on this mesh is 1.91 eV. The primitive cell that it returned, averaged over that symmetry, has these vectors, as rows in Å. They fix the Cartesian axes x, y and z of every tensor below:

```
 4.9523   0.0010   0.0004
-1.2869  10.1918   0.0037
-1.4080  -3.4891  10.1960
```

| Atom | Fractional coordinates in the primitive cell | Moment (μB) |
| --- | --- | --- |
| N1 | 0.23964 0.28840 0.52494 | 0.00 |
| N2 | 0.57638 0.77670 0.09715 | 0.00 |
| O1 | 0.29486 0.88154 0.70321 | 0.00 |
| O2 | 0.04445 0.34646 0.55924 | 0.00 |
| O3 | 0.08895 0.75492 0.45306 | 0.00 |
| O4 | 0.47401 0.65042 0.73863 | 0.00 |
| O5 | 0.91464 0.98211 0.58339 | 0.00 |
| O6 | 0.44482 0.92823 0.40995 | 0.00 |
| O7 | 0.80732 0.88474 0.76903 | 0.00 |
| O8 | 0.20308 0.15592 0.49244 | 0.00 |
| O9 | 0.67114 0.21984 0.70996 | 0.00 |
| O10 | 0.58801 0.74383 0.50440 | 0.00 |
| O11 | 0.71517 0.16307 0.32012 | 0.00 |
| O12 | 0.93211 0.64162 0.62859 | 0.00 |
| O13 | 0.46827 0.34950 0.52134 | 0.00 |
| O14 | 0.05841 0.22275 0.17616 | 0.00 |
| O15 | 0.39105 0.84454 0.12241 | 0.00 |
| O16 | 0.38215 0.24109 0.88304 | 0.00 |
| O17 | 0.54899 0.26323 0.13385 | 0.00 |
| O18 | 0.78636 0.55343 0.20634 | 0.00 |
| O19 | 0.79442 0.42595 0.91454 | 0.00 |
| O20 | 0.25802 0.44165 0.09656 | 0.00 |
| O21 | 0.51197 0.65004 0.02490 | 0.00 |
| O22 | 0.34849 0.67656 0.27206 | 0.00 |
| O23 | 0.85924 0.18945 0.92300 | 0.00 |
| O24 | 0.98730 0.67721 0.88136 | 0.00 |
| O25 | 0.22275 0.03862 0.97946 | 0.00 |
| O26 | 0.82830 0.82413 0.14071 | 0.00 |
| P1 | 0.36989 0.78349 0.41323 | 0.00 |
| P2 | 0.67920 0.27244 0.85636 | 0.00 |
| V1 | 0.93732 0.83357 0.60264 | 0.00 |
| V2 | 0.20921 0.19771 0.01182 | 0.00 |
| Se1 | 0.73592 0.13611 0.16456 | 0.00 |
| Se2 | 0.80367 0.57706 0.73464 | 0.00 |
| Se3 | 0.50801 0.83223 0.80995 | 0.00 |
| Se4 | 0.48928 0.49513 0.23745 | 0.00 |
| Yb1 | 0.69346 0.13354 0.50717 | 0.98 |
| Yb2 | 0.02222 0.61134 0.06064 | -0.98 |

The spins are collinear and not all parallel, with 0.0 μB in the cell: opposed moments (1 Yb up, 1 Yb down), reached from a parallel start; the lowest order of the magnetic calculations needs a larger cell.

The U is the same as in the magnetic calculations, where it is matched to HSE06. A U belongs to its program's projectors, so this one is our DFT code's alone.

The tensors are averaged over the crystal's symmetry without its spins, which this order may break slightly.

### Displaced cells and force constants

Each atom that symmetry doesn't relate to an earlier one was moved by 0.015 Å, in as many directions as its site's symmetry needs, and in both senses unless symmetry turns one into the other. That takes 228 cells, where there would be 228 without symmetry. Our DFT code returned these energies in eV (at zero smearing) and forces along x, y and z in eV/Å, with the shifts in Å:

```
at rest; energy -72403.230617
N1 0.00050 0.00102 0.00014
N2 0.00156 -0.00117 -0.00103
O1 -0.00040 -0.00065 -0.00085
O2 -0.00035 -0.00022 -0.00027
O3 0.00049 0.00006 -0.00098
O4 0.00081 -0.00088 -0.00033
O5 -0.00042 -0.00100 -0.00027
O6 -0.00065 -0.00147 -0.00051
O7 0.00049 -0.00061 -0.00039
O8 -0.00012 -0.00009 -0.00011
O9 -0.00002 0.00196 -0.00044
O10 -0.00062 0.00000 -0.00064
O11 -0.00009 -0.00061 0.00019
O12 0.00058 -0.00017 -0.00011
O13 -0.00014 -0.00073 0.00045
O14 0.00050 0.00088 -0.00039
O15 -0.00080 0.00036 0.00030
O16 -0.00076 0.00163 0.00012
O17 -0.00056 -0.00015 -0.00059
O18 -0.00031 0.00041 -0.00047
O19 0.00115 0.00050 -0.00051
O20 -0.00007 0.00134 0.00022
O21 -0.00021 0.00044 0.00062
O22 -0.00071 0.00141 -0.00050
O23 0.00024 0.00039 -0.00009
O24 0.00011 0.00007 -0.00066
O25 -0.00030 0.00067 0.00017
O26 -0.00074 -0.00009 0.00013
P1 0.00133 -0.00069 0.00191
P2 0.00018 -0.00306 0.00042
V1 0.00040 0.00234 0.00243
V2 0.00022 -0.00323 0.00177
Se1 0.00037 -0.00009 -0.00049
Se2 -0.00167 0.00011 -0.00045
Se3 -0.00032 0.00127 0.00022
Se4 -0.00025 -0.00094 0.00109
Yb1 0.00031 0.00087 -0.00044
Yb2 0.00022 0.00011 0.00027

N1 moved by 0.01500 0.00000 0.00000; energy -72403.221338
N1 -1.23772 -0.07834 0.13280
N2 0.00128 -0.00143 -0.00119
O1 -0.00091 -0.00047 -0.00111
O2 0.45868 -0.14310 -0.10028
O3 0.00016 -0.00023 -0.00097
O4 0.00072 0.00116 0.00044
O5 -0.00016 0.00223 -0.00320
O6 0.00047 -0.00945 -0.00382
O7 0.00074 0.00000 -0.00048
O8 0.19605 -0.00345 -0.01027
O9 -0.00897 0.00521 -0.00352
O10 -0.00069 -0.00129 -0.00081
O11 -0.00769 -0.00180 -0.00581
O12 -0.00325 0.00134 0.00164
O13 0.50391 0.22112 -0.02200
O14 0.00240 0.00138 0.00113
O15 -0.00080 0.00042 0.00018
O16 -0.00111 0.00006 0.00297
O17 -0.00034 0.00015 0.00045
O18 -0.00138 -0.00055 0.00066
O19 0.00085 0.00105 0.00033
O20 0.00040 0.00074 0.00202
O21 -0.00021 0.00056 0.00088
O22 0.00006 -0.00102 -0.00157
O23 0.00018 0.00037 -0.00042
O24 -0.00060 -0.00300 -0.00383
O25 -0.00023 0.00044 0.00039
O26 -0.00049 0.00004 0.00018
P1 0.00137 0.00355 0.00253
P2 0.00000 -0.00182 -0.00034
V1 0.00151 0.00058 0.00400
V2 0.00046 -0.00221 -0.00211
Se1 -0.00118 -0.00073 0.00082
Se2 0.01141 0.00448 0.00244
Se3 -0.00039 0.00070 -0.00079
Se4 0.00025 0.00276 -0.00279
Yb1 0.08512 0.00121 0.01241
Yb2 0.00010 -0.00063 -0.00096

N1 moved by -0.01500 0.00000 0.00000; energy -72403.221304
N1 1.24275 0.02392 -0.14915
N2 0.00176 -0.00080 -0.00079
O1 0.00014 -0.00083 -0.00057
O2 -0.51487 0.16814 0.12006
O3 0.00084 0.00035 -0.00100
O4 0.00092 -0.00294 -0.00111
O5 -0.00075 -0.00419 0.00265
O6 -0.00164 0.00656 0.00283
O7 0.00022 -0.00124 -0.00029
O8 -0.19637 0.00253 0.00979
O9 0.00905 -0.00122 0.00251
O10 -0.00056 0.00126 -0.00045
O11 0.00739 0.00066 0.00648
O12 0.00445 -0.00166 -0.00191
O13 -0.45268 -0.18884 0.01974
O14 -0.00142 0.00038 -0.00195
O15 -0.00069 0.00035 0.00039
O16 -0.00037 0.00320 -0.00271
O17 -0.00076 -0.00047 -0.00162
O18 0.00079 0.00131 -0.00150
O19 0.00147 -0.00001 -0.00142
O20 -0.00057 0.00193 -0.00159
O21 -0.00021 0.00023 0.00041
O22 -0.00146 0.00386 0.00059
O23 0.00027 0.00041 0.00022
O24 0.00099 0.00320 0.00270
O25 -0.00036 0.00091 -0.00004
O26 -0.00096 -0.00019 0.00006
P1 0.00130 -0.00491 0.00131
P2 0.00036 -0.00427 0.00124
V1 -0.00071 0.00422 0.00082
V2 -0.00003 -0.00426 0.00564
Se1 0.00199 0.00059 -0.00188
Se2 -0.01472 -0.00453 -0.00342
Se3 -0.00027 0.00193 0.00124
Se4 -0.00072 -0.00460 0.00498
Yb1 -0.08459 -0.00172 -0.01356
Yb2 0.00002 0.00074 0.00126

N1 moved by -0.00188 0.01488 0.00001; energy -72403.223278
N1 0.10718 -0.96634 -0.16977
N2 0.00235 0.00258 0.00186
O1 0.00362 -0.00425 0.00377
O2 -0.21110 0.29158 0.08393
O3 -0.00004 -0.00404 -0.00051
O4 0.00384 -0.01127 -0.00530
O5 -0.00051 -0.02162 0.00343
O6 0.00222 -0.01171 -0.00091
O7 -0.00319 -0.00428 0.00305
O8 -0.02585 0.38983 0.07740
O9 0.00747 0.01309 0.00850
O10 -0.00024 -0.00508 0.00016
O11 -0.00501 0.01145 -0.00751
O12 0.00125 -0.01070 0.00061
O13 0.13693 0.30081 0.01392
O14 0.00195 0.00462 -0.00160
O15 -0.00033 -0.00073 -0.00075
O16 -0.00026 0.00282 0.00138
O17 -0.00170 0.00292 -0.00124
O18 -0.00012 -0.00081 0.00077
O19 0.00176 0.00503 0.00023
O20 -0.00013 0.00151 0.00140
O21 -0.00061 -0.00208 -0.00145
O22 0.00034 -0.00346 -0.00356
O23 -0.00019 0.00096 0.00050
O24 -0.00109 -0.00248 -0.00654
O25 -0.00008 0.00052 -0.00021
O26 -0.00166 -0.00127 -0.00146
P1 0.00159 0.01633 0.00437
P2 -0.00032 -0.00944 -0.00553
V1 -0.00217 0.02813 -0.00614
V2 -0.00009 -0.00455 0.00237
Se1 0.00012 -0.00573 0.01017
Se2 -0.00101 0.01365 0.01122
Se3 -0.00126 0.01387 0.00059
Se4 -0.00118 0.00297 -0.00382
Yb1 -0.01254 -0.03314 -0.01797
Yb2 0.00006 0.00030 0.00462

N1 moved by 0.00188 -0.01488 -0.00001; energy -72403.223016
N1 -0.10266 1.01578 0.18053
N2 0.00071 -0.00483 -0.00385
O1 -0.00443 0.00297 -0.00550
O2 0.19463 -0.28726 -0.07776
O3 0.00102 0.00416 -0.00144
O4 -0.00222 0.00951 0.00459
O5 -0.00022 0.02005 -0.00404
O6 -0.00350 0.00880 -0.00008
O7 0.00418 0.00304 -0.00386
O8 0.02666 -0.44646 -0.09521
O9 -0.00758 -0.00935 -0.00945
O10 -0.00100 0.00507 -0.00140
O11 0.00492 -0.01274 0.00794
O12 -0.00001 0.01042 -0.00094
O13 -0.12643 -0.29800 -0.01253
O14 -0.00092 -0.00283 0.00078
O15 -0.00117 0.00150 0.00133
O16 -0.00124 0.00043 -0.00112
O17 0.00057 -0.00319 0.00006
O18 -0.00047 0.00158 -0.00161
O19 0.00056 -0.00397 -0.00128
O20 -0.00003 0.00118 -0.00094
O21 0.00019 0.00288 0.00273
O22 -0.00175 0.00633 0.00263
O23 0.00066 -0.00019 -0.00067
O24 0.00147 0.00271 0.00537
O25 -0.00052 0.00081 0.00054
O26 0.00022 0.00113 0.00172
P1 0.00106 -0.01776 -0.00063
P2 0.00069 0.00340 0.00634
V1 0.00301 -0.02361 0.01106
V2 0.00052 -0.00192 0.00119
Se1 0.00065 0.00553 -0.01117
Se2 -0.00234 -0.01385 -0.01203
Se3 0.00059 -0.01129 -0.00011
Se4 0.00073 -0.00488 0.00596
Yb1 0.01339 0.03504 0.01715
Yb2 0.00009 -0.00020 -0.00434

N1 moved by -0.00194 -0.00482 0.01407; energy -72403.227138
N1 0.30824 0.17944 -0.39012
N2 0.00136 -0.00128 -0.00119
O1 -0.00053 -0.00026 -0.00104
O2 -0.12198 -0.00006 0.14844
O3 0.00076 0.00066 -0.00124
O4 -0.00002 -0.00014 -0.00014
O5 -0.00215 -0.00161 0.00079
O6 -0.00104 0.00280 -0.00024
O7 0.00063 -0.00060 -0.00058
O8 -0.03330 -0.05661 0.11401
O9 0.00183 -0.00072 0.00282
O10 -0.00083 0.00101 -0.00093
O11 0.00325 -0.00147 0.00711
O12 0.00179 -0.00003 -0.00136
O13 -0.13447 -0.11916 0.12694
O14 -0.00071 0.00000 -0.00325
O15 -0.00067 0.00036 0.00043
O16 -0.00022 0.00346 -0.00303
O17 -0.00089 -0.00036 -0.00153
O18 0.00001 0.00097 -0.00116
O19 0.00084 -0.00046 -0.00158
O20 -0.00025 0.00157 -0.00074
O21 -0.00012 0.00054 0.00071
O22 -0.00105 0.00272 0.00005
O23 -0.00013 0.00086 -0.00062
O24 0.00110 0.00199 0.00195
O25 -0.00031 0.00100 -0.00007
O26 -0.00069 -0.00006 0.00030
P1 0.00108 -0.00410 0.00172
P2 0.00236 -0.00488 0.00330
V1 0.00059 0.00124 0.00265
V2 -0.00084 -0.00492 0.00613
Se1 0.00335 0.00224 -0.00055
Se2 -0.00446 -0.00345 -0.00119
Se3 -0.00051 0.00041 0.00044
Se4 -0.00044 -0.00285 0.00315
Yb1 -0.02179 0.00095 -0.01086
Yb2 0.00018 0.00083 0.00044

N1 moved by 0.00194 0.00482 -0.01407; energy -72403.227142
N1 -0.30900 -0.18171 0.38940
N2 0.00173 -0.00101 -0.00084
O1 -0.00026 -0.00103 -0.00066
O2 0.11785 0.00170 -0.15050
O3 0.00022 -0.00054 -0.00072
O4 0.00165 -0.00162 -0.00049
O5 0.00137 -0.00034 -0.00127
O6 -0.00021 -0.00594 -0.00086
O7 0.00034 -0.00061 -0.00018
O8 0.03286 0.05652 -0.11464
O9 -0.00180 0.00462 -0.00365
O10 -0.00040 -0.00103 -0.00033
O11 -0.00347 0.00036 -0.00677
O12 -0.00066 -0.00027 0.00119
O13 0.13949 0.11961 -0.12284
O14 0.00174 0.00178 0.00250
O15 -0.00087 0.00039 0.00016
O16 -0.00129 -0.00020 0.00325
O17 -0.00023 0.00004 0.00032
O18 -0.00063 -0.00019 0.00025
O19 0.00145 0.00142 0.00051
O20 0.00009 0.00107 0.00116
O21 -0.00030 0.00030 0.00055
O22 -0.00033 0.00003 -0.00110
O23 0.00058 -0.00008 0.00043
O24 -0.00079 -0.00183 -0.00311
O25 -0.00030 0.00039 0.00043
O26 -0.00078 -0.00009 -0.00004
P1 0.00158 0.00286 0.00215
P2 -0.00201 -0.00119 -0.00228
V1 0.00020 0.00340 0.00215
V2 0.00131 -0.00156 -0.00260
Se1 -0.00263 -0.00245 -0.00047
Se2 0.00112 0.00354 0.00000
Se3 -0.00011 0.00211 -0.00003
Se4 -0.00004 0.00109 -0.00094
Yb1 0.02239 0.00106 0.00984
Yb2 0.00014 -0.00059 0.00002

N2 moved by 0.01500 0.00000 0.00000; energy -72403.221651
N1 0.00023 0.00186 0.00020
N2 -1.19818 0.07758 -0.07412
O1 -0.00133 -0.00062 -0.00268
O2 -0.00001 -0.00032 -0.00030
O3 -0.00110 0.00049 -0.00326
O4 0.00163 -0.00233 -0.00150
O5 -0.00037 -0.00046 -0.00095
O6 -0.00106 -0.00269 0.00462
O7 0.00270 -0.00021 -0.00268
O8 -0.00014 -0.00057 -0.00034
O9 -0.00003 0.00193 -0.00108
O10 0.00037 -0.00040 0.00021
O11 0.00204 -0.00041 0.00057
O12 0.00099 -0.00022 0.00028
O13 -0.00032 -0.00098 0.00039
O14 0.00204 0.00328 0.00079
O15 0.46802 -0.18267 -0.07789
O16 -0.00023 0.00230 -0.00004
O17 0.00105 -0.00059 0.00025
O18 0.00544 0.01069 -0.00154
O19 0.00424 -0.00104 -0.00143
O20 -0.00073 0.00520 -0.00178
O21 0.19476 0.00858 0.01547
O22 0.00322 -0.00810 0.00292
O23 0.00001 0.00046 -0.00015
O24 -0.00448 0.00110 0.00330
O25 -0.00240 0.00547 -0.00037
O26 0.47024 0.09430 0.13840
P1 0.00535 0.00136 -0.00155
P2 0.00059 -0.00339 0.00054
V1 -0.00055 0.00222 0.00633
V2 -0.00039 -0.00853 -0.00003
Se1 -0.00580 0.00103 -0.00163
Se2 -0.00533 -0.00088 -0.00292
Se3 -0.00503 0.00183 0.00388
Se4 -0.01014 -0.00047 0.00416
Yb1 -0.00169 0.00077 -0.00019
Yb2 0.07638 -0.00558 -0.00588

N2 moved by -0.01500 0.00000 0.00000; energy -72403.221625
N1 0.00068 0.00030 0.00012
N2 1.19773 -0.12604 0.03724
O1 0.00047 -0.00064 0.00088
O2 -0.00060 -0.00005 -0.00024
O3 0.00209 -0.00034 0.00129
O4 0.00009 0.00058 0.00081
O5 -0.00046 -0.00150 0.00040
O6 -0.00021 -0.00023 -0.00570
O7 -0.00167 -0.00101 0.00187
O8 -0.00014 0.00031 0.00011
O9 -0.00002 0.00195 0.00011
O10 -0.00162 0.00042 -0.00148
O11 -0.00222 -0.00084 -0.00006
O12 0.00016 -0.00012 -0.00043
O13 0.00007 -0.00049 0.00051
O14 -0.00101 -0.00153 -0.00157
O15 -0.51996 0.21600 0.09119
O16 -0.00126 0.00094 0.00031
O17 -0.00217 0.00026 -0.00142
O18 -0.00583 -0.00997 0.00079
O19 -0.00187 0.00219 0.00030
O20 0.00050 -0.00265 0.00222
O21 -0.19517 -0.00799 -0.01467
O22 -0.00473 0.01111 -0.00378
O23 0.00047 0.00031 -0.00002
O24 0.00502 -0.00078 -0.00398
O25 0.00181 -0.00420 0.00071
O26 -0.41780 -0.07876 -0.11539
P1 -0.00267 -0.00289 0.00539
P2 -0.00021 -0.00259 0.00029
V1 0.00136 0.00249 -0.00141
V2 0.00080 0.00219 0.00357
Se1 0.00656 -0.00123 0.00052
Se2 0.00184 0.00097 0.00188
Se3 0.00435 0.00061 -0.00330
Se4 0.00976 -0.00133 -0.00210
Yb1 0.00230 0.00095 -0.00060
Yb2 -0.07648 0.00362 0.00562

N2 moved by -0.00188 0.01488 0.00001; energy -72403.223972
N1 0.00015 0.00462 0.00122
N2 0.26549 -0.85514 -0.28652
O1 -0.00122 0.00064 -0.00067
O2 0.00033 -0.00137 -0.00128
O3 0.00115 0.00271 -0.00112
O4 -0.00078 0.00756 -0.00340
O5 -0.00145 0.00221 -0.00152
O6 0.00018 0.00437 -0.00709
O7 0.00124 0.00120 0.00017
O8 -0.00007 -0.00227 -0.00127
O9 0.00005 -0.00033 -0.00379
O10 -0.00173 0.00240 -0.00111
O11 -0.00101 -0.00414 -0.00131
O12 0.00114 0.00455 -0.00340
O13 -0.00056 -0.00199 -0.00010
O14 -0.00368 -0.00478 0.00002
O15 -0.26729 0.32689 0.10523
O16 -0.00375 -0.00332 0.00239
O17 0.00393 -0.00920 -0.00080
O18 -0.00222 -0.01012 0.01049
O19 0.00220 -0.00845 -0.00395
O20 0.00037 -0.01078 0.00311
O21 -0.01951 0.32886 0.14934
O22 -0.00384 0.01796 0.00329
O23 0.00316 -0.00428 0.00235
O24 0.00183 0.00457 -0.00805
O25 0.00137 -0.00677 0.00113
O26 0.02632 0.19846 0.05823
P1 0.00131 -0.01686 0.00235
P2 0.00190 0.01116 0.00427
V1 0.00134 -0.00397 0.00555
V2 -0.00165 0.01144 -0.00486
Se1 0.00348 0.02096 0.00119
Se2 -0.00287 0.00135 0.01589
Se3 0.00182 -0.01234 -0.00841
Se4 0.00589 0.01509 -0.01129
Yb1 0.00070 0.00306 0.00901
Yb2 -0.01372 -0.01395 -0.02527

N2 moved by 0.00188 -0.01488 -0.00001; energy -72403.223910
N1 0.00077 -0.00256 -0.00092
N2 -0.23650 0.87614 0.30271
O1 0.00042 -0.00192 -0.00106
O2 -0.00097 0.00100 0.00076
O3 -0.00016 -0.00262 -0.00084
O4 0.00245 -0.00929 0.00274
O5 0.00061 -0.00418 0.00098
O6 -0.00144 -0.00734 0.00614
O7 -0.00024 -0.00243 -0.00093
O8 -0.00020 0.00208 0.00105
O9 -0.00011 0.00419 0.00289
O10 0.00050 -0.00243 -0.00014
O11 0.00084 0.00295 0.00165
O12 0.00001 -0.00488 0.00321
O13 0.00033 0.00053 0.00099
O14 0.00468 0.00653 -0.00083
O15 0.24058 -0.31581 -0.09615
O16 0.00224 0.00659 -0.00208
O17 -0.00503 0.00886 -0.00041
O18 0.00164 0.01080 -0.01135
O19 0.00015 0.00952 0.00281
O20 -0.00050 0.01369 -0.00281
O21 0.01756 -0.36072 -0.17588
O22 0.00248 -0.01529 -0.00429
O23 -0.00265 0.00503 -0.00248
O24 -0.00114 -0.00437 0.00712
O25 -0.00194 0.00803 -0.00074
O26 -0.02716 -0.19973 -0.05684
P1 0.00138 0.01570 0.00149
P2 -0.00144 -0.01712 -0.00357
V1 -0.00055 0.00867 -0.00073
V2 0.00205 -0.01787 0.00831
Se1 -0.00269 -0.02101 -0.00203
Se2 -0.00053 -0.00130 -0.01689
Se3 -0.00246 0.01480 0.00894
Se4 -0.00633 -0.01701 0.01386
Yb1 -0.00012 -0.00145 -0.00987
Yb2 0.01344 0.01421 0.02515

N2 moved by -0.00194 -0.00482 0.01407; energy -72403.227316
N1 0.00040 0.00246 0.00053
N2 0.07173 -0.02084 -0.46532
O1 -0.00230 0.00029 -0.00377
O2 -0.00007 -0.00069 -0.00065
O3 0.00206 0.00110 -0.00343
O4 0.00107 -0.00010 -0.00190
O5 -0.00099 0.00076 -0.00119
O6 0.00098 -0.00082 -0.00330
O7 0.00209 0.00021 -0.00242
O8 -0.00011 -0.00103 -0.00059
O9 -0.00002 0.00125 -0.00170
O10 -0.00197 0.00096 -0.00265
O11 -0.00031 -0.00210 0.00015
O12 0.00094 0.00151 -0.00165
O13 -0.00031 -0.00126 0.00022
O14 -0.00085 -0.00115 -0.00002
O15 -0.07392 0.01275 0.14079
O16 -0.00177 0.00002 0.00092
O17 0.00105 -0.00279 -0.00019
O18 0.00138 -0.00331 0.00509
O19 0.00153 -0.00204 -0.00187
O20 -0.00184 -0.00615 0.00446
O21 -0.01512 0.04538 0.17093
O22 -0.00485 0.00139 0.00862
O23 0.00128 -0.00093 0.00078
O24 0.00066 0.00049 -0.00184
O25 -0.00015 -0.00213 0.00144
O26 0.02343 -0.01046 0.14571
P1 -0.00198 -0.00735 0.00765
P2 0.00078 0.00125 0.00172
V1 0.00198 0.00036 0.00806
V2 -0.00062 0.00202 -0.00098
Se1 0.00084 0.00530 -0.00147
Se2 -0.00304 0.00163 0.00513
Se3 -0.00066 -0.00739 0.00976
Se4 0.00132 -0.00295 -0.00477
Yb1 0.00048 0.00216 0.00372
Yb2 -0.00313 -0.00781 -0.01601

N2 moved by 0.00194 0.00482 -0.01407; energy -72403.227328
N1 0.00054 -0.00037 -0.00023
N2 -0.06905 0.02259 0.46680
O1 0.00150 -0.00158 0.00205
O2 -0.00057 0.00029 0.00012
O3 -0.00103 -0.00098 0.00139
O4 0.00054 -0.00164 0.00130
O5 0.00017 -0.00279 0.00065
O6 -0.00225 -0.00221 0.00218
O7 -0.00112 -0.00145 0.00163
O8 -0.00015 0.00082 0.00038
O9 -0.00003 0.00263 0.00070
O10 0.00070 -0.00095 0.00134
O11 0.00014 0.00087 0.00034
O12 0.00022 -0.00180 0.00142
O13 0.00005 -0.00022 0.00068
O14 0.00188 0.00295 -0.00076
O15 0.07337 -0.01136 -0.14192
O16 0.00027 0.00323 -0.00069
O17 -0.00222 0.00258 -0.00096
O18 -0.00202 0.00405 -0.00582
O19 0.00082 0.00297 0.00069
O20 0.00171 0.00880 -0.00381
O21 0.01413 -0.04986 -0.17029
O22 0.00339 0.00148 -0.00951
O23 -0.00082 0.00169 -0.00098
O24 -0.00028 -0.00027 0.00055
O25 -0.00043 0.00349 -0.00113
O26 -0.02492 0.01089 -0.14650
P1 0.00458 0.00604 -0.00355
P2 -0.00037 -0.00725 -0.00079
V1 -0.00120 0.00433 -0.00312
V2 0.00105 -0.00853 0.00455
Se1 -0.00008 -0.00571 0.00039
Se2 -0.00026 -0.00155 -0.00604
Se3 0.00003 0.01001 -0.00940
Se4 -0.00171 0.00081 0.00673
Yb1 0.00013 -0.00032 -0.00459
Yb2 0.00325 0.00832 0.01617

O1 moved by 0.01500 0.00000 0.00000; energy -72403.228615
N1 -0.00002 0.00496 0.00127
N2 0.00067 -0.00211 -0.00348
O1 -0.26659 0.07011 -0.16807
O2 0.00050 -0.00162 -0.00131
O3 0.00223 0.00022 0.01529
O4 0.02383 -0.03227 -0.01225
O5 0.01804 -0.01935 0.00753
O6 0.00052 -0.00597 0.00229
O7 0.13018 0.01131 -0.03736
O8 0.00006 -0.00304 -0.00014
O9 0.00117 0.00184 -0.00411
O10 0.03075 0.00614 0.01094
O11 -0.00070 -0.00162 0.00356
O12 0.01251 0.02837 -0.00640
O13 -0.00065 -0.00246 -0.00042
O14 -0.00009 0.00086 0.00081
O15 -0.00065 -0.00011 0.00126
O16 -0.00066 0.00219 -0.00017
O17 -0.00018 0.00124 0.00130
O18 -0.00055 0.00090 0.00172
O19 0.00107 -0.00014 -0.00006
O20 0.00089 0.00202 0.00303
O21 -0.00016 0.00092 0.00269
O22 -0.00239 0.00450 0.00823
O23 0.00071 0.00123 0.00005
O24 0.00088 -0.00136 0.00040
O25 -0.00116 0.00376 0.00119
O26 -0.00018 -0.00019 0.00113
P1 0.00315 0.01006 -0.01274
P2 0.00019 -0.00438 0.00274
V1 0.00882 -0.01626 0.07728
V2 -0.00041 -0.00734 -0.00155
Se1 0.00097 -0.00014 -0.00355
Se2 -0.02376 -0.00347 0.01208
Se3 0.06277 -0.05651 0.10706
Se4 0.00078 -0.00711 -0.00377
Yb1 -0.00233 0.01098 0.00048
Yb2 -0.00019 0.00386 -0.00698

O1 moved by -0.01500 0.00000 0.00000; energy -72403.228627
N1 0.00102 -0.00303 -0.00103
N2 0.00247 -0.00022 0.00146
O1 0.26588 -0.06469 0.16291
O2 -0.00122 0.00122 0.00080
O3 -0.00088 -0.00007 -0.01717
O4 -0.02238 0.03077 0.01183
O5 -0.01950 0.01856 -0.00835
O6 -0.00191 0.00314 -0.00342
O7 -0.12812 -0.01270 0.03756
O8 -0.00030 0.00295 -0.00008
O9 -0.00128 0.00206 0.00341
O10 -0.03280 -0.00640 -0.01281
O11 0.00056 0.00046 -0.00333
O12 -0.01130 -0.02916 0.00634
O13 0.00041 0.00105 0.00135
O14 0.00114 0.00092 -0.00166
O15 -0.00095 0.00085 -0.00067
O16 -0.00089 0.00100 0.00043
O17 -0.00097 -0.00157 -0.00258
O18 -0.00006 -0.00009 -0.00271
O19 0.00122 0.00113 -0.00098
O20 -0.00106 0.00061 -0.00269
O21 -0.00026 -0.00005 -0.00148
O22 0.00101 -0.00179 -0.00953
O23 -0.00023 -0.00051 -0.00021
O24 -0.00064 0.00158 -0.00177
O25 0.00064 -0.00263 -0.00099
O26 -0.00130 0.00003 -0.00090
P1 -0.00028 -0.01167 0.01701
P2 0.00023 -0.00160 -0.00203
V1 -0.01377 0.02077 -0.07762
V2 0.00083 0.00115 0.00528
Se1 -0.00026 -0.00009 0.00270
Se2 0.02068 0.00355 -0.01321
Se3 -0.05820 0.05237 -0.09841
Se4 -0.00131 0.00544 0.00611
Yb1 0.00311 -0.00964 -0.00135
Yb2 0.00065 -0.00370 0.00771

O1 moved by -0.00188 0.01488 0.00001; energy -72403.229407
N1 0.00074 -0.00305 -0.00080
N2 0.00169 0.00022 0.00069
O1 0.09619 -0.14925 0.10347
O2 -0.00106 0.00119 0.00057
O3 -0.00178 -0.00491 -0.00388
O4 -0.02057 0.01987 -0.00175
O5 -0.01489 -0.00158 -0.00981
O6 -0.00011 0.00022 -0.00268
O7 -0.03260 -0.01844 0.02537
O8 -0.00033 0.00293 0.00011
O9 0.00051 0.00530 0.00115
O10 -0.01628 -0.00411 -0.00972
O11 0.00006 -0.00034 -0.00062
O12 0.01569 0.00837 0.00851
O13 0.00056 0.00086 0.00110
O14 0.00003 0.00051 -0.00004
O15 -0.00069 0.00019 -0.00035
O16 -0.00085 0.00301 0.00208
O17 -0.00010 -0.00076 -0.00048
O18 0.00029 0.00073 -0.00176
O19 0.00196 0.00442 -0.00018
O20 -0.00070 0.00188 -0.00066
O21 -0.00025 -0.00005 -0.00114
O22 -0.00047 0.00027 -0.00529
O23 0.00050 0.00091 0.00072
O24 -0.00042 -0.00059 -0.00878
O25 -0.00041 -0.00015 0.00120
O26 -0.00095 -0.00026 -0.00064
P1 0.00254 -0.00479 0.01349
P2 -0.00171 -0.00938 -0.00371
V1 0.03794 0.04847 0.00168
V2 0.00092 -0.00257 -0.00098
Se1 0.00043 0.00138 0.00006
Se2 0.00945 -0.00075 0.00267
Se3 -0.07472 0.10945 -0.12034
Se4 -0.00098 0.00114 0.00271
Yb1 -0.00004 -0.00579 0.00153
Yb2 0.00040 -0.00457 0.00644

O1 moved by 0.00188 -0.01488 -0.00001; energy -72403.229405
N1 0.00024 0.00513 0.00108
N2 0.00145 -0.00258 -0.00278
O1 -0.10415 0.15111 -0.11276
O2 0.00038 -0.00164 -0.00112
O3 0.00283 0.00504 0.00215
O4 0.02313 -0.02241 0.00147
O5 0.01380 -0.00040 0.00904
O6 -0.00115 -0.00320 0.00170
O7 0.03441 0.01756 -0.02668
O8 0.00010 -0.00315 -0.00033
O9 -0.00053 -0.00138 -0.00206
O10 0.01499 0.00427 0.00845
O11 -0.00024 -0.00089 0.00104
O12 -0.01478 -0.00875 -0.00900
O13 -0.00083 -0.00234 -0.00020
O14 0.00097 0.00126 -0.00073
O15 -0.00091 0.00055 0.00096
O16 -0.00069 0.00025 -0.00181
O17 -0.00102 0.00047 -0.00070
O18 -0.00091 0.00011 0.00084
O19 0.00033 -0.00343 -0.00083
O20 0.00057 0.00080 0.00113
O21 -0.00016 0.00094 0.00241
O22 -0.00097 0.00259 0.00435
O23 -0.00002 -0.00014 -0.00089
O24 0.00066 0.00074 0.00752
O25 -0.00018 0.00146 -0.00089
O26 -0.00052 0.00009 0.00091
P1 0.00018 0.00341 -0.00978
P2 0.00207 0.00328 0.00455
V1 -0.03660 -0.04345 0.00389
V2 -0.00049 -0.00385 0.00449
Se1 0.00032 -0.00157 -0.00107
Se2 -0.01309 0.00077 -0.00343
Se3 0.07963 -0.11002 0.12795
Se4 0.00049 -0.00308 -0.00057
Yb1 0.00064 0.00764 -0.00237
Yb2 0.00004 0.00484 -0.00598

O1 moved by -0.00194 -0.00482 0.01407; energy -72403.228790
N1 0.00025 0.00600 0.00151
N2 0.00003 -0.00148 -0.00433
O1 -0.14732 0.12305 -0.23862
O2 0.00054 -0.00196 -0.00137
O3 0.00979 0.00342 0.03638
O4 0.01767 -0.02780 -0.02550
O5 0.01525 -0.01196 0.00497
O6 -0.00168 -0.00682 0.00420
O7 0.03918 0.01547 -0.05184
O8 0.00008 -0.00383 -0.00013
O9 0.00079 -0.00019 -0.00600
O10 0.01129 0.00779 0.01659
O11 -0.00098 -0.00192 0.00524
O12 0.00304 0.01343 -0.01336
O13 -0.00103 -0.00293 -0.00053
O14 -0.00031 0.00108 0.00115
O15 -0.00018 -0.00084 0.00169
O16 0.00039 0.00244 -0.00183
O17 -0.00029 0.00212 0.00177
O18 -0.00042 0.00114 0.00258
O19 0.00095 -0.00111 -0.00092
O20 0.00123 0.00216 0.00380
O21 -0.00013 0.00087 0.00320
O22 -0.00314 0.00564 0.01009
O23 -0.00039 0.00172 -0.00127
O24 0.00031 -0.00285 0.00092
O25 -0.00307 0.00733 0.00465
O26 -0.00018 -0.00058 0.00136
P1 0.01049 0.00844 -0.02180
P2 0.00005 -0.00321 0.00726
V1 -0.02683 -0.02471 0.04942
V2 0.00031 -0.01165 -0.00068
Se1 0.00115 -0.00101 -0.00494
Se2 -0.01973 0.00316 0.00935
Se3 0.09263 -0.11164 0.22257
Se4 0.00074 -0.00879 -0.00520
Yb1 -0.00038 0.01406 -0.00176
Yb2 -0.00013 0.00600 -0.00866

O1 moved by 0.00194 0.00482 -0.01407; energy -72403.228843
N1 0.00074 -0.00398 -0.00124
N2 0.00313 -0.00083 0.00225
O1 0.13752 -0.11672 0.23047
O2 -0.00125 0.00153 0.00084
O3 -0.00881 -0.00351 -0.03935
O4 -0.01598 0.02592 0.02456
O5 -0.01641 0.01036 -0.00573
O6 0.00042 0.00390 -0.00523
O7 -0.03721 -0.01614 0.04991
O8 -0.00032 0.00367 -0.00008
O9 -0.00084 0.00409 0.00514
O10 -0.01254 -0.00789 -0.01822
O11 0.00080 0.00071 -0.00484
O12 -0.00159 -0.01330 0.01313
O13 0.00078 0.00148 0.00144
O14 0.00133 0.00069 -0.00194
O15 -0.00142 0.00156 -0.00108
O16 -0.00190 0.00080 0.00205
O17 -0.00084 -0.00241 -0.00298
O18 -0.00019 -0.00032 -0.00354
O19 0.00134 0.00211 -0.00013
O20 -0.00138 0.00051 -0.00337
O21 -0.00028 0.00000 -0.00195
O22 0.00173 -0.00283 -0.01116
O23 0.00085 -0.00095 0.00107
O24 -0.00008 0.00295 -0.00237
O25 0.00243 -0.00594 -0.00421
O26 -0.00131 0.00039 -0.00110
P1 -0.00795 -0.00992 0.02550
P2 0.00033 -0.00287 -0.00639
V1 0.02551 0.02928 -0.04460
V2 0.00014 0.00518 0.00430
Se1 -0.00041 0.00079 0.00394
Se2 0.01628 -0.00312 -0.00997
Se3 -0.08298 0.10598 -0.21271
Se4 -0.00124 0.00694 0.00740
Yb1 0.00103 -0.01238 0.00087
Yb2 0.00057 -0.00575 0.00926

O2 moved by 0.01500 0.00000 0.00000; energy -72403.225442
N1 0.51447 -0.15482 -0.11962
N2 0.00182 -0.00044 -0.00047
O1 0.00048 -0.00126 0.00002
O2 -0.70024 0.23636 0.18930
O3 0.00043 -0.00035 -0.00083
O4 0.00163 -0.00318 -0.00107
O5 -0.00086 -0.00467 0.00093
O6 0.00267 0.00108 0.00182
O7 0.00018 -0.00123 0.00006
O8 0.01858 -0.08103 -0.03164
O9 0.00628 0.00495 -0.00080
O10 -0.00026 -0.00044 -0.00010
O11 0.00416 0.00250 0.00656
O12 0.00250 -0.00454 -0.00123
O13 0.17389 -0.00637 -0.03773
O14 -0.00018 0.00114 -0.00131
O15 -0.00067 0.00023 0.00016
O16 0.00001 0.00255 -0.00147
O17 -0.00086 0.00006 -0.00127
O18 0.00011 0.00056 -0.00081
O19 0.00119 0.00030 -0.00141
O20 -0.00033 0.00151 -0.00056
O21 -0.00030 -0.00008 0.00025
O22 -0.00095 0.00162 -0.00068
O23 -0.00016 0.00071 -0.00043
O24 0.00004 0.00063 -0.00027
O25 -0.00036 0.00099 0.00006
O26 -0.00100 -0.00030 -0.00018
P1 0.00196 0.00102 0.00249
P2 0.00004 -0.00440 0.00295
V1 -0.00065 0.00718 0.00001
V2 0.00033 -0.00405 0.00393
Se1 0.00157 -0.00050 0.00082
Se2 -0.00557 -0.00001 -0.00099
Se3 -0.00028 0.00279 0.00057
Se4 -0.00057 -0.00163 0.00239
Yb1 -0.01928 0.00249 -0.01095
Yb2 0.00013 0.00067 0.00149

O2 moved by -0.01500 0.00000 0.00000; energy -72403.225750
N1 -0.45905 0.13203 0.10035
N2 0.00120 -0.00178 -0.00150
O1 -0.00126 -0.00003 -0.00171
O2 0.63984 -0.20900 -0.16726
O3 0.00054 0.00046 -0.00111
O4 -0.00001 0.00143 0.00041
O5 0.00008 0.00266 -0.00144
O6 -0.00399 -0.00415 -0.00288
O7 0.00078 -0.00003 -0.00083
O8 -0.01981 0.07967 0.03098
O9 -0.00641 -0.00114 0.00005
O10 -0.00098 0.00042 -0.00114
O11 -0.00423 -0.00372 -0.00629
O12 -0.00129 0.00423 0.00102
O13 -0.16717 0.00417 0.03641
O14 0.00121 0.00065 0.00052
O15 -0.00081 0.00054 0.00041
O16 -0.00152 0.00074 0.00170
O17 -0.00028 -0.00034 0.00006
O18 -0.00069 0.00021 -0.00004
O19 0.00113 0.00076 0.00033
O20 0.00015 0.00118 0.00097
O21 -0.00012 0.00086 0.00104
O22 -0.00045 0.00123 -0.00028
O23 0.00062 0.00008 0.00025
O24 0.00038 -0.00043 -0.00087
O25 -0.00024 0.00036 0.00028
O26 -0.00045 0.00015 0.00043
P1 0.00072 -0.00235 0.00128
P2 0.00037 -0.00173 -0.00214
V1 0.00142 -0.00243 0.00480
V2 0.00010 -0.00243 -0.00033
Se1 -0.00084 0.00027 -0.00180
Se2 0.00220 0.00000 -0.00002
Se3 -0.00039 -0.00019 -0.00012
Se4 0.00012 -0.00026 -0.00018
Yb1 0.01913 -0.00150 0.00982
Yb2 -0.00004 -0.00059 -0.00120

O2 moved by -0.00188 0.01488 0.00001; energy -72403.227728
N1 -0.20676 0.28694 0.08140
N2 0.00137 -0.00245 -0.00204
O1 -0.00192 0.00068 -0.00258
O2 0.29526 -0.34899 -0.14046
O3 0.00154 0.00206 -0.00195
O4 -0.00015 0.00308 0.00178
O5 -0.00153 0.00617 -0.00223
O6 -0.00123 0.00922 0.00201
O7 0.00162 0.00099 -0.00145
O8 -0.11380 0.08207 0.05534
O9 0.00080 -0.00007 -0.00598
O10 -0.00156 0.00217 -0.00189
O11 -0.00141 -0.00468 0.00365
O12 -0.00249 0.00698 0.00159
O13 0.01438 -0.05304 -0.00591
O14 0.00026 0.00002 -0.00022
O15 -0.00098 0.00075 0.00069
O16 -0.00059 0.00119 -0.00010
O17 -0.00025 -0.00082 -0.00024
O18 -0.00064 0.00063 -0.00059
O19 0.00096 -0.00085 -0.00082
O20 0.00004 0.00141 0.00030
O21 -0.00010 0.00124 0.00138
O22 -0.00114 0.00397 0.00098
O23 0.00023 0.00029 -0.00040
O24 0.00061 0.00023 0.00127
O25 -0.00039 0.00078 0.00031
O26 -0.00042 0.00029 0.00066
P1 0.00037 -0.01019 0.00223
P2 -0.00008 -0.00109 0.00286
V1 0.00212 -0.00739 0.00685
V2 0.00029 -0.00301 0.00132
Se1 0.00060 0.00154 -0.00271
Se2 -0.00198 -0.00054 -0.00313
Se3 0.00018 -0.00316 -0.00020
Se4 0.00054 -0.00227 0.00194
Yb1 0.01618 0.02585 0.00802
Yb2 0.00006 0.00000 -0.00170

O2 moved by 0.00188 -0.01488 -0.00001; energy -72403.227679
N1 0.22303 -0.28888 -0.08680
N2 0.00168 0.00018 0.00003
O1 0.00112 -0.00196 0.00087
O2 -0.31365 0.35719 0.14849
O3 -0.00057 -0.00193 -0.00001
O4 0.00178 -0.00478 -0.00240
O5 0.00070 -0.00810 0.00170
O6 -0.00001 -0.01222 -0.00303
O7 -0.00063 -0.00221 0.00066
O8 0.11850 -0.08605 -0.05848
O9 -0.00084 0.00401 0.00500
O10 0.00033 -0.00217 0.00065
O11 0.00125 0.00349 -0.00306
O12 0.00360 -0.00723 -0.00179
O13 -0.01624 0.05194 0.00717
O14 0.00074 0.00174 -0.00058
O15 -0.00053 0.00002 -0.00011
O16 -0.00090 0.00207 0.00034
O17 -0.00087 0.00050 -0.00096
O18 0.00004 0.00015 -0.00029
O19 0.00134 0.00186 -0.00026
O20 -0.00020 0.00126 0.00013
O21 -0.00031 -0.00042 -0.00010
O22 -0.00026 -0.00115 -0.00196
O23 0.00023 0.00049 0.00021
O24 -0.00025 -0.00008 -0.00248
O25 -0.00022 0.00058 0.00003
O26 -0.00103 -0.00044 -0.00040
P1 0.00230 0.00881 0.00159
P2 0.00046 -0.00498 -0.00194
V1 -0.00132 0.01207 -0.00201
V2 0.00015 -0.00346 0.00224
Se1 0.00019 -0.00169 0.00170
Se2 -0.00141 0.00065 0.00229
Se3 -0.00082 0.00569 0.00063
Se4 -0.00100 0.00043 0.00026
Yb1 -0.01652 -0.02549 -0.00940
Yb2 0.00014 0.00013 0.00206

O2 moved by -0.00194 -0.00482 0.01407; energy -72403.229775
N1 -0.11553 -0.00447 0.14951
N2 0.00152 -0.00184 -0.00151
O1 -0.00105 -0.00028 -0.00147
O2 0.18199 -0.03907 -0.10842
O3 0.00079 0.00003 -0.00148
O4 0.00079 0.00141 0.00045
O5 -0.00028 0.00028 -0.00106
O6 -0.00139 -0.00231 -0.00067
O7 0.00099 -0.00019 -0.00082
O8 -0.00656 0.03109 -0.03442
O9 -0.00691 -0.00121 0.00008
O10 -0.00103 0.00002 -0.00114
O11 0.00186 0.00201 0.00833
O12 0.00076 0.00121 -0.00107
O13 -0.06245 0.01436 -0.01894
O14 -0.00052 0.00036 0.00049
O15 -0.00091 0.00064 0.00048
O16 -0.00189 0.00019 0.00261
O17 0.00044 -0.00093 0.00053
O18 -0.00052 0.00002 0.00007
O19 0.00116 0.00047 0.00046
O20 0.00025 0.00097 0.00107
O21 -0.00020 0.00078 0.00104
O22 -0.00054 0.00113 -0.00049
O23 0.00085 -0.00029 0.00062
O24 0.00020 0.00011 -0.00077
O25 -0.00028 0.00048 0.00045
O26 -0.00060 0.00015 0.00033
P1 0.00122 -0.00119 0.00226
P2 -0.00006 -0.00118 -0.00304
V1 0.00084 0.00107 0.00446
V2 0.00024 -0.00197 -0.00203
Se1 0.00128 0.00171 -0.00322
Se2 -0.00217 -0.00095 0.00122
Se3 -0.00019 -0.00033 -0.00019
Se4 -0.00040 0.00016 -0.00018
Yb1 0.00811 -0.00242 0.00800
Yb2 0.00018 -0.00001 -0.00155

O2 moved by 0.00194 0.00482 -0.01407; energy -72403.229796
N1 0.11678 0.00654 -0.14738
N2 0.00157 -0.00049 -0.00054
O1 0.00023 -0.00099 -0.00027
O2 -0.18250 0.03877 0.10445
O3 0.00020 0.00012 -0.00049
O4 0.00084 -0.00312 -0.00109
O5 -0.00056 -0.00220 0.00050
O6 0.00010 -0.00054 -0.00032
O7 0.00001 -0.00103 0.00001
O8 0.00548 -0.03098 0.03493
O9 0.00672 0.00502 -0.00100
O10 -0.00021 0.00001 -0.00012
O11 -0.00214 -0.00335 -0.00799
O12 0.00040 -0.00150 0.00084
O13 0.06251 -0.01621 0.02075
O14 0.00153 0.00139 -0.00125
O15 -0.00066 0.00011 0.00012
O16 0.00037 0.00303 -0.00231
O17 -0.00155 0.00061 -0.00170
O18 -0.00009 0.00080 -0.00099
O19 0.00114 0.00054 -0.00149
O20 -0.00039 0.00170 -0.00062
O21 -0.00021 0.00009 0.00022
O22 -0.00088 0.00173 -0.00048
O23 -0.00038 0.00106 -0.00079
O24 0.00007 0.00003 -0.00049
O25 -0.00032 0.00086 -0.00010
O26 -0.00086 -0.00031 -0.00006
P1 0.00143 -0.00032 0.00155
P2 0.00039 -0.00490 0.00386
V1 -0.00004 0.00354 0.00047
V2 0.00021 -0.00447 0.00551
Se1 -0.00054 -0.00186 0.00216
Se2 -0.00113 0.00108 -0.00218
Se3 -0.00044 0.00283 0.00063
Se4 -0.00007 -0.00205 0.00236
Yb1 -0.00721 0.00427 -0.00869
Yb2 0.00017 0.00018 0.00200

O3 moved by 0.01500 0.00000 0.00000; energy -72403.225995
N1 0.00015 0.00042 0.00017
N2 -0.00006 -0.00072 0.00055
O1 0.00112 -0.00280 0.00827
O2 -0.00040 0.00084 0.00040
O3 -0.62435 -0.12707 0.20343
O4 -0.00073 0.00342 0.00054
O5 0.01505 -0.02955 -0.01179
O6 0.03506 0.03443 -0.00072
O7 0.02371 0.00866 -0.01861
O8 -0.00033 0.00034 0.00066
O9 0.00091 0.00052 -0.00110
O10 0.15143 0.00335 0.03600
O11 0.00041 0.00063 0.00004
O12 0.00403 0.01215 -0.00618
O13 -0.00024 -0.00072 0.00076
O14 0.00102 0.00086 -0.00153
O15 0.00012 0.00055 -0.00126
O16 -0.00013 0.00163 -0.00183
O17 -0.00076 -0.00269 -0.00345
O18 0.00437 0.00152 0.00054
O19 0.00065 -0.00008 -0.00358
O20 -0.00110 -0.00221 -0.00467
O21 0.00033 0.00074 -0.00148
O22 0.04126 -0.01127 -0.04031
O23 -0.00086 0.00018 -0.00186
O24 -0.00075 0.00227 -0.00796
O25 0.00040 -0.00205 -0.00132
O26 -0.00054 -0.00011 -0.00028
P1 0.38831 0.13105 -0.13568
P2 -0.00047 -0.00216 0.00419
V1 -0.01350 -0.02655 -0.02804
V2 0.00170 0.00102 0.00836
Se1 -0.00052 -0.00071 0.00068
Se2 -0.00028 -0.00430 0.00392
Se3 -0.00807 -0.00329 -0.00246
Se4 -0.01180 0.01740 0.00659
Yb1 -0.00849 -0.00252 -0.01427
Yb2 0.00330 -0.00317 0.01320

O3 moved by -0.01500 0.00000 0.00000; energy -72403.226198
N1 0.00084 0.00158 0.00009
N2 0.00313 -0.00164 -0.00263
O1 -0.00199 0.00146 -0.01053
O2 -0.00030 -0.00127 -0.00093
O3 0.58181 0.11093 -0.19319
O4 0.00237 -0.00517 -0.00120
O5 -0.01595 0.02843 0.01135
O6 -0.03635 -0.03693 -0.00055
O7 -0.02320 -0.00998 0.01797
O8 0.00009 -0.00049 -0.00088
O9 -0.00098 0.00342 0.00027
O10 -0.15135 -0.00371 -0.03687
O11 -0.00057 -0.00184 0.00033
O12 -0.00280 -0.01262 0.00600
O13 -0.00003 -0.00072 0.00014
O14 -0.00001 0.00092 0.00076
O15 -0.00170 0.00017 0.00187
O16 -0.00141 0.00162 0.00211
O17 -0.00037 0.00242 0.00227
O18 -0.00487 -0.00062 -0.00146
O19 0.00165 0.00111 0.00259
O20 0.00098 0.00488 0.00512
O21 -0.00073 0.00016 0.00272
O22 -0.04209 0.01400 0.03816
O23 0.00134 0.00060 0.00171
O24 0.00097 -0.00214 0.00668
O25 -0.00100 0.00338 0.00165
O26 -0.00090 -0.00006 0.00056
P1 -0.34210 -0.11712 0.12455
P2 0.00084 -0.00399 -0.00343
V1 0.01258 0.03161 0.03676
V2 -0.00127 -0.00747 -0.00487
Se1 0.00126 0.00053 -0.00166
Se2 -0.00301 0.00450 -0.00484
Se3 0.00758 0.00580 0.00298
Se4 0.01115 -0.01928 -0.00444
Yb1 0.00919 0.00415 0.01352
Yb2 -0.00282 0.00338 -0.01272

O3 moved by -0.00188 0.01488 0.00001; energy -72403.229705
N1 0.00025 -0.00305 -0.00069
N2 0.00218 0.00149 0.00085
O1 -0.00041 -0.00536 -0.00008
O2 -0.00075 0.00158 0.00022
O3 -0.04086 -0.12754 -0.01647
O4 0.00290 -0.00328 -0.00225
O5 -0.01881 0.00272 0.02073
O6 0.04140 0.02463 -0.00776
O7 -0.00377 -0.00249 0.00336
O8 -0.00026 0.00245 0.00056
O9 -0.00072 0.00295 0.00302
O10 -0.03325 -0.01370 -0.01182
O11 0.00069 0.00159 -0.00300
O12 0.00657 0.00794 -0.00980
O13 0.00055 0.00109 0.00055
O14 0.00113 0.00176 -0.00051
O15 -0.00065 -0.00043 -0.00027
O16 -0.00102 0.00186 0.00096
O17 -0.00118 0.00198 -0.00006
O18 0.00186 0.00158 0.00423
O19 0.00151 0.00213 0.00086
O20 0.00071 0.00213 0.00211
O21 -0.00058 -0.00160 0.00007
O22 -0.01274 -0.00921 0.01424
O23 0.00055 0.00061 0.00064
O24 -0.00020 0.00022 -0.00303
O25 -0.00031 0.00122 0.00034
O26 -0.00122 -0.00064 -0.00096
P1 0.07286 0.08733 -0.01579
P2 0.00037 -0.00479 -0.00309
V1 -0.01231 0.04307 0.02494
V2 -0.00031 -0.00477 0.00055
Se1 0.00005 -0.00207 0.00225
Se2 -0.00307 -0.00252 0.00182
Se3 0.00160 0.00521 0.00375
Se4 -0.00116 -0.00598 -0.00287
Yb1 -0.00127 -0.01010 -0.00558
Yb2 -0.00036 0.00199 -0.00206

O3 moved by 0.00188 -0.01488 -0.00001; energy -72403.229697
N1 0.00073 0.00510 0.00097
N2 0.00096 -0.00382 -0.00291
O1 -0.00033 0.00402 -0.00172
O2 0.00005 -0.00203 -0.00075
O3 0.04359 0.12951 0.01410
O4 -0.00128 0.00153 0.00162
O5 0.01732 -0.00432 -0.02082
O6 -0.04183 -0.02695 0.00649
O7 0.00484 0.00125 -0.00421
O8 0.00002 -0.00265 -0.00078
O9 0.00067 0.00098 -0.00388
O10 0.03173 0.01381 0.01039
O11 -0.00087 -0.00282 0.00338
O12 -0.00550 -0.00838 0.00971
O13 -0.00081 -0.00255 0.00035
O14 -0.00012 0.00001 -0.00027
O15 -0.00095 0.00116 0.00088
O16 -0.00051 0.00139 -0.00070
O17 0.00005 -0.00224 -0.00112
O18 -0.00252 -0.00072 -0.00521
O19 0.00080 -0.00111 -0.00185
O20 -0.00085 0.00057 -0.00164
O21 0.00016 0.00247 0.00117
O22 0.01110 0.01220 -0.01520
O23 -0.00007 0.00016 -0.00081
O24 0.00043 -0.00009 0.00176
O25 -0.00029 0.00013 0.00000
O26 -0.00026 0.00047 0.00122
P1 -0.07213 -0.09113 0.02018
P2 0.00000 -0.00134 0.00389
V1 0.01354 -0.03882 -0.02028
V2 0.00074 -0.00171 0.00296
Se1 0.00070 0.00189 -0.00323
Se2 -0.00029 0.00272 -0.00272
Se3 -0.00227 -0.00271 -0.00335
Se4 0.00072 0.00394 0.00503
Yb1 0.00195 0.01183 0.00477
Yb2 0.00078 -0.00176 0.00254

O3 moved by -0.00194 -0.00482 0.01407; energy -72403.228261
N1 0.00065 0.00288 0.00029
N2 -0.00051 -0.00253 -0.00479
O1 0.01493 0.00038 0.03757
O2 -0.00008 -0.00188 -0.00132
O3 0.29941 0.06905 -0.26932
O4 0.00411 -0.00954 -0.00228
O5 -0.00967 0.02729 -0.00580
O6 -0.04584 -0.03914 -0.01495
O7 -0.01216 -0.00659 0.01519
O8 0.00021 -0.00112 -0.00122
O9 -0.00076 0.00368 0.00051
O10 -0.04434 0.00271 -0.03410
O11 -0.00039 -0.00180 -0.00015
O12 -0.00772 -0.02034 0.01180
O13 -0.00010 -0.00125 -0.00014
O14 -0.00027 0.00114 0.00141
O15 -0.00050 -0.00017 0.00203
O16 -0.00155 0.00200 0.00309
O17 -0.00016 0.00490 0.00410
O18 -0.00146 0.00678 0.00736
O19 0.00192 0.00157 0.00485
O20 0.00309 0.00624 0.00825
O21 -0.00026 0.00059 0.00433
O22 -0.06132 0.02470 0.04365
O23 0.00184 0.00094 0.00248
O24 0.00185 -0.00360 0.01166
O25 -0.00162 0.00604 0.00335
O26 0.00101 -0.00030 0.00268
P1 -0.11884 -0.07568 0.12576
P2 0.00080 -0.00539 -0.00514
V1 -0.02450 0.01479 0.08589
V2 -0.00194 -0.01152 -0.00909
Se1 0.00165 0.00052 -0.00166
Se2 -0.00590 0.00780 -0.00814
Se3 -0.00364 0.01565 -0.00509
Se4 0.00578 -0.03011 -0.00628
Yb1 0.00815 0.00520 0.01590
Yb2 -0.00186 0.00609 -0.02272

O3 moved by 0.00194 0.00482 -0.01407; energy -72403.228307
N1 0.00035 -0.00084 -0.00002
N2 0.00362 0.00017 0.00268
O1 -0.01503 -0.00151 -0.03800
O2 -0.00061 0.00143 0.00078
O3 -0.30468 -0.07264 0.26199
O4 -0.00236 0.00759 0.00152
O5 0.00884 -0.02873 0.00472
O6 0.04452 0.03620 0.01432
O7 0.01294 0.00528 -0.01568
O8 -0.00044 0.00094 0.00099
O9 0.00072 0.00026 -0.00141
O10 0.04071 -0.00267 0.03174
O11 0.00021 0.00055 0.00058
O12 0.00867 0.01962 -0.01179
O13 -0.00016 -0.00020 0.00103
O14 0.00126 0.00063 -0.00216
O15 -0.00111 0.00090 -0.00140
O16 0.00003 0.00126 -0.00281
O17 -0.00095 -0.00515 -0.00524
O18 0.00092 -0.00596 -0.00830
O19 0.00038 -0.00055 -0.00582
O20 -0.00321 -0.00355 -0.00775
O21 -0.00015 0.00030 -0.00307
O22 0.06100 -0.02235 -0.04557
O23 -0.00135 -0.00015 -0.00263
O24 -0.00160 0.00369 -0.01289
O25 0.00100 -0.00463 -0.00298
O26 -0.00248 0.00013 -0.00240
P1 0.13312 0.07655 -0.12226
P2 -0.00043 -0.00078 0.00595
V1 0.02102 -0.00861 -0.07503
V2 0.00236 0.00498 0.01250
Se1 -0.00089 -0.00069 0.00062
Se2 0.00241 -0.00764 0.00731
Se3 0.00279 -0.01274 0.00557
Se4 -0.00631 0.02808 0.00831
Yb1 -0.00738 -0.00337 -0.01652
Yb2 0.00229 -0.00581 0.02307

O4 moved by 0.01500 0.00000 0.00000; energy -72403.229238
N1 0.00037 0.00412 0.00029
N2 0.00231 -0.00271 -0.00116
O1 0.02290 -0.01960 0.01394
O2 0.00050 -0.00108 -0.00048
O3 -0.00105 0.00201 0.00293
O4 -0.18632 0.00376 -0.00777
O5 0.00043 0.00093 0.00031
O6 -0.00053 -0.00202 0.00026
O7 -0.01431 0.02036 0.02119
O8 0.00004 -0.00284 -0.00045
O9 -0.00038 -0.00058 -0.00028
O10 -0.00048 0.00169 0.00116
O11 0.00011 -0.00070 -0.00160
O12 0.04587 0.02649 -0.02217
O13 -0.00104 -0.00204 -0.00052
O14 0.00073 0.00066 -0.00107
O15 -0.00107 0.00156 0.00080
O16 -0.00242 -0.00042 0.00068
O17 -0.00066 -0.00105 -0.00133
O18 -0.00164 -0.00036 0.00065
O19 -0.00014 -0.00472 0.00046
O20 0.00067 0.00010 0.00047
O21 0.00056 0.00078 0.00099
O22 -0.00093 0.00210 0.00206
O23 0.00097 -0.00183 0.00053
O24 0.02598 -0.00036 0.02736
O25 0.00225 -0.00315 -0.00181
O26 -0.00102 0.00075 0.00092
P1 0.00246 0.00125 -0.00326
P2 0.00184 0.00441 0.00038
V1 -0.01223 -0.02695 -0.01048
V2 -0.00039 0.00163 0.00299
Se1 0.00031 0.00033 0.00134
Se2 0.07073 -0.03314 -0.00248
Se3 0.04411 0.02067 -0.01645
Se4 0.00030 -0.00107 0.00113
Yb1 0.00009 0.00485 0.00031
Yb2 0.00109 0.00618 -0.00983

O4 moved by -0.01500 0.00000 0.00000; energy -72403.229257
N1 0.00059 -0.00199 0.00001
N2 0.00078 0.00037 -0.00088
O1 -0.02330 0.01861 -0.01522
O2 -0.00116 0.00064 -0.00007
O3 0.00205 -0.00182 -0.00484
O4 0.17909 -0.00129 0.00793
O5 -0.00130 -0.00281 -0.00082
O6 -0.00076 -0.00094 -0.00127
O7 0.01506 -0.02131 -0.02187
O8 -0.00029 0.00259 0.00023
O9 0.00032 0.00445 -0.00060
O10 -0.00077 -0.00168 -0.00234
O11 -0.00027 -0.00051 0.00197
O12 -0.04390 -0.02613 0.02090
O13 0.00079 0.00055 0.00142
O14 0.00029 0.00111 0.00026
O15 -0.00049 -0.00080 -0.00020
O16 0.00088 0.00364 -0.00041
O17 -0.00047 0.00073 0.00012
O18 0.00101 0.00114 -0.00154
O19 0.00242 0.00567 -0.00152
O20 -0.00081 0.00255 -0.00004
O21 -0.00096 0.00007 0.00028
O22 -0.00048 0.00073 -0.00301
O23 -0.00048 0.00256 -0.00070
O24 -0.02513 0.00031 -0.02765
O25 -0.00279 0.00437 0.00208
O26 -0.00044 -0.00089 -0.00065
P1 0.00018 -0.00260 0.00699
P2 -0.00144 -0.01040 0.00044
V1 0.01309 0.03107 0.01495
V2 0.00082 -0.00796 0.00060
Se1 0.00044 -0.00053 -0.00229
Se2 -0.06624 0.02928 0.00157
Se3 -0.04536 -0.01906 0.01611
Se4 -0.00076 -0.00079 0.00106
Yb1 0.00053 -0.00307 -0.00117
Yb2 -0.00075 -0.00587 0.01010

O4 moved by -0.00188 0.01488 0.00001; energy -72403.228811
N1 0.00256 -0.00953 -0.00229
N2 0.00001 0.00736 0.00250
O1 -0.03497 0.01944 -0.02967
O2 -0.00276 0.00353 0.00307
O3 0.00499 -0.00208 -0.01064
O4 0.02627 -0.24136 -0.08400
O5 -0.00088 0.00052 -0.00674
O6 -0.00034 0.00188 -0.00235
O7 0.04357 0.02617 -0.01918
O8 -0.00102 0.00794 0.00074
O9 0.00032 0.00824 -0.00081
O10 -0.00265 -0.00210 -0.00849
O11 -0.00042 -0.00042 0.00377
O12 -0.01177 -0.06204 0.02023
O13 0.00042 0.00356 0.00287
O14 -0.00025 0.00088 0.00104
O15 0.00134 -0.00309 -0.00051
O16 0.00271 0.00633 -0.00148
O17 0.00019 0.00070 0.00077
O18 0.00139 0.00135 -0.00268
O19 0.00307 0.01035 -0.00312
O20 -0.00143 0.00345 -0.00104
O21 -0.00037 -0.00218 -0.00531
O22 0.00021 -0.00047 -0.00718
O23 -0.00157 0.00559 -0.00076
O24 -0.00550 -0.01949 -0.03255
O25 -0.00401 0.00823 0.00402
O26 -0.00178 -0.00221 -0.00181
P1 -0.00092 -0.00589 0.01518
P2 -0.00229 -0.02058 0.00122
V1 0.00542 0.04361 0.04694
V2 0.00052 -0.01310 -0.00108
Se1 0.00062 0.00042 -0.00405
Se2 -0.00378 0.08285 0.00648
Se3 -0.01771 0.16132 0.10008
Se4 -0.00122 0.00075 0.00242
Yb1 0.00157 -0.01194 -0.00203
Yb2 0.00044 -0.00803 0.01640

O4 moved by 0.00188 -0.01488 -0.00001; energy -72403.228923
N1 -0.00157 0.01153 0.00256
N2 0.00308 -0.00952 -0.00443
O1 0.03338 -0.01975 0.02768
O2 0.00205 -0.00394 -0.00363
O3 -0.00393 0.00214 0.00855
O4 -0.02453 0.22295 0.07490
O5 -0.00004 -0.00232 0.00604
O6 -0.00096 -0.00484 0.00129
O7 -0.04157 -0.02669 0.01819
O8 0.00078 -0.00810 -0.00095
O9 -0.00037 -0.00427 -0.00004
O10 0.00133 0.00200 0.00711
O11 0.00025 -0.00080 -0.00336
O12 0.01233 0.06161 -0.02025
O13 -0.00063 -0.00503 -0.00199
O14 0.00125 0.00089 -0.00182
O15 -0.00290 0.00379 0.00109
O16 -0.00420 -0.00303 0.00174
O17 -0.00131 -0.00097 -0.00195
O18 -0.00196 -0.00050 0.00172
O19 -0.00073 -0.00915 0.00210
O20 0.00125 -0.00072 0.00147
O21 -0.00005 0.00301 0.00642
O22 -0.00161 0.00327 0.00608
O23 0.00204 -0.00476 0.00059
O24 0.00543 0.02002 0.03098
O25 0.00338 -0.00687 -0.00366
O26 0.00029 0.00201 0.00203
P1 0.00354 0.00449 -0.01117
P2 0.00264 0.01426 -0.00045
V1 -0.00439 -0.03816 -0.04137
V2 -0.00008 0.00657 0.00456
Se1 0.00013 -0.00060 0.00304
Se2 0.00346 -0.08532 -0.00772
Se3 0.01449 -0.14208 -0.09075
Se4 0.00072 -0.00264 -0.00023
Yb1 -0.00091 0.01356 0.00119
Yb2 -0.00009 0.00798 -0.01561

O4 moved by -0.00194 -0.00482 0.01407; energy -72403.230141
N1 0.00056 -0.00067 -0.00039
N2 0.00085 -0.00676 -0.00494
O1 -0.00460 -0.00660 -0.02168
O2 -0.00041 0.00060 0.00000
O3 0.00012 -0.00131 -0.00091
O4 0.01657 -0.00148 -0.06569
O5 0.00035 -0.00297 0.00007
O6 -0.00041 -0.00273 0.00077
O7 0.00264 -0.01393 -0.01727
O8 -0.00013 0.00085 0.00033
O9 0.00030 0.00191 -0.00236
O10 -0.00306 -0.00500 0.00359
O11 -0.00038 -0.00072 0.00236
O12 -0.01664 0.00113 0.00127
O13 -0.00052 0.00017 0.00045
O14 0.00030 0.00101 0.00018
O15 -0.00211 0.00140 0.00099
O16 -0.00020 0.00190 -0.00075
O17 -0.00052 0.00029 -0.00001
O18 -0.00071 -0.00028 0.00059
O19 0.00092 -0.00006 -0.00222
O20 0.00028 0.00093 0.00131
O21 -0.00034 0.00122 0.00815
O22 -0.00091 0.00215 0.00214
O23 -0.00011 0.00070 -0.00083
O24 0.00981 -0.00639 -0.00559
O25 -0.00232 0.00341 0.00131
O26 0.00119 0.00093 0.00084
P1 -0.00039 0.00096 -0.00389
P2 -0.00015 -0.00313 0.00305
V1 0.00592 0.01264 0.00568
V2 0.00066 -0.00563 0.00162
Se1 0.00051 -0.00095 -0.00244
Se2 0.00728 -0.01291 0.02932
Se3 -0.01531 0.03531 0.07021
Se4 0.00011 -0.00144 -0.00136
Yb1 0.00016 0.00144 -0.00134
Yb2 0.00067 0.00403 -0.00261

O4 moved by 0.00194 0.00482 -0.01407; energy -72403.230140
N1 0.00040 0.00272 0.00067
N2 0.00228 0.00428 0.00284
O1 0.00374 0.00544 0.01993
O2 -0.00028 -0.00105 -0.00055
O3 0.00085 0.00143 -0.00104
O4 -0.01443 0.00104 0.06653
O5 -0.00120 0.00099 -0.00057
O6 -0.00090 -0.00020 -0.00179
O7 -0.00170 0.01253 0.01668
O8 -0.00010 -0.00104 -0.00054
O9 -0.00034 0.00199 0.00149
O10 0.00190 0.00517 -0.00502
O11 0.00021 -0.00050 -0.00197
O12 0.01811 -0.00130 -0.00157
O13 0.00027 -0.00164 0.00045
O14 0.00071 0.00076 -0.00097
O15 0.00047 -0.00063 -0.00041
O16 -0.00133 0.00135 0.00101
O17 -0.00061 -0.00059 -0.00119
O18 0.00010 0.00111 -0.00153
O19 0.00137 0.00107 0.00120
O20 -0.00042 0.00174 -0.00087
O21 -0.00010 -0.00037 -0.00666
O22 -0.00051 0.00066 -0.00315
O23 0.00059 0.00007 0.00066
O24 -0.00953 0.00666 0.00427
O25 0.00173 -0.00209 -0.00099
O26 -0.00263 -0.00109 -0.00059
P1 0.00310 -0.00235 0.00773
P2 0.00052 -0.00297 -0.00222
V1 -0.00511 -0.00798 -0.00108
V2 -0.00022 -0.00080 0.00193
Se1 0.00023 0.00076 0.00146
Se2 -0.01122 0.01273 -0.03044
Se3 0.01443 -0.03400 -0.07097
Se4 -0.00061 -0.00043 0.00354
Yb1 0.00045 0.00032 0.00047
Yb2 -0.00025 -0.00382 0.00319

O5 moved by 0.01500 0.00000 0.00000; energy -72403.229841
N1 0.00085 0.00088 -0.00178
N2 0.00160 -0.00219 -0.00199
O1 0.01854 -0.01291 0.01463
O2 -0.00085 -0.00141 -0.00057
O3 0.01592 -0.01632 -0.01431
O4 0.00173 -0.00123 0.00050
O5 -0.10272 0.09287 -0.01700
O6 0.01463 0.00797 0.01236
O7 0.00228 0.01283 -0.01258
O8 0.00295 0.00822 -0.00349
O9 0.00502 -0.00494 -0.01048
O10 0.00132 0.02206 0.00540
O11 -0.00173 -0.00268 0.00736
O12 0.00196 -0.01721 0.00626
O13 0.00251 -0.00194 0.00078
O14 -0.00044 0.00026 0.00016
O15 -0.00092 0.00065 0.00068
O16 0.00022 0.00191 -0.00105
O17 0.00012 -0.00125 -0.00022
O18 -0.00099 -0.00035 -0.00062
O19 0.00062 -0.00257 -0.00237
O20 0.00004 0.00053 0.00008
O21 -0.00015 0.00094 0.00140
O22 0.00041 0.00218 -0.00161
O23 -0.00041 0.00080 -0.00139
O24 0.00054 0.00002 0.00315
O25 -0.00074 0.00211 0.00077
O26 -0.00068 0.00018 0.00047
P1 -0.01485 -0.01233 0.00333
P2 -0.00084 -0.00158 0.00890
V1 0.04727 -0.06852 0.01262
V2 0.00091 -0.00427 0.00146
Se1 0.00078 0.00083 -0.00362
Se2 0.00124 0.00366 -0.00721
Se3 -0.01079 -0.00220 -0.00188
Se4 0.00006 0.00114 0.00153
Yb1 0.01428 -0.00832 0.00130
Yb2 0.00031 0.00217 -0.00095

O5 moved by -0.01500 0.00000 0.00000; energy -72403.229839
N1 0.00016 0.00104 0.00195
N2 0.00151 -0.00012 -0.00005
O1 -0.01900 0.01129 -0.01601
O2 0.00013 0.00101 0.00008
O3 -0.01508 0.01615 0.01225
O4 0.00000 -0.00061 -0.00117
O5 0.10475 -0.09843 0.01793
O6 -0.01630 -0.01109 -0.01388
O7 -0.00103 -0.01407 0.01168
O8 -0.00318 -0.00808 0.00320
O9 -0.00509 0.00901 0.00975
O10 -0.00261 -0.02248 -0.00684
O11 0.00157 0.00148 -0.00704
O12 -0.00056 0.01730 -0.00668
O13 -0.00271 0.00056 0.00016
O14 0.00146 0.00152 -0.00096
O15 -0.00066 0.00008 -0.00008
O16 -0.00174 0.00134 0.00132
O17 -0.00126 0.00097 -0.00098
O18 0.00039 0.00119 -0.00033
O19 0.00169 0.00364 0.00136
O20 -0.00019 0.00216 0.00036
O21 -0.00026 -0.00007 -0.00018
O22 -0.00184 0.00065 0.00063
O23 0.00088 -0.00003 0.00123
O24 -0.00034 0.00010 -0.00454
O25 0.00014 -0.00078 -0.00044
O26 -0.00079 -0.00034 -0.00021
P1 0.01762 0.01103 0.00041
P2 0.00120 -0.00459 -0.00817
V1 -0.04925 0.07642 -0.00826
V2 -0.00046 -0.00218 0.00208
Se1 -0.00004 -0.00102 0.00266
Se2 -0.00467 -0.00347 0.00652
Se3 0.01002 0.00477 0.00241
Se4 -0.00054 -0.00307 0.00065
Yb1 -0.01403 0.01075 -0.00238
Yb2 0.00009 -0.00200 0.00154

O5 moved by -0.00188 0.01488 0.00001; energy -72403.225940
N1 0.00364 -0.01928 -0.00680
N2 0.00204 0.00223 0.00216
O1 -0.02143 -0.00188 -0.01812
O2 -0.00390 0.00659 0.00286
O3 -0.03005 0.00221 0.02604
O4 0.00253 0.00090 -0.00168
O5 0.10439 -0.60737 0.06949
O6 -0.01688 -0.03287 -0.01167
O7 0.01506 0.00321 -0.02120
O8 0.00434 0.02550 -0.00544
O9 -0.01199 0.01351 0.02528
O10 0.02163 0.00968 0.02035
O11 0.00341 0.00455 -0.01927
O12 0.00709 0.05223 -0.01980
O13 0.00285 0.01172 0.00423
O14 0.00317 0.00288 -0.00235
O15 -0.00063 -0.00062 -0.00077
O16 -0.00313 0.00077 0.00683
O17 -0.00280 0.00424 -0.00097
O18 0.00123 0.00283 0.00020
O19 0.00322 0.01131 0.00540
O20 -0.00023 0.00432 0.00215
O21 -0.00053 -0.00129 -0.00187
O22 -0.00319 0.00079 0.00658
O23 0.00218 -0.00116 0.00435
O24 -0.00179 0.00297 -0.01186
O25 0.00124 -0.00480 -0.00198
O26 -0.00115 -0.00110 -0.00120
P1 0.01688 0.04437 -0.01960
P2 0.00119 -0.00960 -0.02642
V1 -0.08266 0.49889 -0.05063
V2 -0.00146 0.00091 -0.00058
Se1 -0.00064 -0.00271 0.01094
Se2 -0.00891 -0.01520 0.01797
Se3 -0.00287 -0.00159 0.01136
Se4 0.00016 -0.01065 -0.00390
Yb1 -0.00127 0.01038 0.00677
Yb2 -0.00070 -0.00682 0.00313

O5 moved by 0.00188 -0.01488 -0.00001; energy -72403.225747
N1 -0.00272 0.02152 0.00715
N2 0.00102 -0.00455 -0.00421
O1 0.02086 0.00103 0.01653
O2 0.00326 -0.00702 -0.00337
O3 0.03137 -0.00163 -0.02849
O4 -0.00096 -0.00248 0.00108
O5 -0.11197 0.64903 -0.07537
O6 0.01579 0.02993 0.01085
O7 -0.01417 -0.00402 0.02049
O8 -0.00439 -0.02562 0.00499
O9 0.01176 -0.00958 -0.02600
O10 -0.02339 -0.00942 -0.02199
O11 -0.00353 -0.00575 0.01953
O12 -0.00602 -0.05401 0.01996
O13 -0.00313 -0.01312 -0.00330
O14 -0.00212 -0.00110 0.00153
O15 -0.00091 0.00138 0.00138
O16 0.00161 0.00247 -0.00661
O17 0.00165 -0.00451 -0.00025
O18 -0.00182 -0.00202 -0.00110
O19 -0.00092 -0.01031 -0.00644
O20 0.00007 -0.00165 -0.00171
O21 0.00012 0.00215 0.00316
O22 0.00179 0.00210 -0.00757
O23 -0.00172 0.00193 -0.00455
O24 0.00212 -0.00281 0.01078
O25 -0.00184 0.00614 0.00230
O26 -0.00029 0.00095 0.00148
P1 -0.01440 -0.04639 0.02317
P2 -0.00081 0.00359 0.02731
V1 0.09215 -0.54104 0.06270
V2 0.00190 -0.00736 0.00423
Se1 0.00139 0.00250 -0.01188
Se2 0.00577 0.01540 -0.01926
Se3 0.00209 0.00412 -0.01088
Se4 -0.00061 0.00874 0.00609
Yb1 0.00000 -0.00552 -0.00897
Yb2 0.00096 0.00698 -0.00278

O5 moved by -0.00194 -0.00482 0.01407; energy -72403.229334
N1 -0.00333 0.01088 0.00444
N2 0.00072 -0.00330 -0.00329
O1 0.01082 -0.00614 0.00584
O2 0.00204 -0.00392 -0.00242
O3 -0.00307 0.02047 -0.00802
O4 0.00069 -0.00742 -0.00170
O5 -0.03447 0.25387 -0.10020
O6 0.01430 0.01307 0.00866
O7 -0.02164 -0.02266 0.03028
O8 -0.00270 -0.01753 0.00134
O9 -0.00050 0.00395 -0.00901
O10 -0.00767 0.00639 -0.01559
O11 -0.00169 -0.00373 0.01054
O12 -0.00205 -0.01714 0.00941
O13 -0.00131 -0.00830 -0.00174
O14 -0.00132 -0.00043 0.00163
O15 -0.00078 0.00085 0.00111
O16 -0.00009 0.00180 -0.00094
O17 0.00124 -0.00192 0.00116
O18 -0.00098 -0.00041 -0.00004
O19 0.00079 -0.00250 -0.00150
O20 0.00039 0.00057 0.00076
O21 0.00004 0.00161 0.00230
O22 -0.00060 0.00348 -0.00092
O23 0.00018 0.00112 -0.00060
O24 0.00143 -0.00213 0.00430
O25 -0.00112 0.00361 0.00175
O26 -0.00017 0.00048 0.00130
P1 0.00282 -0.02102 0.00872
P2 0.00006 -0.00192 0.00687
V1 0.03593 -0.20902 0.05902
V2 -0.00009 -0.00575 -0.00217
Se1 0.00136 0.00261 -0.00793
Se2 -0.00221 0.00623 -0.00411
Se3 0.01178 0.00587 -0.00695
Se4 0.00006 0.00093 0.00109
Yb1 0.00095 -0.00530 0.01057
Yb2 0.00014 0.00276 -0.00398

O5 moved by 0.00194 0.00482 -0.01407; energy -72403.229324
N1 0.00436 -0.00874 -0.00414
N2 0.00234 0.00106 0.00131
O1 -0.01138 0.00476 -0.00747
O2 -0.00272 0.00353 0.00191
O3 0.00404 -0.02036 0.00612
O4 0.00105 0.00551 0.00100
O5 0.03303 -0.25237 0.10222
O6 -0.01586 -0.01617 -0.00975
O7 0.02223 0.02079 -0.03035
O8 0.00255 0.01756 -0.00153
O9 0.00036 0.00002 0.00821
O10 0.00643 -0.00620 0.01437
O11 0.00153 0.00252 -0.01014
O12 0.00326 0.01718 -0.00968
O13 0.00103 0.00694 0.00266
O14 0.00235 0.00221 -0.00244
O15 -0.00073 -0.00009 -0.00054
O16 -0.00142 0.00145 0.00121
O17 -0.00237 0.00162 -0.00236
O18 0.00039 0.00119 -0.00083
O19 0.00153 0.00359 0.00046
O20 -0.00056 0.00212 -0.00033
O21 -0.00046 -0.00081 -0.00103
O22 -0.00082 -0.00063 -0.00005
O23 0.00028 -0.00035 0.00043
O24 -0.00111 0.00228 -0.00557
O25 0.00052 -0.00227 -0.00142
O26 -0.00128 -0.00063 -0.00105
P1 -0.00009 0.01967 -0.00498
P2 0.00032 -0.00416 -0.00619
V1 -0.03380 0.20955 -0.05743
V2 0.00053 -0.00070 0.00573
Se1 -0.00061 -0.00279 0.00697
Se2 -0.00128 -0.00611 0.00337
Se3 -0.01241 -0.00329 0.00745
Se4 -0.00052 -0.00281 0.00111
Yb1 -0.00074 0.00762 -0.01165
Yb2 0.00002 -0.00268 0.00434

O6 moved by 0.01500 0.00000 0.00000; energy -72403.229755
N1 0.00154 0.00406 0.00089
N2 0.00114 -0.00037 0.00092
O1 0.00083 0.00004 -0.00157
O2 0.00300 -0.00040 -0.00068
O3 0.03594 0.04611 -0.02814
O4 0.00094 -0.00057 0.00006
O5 0.01518 -0.01559 0.01316
O6 -0.11458 -0.11279 -0.02377
O7 0.00150 -0.00054 -0.00177
O8 0.00084 -0.00849 -0.00269
O9 -0.00136 0.00156 0.00448
O10 0.00355 -0.02027 0.01355
O11 0.00120 0.00369 -0.00508
O12 0.00238 0.00012 -0.00037
O13 -0.00145 -0.00072 0.00006
O14 0.00153 0.00152 -0.00083
O15 -0.00090 0.00008 -0.00079
O16 -0.00122 0.00160 0.00071
O17 -0.00146 0.00158 -0.00070
O18 -0.00088 0.00073 0.00045
O19 0.00139 0.00152 0.00050
O20 0.00046 0.00210 0.00130
O21 -0.00014 0.00009 0.00068
O22 -0.01363 0.00465 0.00037
O23 0.00055 0.00026 0.00046
O24 0.00007 0.00031 -0.00074
O25 -0.00022 0.00041 -0.00001
O26 -0.00028 -0.00034 -0.00057
P1 0.07457 0.06279 -0.00201
P2 0.00041 -0.00369 -0.00237
V1 -0.02634 0.01303 0.02153
V2 -0.00008 -0.00359 0.00181
Se1 -0.00050 -0.00170 0.00333
Se2 -0.00129 -0.00061 -0.00111
Se3 -0.00020 0.00095 -0.00032
Se4 0.00027 -0.00483 -0.00088
Yb1 0.01701 0.02765 0.01174
Yb2 0.00021 -0.00034 -0.00164

O6 moved by -0.01500 0.00000 0.00000; energy -72403.229781
N1 -0.00058 -0.00195 -0.00058
N2 0.00198 -0.00188 -0.00292
O1 -0.00159 -0.00131 -0.00013
O2 -0.00366 0.00000 0.00015
O3 -0.03550 -0.04684 0.02655
O4 0.00071 -0.00121 -0.00072
O5 -0.01576 0.01346 -0.01333
O6 0.11191 0.10577 0.02175
O7 -0.00055 -0.00069 0.00098
O8 -0.00115 0.00838 0.00251
O9 0.00129 0.00234 -0.00533
O10 -0.00512 0.02038 -0.01486
O11 -0.00136 -0.00485 0.00543
O12 -0.00124 -0.00045 0.00015
O13 0.00118 -0.00072 0.00083
O14 -0.00050 0.00026 0.00003
O15 -0.00065 0.00067 0.00140
O16 -0.00029 0.00165 -0.00044
O17 0.00032 -0.00183 -0.00048
O18 0.00026 0.00006 -0.00132
O19 0.00093 -0.00047 -0.00153
O20 -0.00061 0.00063 -0.00081
O21 -0.00028 0.00071 0.00059
O22 0.01216 -0.00141 -0.00119
O23 -0.00008 0.00052 -0.00062
O24 0.00025 -0.00017 -0.00047
O25 -0.00038 0.00096 0.00035
O26 -0.00119 0.00018 0.00080
P1 -0.07000 -0.06038 0.00549
P2 -0.00003 -0.00243 0.00316
V1 0.02742 -0.00833 -0.01646
V2 0.00051 -0.00292 0.00172
Se1 0.00125 0.00148 -0.00425
Se2 -0.00207 0.00078 0.00019
Se3 -0.00044 0.00162 0.00076
Se4 -0.00061 0.00277 0.00298
Yb1 -0.01654 -0.02527 -0.01235
Yb2 0.00000 0.00052 0.00195

O6 moved by -0.00188 0.01488 0.00001; energy -72403.224837
N1 -0.00770 -0.01057 -0.00026
N2 0.00038 0.00440 0.00123
O1 -0.00507 0.00042 -0.00670
O2 0.00193 0.01097 0.00303
O3 0.03124 0.02446 -0.02210
O4 0.00027 0.00238 -0.00064
O5 0.00696 -0.02923 0.00437
O6 -0.09028 -0.77695 -0.02080
O7 0.00153 -0.00022 -0.00651
O8 -0.00347 0.01760 0.00631
O9 -0.00318 0.00178 0.02020
O10 -0.02602 0.04142 -0.03099
O11 0.00661 0.01203 -0.02202
O12 -0.00041 0.00829 -0.00476
O13 0.00316 0.00546 0.00060
O14 0.00488 0.00488 -0.00390
O15 0.00045 -0.00165 -0.00181
O16 -0.00294 0.00168 0.00366
O17 -0.00518 0.00933 -0.00024
O18 -0.00251 0.00118 0.00278
O19 0.00256 0.00638 0.00559
O20 0.00087 0.00861 0.00910
O21 -0.00052 -0.00384 -0.00062
O22 -0.00892 0.05728 0.03127
O23 0.00162 -0.00021 0.00244
O24 0.00049 0.00153 -0.00152
O25 0.00011 -0.00034 -0.00111
O26 -0.00021 -0.00161 -0.00071
P1 0.05792 0.57955 -0.01344
P2 0.00133 -0.00604 -0.01592
V1 0.01313 0.03110 0.04328
V2 -0.00168 -0.00697 0.00240
Se1 -0.00173 -0.00836 0.01820
Se2 -0.00228 -0.00985 0.00064
Se3 -0.00113 -0.00164 0.00468
Se4 0.01406 -0.02873 -0.01169
Yb1 0.01668 0.05276 0.01646
Yb2 -0.00297 0.00271 -0.01051

O6 moved by 0.00188 -0.01488 -0.00001; energy -72403.224571
N1 0.00852 0.01269 0.00060
N2 0.00273 -0.00682 -0.00335
O1 0.00426 -0.00168 0.00492
O2 -0.00252 -0.01121 -0.00352
O3 -0.03061 -0.02442 0.02024
O4 0.00135 -0.00410 0.00001
O5 -0.00808 0.02755 -0.00517
O6 0.09841 0.83728 0.01598
O7 -0.00053 -0.00099 0.00572
O8 0.00301 -0.01751 -0.00637
O9 0.00305 0.00208 -0.02087
O10 0.02536 -0.04268 0.03060
O11 -0.00667 -0.01308 0.02219
O12 0.00159 -0.00857 0.00455
O13 -0.00342 -0.00687 0.00029
O14 -0.00382 -0.00309 0.00307
O15 -0.00204 0.00244 0.00251
O16 0.00142 0.00157 -0.00337
O17 0.00403 -0.00960 -0.00097
O18 0.00197 -0.00034 -0.00368
O19 -0.00024 -0.00528 -0.00659
O20 -0.00104 -0.00596 -0.00874
O21 0.00011 0.00476 0.00193
O22 0.00750 -0.05548 -0.03301
O23 -0.00114 0.00097 -0.00259
O24 -0.00016 -0.00135 0.00032
O25 -0.00069 0.00165 0.00144
O26 -0.00124 0.00147 0.00101
P1 -0.06626 -0.64606 0.01855
P2 -0.00094 -0.00009 0.01662
V1 -0.01258 -0.02684 -0.03838
V2 0.00210 0.00055 0.00116
Se1 0.00246 0.00820 -0.01906
Se2 -0.00106 0.00994 -0.00162
Se3 0.00052 0.00415 -0.00421
Se4 -0.01464 0.02685 0.01388
Yb1 -0.01390 -0.04737 -0.01498
Yb2 0.00320 -0.00273 0.01086

O6 moved by -0.00194 -0.00482 0.01407; energy -72403.229308
N1 -0.00024 0.00352 -0.00024
N2 0.00679 -0.00868 -0.00609
O1 0.00358 -0.00285 0.00565
O2 0.00066 -0.00109 -0.00020
O3 -0.01585 -0.02266 -0.00659
O4 0.00170 -0.00363 0.00053
O5 0.00689 0.00159 0.00371
O6 0.02777 0.26041 -0.09286
O7 -0.00094 -0.00137 0.00422
O8 0.00007 -0.00020 -0.00231
O9 0.00024 0.00370 0.00059
O10 0.01709 -0.03051 0.00225
O11 -0.00248 -0.00689 0.00198
O12 0.00073 -0.00764 0.00466
O13 -0.00007 -0.00132 0.00026
O14 -0.00102 -0.00035 0.00123
O15 -0.00510 0.00217 0.00876
O16 -0.00165 0.00121 0.00219
O17 0.00079 -0.00033 0.00174
O18 -0.00216 -0.00023 -0.00121
O19 0.00133 0.00106 0.00197
O20 0.00039 0.00319 0.00230
O21 -0.00047 0.00557 0.00373
O22 -0.00380 0.03509 0.00381
O23 0.00148 0.00006 0.00171
O24 0.00085 -0.00105 0.00611
O25 -0.00073 0.00208 0.00160
O26 -0.00184 0.00059 0.00163
P1 -0.03673 -0.23845 0.08016
P2 0.00087 -0.00321 -0.00396
V1 -0.00730 -0.00136 -0.01893
V2 -0.00086 -0.00454 -0.00455
Se1 0.00177 0.00422 -0.00570
Se2 -0.00165 0.00475 -0.00747
Se3 -0.00082 0.00589 -0.00618
Se4 0.00596 -0.00478 0.00094
Yb1 0.00560 0.00773 0.02115
Yb2 -0.00084 -0.00169 -0.00659

O6 moved by 0.00194 0.00482 -0.01407; energy -72403.229294
N1 0.00119 -0.00141 0.00054
N2 -0.00380 0.00650 0.00406
O1 -0.00437 0.00154 -0.00733
O2 -0.00131 0.00068 -0.00033
O3 0.01645 0.02245 0.00433
O4 -0.00005 0.00185 -0.00119
O5 -0.00760 -0.00354 -0.00427
O6 -0.02894 -0.25823 0.09610
O7 0.00192 0.00015 -0.00502
O8 -0.00032 -0.00005 0.00208
O9 -0.00029 0.00021 -0.00151
O10 -0.01780 0.02978 -0.00354
O11 0.00232 0.00571 -0.00154
O12 0.00043 0.00731 -0.00487
O13 -0.00018 -0.00015 0.00063
O14 0.00203 0.00212 -0.00202
O15 0.00365 -0.00142 -0.00843
O16 0.00015 0.00205 -0.00193
O17 -0.00192 0.00005 -0.00293
O18 0.00155 0.00101 0.00034
O19 0.00098 -0.00003 -0.00301
O20 -0.00055 -0.00048 -0.00182
O21 0.00006 -0.00484 -0.00248
O22 0.00235 -0.03204 -0.00466
O23 -0.00101 0.00072 -0.00188
O24 -0.00053 0.00119 -0.00733
O25 0.00013 -0.00071 -0.00126
O26 0.00042 -0.00073 -0.00137
P1 0.03910 0.23322 -0.07976
P2 -0.00049 -0.00289 0.00480
V1 0.00810 0.00591 0.02384
V2 0.00129 -0.00196 0.00808
Se1 -0.00102 -0.00442 0.00471
Se2 -0.00170 -0.00456 0.00655
Se3 0.00016 -0.00332 0.00662
Se4 -0.00631 0.00275 0.00122
Yb1 -0.00515 -0.00627 -0.02240
Yb2 0.00106 0.00189 0.00692

O7 moved by 0.01500 0.00000 0.00000; energy -72403.227766
N1 0.00076 -0.00268 -0.00094
N2 0.00374 -0.00016 0.00133
O1 0.12826 -0.01817 0.05158
O2 -0.00065 0.00088 0.00059
O3 0.02410 -0.00126 -0.01160
O4 -0.01368 0.04007 0.01399
O5 0.00104 0.01425 -0.01843
O6 0.00036 -0.00032 -0.00152
O7 -0.37603 -0.13730 0.09865
O8 -0.00028 0.00259 0.00008
O9 -0.00100 0.00315 0.00208
O10 0.00236 0.00132 0.00641
O11 0.00022 -0.00012 -0.00164
O12 -0.00016 -0.03063 -0.00261
O13 0.00042 0.00102 0.00118
O14 0.00068 0.00082 -0.00084
O15 -0.00125 0.00105 -0.00083
O16 -0.00072 0.00182 0.00050
O17 -0.00024 -0.00069 -0.00099
O18 0.00030 0.00072 -0.00159
O19 0.00144 0.00242 -0.00021
O20 -0.00059 0.00140 -0.00115
O21 -0.00034 -0.00004 -0.00141
O22 0.00240 -0.00041 -0.00586
O23 -0.00091 -0.00079 -0.00053
O24 0.00207 -0.00292 -0.00030
O25 0.00377 0.00034 0.00274
O26 -0.00175 -0.00040 -0.00056
P1 -0.00917 -0.00326 0.00506
P2 0.00011 -0.00487 -0.00213
V1 -0.05023 0.00913 -0.00614
V2 0.00072 -0.00233 0.00265
Se1 0.00005 0.00084 0.00119
Se2 0.02475 0.00261 -0.01011
Se3 0.25687 0.12991 -0.12717
Se4 -0.00112 0.00150 0.00315
Yb1 0.00336 -0.00613 0.00034
Yb2 0.00035 -0.00339 0.00498

O7 moved by -0.01500 0.00000 0.00000; energy -72403.227607
N1 0.00023 0.00468 0.00120
N2 -0.00063 -0.00219 -0.00339
O1 -0.13005 0.01680 -0.05355
O2 -0.00006 -0.00131 -0.00112
O3 -0.02280 0.00148 0.00961
O4 0.01571 -0.04203 -0.01466
O5 -0.00226 -0.01564 0.01763
O6 -0.00169 -0.00266 0.00045
O7 0.40577 0.15061 -0.10704
O8 0.00004 -0.00274 -0.00029
O9 0.00093 0.00076 -0.00283
O10 -0.00376 -0.00140 -0.00749
O11 -0.00038 -0.00108 0.00193
O12 0.00110 0.03009 0.00241
O13 -0.00067 -0.00246 -0.00028
O14 0.00034 0.00096 0.00003
O15 -0.00034 -0.00031 0.00143
O16 -0.00082 0.00140 -0.00021
O17 -0.00089 0.00039 -0.00024
O18 -0.00092 0.00010 0.00064
O19 0.00086 -0.00144 -0.00079
O20 0.00045 0.00126 0.00157
O21 -0.00007 0.00091 0.00265
O22 -0.00380 0.00318 0.00479
O23 0.00137 0.00145 0.00030
O24 -0.00194 0.00316 -0.00092
O25 -0.00432 0.00093 -0.00234
O26 0.00028 0.00024 0.00080
P1 0.01178 0.00194 -0.00113
P2 0.00024 -0.00113 0.00284
V1 0.05132 -0.00427 0.00958
V2 -0.00021 -0.00399 0.00097
Se1 0.00067 -0.00104 -0.00208
Se2 -0.02811 -0.00274 0.00905
Se3 -0.28548 -0.14185 0.13693
Se4 0.00061 -0.00334 -0.00092
Yb1 -0.00263 0.00768 -0.00118
Yb2 0.00010 0.00360 -0.00440

O7 moved by -0.00188 0.01488 0.00001; energy -72403.229684
N1 0.00108 -0.00209 -0.00086
N2 0.00169 0.00057 0.00025
O1 -0.00448 -0.01502 0.00532
O2 -0.00090 0.00115 0.00050
O3 0.00674 -0.00046 -0.00483
O4 0.02298 0.02263 -0.00337
O5 0.01282 0.00246 -0.01740
O6 -0.00071 -0.00123 -0.00104
O7 -0.09229 -0.13638 0.01846
O8 -0.00040 0.00218 0.00024
O9 -0.00013 0.00405 -0.00096
O10 -0.00032 -0.00328 0.00012
O11 -0.00018 -0.00066 0.00103
O12 -0.01101 0.01356 0.01589
O13 0.00016 0.00046 0.00101
O14 0.00024 0.00059 0.00037
O15 -0.00053 -0.00021 -0.00016
O16 -0.00031 0.00285 0.00007
O17 0.00011 -0.00001 0.00034
O18 0.00047 0.00095 -0.00106
O19 0.00170 0.00514 -0.00031
O20 -0.00038 0.00221 0.00018
O21 -0.00028 -0.00008 -0.00079
O22 0.00018 0.00092 -0.00256
O23 0.00136 0.00643 0.00416
O24 -0.00433 0.00925 -0.00729
O25 0.00139 0.00027 0.00126
O26 -0.00114 -0.00061 -0.00042
P1 -0.00115 -0.00150 0.00423
P2 0.00134 -0.01084 0.00031
V1 -0.01703 0.03640 0.00876
V2 -0.00279 -0.00343 -0.00098
Se1 0.00063 0.00122 -0.00170
Se2 0.00294 -0.01212 -0.00044
Se3 0.08241 0.08219 -0.02545
Se4 -0.00065 -0.00092 0.00084
Yb1 0.00075 -0.00294 0.00106
Yb2 0.00002 -0.00374 0.00517

O7 moved by 0.00188 -0.01488 -0.00001; energy -72403.229705
N1 -0.00010 0.00417 0.00114
N2 0.00144 -0.00292 -0.00231
O1 0.00407 0.01359 -0.00690
O2 0.00022 -0.00161 -0.00104
O3 -0.00587 0.00059 0.00297
O4 -0.02206 -0.02515 0.00264
O5 -0.01345 -0.00440 0.01668
O6 -0.00060 -0.00174 0.00003
O7 0.09490 0.13531 -0.02038
O8 0.00017 -0.00239 -0.00046
O9 0.00010 -0.00013 0.00005
O10 -0.00093 0.00330 -0.00136
O11 0.00001 -0.00057 -0.00062
O12 0.01247 -0.01425 -0.01644
O13 -0.00043 -0.00194 -0.00011
O14 0.00077 0.00117 -0.00114
O15 -0.00107 0.00095 0.00078
O16 -0.00122 0.00040 0.00017
O17 -0.00123 -0.00029 -0.00152
O18 -0.00109 -0.00012 0.00013
O19 0.00059 -0.00413 -0.00071
O20 0.00025 0.00047 0.00028
O21 -0.00013 0.00096 0.00204
O22 -0.00163 0.00193 0.00161
O23 -0.00087 -0.00552 -0.00420
O24 0.00466 -0.00939 0.00607
O25 -0.00200 0.00103 -0.00094
O26 -0.00033 0.00044 0.00068
P1 0.00391 0.00016 -0.00047
P2 -0.00096 0.00471 0.00055
V1 0.01733 -0.03169 -0.00316
V2 0.00321 -0.00298 0.00452
Se1 0.00012 -0.00139 0.00070
Se2 -0.00629 0.01222 -0.00042
Se3 -0.08439 -0.07848 0.02640
Se4 0.00017 -0.00101 0.00131
Yb1 -0.00015 0.00476 -0.00191
Yb2 0.00043 0.00397 -0.00469

O7 moved by -0.00194 -0.00482 0.01407; energy -72403.228924
N1 0.00018 0.00584 0.00151
N2 -0.00096 -0.00165 -0.00405
O1 -0.05455 0.02703 -0.05997
O2 0.00028 -0.00177 -0.00133
O3 -0.02249 0.00184 0.01534
O4 0.01631 -0.03037 -0.02113
O5 -0.01607 -0.02506 0.02927
O6 -0.00208 -0.00762 0.00220
O7 0.19541 0.09979 -0.17863
O8 0.00014 -0.00395 -0.00025
O9 0.00153 0.00036 -0.00658
O10 0.00551 0.00112 0.02183
O11 -0.00102 -0.00221 0.00548
O12 0.00100 0.03003 -0.00848
O13 -0.00114 -0.00307 -0.00060
O14 -0.00056 0.00070 0.00133
O15 -0.00023 -0.00079 0.00206
O16 0.00050 0.00267 -0.00191
O17 0.00046 0.00158 0.00243
O18 -0.00115 0.00074 0.00237
O19 0.00068 -0.00120 -0.00096
O20 0.00129 0.00247 0.00426
O21 -0.00006 0.00057 0.00302
O22 -0.00436 0.00632 0.01395
O23 -0.00029 0.00285 -0.00136
O24 0.00008 -0.01325 -0.00201
O25 0.00038 0.01165 0.00668
O26 0.00047 -0.00011 0.00142
P1 0.00576 0.01212 -0.01719
P2 0.00018 -0.00337 0.00799
V1 0.04278 -0.02393 0.05240
V2 0.00008 -0.01185 -0.00124
Se1 0.00132 0.00021 -0.00551
Se2 -0.02165 0.00009 0.02051
Se3 -0.14631 -0.08775 0.13533
Se4 0.00180 -0.01008 -0.00603
Yb1 -0.00295 0.01387 -0.00169
Yb2 -0.00027 0.00620 -0.01048

O7 moved by 0.00194 0.00482 -0.01407; energy -72403.228912
N1 0.00083 -0.00395 -0.00129
N2 0.00413 -0.00066 0.00205
O1 0.05695 -0.02856 0.05953
O2 -0.00101 0.00139 0.00083
O3 0.02391 -0.00178 -0.01790
O4 -0.01453 0.02929 0.02051
O5 0.01576 0.02458 -0.03090
O6 0.00081 0.00485 -0.00329
O7 -0.19090 -0.09821 0.18331
O8 -0.00038 0.00390 0.00004
O9 -0.00162 0.00356 0.00589
O10 -0.00731 -0.00126 -0.02411
O11 0.00087 0.00104 -0.00523
O12 0.00001 -0.03061 0.00865
O13 0.00091 0.00169 0.00153
O14 0.00161 0.00109 -0.00218
O15 -0.00138 0.00154 -0.00148
O16 -0.00205 0.00054 0.00219
O17 -0.00163 -0.00192 -0.00372
O18 0.00055 0.00007 -0.00339
O19 0.00161 0.00219 -0.00008
O20 -0.00147 0.00016 -0.00394
O21 -0.00035 0.00029 -0.00185
O22 0.00297 -0.00364 -0.01539
O23 0.00075 -0.00219 0.00113
O24 0.00014 0.01344 0.00065
O25 -0.00088 -0.01048 -0.00641
O26 -0.00197 -0.00006 -0.00120
P1 -0.00296 -0.01387 0.02163
P2 0.00016 -0.00261 -0.00732
V1 -0.03956 0.02903 -0.05280
V2 0.00045 0.00566 0.00500
Se1 -0.00060 -0.00044 0.00467
Se2 0.01872 -0.00034 -0.02165
Se3 0.13532 0.08642 -0.13406
Se4 -0.00235 0.00847 0.00842
Yb1 0.00373 -0.01255 0.00080
Yb2 0.00074 -0.00608 0.01132

O8 moved by 0.01500 0.00000 0.00000; energy -72403.228799
N1 0.19667 -0.00160 -0.00883
N2 0.00152 -0.00104 -0.00093
O1 -0.00019 -0.00085 -0.00066
O2 0.01913 -0.11370 -0.04273
O3 0.00026 -0.00014 -0.00069
O4 0.00101 -0.00181 -0.00063
O5 0.00266 0.00364 -0.00102
O6 0.00036 -0.00468 -0.00127
O7 0.00031 -0.00094 -0.00023
O8 -0.24247 0.00143 0.02163
O9 0.00439 0.00263 0.00556
O10 -0.00021 -0.00010 -0.00022
O11 0.00771 -0.00240 0.00622
O12 0.00166 -0.00137 -0.00024
O13 0.00517 0.11521 0.02458
O14 0.00008 0.00054 -0.00039
O15 -0.00072 0.00039 0.00028
O16 -0.00121 0.00154 0.00052
O17 -0.00005 -0.00102 -0.00001
O18 -0.00016 0.00047 -0.00058
O19 0.00114 0.00110 0.00000
O20 -0.00010 0.00131 -0.00003
O21 -0.00021 0.00036 0.00056
O22 -0.00072 0.00138 -0.00056
O23 0.00060 -0.00006 0.00065
O24 0.00015 0.00042 -0.00045
O25 -0.00026 0.00058 0.00019
O26 -0.00077 -0.00006 0.00008
P1 0.00149 0.00011 0.00185
P2 0.00105 -0.00313 -0.00273
V1 -0.00044 0.00294 0.00141
V2 -0.00030 -0.00303 0.00110
Se1 0.00137 0.00104 -0.00283
Se2 -0.00436 0.00024 -0.00075
Se3 -0.00031 0.00200 0.00040
Se4 -0.00043 -0.00101 0.00176
Yb1 0.00610 -0.00025 -0.00151
Yb2 0.00004 -0.00011 0.00044

O8 moved by -0.01500 0.00000 0.00000; energy -72403.228808
N1 -0.19564 0.00160 0.00865
N2 0.00154 -0.00120 -0.00105
O1 -0.00057 -0.00047 -0.00101
O2 -0.01934 0.11544 0.04314
O3 0.00069 0.00022 -0.00124
O4 0.00067 -0.00005 -0.00005
O5 -0.00340 -0.00588 0.00051
O6 -0.00160 0.00159 0.00021
O7 0.00064 -0.00032 -0.00053
O8 0.24133 -0.00333 -0.02276
O9 -0.00438 0.00138 -0.00618
O10 -0.00101 0.00005 -0.00101
O11 -0.00797 0.00137 -0.00605
O12 -0.00049 0.00091 0.00004
O13 -0.00609 -0.11499 -0.02358
O14 0.00096 0.00126 -0.00040
O15 -0.00079 0.00036 0.00029
O16 -0.00031 0.00173 -0.00025
O17 -0.00109 0.00074 -0.00120
O18 -0.00044 0.00031 -0.00029
O19 0.00118 -0.00001 -0.00104
O20 -0.00007 0.00137 0.00047
O21 -0.00021 0.00043 0.00070
O22 -0.00067 0.00141 -0.00045
O23 -0.00014 0.00084 -0.00081
O24 0.00017 -0.00029 -0.00083
O25 -0.00034 0.00077 0.00015
O26 -0.00069 -0.00010 0.00016
P1 0.00115 -0.00128 0.00198
P2 -0.00066 -0.00302 0.00347
V1 0.00119 0.00201 0.00335
V2 0.00073 -0.00345 0.00244
Se1 -0.00064 -0.00126 0.00190
Se2 0.00100 0.00007 -0.00008
Se3 -0.00034 0.00067 0.00004
Se4 -0.00005 -0.00081 0.00040
Yb1 -0.00452 0.00172 0.00094
Yb2 0.00016 0.00022 -0.00004

O8 moved by -0.00188 0.01488 0.00001; energy -72403.225610
N1 -0.02790 0.44707 0.09222
N2 0.00110 -0.00339 -0.00281
O1 -0.00340 0.00206 -0.00436
O2 -0.08384 0.09005 0.05356
O3 0.00094 0.00272 -0.00117
O4 -0.00190 0.00695 0.00299
O5 0.00718 0.02508 -0.00846
O6 -0.00906 0.01537 0.00393
O7 0.00317 0.00206 -0.00331
O8 0.03346 -0.67955 -0.16488
O9 -0.00597 -0.00381 -0.00958
O10 -0.00120 0.00380 -0.00155
O11 0.00143 -0.00636 0.00200
O12 0.00020 0.01004 -0.00014
O13 0.08051 0.09420 0.02453
O14 0.00004 -0.00047 0.00026
O15 -0.00100 0.00102 0.00100
O16 -0.00078 0.00101 -0.00090
O17 -0.00026 -0.00128 -0.00057
O18 -0.00047 0.00103 -0.00091
O19 0.00075 -0.00288 -0.00117
O20 0.00000 0.00142 -0.00028
O21 0.00002 0.00182 0.00196
O22 -0.00141 0.00540 0.00232
O23 0.00017 0.00025 -0.00102
O24 0.00139 0.00264 0.00446
O25 -0.00048 0.00092 0.00034
O26 -0.00020 0.00057 0.00111
P1 -0.00005 -0.01349 0.00035
P2 -0.00011 0.00112 0.00640
V1 0.00265 -0.01838 0.00964
V2 0.00078 -0.00275 0.00217
Se1 -0.00009 0.00196 -0.00458
Se2 -0.00004 -0.01091 -0.01030
Se3 -0.00014 -0.00786 0.00016
Se4 0.00077 -0.00391 0.00349
Yb1 0.00359 0.03578 0.00661
Yb2 0.00011 0.00072 -0.00352

O8 moved by 0.00188 -0.01488 -0.00001; energy -72403.225926
N1 0.02739 -0.38894 -0.07551
N2 0.00197 0.00107 0.00076
O1 0.00258 -0.00331 0.00261
O2 0.08046 -0.08665 -0.05148
O3 0.00007 -0.00251 -0.00082
O4 0.00351 -0.00861 -0.00360
O5 -0.00825 -0.02689 0.00800
O6 0.00795 -0.01841 -0.00507
O7 -0.00216 -0.00324 0.00250
O8 -0.03217 0.61643 0.14440
O9 0.00581 0.00765 0.00853
O10 -0.00007 -0.00373 0.00026
O11 -0.00148 0.00503 -0.00137
O12 0.00095 -0.01021 -0.00007
O13 -0.07818 -0.09228 -0.02235
O14 0.00095 0.00219 -0.00100
O15 -0.00054 -0.00025 -0.00040
O16 -0.00074 0.00221 0.00117
O17 -0.00083 0.00092 -0.00060
O18 -0.00014 -0.00023 0.00000
O19 0.00155 0.00385 0.00011
O20 -0.00016 0.00124 0.00070
O21 -0.00044 -0.00097 -0.00066
O22 0.00000 -0.00252 -0.00328
O23 0.00030 0.00051 0.00085
O24 -0.00105 -0.00244 -0.00557
O25 -0.00013 0.00044 0.00002
O26 -0.00125 -0.00070 -0.00083
P1 0.00270 0.01180 0.00348
P2 0.00049 -0.00713 -0.00550
V1 -0.00176 0.02264 -0.00466
V2 -0.00034 -0.00369 0.00131
Se1 0.00084 -0.00207 0.00338
Se2 -0.00329 0.01084 0.00915
Se3 -0.00049 0.01030 0.00026
Se4 -0.00123 0.00204 -0.00124
Yb1 -0.00297 -0.03380 -0.00734
Yb2 0.00013 -0.00056 0.00384

O8 moved by -0.00194 -0.00482 0.01407; energy -72403.229983
N1 -0.03328 -0.05547 0.11462
N2 0.00148 -0.00156 -0.00134
O1 0.00052 -0.00129 0.00029
O2 -0.00629 0.04058 -0.03183
O3 0.00110 -0.00003 -0.00171
O4 0.00136 -0.00253 -0.00071
O5 -0.00663 -0.01567 0.00169
O6 -0.00050 -0.00073 -0.00243
O7 -0.00018 -0.00108 0.00052
O8 0.05113 0.06798 -0.05998
O9 0.00510 0.00332 0.00802
O10 -0.00143 -0.00019 -0.00155
O11 0.00319 -0.00291 0.00714
O12 -0.00015 -0.00224 0.00094
O13 -0.01610 -0.03566 -0.04775
O14 -0.00048 -0.00061 0.00174
O15 -0.00081 0.00057 0.00034
O16 -0.00191 0.00066 0.00258
O17 0.00092 -0.00191 0.00094
O18 -0.00037 0.00026 -0.00052
O19 0.00117 0.00187 0.00097
O20 0.00000 0.00096 0.00026
O21 -0.00018 0.00078 0.00085
O22 -0.00043 0.00076 -0.00140
O23 0.00147 -0.00078 0.00206
O24 -0.00010 -0.00082 -0.00125
O25 -0.00025 0.00040 0.00060
O26 -0.00070 0.00013 0.00020
P1 0.00108 -0.00066 0.00352
P2 0.00123 -0.00294 -0.00697
V1 0.00052 0.00842 0.00177
V2 -0.00026 -0.00167 -0.00315
Se1 0.00073 0.00282 -0.00667
Se2 -0.00116 0.00288 -0.00070
Se3 -0.00039 0.00331 -0.00062
Se4 -0.00048 0.00046 0.00154
Yb1 0.00107 -0.00660 0.01776
Yb2 0.00002 -0.00078 0.00022

O8 moved by 0.00194 0.00482 -0.01407; energy -72403.229988
N1 0.03444 0.05380 -0.11519
N2 0.00163 -0.00074 -0.00069
O1 -0.00130 -0.00002 -0.00199
O2 0.00588 -0.04140 0.03072
O3 -0.00013 0.00014 -0.00023
O4 0.00030 0.00070 0.00002
O5 0.00567 0.01341 -0.00222
O6 -0.00076 -0.00224 0.00141
O7 0.00115 -0.00017 -0.00131
O8 -0.05161 -0.06345 0.06056
O9 -0.00498 0.00063 -0.00876
O10 0.00020 0.00018 0.00030
O11 -0.00347 0.00175 -0.00686
O12 0.00132 0.00183 -0.00117
O13 0.01580 0.03386 0.04936
O14 0.00150 0.00241 -0.00257
O15 -0.00076 0.00016 0.00026
O16 0.00040 0.00260 -0.00231
O17 -0.00206 0.00164 -0.00213
O18 -0.00023 0.00056 -0.00040
O19 0.00114 -0.00080 -0.00198
O20 -0.00014 0.00173 0.00019
O21 -0.00023 0.00007 0.00038
O22 -0.00098 0.00206 0.00041
O23 -0.00100 0.00155 -0.00222
O24 0.00035 0.00095 -0.00008
O25 -0.00034 0.00093 -0.00027
O26 -0.00077 -0.00030 0.00005
P1 0.00158 -0.00065 0.00028
P2 -0.00087 -0.00322 0.00772
V1 0.00028 -0.00362 0.00307
V2 0.00069 -0.00479 0.00670
Se1 0.00003 -0.00301 0.00576
Se2 -0.00220 -0.00262 -0.00011
Se3 -0.00025 -0.00070 0.00108
Se4 0.00000 -0.00236 0.00060
Yb1 -0.00061 0.00819 -0.01873
Yb2 0.00035 0.00095 0.00031

O9 moved by 0.01500 0.00000 0.00000; energy -72403.229833
N1 -0.00858 0.00752 0.00306
N2 0.00153 -0.00105 -0.00097
O1 0.00083 0.00003 0.00042
O2 0.00605 0.00144 -0.00615
O3 0.00144 -0.00052 -0.00184
O4 0.00048 -0.00058 0.00007
O5 0.00468 -0.01240 -0.00392
O6 -0.00197 -0.00479 -0.00154
O7 -0.00048 -0.00085 0.00107
O8 0.00424 -0.00549 0.00397
O9 -0.10482 0.00596 0.12546
O10 -0.00103 -0.00053 -0.00122
O11 0.00188 0.00291 -0.00801
O12 0.00049 -0.00208 0.00062
O13 0.00395 -0.00075 0.00239
O14 0.00391 0.00152 -0.00238
O15 -0.00075 0.00041 0.00019
O16 0.04179 0.02104 -0.06253
O17 -0.00314 0.00139 -0.00405
O18 -0.00063 -0.00018 -0.00053
O19 -0.01351 0.00091 0.00111
O20 -0.00014 0.00016 -0.00205
O21 -0.00025 0.00035 0.00081
O22 -0.00008 -0.00031 -0.00244
O23 0.00580 -0.01278 0.02571
O24 0.00040 -0.00017 0.00057
O25 -0.00111 0.00460 0.00028
O26 -0.00074 -0.00011 -0.00003
P1 0.00078 0.00114 0.00437
P2 0.07140 -0.00147 -0.07167
V1 -0.00229 0.00896 0.00080
V2 -0.01885 -0.01380 0.01523
Se1 0.00007 -0.00339 0.00302
Se2 -0.00096 0.00062 -0.00237
Se3 0.00072 0.00088 -0.00096
Se4 -0.00010 0.00128 0.00325
Yb1 0.00937 -0.00150 -0.01988
Yb2 -0.00040 0.00161 0.00008

O9 moved by -0.01500 0.00000 0.00000; energy -72403.229838
N1 0.00938 -0.00542 -0.00278
N2 0.00154 -0.00122 -0.00104
O1 -0.00162 -0.00132 -0.00213
O2 -0.00661 -0.00180 0.00553
O3 -0.00045 0.00065 -0.00013
O4 0.00117 -0.00119 -0.00072
O5 -0.00546 0.01025 0.00330
O6 0.00067 0.00181 0.00051
O7 0.00145 -0.00038 -0.00185
O8 -0.00454 0.00530 -0.00429
O9 0.10380 -0.00163 -0.12388
O10 -0.00020 0.00053 -0.00004
O11 -0.00205 -0.00414 0.00844
O12 0.00066 0.00171 -0.00080
O13 -0.00415 -0.00072 -0.00147
O14 -0.00290 0.00026 0.00159
O15 -0.00078 0.00032 0.00039
O16 -0.04391 -0.01811 0.06394
O17 0.00205 -0.00168 0.00287
O18 0.00004 0.00099 -0.00040
O19 0.01577 -0.00005 -0.00254
O20 -0.00004 0.00254 0.00245
O21 -0.00016 0.00046 0.00044
O22 -0.00132 0.00313 0.00142
O23 -0.00569 0.01361 -0.02616
O24 -0.00009 0.00029 -0.00176
O25 0.00053 -0.00328 0.00005
O26 -0.00072 -0.00005 0.00028
P1 0.00187 -0.00252 -0.00053
P2 -0.06892 -0.00469 0.06958
V1 0.00306 -0.00421 0.00406
V2 0.01944 0.00731 -0.01165
Se1 0.00067 0.00322 -0.00399
Se2 -0.00239 -0.00040 0.00136
Se3 -0.00136 0.00167 0.00139
Se4 -0.00038 -0.00317 -0.00103
Yb1 -0.00912 0.00330 0.01912
Yb2 0.00072 -0.00135 0.00042

O9 moved by -0.00188 0.01488 0.00001; energy -72403.229965
N1 0.00476 0.01188 0.00134
N2 0.00152 -0.00340 -0.00252
O1 -0.00067 0.00258 -0.00215
O2 0.00193 -0.00207 -0.00298
O3 -0.00106 0.00094 0.00099
O4 -0.00163 0.00503 0.00128
O5 -0.00791 0.01105 0.00487
O6 -0.00086 -0.00125 0.00133
O7 0.00180 0.00166 -0.00134
O8 -0.00005 -0.00510 -0.00103
O9 0.01638 -0.08754 -0.03246
O10 0.00009 0.00090 0.00070
O11 -0.00061 -0.00165 0.00151
O12 0.00136 0.00734 -0.00184
O13 -0.00604 -0.00085 -0.00591
O14 0.00018 0.00176 -0.00297
O15 -0.00116 0.00189 0.00086
O16 0.00118 -0.01384 -0.00331
O17 -0.00162 -0.00156 -0.00259
O18 -0.00192 -0.00055 0.00187
O19 0.00530 0.01718 0.05280
O20 0.00111 -0.00104 0.00090
O21 -0.00017 0.00197 0.00175
O22 -0.00086 0.00222 0.00213
O23 -0.01750 0.00411 -0.03930
O24 0.00044 0.00340 -0.00170
O25 -0.00047 0.00245 -0.00003
O26 -0.00063 0.00100 0.00078
P1 0.00211 -0.00252 -0.00231
P2 -0.00404 0.07346 0.01305
V1 0.00281 -0.01140 0.00072
V2 0.01296 -0.00384 0.00860
Se1 -0.00045 -0.00253 0.00120
Se2 -0.00100 -0.01055 0.00301
Se3 -0.00068 -0.00705 0.00116
Se4 0.00092 0.00068 0.00050
Yb1 -0.00191 0.01245 0.00963
Yb2 -0.00362 -0.00720 -0.00856

O9 moved by 0.00188 -0.01488 -0.00001; energy -72403.229908
N1 -0.00380 -0.00971 -0.00110
N2 0.00155 0.00111 0.00049
O1 -0.00014 -0.00389 0.00045
O2 -0.00257 0.00165 0.00245
O3 0.00206 -0.00081 -0.00298
O4 0.00326 -0.00677 -0.00192
O5 0.00723 -0.01316 -0.00554
O6 -0.00042 -0.00169 -0.00237
O7 -0.00081 -0.00288 0.00056
O8 -0.00019 0.00486 0.00083
O9 -0.01742 0.09129 0.03515
O10 -0.00133 -0.00089 -0.00198
O11 0.00044 0.00043 -0.00109
O12 -0.00020 -0.00767 0.00163
O13 0.00572 -0.00058 0.00669
O14 0.00084 0.00002 0.00214
O15 -0.00037 -0.00114 -0.00028
O16 -0.00246 0.01728 0.00318
O17 0.00049 0.00127 0.00136
O18 0.00132 0.00134 -0.00278
O19 -0.00286 -0.01602 -0.05309
O20 -0.00127 0.00370 -0.00051
O21 -0.00024 -0.00114 -0.00048
O22 -0.00054 0.00059 -0.00315
O23 0.01809 -0.00326 0.03941
O24 -0.00012 -0.00325 0.00052
O25 -0.00015 -0.00107 0.00037
O26 -0.00082 -0.00115 -0.00052
P1 0.00053 0.00113 0.00619
P2 0.00500 -0.08001 -0.01698
V1 -0.00203 0.01613 0.00418
V2 -0.01250 -0.00272 -0.00485
Se1 0.00119 0.00231 -0.00216
Se2 -0.00235 0.01075 -0.00399
Se3 0.00004 0.00961 -0.00076
Se4 -0.00139 -0.00252 0.00174
Yb1 0.00230 -0.01052 -0.00988
Yb2 0.00391 0.00741 0.00902

O9 moved by -0.00194 -0.00482 0.01407; energy -72403.224819
N1 -0.00229 0.00456 0.00477
N2 0.00098 -0.00362 -0.00289
O1 -0.00402 -0.00072 -0.00633
O2 -0.00244 -0.00501 0.00034
O3 0.00016 0.00303 0.00053
O4 0.00183 -0.00321 -0.00294
O5 -0.00834 0.02008 -0.00333
O6 0.00417 0.01882 0.00754
O7 0.00253 -0.00149 -0.00630
O8 0.00458 -0.00541 0.00595
O9 0.13338 0.01168 -0.80938
O10 -0.00049 0.00293 0.00070
O11 -0.00713 -0.01573 0.04332
O12 0.00176 0.00339 -0.00411
O13 0.00412 -0.00824 0.00738
O14 -0.00818 -0.00691 0.01503
O15 -0.00134 0.00156 0.00150
O16 -0.04982 -0.01248 0.05689
O17 0.00993 -0.00503 0.01362
O18 -0.00064 0.00173 0.00301
O19 0.00602 0.03663 0.03742
O20 0.00218 0.00400 0.00875
O21 -0.00002 0.00301 0.00116
O22 -0.00333 0.01024 0.00938
O23 0.03653 -0.02821 0.06836
O24 -0.00144 0.00150 -0.00988
O25 0.00298 -0.01118 0.00019
O26 -0.00035 0.00088 0.00155
P1 0.00195 -0.01798 -0.00943
P2 -0.08638 -0.00862 0.55824
V1 0.00426 -0.01175 0.01237
V2 -0.02079 0.01712 -0.04440
Se1 0.00722 0.01878 -0.02718
Se2 -0.00201 0.00147 0.01514
Se3 -0.00051 0.00421 0.00693
Se4 0.00137 -0.00838 -0.01002
Yb1 -0.02191 0.00349 0.06504
Yb2 -0.00454 -0.01514 -0.00894

O9 moved by 0.00194 0.00482 -0.01407; energy -72403.225091
N1 0.00322 -0.00250 -0.00467
N2 0.00211 0.00138 0.00090
O1 0.00327 -0.00053 0.00463
O2 0.00183 0.00476 -0.00082
O3 0.00075 -0.00295 -0.00241
O4 -0.00018 0.00142 0.00228
O5 0.00749 -0.02205 0.00293
O6 -0.00559 -0.02213 -0.00862
O7 -0.00155 0.00028 0.00553
O8 -0.00491 0.00526 -0.00618
O9 -0.12564 -0.01078 0.75743
O10 -0.00069 -0.00296 -0.00190
O11 0.00700 0.01469 -0.04319
O12 -0.00061 -0.00377 0.00394
O13 -0.00447 0.00701 -0.00662
O14 0.00926 0.00873 -0.01585
O15 -0.00020 -0.00084 -0.00092
O16 0.04735 0.01586 -0.05595
O17 -0.01111 0.00483 -0.01488
O18 0.00007 -0.00089 -0.00398
O19 -0.00372 -0.03535 -0.03867
O20 -0.00235 -0.00130 -0.00837
O21 -0.00039 -0.00220 0.00006
O22 0.00192 -0.00745 -0.01040
O23 -0.03542 0.02837 -0.06703
O24 0.00171 -0.00138 0.00861
O25 -0.00355 0.01241 0.00011
O26 -0.00112 -0.00107 -0.00131
P1 0.00074 0.01684 0.01317
P2 0.07744 0.00647 -0.49996
V1 -0.00350 0.01636 -0.00769
V2 0.02110 -0.02360 0.04812
Se1 -0.00649 -0.01906 0.02628
Se2 -0.00132 -0.00116 -0.01611
Se3 -0.00013 -0.00167 -0.00642
Se4 -0.00187 0.00645 0.01224
Yb1 0.02464 -0.00290 -0.07389
Yb2 0.00492 0.01543 0.00958

O10 moved by 0.01500 0.00000 0.00000; energy -72403.227726
N1 0.00043 0.00138 0.00002
N2 0.00255 -0.00219 -0.00269
O1 0.03171 -0.01248 0.01242
O2 0.00000 -0.00113 -0.00097
O3 0.15106 -0.01348 -0.03038
O4 0.00099 -0.00291 -0.00369
O5 0.00139 0.02244 0.00037
O6 0.00394 -0.02712 0.01001
O7 0.00341 0.00002 0.00708
O8 0.00029 -0.00061 -0.00112
O9 -0.00045 0.00264 -0.00015
O10 -0.38405 0.08751 -0.24529
O11 -0.00054 -0.00153 0.00044
O12 0.01120 -0.02560 0.01654
O13 -0.00017 -0.00053 0.00003
O14 -0.00001 0.00089 0.00076
O15 -0.00159 0.00015 0.00174
O16 -0.00115 0.00179 0.00178
O17 -0.00030 0.00218 0.00201
O18 -0.00223 0.00034 0.00131
O19 0.00164 0.00121 0.00222
O20 0.00070 0.00396 0.00441
O21 -0.00050 0.00063 0.00247
O22 0.00611 0.00106 0.03475
O23 0.00105 0.00066 0.00125
O24 0.00005 -0.00193 0.00739
O25 -0.00083 0.00351 0.00186
O26 -0.00073 -0.00016 0.00088
P1 0.14369 -0.08906 0.12452
P2 0.00045 -0.00424 -0.00220
V1 0.01498 0.04866 0.07877
V2 -0.00087 -0.00740 -0.00417
Se1 0.00107 0.00054 -0.00173
Se2 0.00438 0.00654 -0.00923
Se3 -0.00035 0.01173 -0.00309
Se4 0.00791 -0.01417 -0.00667
Yb1 0.00738 0.00379 0.01012
Yb2 -0.00260 0.00294 -0.01179

O10 moved by -0.01500 0.00000 0.00000; energy -72403.227718
N1 0.00054 0.00064 0.00024
N2 0.00056 -0.00017 0.00059
O1 -0.03183 0.01102 -0.01371
O2 -0.00068 0.00068 0.00042
O3 -0.15174 0.01378 0.02780
O4 0.00071 0.00105 0.00292
O5 -0.00254 -0.02345 -0.00086
O6 -0.00474 0.02356 -0.01104
O7 -0.00270 -0.00136 -0.00789
O8 -0.00051 0.00044 0.00087
O9 0.00039 0.00131 -0.00070
O10 0.38816 -0.10084 0.25361
O11 0.00036 0.00030 -0.00005
O12 -0.00982 0.02462 -0.01642
O13 -0.00009 -0.00091 0.00086
O14 0.00100 0.00088 -0.00151
O15 -0.00001 0.00057 -0.00110
O16 -0.00038 0.00147 -0.00147
O17 -0.00082 -0.00240 -0.00313
O18 0.00161 0.00051 -0.00220
O19 0.00068 -0.00017 -0.00316
O20 -0.00080 -0.00125 -0.00382
O21 0.00009 0.00027 -0.00119
O22 -0.00712 0.00196 -0.03561
O23 -0.00056 0.00013 -0.00138
O24 0.00018 0.00202 -0.00855
O25 0.00022 -0.00210 -0.00148
O26 -0.00073 -0.00002 -0.00059
P1 -0.15214 0.09850 -0.13536
P2 -0.00008 -0.00193 0.00293
V1 -0.00827 -0.04136 -0.06899
V2 0.00128 0.00083 0.00752
Se1 -0.00031 -0.00071 0.00072
Se2 -0.00764 -0.00632 0.00827
Se3 -0.00041 -0.00888 0.00347
Se4 -0.00836 0.01200 0.00856
Yb1 -0.00653 -0.00206 -0.01068
Yb2 0.00301 -0.00263 0.01206

O10 moved by -0.00188 0.01488 0.00001; energy -72403.228631
N1 -0.00077 -0.00427 -0.00074
N2 0.00102 0.00133 0.00095
O1 0.00173 -0.00256 0.00538
O2 -0.00082 0.00202 0.00050
O3 -0.01509 -0.01166 0.00150
O4 0.00246 -0.00245 -0.00566
O5 0.02171 0.00885 0.01377
O6 -0.02173 0.04212 -0.02349
O7 0.00141 -0.00381 -0.00101
O8 -0.00025 0.00374 0.00109
O9 -0.00050 0.00270 0.00288
O10 0.14545 -0.24935 0.13706
O11 0.00108 0.00178 -0.00332
O12 -0.01193 0.01338 -0.01522
O13 0.00089 0.00164 0.00061
O14 0.00131 0.00175 -0.00086
O15 -0.00009 -0.00041 -0.00070
O16 -0.00094 0.00187 0.00075
O17 -0.00142 0.00151 -0.00048
O18 -0.00047 -0.00045 0.00034
O19 0.00153 0.00200 0.00022
O20 0.00030 0.00030 0.00194
O21 -0.00028 -0.00123 -0.00055
O22 0.00046 -0.00872 0.00289
O23 0.00035 0.00049 0.00032
O24 0.00034 0.00037 -0.00517
O25 -0.00016 0.00041 -0.00009
O26 -0.00087 -0.00060 -0.00075
P1 -0.14215 0.16612 -0.12765
P2 0.00016 -0.00457 -0.00258
V1 0.03194 0.05291 0.01504
V2 -0.00006 -0.00373 0.00178
Se1 -0.00005 -0.00215 0.00278
Se2 -0.00583 -0.00630 0.00738
Se3 -0.00342 0.00878 0.00169
Se4 -0.00090 -0.00001 -0.00468
Yb1 -0.00467 -0.01240 -0.00815
Yb2 0.00024 0.00059 0.00217

O10 moved by 0.00188 -0.01488 -0.00001; energy -72403.228650
N1 0.00176 0.00629 0.00101
N2 0.00210 -0.00365 -0.00299
O1 -0.00277 0.00132 -0.00733
O2 0.00011 -0.00245 -0.00102
O3 0.01580 0.01156 -0.00331
O4 -0.00085 0.00073 0.00507
O5 -0.02199 -0.01011 -0.01393
O6 0.01969 -0.04326 0.02144
O7 -0.00053 0.00259 0.00008
O8 0.00002 -0.00390 -0.00131
O9 0.00045 0.00121 -0.00372
O10 -0.13798 0.24620 -0.12949
O11 -0.00124 -0.00298 0.00367
O12 0.01340 -0.01389 0.01521
O13 -0.00115 -0.00309 0.00030
O14 -0.00029 0.00002 0.00007
O15 -0.00150 0.00113 0.00131
O16 -0.00059 0.00138 -0.00050
O17 0.00029 -0.00180 -0.00072
O18 -0.00013 0.00132 -0.00129
O19 0.00077 -0.00097 -0.00123
O20 -0.00045 0.00241 -0.00153
O21 -0.00013 0.00209 0.00178
O22 -0.00177 0.01148 -0.00373
O23 0.00012 0.00028 -0.00049
O24 -0.00012 -0.00022 0.00386
O25 -0.00044 0.00091 0.00041
O26 -0.00060 0.00042 0.00100
P1 0.13622 -0.16522 0.12296
P2 0.00020 -0.00156 0.00338
V1 -0.03091 -0.04918 -0.01012
V2 0.00050 -0.00271 0.00177
Se1 0.00079 0.00196 -0.00373
Se2 0.00253 0.00644 -0.00824
Se3 0.00279 -0.00641 -0.00113
Se4 0.00043 -0.00200 0.00687
Yb1 0.00527 0.01405 0.00722
Yb2 0.00019 -0.00039 -0.00164

O10 moved by -0.00194 -0.00482 0.01407; energy -72403.228285
N1 0.00074 0.00339 0.00036
N2 0.00234 -0.00218 -0.00341
O1 0.00446 -0.00515 0.01133
O2 0.00023 -0.00192 -0.00122
O3 0.01390 -0.00012 -0.02691
O4 0.00188 -0.00724 0.00411
O5 -0.00216 0.01284 -0.01206
O6 0.01839 -0.03805 0.00039
O7 0.00620 0.00188 0.02317
O8 0.00022 -0.00205 -0.00148
O9 -0.00035 0.00279 0.00006
O10 -0.20749 0.15651 -0.30439
O11 -0.00048 -0.00149 0.00004
O12 0.01298 -0.02113 0.01210
O13 -0.00026 -0.00150 -0.00008
O14 -0.00003 0.00104 0.00092
O15 -0.00158 0.00000 0.00189
O16 -0.00126 0.00198 0.00218
O17 -0.00048 0.00361 0.00299
O18 -0.00261 0.00080 0.00167
O19 0.00191 0.00167 0.00356
O20 0.00086 0.00534 0.00650
O21 -0.00053 0.00030 0.00321
O22 0.02987 0.00376 0.06088
O23 0.00131 0.00093 0.00168
O24 0.00080 -0.00270 0.00999
O25 -0.00110 0.00487 0.00251
O26 -0.00046 -0.00026 0.00113
P1 0.11432 -0.11752 0.19994
P2 0.00064 -0.00487 -0.00314
V1 -0.01100 0.00688 0.04686
V2 -0.00140 -0.00969 -0.00606
Se1 0.00134 0.00034 -0.00140
Se2 -0.00090 0.00982 -0.01206
Se3 0.00599 0.00851 -0.00966
Se4 0.01013 -0.02231 -0.00883
Yb1 0.00755 0.00604 0.01162
Yb2 -0.00398 0.00491 -0.01839

O10 moved by 0.00194 0.00482 -0.01407; energy -72403.228252
N1 0.00023 -0.00134 -0.00009
N2 0.00076 -0.00016 0.00136
O1 -0.00555 0.00398 -0.01307
O2 -0.00091 0.00150 0.00069
O3 -0.01297 0.00008 0.02538
O4 -0.00028 0.00540 -0.00463
O5 0.00116 -0.01472 0.01127
O6 -0.02021 0.03581 -0.00127
O7 -0.00518 -0.00299 -0.02341
O8 -0.00046 0.00188 0.00127
O9 0.00031 0.00111 -0.00097
O10 0.22091 -0.16508 0.31245
O11 0.00031 0.00026 0.00039
O12 -0.01155 0.02060 -0.01226
O13 0.00000 0.00005 0.00098
O14 0.00103 0.00072 -0.00170
O15 0.00000 0.00075 -0.00129
O16 -0.00025 0.00127 -0.00195
O17 -0.00064 -0.00393 -0.00419
O18 0.00203 0.00002 -0.00259
O19 0.00038 -0.00067 -0.00462
O20 -0.00100 -0.00271 -0.00609
O21 0.00012 0.00058 -0.00197
O22 -0.03241 -0.00105 -0.06398
O23 -0.00085 -0.00015 -0.00186
O24 -0.00056 0.00285 -0.01133
O25 0.00050 -0.00355 -0.00218
O26 -0.00100 0.00010 -0.00086
P1 -0.12540 0.12421 -0.20474
P2 -0.00027 -0.00124 0.00402
V1 0.01266 -0.00215 -0.04195
V2 0.00185 0.00327 0.00962
Se1 -0.00059 -0.00051 0.00039
Se2 -0.00242 -0.00970 0.01124
Se3 -0.00651 -0.00607 0.01039
Se4 -0.01074 0.02058 0.01099
Yb1 -0.00693 -0.00429 -0.01248
Yb2 0.00441 -0.00473 0.01900

O11 moved by 0.01500 0.00000 0.00000; energy -72403.230035
N1 -0.00701 -0.00498 0.00065
N2 0.00367 -0.00182 -0.00120
O1 -0.00103 -0.00057 -0.00186
O2 0.00381 -0.00102 0.00216
O3 0.00098 0.00091 -0.00094
O4 0.00101 -0.00120 -0.00072
O5 -0.00206 0.00230 -0.00111
O6 0.00063 0.00536 -0.00054
O7 0.00079 -0.00067 -0.00138
O8 0.00773 0.00236 0.00547
O9 0.00195 0.00167 -0.00781
O10 -0.00106 0.00111 -0.00073
O11 -0.07741 -0.02995 0.11424
O12 0.00069 0.00048 -0.00071
O13 0.00595 0.00004 -0.00578
O14 0.02415 0.01218 -0.03916
O15 -0.00181 0.00086 0.00109
O16 0.00284 0.00427 -0.00186
O17 -0.00533 0.00214 0.01630
O18 0.00016 0.00128 -0.00033
O19 0.00140 0.00150 -0.00146
O20 -0.00009 0.00433 0.00094
O21 -0.00072 0.00111 0.00065
O22 -0.00145 0.00377 0.00144
O23 -0.00174 0.00184 -0.00263
O24 -0.00003 0.00009 -0.00162
O25 0.00003 -0.00051 -0.00089
O26 -0.00138 -0.00018 -0.00025
P1 0.00094 -0.00584 -0.00056
P2 -0.00050 -0.00595 0.00603
V1 0.00121 0.00060 0.00451
V2 -0.00829 -0.00618 0.00974
Se1 0.05195 0.00948 -0.08592
Se2 -0.00176 0.00028 0.00115
Se3 -0.00044 0.00163 0.00154
Se4 -0.00023 -0.00401 -0.00231
Yb1 0.00220 0.00497 -0.00678
Yb2 0.00023 -0.00166 0.00062

O11 moved by -0.01500 0.00000 0.00000; energy -72403.230033
N1 0.00810 0.00699 -0.00034
N2 -0.00058 -0.00050 -0.00085
O1 0.00023 -0.00072 0.00016
O2 -0.00456 0.00061 -0.00271
O3 0.00000 -0.00079 -0.00102
O4 0.00063 -0.00056 0.00007
O5 0.00123 -0.00430 0.00058
O6 -0.00192 -0.00835 -0.00047
O7 0.00020 -0.00055 0.00059
O8 -0.00792 -0.00257 -0.00548
O9 -0.00200 0.00224 0.00689
O10 -0.00017 -0.00111 -0.00053
O11 0.07823 0.02820 -0.11416
O12 0.00046 -0.00081 0.00050
O13 -0.00628 -0.00147 0.00677
O14 -0.02279 -0.00994 0.03745
O15 0.00024 -0.00013 -0.00049
O16 -0.00434 -0.00101 0.00212
O17 0.00441 -0.00243 -0.01745
O18 -0.00078 -0.00046 -0.00060
O19 0.00091 -0.00048 0.00044
O20 -0.00003 -0.00167 -0.00050
O21 0.00031 -0.00026 0.00059
O22 0.00005 -0.00096 -0.00244
O23 0.00220 -0.00106 0.00245
O24 0.00028 0.00005 0.00033
O25 -0.00060 0.00182 0.00123
O26 -0.00009 0.00001 0.00050
P1 0.00171 0.00447 0.00439
P2 0.00087 -0.00016 -0.00521
V1 -0.00042 0.00408 0.00035
V2 0.00863 -0.00028 -0.00624
Se1 -0.05296 -0.00972 0.08626
Se2 -0.00157 -0.00008 -0.00206
Se3 -0.00020 0.00090 -0.00111
Se4 -0.00027 0.00218 0.00451
Yb1 -0.00136 -0.00306 0.00555
Yb2 0.00016 0.00188 -0.00011

O11 moved by -0.00188 0.01488 0.00001; energy -72403.230012
N1 0.00023 0.01372 0.00304
N2 0.00149 -0.00457 -0.00372
O1 -0.00134 -0.00051 -0.00220
O2 0.00219 -0.00380 0.00142
O3 0.00164 0.00231 -0.00124
O4 0.00070 -0.00066 -0.00034
O5 -0.00226 0.00347 -0.00204
O6 0.00339 0.01066 -0.00207
O7 0.00093 -0.00059 -0.00190
O8 -0.00296 -0.00633 -0.00554
O9 0.00321 0.00141 -0.01526
O10 -0.00146 0.00212 -0.00088
O11 -0.01872 -0.08297 0.11380
O12 0.00061 0.00133 -0.00046
O13 -0.00429 -0.00486 0.00333
O14 0.01322 0.00155 -0.02602
O15 -0.00125 0.00175 0.00215
O16 0.00337 0.00579 -0.00744
O17 -0.00919 0.00481 -0.04028
O18 0.00019 0.00275 -0.00110
O19 0.00205 0.00276 -0.00172
O20 -0.00018 0.00409 0.00095
O21 0.00005 0.00305 0.00155
O22 -0.00234 0.00675 0.00275
O23 -0.00410 0.00357 -0.00408
O24 0.00004 0.00046 -0.00101
O25 0.00091 -0.00325 -0.00188
O26 -0.00064 0.00113 0.00216
P1 0.00097 -0.01218 -0.00206
P2 -0.00394 -0.00870 0.01036
V1 0.00149 -0.00150 0.00627
V2 0.00810 -0.00477 0.01815
Se1 0.00260 0.04999 -0.01759
Se2 -0.00164 -0.00055 -0.00001
Se3 -0.00037 0.00135 0.00111
Se4 0.00205 -0.01004 -0.00049
Yb1 0.00514 0.02545 -0.02794
Yb2 0.00006 -0.00494 0.00021

O11 moved by 0.00188 -0.01488 -0.00001; energy -72403.230025
N1 0.00074 -0.01169 -0.00275
N2 0.00160 0.00230 0.00172
O1 0.00056 -0.00078 0.00051
O2 -0.00289 0.00339 -0.00197
O3 -0.00068 -0.00220 -0.00071
O4 0.00094 -0.00110 -0.00030
O5 0.00144 -0.00549 0.00152
O6 -0.00476 -0.01380 0.00111
O7 0.00005 -0.00063 0.00113
O8 0.00272 0.00615 0.00533
O9 -0.00329 0.00251 0.01446
O10 0.00024 -0.00213 -0.00036
O11 0.01939 0.08286 -0.11626
O12 0.00054 -0.00167 0.00027
O13 0.00405 0.00341 -0.00243
O14 -0.01226 -0.00004 0.02515
O15 -0.00032 -0.00104 -0.00160
O16 -0.00490 -0.00256 0.00772
O17 0.00791 -0.00496 0.03833
O18 -0.00082 -0.00196 0.00018
O19 0.00025 -0.00175 0.00070
O20 0.00004 -0.00149 -0.00053
O21 -0.00047 -0.00223 -0.00030
O22 0.00094 -0.00397 -0.00377
O23 0.00458 -0.00281 0.00394
O24 0.00024 -0.00032 -0.00023
O25 -0.00149 0.00457 0.00223
O26 -0.00081 -0.00132 -0.00194
P1 0.00169 0.01089 0.00592
P2 0.00432 0.00265 -0.00962
V1 -0.00071 0.00621 -0.00146
V2 -0.00759 -0.00164 -0.01479
Se1 -0.00222 -0.05107 0.01931
Se2 -0.00170 0.00075 -0.00093
Se3 -0.00026 0.00119 -0.00070
Se4 -0.00251 0.00827 0.00278
Yb1 -0.00478 -0.02365 0.02804
Yb2 0.00024 0.00515 0.00024

O11 moved by -0.00194 -0.00482 0.01407; energy -72403.225848
N1 -0.00391 -0.01008 0.00262
N2 0.00149 -0.00137 -0.00069
O1 0.00326 -0.00108 0.00513
O2 0.00420 0.00512 0.00916
O3 -0.00010 -0.00385 -0.00234
O4 -0.00085 0.00226 0.00277
O5 0.00730 -0.02068 0.00576
O6 -0.00715 -0.02825 -0.00641
O7 -0.00138 -0.00004 0.00560
O8 0.00524 0.00379 0.00931
O9 -0.00921 0.00246 0.04812
O10 -0.00005 -0.00416 -0.00181
O11 0.12152 0.15150 -0.60285
O12 -0.00053 -0.00266 0.00360
O13 -0.00001 0.00757 0.00446
O14 -0.04470 -0.02615 0.02144
O15 -0.00047 0.00136 -0.00092
O16 -0.01319 -0.01004 0.02004
O17 0.03161 -0.03894 0.02918
O18 -0.00283 -0.00492 -0.00103
O19 -0.00014 -0.00415 0.00711
O20 0.00219 -0.01003 -0.00285
O21 -0.00044 -0.00076 0.00215
O22 0.00411 -0.01228 -0.01147
O23 0.01156 -0.01110 0.01528
O24 0.00152 0.00058 0.00688
O25 0.00010 0.00312 0.00569
O26 -0.00068 0.00102 -0.00158
P1 0.00144 0.02350 0.01631
P2 0.00803 0.01586 -0.03942
V1 -0.00330 0.01420 -0.00812
V2 -0.01009 0.00717 -0.04623
Se1 -0.08805 -0.04562 0.45867
Se2 -0.00064 -0.00318 -0.01198
Se3 0.00042 -0.00178 -0.00925
Se4 -0.00430 0.02347 0.01671
Yb1 -0.01159 -0.02979 0.05480
Yb2 -0.00039 0.00797 -0.00385

O11 moved by 0.00194 0.00482 -0.01407; energy -72403.225629
N1 0.00482 0.01217 -0.00218
N2 0.00158 -0.00107 -0.00144
O1 -0.00403 -0.00022 -0.00681
O2 -0.00467 -0.00533 -0.00953
O3 0.00110 0.00396 0.00034
O4 0.00251 -0.00405 -0.00341
O5 -0.00797 0.01839 -0.00625
O6 0.00579 0.02508 0.00517
O7 0.00235 -0.00120 -0.00636
O8 -0.00545 -0.00401 -0.00954
O9 0.00902 0.00154 -0.04851
O10 -0.00121 0.00414 0.00051
O11 -0.13208 -0.15738 0.64415
O12 0.00168 0.00227 -0.00377
O13 -0.00029 -0.00886 -0.00350
O14 0.04630 0.02804 -0.02261
O15 -0.00104 -0.00047 0.00157
O16 0.01162 0.01326 -0.01968
O17 -0.03294 0.03911 -0.03115
O18 0.00227 0.00572 0.00016
O19 0.00246 0.00527 -0.00808
O20 -0.00241 0.01276 0.00327
O21 0.00002 0.00168 -0.00079
O22 -0.00549 0.01508 0.01042
O23 -0.01102 0.01188 -0.01540
O24 -0.00115 -0.00041 -0.00797
O25 -0.00064 -0.00194 -0.00534
O26 -0.00078 -0.00106 0.00190
P1 0.00123 -0.02479 -0.01236
P2 -0.00762 -0.02197 0.04004
V1 0.00403 -0.00929 0.01297
V2 0.01052 -0.01339 0.04969
Se1 0.10002 0.05284 -0.50732
Se2 -0.00272 0.00333 0.01094
Se3 -0.00106 0.00440 0.00966
Se4 0.00381 -0.02531 -0.01458
Yb1 0.01087 0.02781 -0.04834
Yb2 0.00055 -0.00797 0.00412

O12 moved by 0.01500 0.00000 0.00000; energy -72403.229377
N1 -0.00337 0.00118 0.00096
N2 0.00198 -0.00054 -0.00037
O1 0.01154 0.01634 0.00906
O2 0.00155 -0.00308 -0.00079
O3 0.00391 0.00660 -0.00705
O4 0.04545 -0.00749 -0.01449
O5 0.00089 0.00570 -0.00062
O6 0.00116 -0.00225 -0.00036
O7 -0.00004 -0.01249 -0.00401
O8 0.00096 -0.00033 -0.00082
O9 -0.00011 0.00273 0.00107
O10 0.00981 -0.01129 0.00985
O11 0.00003 -0.00056 -0.00094
O12 -0.16589 -0.10730 0.12734
O13 0.00148 -0.00018 0.00027
O14 0.00070 0.00096 -0.00082
O15 -0.00096 0.00018 -0.00013
O16 -0.00043 0.00216 0.00036
O17 -0.00081 -0.00008 -0.00101
O18 0.00000 0.00076 -0.00139
O19 0.00145 0.00278 -0.00137
O20 -0.00051 0.00168 -0.00054
O21 -0.00040 0.00022 -0.00007
O22 0.00010 0.00113 -0.00120
O23 -0.00005 0.00086 -0.00011
O24 -0.00787 -0.00914 -0.00454
O25 -0.00023 0.00032 0.00004
O26 -0.00105 -0.00033 -0.00028
P1 -0.00615 -0.00222 0.00387
P2 -0.00054 -0.00605 -0.00160
V1 0.01453 -0.02124 0.00132
V2 0.00057 -0.00317 0.00253
Se1 0.00028 -0.00010 0.00060
Se2 0.10237 0.12818 -0.11678
Se3 -0.01158 0.01768 -0.00415
Se4 -0.00002 -0.00078 0.00230
Yb1 0.00136 0.00076 -0.00041
Yb2 -0.00012 -0.00163 0.00422

O12 moved by -0.01500 0.00000 0.00000; energy -72403.229360
N1 0.00433 0.00088 -0.00068
N2 0.00115 -0.00179 -0.00169
O1 -0.01227 -0.01738 -0.01070
O2 -0.00224 0.00259 0.00024
O3 -0.00292 -0.00643 0.00503
O4 -0.04434 0.00548 0.01460
O5 -0.00162 -0.00784 0.00007
O6 -0.00246 -0.00069 -0.00065
O7 0.00123 0.01132 0.00324
O8 -0.00119 0.00014 0.00060
O9 0.00007 0.00118 -0.00196
O10 -0.01120 0.01159 -0.01137
O11 -0.00021 -0.00066 0.00134
O12 0.16702 0.11139 -0.13253
O13 -0.00175 -0.00129 0.00065
O14 0.00030 0.00081 0.00004
O15 -0.00063 0.00054 0.00074
O16 -0.00109 0.00110 -0.00011
O17 -0.00032 -0.00020 -0.00018
O18 -0.00061 0.00008 0.00045
O19 0.00086 -0.00176 0.00035
O20 0.00037 0.00100 0.00099
O21 -0.00001 0.00066 0.00131
O22 -0.00152 0.00169 0.00018
O23 0.00052 -0.00008 -0.00007
O24 0.00810 0.00937 0.00311
O25 -0.00037 0.00104 0.00031
O26 -0.00042 0.00016 0.00053
P1 0.00881 0.00083 -0.00007
P2 0.00090 -0.00009 0.00244
V1 -0.01369 0.02565 0.00358
V2 -0.00012 -0.00331 0.00100
Se1 0.00046 -0.00008 -0.00159
Se2 -0.10533 -0.13231 0.12038
Se3 0.01084 -0.01529 0.00466
Se4 -0.00047 -0.00112 -0.00013
Yb1 -0.00075 0.00101 -0.00048
Yb2 0.00057 0.00183 -0.00365

O12 moved by -0.00188 0.01488 0.00001; energy -72403.228512
N1 0.00245 -0.00954 -0.00322
N2 0.00146 0.00352 0.00229
O1 0.02704 0.00963 0.02046
O2 -0.00491 0.00668 0.00288
O3 0.01259 0.00909 -0.01663
O4 0.02165 -0.05885 -0.01398
O5 -0.01797 0.04997 -0.00333
O6 -0.00060 0.00715 -0.00557
O7 -0.02992 0.01105 0.03186
O8 -0.00136 0.01002 0.00110
O9 -0.00190 0.00919 0.00545
O10 -0.02723 0.01199 -0.02420
O11 0.00054 0.00099 -0.00165
O12 -0.08301 -0.29338 0.17187
O13 0.00227 0.00391 0.00348
O14 0.00079 0.00107 -0.00068
O15 -0.00014 -0.00147 -0.00144
O16 0.00155 0.00490 0.00014
O17 -0.00054 -0.00054 -0.00151
O18 0.00169 0.00106 -0.00408
O19 0.00178 0.01386 -0.00604
O20 -0.00223 0.00242 -0.00352
O21 -0.00032 -0.00108 -0.00286
O22 0.00131 -0.00399 -0.01316
O23 -0.00116 0.00485 0.00033
O24 -0.01106 -0.02186 -0.03283
O25 -0.00051 0.00153 0.00074
O26 -0.00143 -0.00122 -0.00215
P1 -0.00120 -0.00217 0.02348
P2 -0.00208 -0.02049 -0.00646
V1 0.01081 -0.01865 -0.00313
V2 0.00061 -0.00557 0.00272
Se1 -0.00005 -0.00007 0.00050
Se2 0.08722 0.24872 -0.13778
Se3 0.00947 0.05090 -0.01102
Se4 -0.00229 0.00548 0.00715
Yb1 0.00446 -0.02038 0.00010
Yb2 0.00223 -0.00872 0.02069

O12 moved by 0.00188 -0.01488 -0.00001; energy -72403.228523
N1 -0.00150 0.01124 0.00342
N2 0.00166 -0.00574 -0.00426
O1 -0.02706 -0.01048 -0.02152
O2 0.00427 -0.00713 -0.00342
O3 -0.01115 -0.00871 0.01407
O4 -0.01933 0.05658 0.01266
O5 0.01661 -0.05024 0.00273
O6 -0.00069 -0.00997 0.00442
O7 0.03018 -0.01213 -0.03177
O8 0.00113 -0.01000 -0.00129
O9 0.00182 -0.00514 -0.00619
O10 0.02523 -0.01186 0.02229
O11 -0.00070 -0.00216 0.00199
O12 0.09216 0.29329 -0.18144
O13 -0.00245 -0.00523 -0.00250
O14 0.00022 0.00071 -0.00010
O15 -0.00144 0.00215 0.00201
O16 -0.00304 -0.00160 0.00014
O17 -0.00058 0.00025 0.00032
O18 -0.00225 -0.00022 0.00308
O19 0.00057 -0.01263 0.00503
O20 0.00205 0.00029 0.00391
O21 -0.00009 0.00192 0.00402
O22 -0.00267 0.00666 0.01186
O23 0.00163 -0.00401 -0.00048
O24 0.01150 0.02248 0.03062
O25 -0.00009 -0.00018 -0.00039
O26 -0.00006 0.00102 0.00235
P1 0.00365 0.00088 -0.01924
P2 0.00240 0.01407 0.00710
V1 -0.00968 0.02684 0.00682
V2 -0.00016 -0.00093 0.00079
Se1 0.00079 -0.00012 -0.00147
Se2 -0.09906 -0.25623 0.14842
Se3 -0.01014 -0.04680 0.01149
Se4 0.00174 -0.00723 -0.00492
Yb1 -0.00372 0.02160 -0.00089
Yb2 -0.00177 0.00873 -0.01975

O12 moved by -0.00194 -0.00482 0.01407; energy -72403.227223
N1 0.00219 0.00527 0.00034
N2 0.00186 -0.00587 -0.00475
O1 -0.01716 0.00070 -0.02075
O2 -0.00027 -0.00045 -0.00176
O3 -0.00956 -0.01371 0.01243
O4 -0.03378 0.03562 0.01071
O5 0.01102 -0.03618 0.00481
O6 -0.00121 -0.00852 0.00428
O7 0.00813 0.01248 -0.01400
O8 -0.00005 -0.00330 0.00065
O9 0.00127 -0.00206 -0.00708
O10 0.02132 -0.01426 0.01508
O11 -0.00088 -0.00155 0.00447
O12 0.18808 0.30791 -0.35666
O13 -0.00220 -0.00306 -0.00234
O14 -0.00026 0.00060 0.00105
O15 -0.00143 0.00225 0.00206
O16 -0.00231 -0.00063 -0.00013
O17 0.00013 0.00004 0.00127
O18 -0.00302 -0.00171 0.00422
O19 -0.00023 -0.01043 0.00071
O20 0.00275 -0.00097 0.00483
O21 -0.00006 0.00176 0.00459
O22 -0.00206 0.00540 0.01039
O23 0.00136 -0.00231 -0.00020
O24 0.00134 -0.01226 0.05713
O25 -0.00048 0.00169 0.00045
O26 -0.00024 0.00109 0.00263
P1 0.00531 -0.00027 -0.01649
P2 0.00198 0.00900 0.00795
V1 -0.00990 0.04044 0.02194
V2 -0.00051 -0.00305 -0.00129
Se1 0.00096 -0.00024 -0.00424
Se2 -0.16007 -0.28503 0.27869
Se3 0.00097 -0.04028 0.00747
Se4 0.00054 -0.00425 -0.00777
Yb1 -0.00257 0.01174 0.00030
Yb2 -0.00093 0.01443 -0.02099

O12 moved by 0.00194 0.00482 -0.01407; energy -72403.227382
N1 -0.00116 -0.00330 -0.00009
N2 0.00124 0.00353 0.00270
O1 0.01634 -0.00212 0.01920
O2 -0.00048 0.00011 0.00128
O3 0.01070 0.01416 -0.01477
O4 0.03515 -0.03711 -0.01146
O5 -0.01189 0.03460 -0.00570
O6 -0.00010 0.00563 -0.00533
O7 -0.00682 -0.01404 0.01287
O8 -0.00020 0.00322 -0.00084
O9 -0.00130 0.00595 0.00614
O10 -0.02302 0.01444 -0.01647
O11 0.00071 0.00034 -0.00402
O12 -0.16945 -0.28470 0.33379
O13 0.00197 0.00167 0.00326
O14 0.00127 0.00117 -0.00183
O15 -0.00014 -0.00149 -0.00145
O16 0.00080 0.00387 0.00037
O17 -0.00125 -0.00035 -0.00246
O18 0.00239 0.00250 -0.00511
O19 0.00253 0.01134 -0.00178
O20 -0.00287 0.00360 -0.00438
O21 -0.00034 -0.00091 -0.00333
O22 0.00066 -0.00259 -0.01135
O23 -0.00090 0.00306 0.00001
O24 -0.00135 0.01163 -0.05675
O25 -0.00012 -0.00036 -0.00011
O26 -0.00123 -0.00124 -0.00236
P1 -0.00268 -0.00101 0.02029
P2 -0.00162 -0.01504 -0.00704
V1 0.01079 -0.03498 -0.01680
V2 0.00097 -0.00338 0.00485
Se1 -0.00021 0.00005 0.00322
Se2 0.14002 0.26082 -0.25786
Se3 -0.00189 0.04269 -0.00685
Se4 -0.00102 0.00241 0.00993
Yb1 0.00321 -0.01014 -0.00122
Yb2 0.00128 -0.01406 0.02138

O13 moved by 0.01500 0.00000 0.00000; energy -72403.225914
N1 0.45358 0.17836 -0.01263
N2 0.00132 -0.00160 -0.00138
O1 -0.00092 -0.00001 -0.00166
O2 0.16668 0.03564 -0.02992
O3 0.00037 0.00073 -0.00072
O4 -0.00010 -0.00047 -0.00074
O5 0.00227 0.00234 -0.00001
O6 -0.00199 0.00157 0.00037
O7 0.00103 -0.00025 -0.00128
O8 0.00605 0.08016 0.01118
O9 0.00401 -0.00353 0.00283
O10 -0.00065 0.00101 -0.00041
O11 0.00604 -0.00401 -0.00002
O12 0.00220 0.00241 -0.00121
O13 -0.61808 -0.28972 0.02901
O14 -0.00002 0.00037 -0.00105
O15 -0.00073 0.00054 0.00054
O16 -0.00069 0.00200 -0.00113
O17 -0.00079 -0.00018 -0.00076
O18 0.00007 0.00091 -0.00077
O19 0.00120 -0.00032 -0.00078
O20 -0.00022 0.00168 -0.00045
O21 -0.00011 0.00074 0.00091
O22 -0.00127 0.00326 0.00081
O23 0.00057 0.00011 0.00037
O24 0.00117 0.00321 0.00298
O25 -0.00028 0.00056 0.00004
O26 -0.00058 0.00007 0.00046
P1 0.00178 -0.00422 0.00037
P2 0.00048 -0.00280 0.00083
V1 0.00030 -0.00288 0.00373
V2 -0.00003 -0.00331 0.00325
Se1 0.00125 0.00028 -0.00168
Se2 -0.00366 -0.00373 0.00116
Se3 -0.00041 -0.00036 0.00073
Se4 -0.00011 -0.00339 0.00262
Yb1 -0.01974 0.00442 -0.00477
Yb2 0.00001 0.00044 -0.00084

O13 moved by -0.01500 0.00000 0.00000; energy -72403.225640
N1 -0.50304 -0.20911 0.01546
N2 0.00172 -0.00064 -0.00061
O1 0.00014 -0.00129 -0.00002
O2 -0.17433 -0.03834 0.03097
O3 0.00059 -0.00061 -0.00122
O4 0.00173 -0.00131 0.00006
O5 -0.00302 -0.00439 -0.00051
O6 0.00066 -0.00467 -0.00147
O7 -0.00007 -0.00099 0.00051
O8 -0.00518 -0.08121 -0.01153
O9 -0.00416 0.00736 -0.00363
O10 -0.00058 -0.00104 -0.00083
O11 -0.00616 0.00278 0.00029
O12 -0.00103 -0.00273 0.00103
O13 0.67333 0.32486 -0.03215
O14 0.00106 0.00142 0.00030
O15 -0.00076 0.00023 0.00003
O16 -0.00082 0.00125 0.00142
O17 -0.00035 -0.00011 -0.00042
O18 -0.00066 -0.00015 -0.00008
O19 0.00111 0.00138 -0.00028
O20 0.00005 0.00099 0.00089
O21 -0.00031 0.00005 0.00038
O22 -0.00012 -0.00045 -0.00179
O23 -0.00009 0.00066 -0.00052
O24 -0.00078 -0.00301 -0.00411
O25 -0.00031 0.00078 0.00030
O26 -0.00086 -0.00021 -0.00020
P1 0.00089 0.00295 0.00341
P2 -0.00008 -0.00331 -0.00003
V1 0.00048 0.00763 0.00110
V2 0.00047 -0.00314 0.00026
Se1 -0.00052 -0.00053 0.00067
Se2 0.00044 0.00380 -0.00210
Se3 -0.00024 0.00296 -0.00030
Se4 -0.00034 0.00155 -0.00046
Yb1 0.02099 -0.00308 0.00406
Yb2 0.00013 -0.00035 0.00111

O13 moved by -0.00188 0.01488 0.00001; energy -72403.228150
N1 0.13836 0.30022 0.01478
N2 0.00131 -0.00238 -0.00199
O1 -0.00208 0.00066 -0.00286
O2 -0.02611 -0.05774 0.00081
O3 0.00051 0.00181 -0.00095
O4 -0.00036 0.00322 0.00194
O5 -0.00199 0.01085 -0.00435
O6 -0.00048 0.00430 0.00086
O7 0.00215 0.00076 -0.00207
O8 0.11107 0.09553 0.01378
O9 -0.00052 0.00249 -0.00898
O10 -0.00043 0.00227 -0.00063
O11 -0.00012 -0.00422 0.00773
O12 0.00093 0.00415 -0.00081
O13 -0.21733 -0.35722 -0.03416
O14 -0.00062 -0.00032 -0.00080
O15 -0.00090 0.00076 0.00070
O16 -0.00036 0.00147 -0.00080
O17 -0.00009 -0.00148 -0.00058
O18 -0.00003 0.00113 -0.00117
O19 0.00084 -0.00140 -0.00128
O20 -0.00018 0.00144 -0.00068
O21 -0.00007 0.00120 0.00129
O22 -0.00137 0.00388 0.00109
O23 -0.00020 0.00048 -0.00110
O24 0.00088 0.00192 0.00244
O25 -0.00039 0.00084 0.00023
O26 -0.00046 0.00031 0.00070
P1 0.00150 -0.00840 0.00056
P2 -0.00025 -0.00074 0.00471
V1 0.00155 -0.00918 0.00602
V2 0.00046 -0.00306 0.00263
Se1 0.00126 0.00248 -0.00406
Se2 -0.00243 -0.00363 -0.00169
Se3 -0.00006 -0.00382 0.00065
Se4 -0.00001 -0.00322 0.00368
Yb1 -0.00420 0.01439 0.00554
Yb2 0.00017 0.00028 -0.00117

O13 moved by 0.00188 -0.01488 -0.00001; energy -72403.228138
N1 -0.14721 -0.30142 -0.01466
N2 0.00175 0.00009 -0.00003
O1 0.00128 -0.00195 0.00114
O2 0.02696 0.05779 -0.00134
O3 0.00047 -0.00167 -0.00100
O4 0.00199 -0.00494 -0.00255
O5 0.00118 -0.01284 0.00383
O6 -0.00080 -0.00724 -0.00188
O7 -0.00117 -0.00199 0.00129
O8 -0.11593 -0.09959 -0.01504
O9 0.00052 0.00140 0.00803
O10 -0.00080 -0.00226 -0.00062
O11 -0.00010 0.00302 -0.00716
O12 0.00023 -0.00448 0.00059
O13 0.22936 0.36401 0.03629
O14 0.00162 0.00208 0.00000
O15 -0.00063 0.00000 -0.00011
O16 -0.00112 0.00180 0.00102
O17 -0.00103 0.00115 -0.00062
O18 -0.00057 -0.00033 0.00026
O19 0.00146 0.00240 0.00019
O20 0.00001 0.00123 0.00109
O21 -0.00034 -0.00037 -0.00002
O22 -0.00004 -0.00105 -0.00207
O23 0.00065 0.00031 0.00090
O24 -0.00055 -0.00174 -0.00360
O25 -0.00022 0.00053 0.00012
O26 -0.00099 -0.00045 -0.00044
P1 0.00116 0.00699 0.00326
P2 0.00060 -0.00535 -0.00371
V1 -0.00076 0.01386 -0.00118
V2 -0.00001 -0.00342 0.00095
Se1 -0.00050 -0.00263 0.00302
Se2 -0.00099 0.00372 0.00073
Se3 -0.00057 0.00635 -0.00020
Se4 -0.00046 0.00135 -0.00143
Yb1 0.00545 -0.01424 -0.00665
Yb2 0.00008 -0.00011 0.00158

O13 moved by -0.00194 -0.00482 0.01407; energy -72403.229576
N1 -0.14774 -0.11921 0.12214
N2 0.00161 -0.00121 -0.00106
O1 -0.00061 -0.00066 -0.00101
O2 -0.05556 0.00178 -0.02413
O3 0.00079 -0.00048 -0.00152
O4 0.00044 -0.00008 -0.00036
O5 -0.00006 -0.00172 0.00002
O6 -0.00084 -0.00376 -0.00131
O7 0.00055 -0.00050 -0.00047
O8 -0.01495 -0.02009 -0.04396
O9 0.00134 -0.00314 0.00707
O10 -0.00106 -0.00080 -0.00121
O11 -0.00694 0.00307 0.00169
O12 0.00002 0.00084 -0.00157
O13 0.21145 0.13807 -0.07160
O14 0.00069 0.00113 0.00124
O15 -0.00076 0.00045 0.00034
O16 -0.00180 0.00092 0.00161
O17 0.00026 -0.00046 0.00025
O18 -0.00111 -0.00066 0.00061
O19 0.00118 0.00060 0.00066
O20 0.00042 0.00062 0.00153
O21 -0.00025 0.00031 0.00084
O22 -0.00007 -0.00032 -0.00132
O23 0.00148 -0.00059 0.00176
O24 0.00040 0.00121 0.00084
O25 -0.00034 0.00083 0.00051
O26 -0.00078 -0.00005 0.00014
P1 0.00104 0.00219 0.00328
P2 0.00102 -0.00231 -0.00453
V1 0.00077 0.00360 0.00332
V2 -0.00048 -0.00284 -0.00175
Se1 -0.00059 0.00008 -0.00139
Se2 0.00303 0.00099 0.00710
Se3 -0.00015 0.00052 0.00004
Se4 -0.00024 0.00195 -0.00122
Yb1 0.00777 -0.00164 0.00504
Yb2 0.00005 0.00137 -0.00167

O13 moved by 0.00194 0.00482 -0.01407; energy -72403.229536
N1 0.14623 0.12115 -0.12439
N2 0.00151 -0.00113 -0.00100
O1 -0.00021 -0.00061 -0.00073
O2 0.05463 -0.00197 0.02271
O3 0.00018 0.00062 -0.00042
O4 0.00118 -0.00166 -0.00029
O5 -0.00077 -0.00012 -0.00060
O6 -0.00045 0.00087 0.00033
O7 0.00045 -0.00072 -0.00034
O8 0.01523 0.02042 0.04297
O9 -0.00126 0.00686 -0.00789
O10 -0.00017 0.00082 -0.00004
O11 0.00690 -0.00440 -0.00128
O12 0.00116 -0.00110 0.00132
O13 -0.20974 -0.14019 0.07662
O14 0.00031 0.00063 -0.00207
O15 -0.00083 0.00029 0.00027
O16 0.00030 0.00235 -0.00140
O17 -0.00140 0.00017 -0.00145
O18 0.00051 0.00152 -0.00157
O19 0.00111 0.00039 -0.00171
O20 -0.00056 0.00206 -0.00111
O21 -0.00016 0.00058 0.00040
O22 -0.00137 0.00319 0.00035
O23 -0.00102 0.00137 -0.00196
O24 -0.00018 -0.00105 -0.00213
O25 -0.00026 0.00052 -0.00018
O26 -0.00070 -0.00012 0.00012
P1 0.00161 -0.00366 0.00049
P2 -0.00066 -0.00381 0.00547
V1 0.00003 0.00095 0.00157
V2 0.00092 -0.00364 0.00536
Se1 0.00138 -0.00025 0.00039
Se2 -0.00626 -0.00070 -0.00790
Se3 -0.00048 0.00198 0.00041
Se4 -0.00025 -0.00388 0.00341
Yb1 -0.00730 0.00345 -0.00601
Yb2 0.00038 -0.00115 0.00224

O14 moved by 0.01500 0.00000 0.00000; energy -72403.228010
N1 0.00240 0.00271 -0.00032
N2 0.00307 -0.00520 -0.00366
O1 -0.00102 -0.00120 -0.00202
O2 -0.00105 -0.00054 -0.00156
O3 0.00101 0.00075 -0.00149
O4 0.00104 -0.00162 -0.00077
O5 -0.00136 0.00155 -0.00149
O6 0.00036 0.00304 -0.00045
O7 0.00066 -0.00085 -0.00162
O8 -0.00056 -0.00061 -0.00141
O9 0.00339 0.00206 -0.00921
O10 -0.00113 0.00074 -0.00101
O11 0.02303 0.01487 -0.03921
O12 0.00078 0.00014 -0.00079
O13 -0.00066 -0.00192 0.00017
O14 -0.34435 -0.13719 0.01706
O15 -0.00115 0.00383 0.00108
O16 0.02037 0.01337 -0.00721
O17 0.11071 -0.01344 0.02271
O18 0.00139 0.00087 -0.00088
O19 0.00404 0.00410 -0.00007
O20 0.00570 0.01080 0.00161
O21 -0.00037 0.00282 0.00212
O22 -0.00122 0.00364 0.00132
O23 -0.00082 -0.00219 0.00606
O24 -0.00007 0.00021 -0.00127
O25 0.01183 -0.01323 -0.01886
O26 -0.00097 0.00179 0.00086
P1 0.00112 -0.00520 0.00088
P2 -0.01128 -0.00551 0.00584
V1 0.00123 0.00136 0.00575
V2 -0.02365 -0.02750 -0.01473
Se1 0.20734 0.15645 0.02523
Se2 -0.00195 0.00014 0.00141
Se3 -0.00090 0.00289 0.00089
Se4 -0.00594 -0.00101 -0.00158
Yb1 -0.00175 -0.00669 0.01785
Yb2 0.00072 -0.00423 -0.00125

O14 moved by -0.01500 0.00000 0.00000; energy -72403.227879
N1 -0.00140 -0.00066 0.00062
N2 0.00001 0.00286 0.00159
O1 0.00021 -0.00010 0.00028
O2 0.00034 0.00011 0.00103
O3 -0.00002 -0.00064 -0.00048
O4 0.00061 -0.00016 0.00011
O5 0.00053 -0.00354 0.00095
O6 -0.00167 -0.00599 -0.00057
O7 0.00032 -0.00037 0.00082
O8 0.00032 0.00042 0.00118
O9 -0.00343 0.00186 0.00837
O10 -0.00012 -0.00074 -0.00026
O11 -0.02391 -0.01677 0.04047
O12 0.00038 -0.00049 0.00056
O13 0.00039 0.00047 0.00073
O14 0.36850 0.15396 -0.01480
O15 -0.00043 -0.00311 -0.00047
O16 -0.02170 -0.01021 0.00750
O17 -0.11220 0.01349 -0.02421
O18 -0.00198 -0.00004 -0.00008
O19 -0.00173 -0.00308 -0.00095
O20 -0.00596 -0.00797 -0.00120
O21 -0.00004 -0.00193 -0.00088
O22 -0.00020 -0.00081 -0.00233
O23 0.00123 0.00293 -0.00595
O24 0.00029 -0.00008 -0.00005
O25 -0.01238 0.01399 0.01880
O26 -0.00049 -0.00195 -0.00060
P1 0.00154 0.00382 0.00296
P2 0.01162 -0.00057 -0.00501
V1 -0.00043 0.00334 -0.00084
V2 0.02462 0.02174 0.01678
Se1 -0.22921 -0.17153 -0.02819
Se2 -0.00139 0.00009 -0.00229
Se3 0.00024 -0.00033 -0.00043
Se4 0.00541 -0.00091 0.00375
Yb1 0.00238 0.00843 -0.01876
Yb2 -0.00026 0.00446 0.00179

O14 moved by -0.00188 0.01488 0.00001; energy -72403.229763
N1 0.00076 0.00460 0.00062
N2 0.00377 -0.00603 -0.00438
O1 -0.00035 -0.00096 -0.00064
O2 -0.00003 -0.00101 -0.00090
O3 0.00039 0.00085 -0.00035
O4 0.00057 -0.00082 -0.00019
O5 -0.00092 0.00060 -0.00095
O6 -0.00015 0.00204 -0.00034
O7 0.00040 -0.00088 -0.00055
O8 -0.00042 -0.00140 -0.00206
O9 0.00016 0.00290 -0.00718
O10 -0.00055 0.00078 -0.00012
O11 0.00782 -0.00044 -0.02113
O12 0.00063 -0.00002 -0.00025
O13 -0.00060 -0.00185 0.00025
O14 -0.09721 -0.12806 -0.01448
O15 -0.00173 0.00420 0.00109
O16 0.00106 0.00327 -0.00227
O17 0.00438 -0.03176 -0.00349
O18 0.00048 0.00212 -0.00110
O19 0.00156 0.00266 -0.00128
O20 0.01200 0.01750 -0.00087
O21 -0.00032 0.00401 0.00245
O22 -0.00156 0.00433 0.00212
O23 -0.00402 0.00189 -0.01262
O24 -0.00001 0.00057 -0.00114
O25 -0.00687 -0.01370 0.01405
O26 -0.00084 0.00141 0.00097
P1 0.00125 -0.00503 -0.00058
P2 0.00269 -0.00861 0.00751
V1 0.00040 0.00125 0.00261
V2 -0.02277 0.02470 0.01335
Se1 0.10659 0.12998 0.02276
Se2 -0.00148 0.00004 0.00043
Se3 -0.00003 0.00160 -0.00096
Se4 -0.00518 0.00034 -0.00331
Yb1 -0.00087 -0.00407 0.01171
Yb2 0.00097 -0.00702 0.00115

O14 moved by 0.00188 -0.01488 -0.00001; energy -72403.229744
N1 0.00025 -0.00256 -0.00034
N2 -0.00063 0.00368 0.00231
O1 -0.00044 -0.00033 -0.00107
O2 -0.00068 0.00057 0.00036
O3 0.00058 -0.00073 -0.00161
O4 0.00106 -0.00093 -0.00047
O5 0.00008 -0.00258 0.00040
O6 -0.00114 -0.00496 -0.00067
O7 0.00058 -0.00035 -0.00023
O8 0.00018 0.00123 0.00185
O9 -0.00022 0.00102 0.00632
O10 -0.00069 -0.00077 -0.00114
O11 -0.00822 -0.00083 0.02165
O12 0.00053 -0.00033 0.00002
O13 0.00032 0.00038 0.00066
O14 0.10189 0.12926 0.01303
O15 0.00013 -0.00345 -0.00048
O16 -0.00272 -0.00010 0.00259
O17 -0.00544 0.03167 0.00235
O18 -0.00108 -0.00126 0.00015
O19 0.00072 -0.00167 0.00024
O20 -0.01195 -0.01445 0.00115
O21 -0.00010 -0.00313 -0.00121
O22 0.00012 -0.00148 -0.00311
O23 0.00443 -0.00121 0.01241
O24 0.00023 -0.00044 -0.00019
O25 0.00637 0.01502 -0.01369
O26 -0.00064 -0.00156 -0.00072
P1 0.00140 0.00363 0.00438
P2 -0.00226 0.00247 -0.00664
V1 0.00038 0.00342 0.00224
V2 0.02311 -0.03074 -0.00930
Se1 -0.10948 -0.13041 -0.02376
Se2 -0.00185 0.00018 -0.00132
Se3 -0.00061 0.00093 0.00140
Se4 0.00481 -0.00221 0.00552
Yb1 0.00148 0.00579 -0.01257
Yb2 -0.00053 0.00723 -0.00059

O14 moved by -0.00194 -0.00482 0.01407; energy -72403.229246
N1 0.00154 -0.00136 -0.00292
N2 0.00172 0.00157 0.00117
O1 0.00084 0.00001 0.00112
O2 -0.00119 0.00016 0.00091
O3 -0.00062 -0.00056 0.00042
O4 0.00025 0.00048 0.00062
O5 0.00043 -0.00371 0.00164
O6 -0.00138 -0.00669 -0.00017
O7 0.00008 0.00016 0.00178
O8 0.00006 0.00102 0.00309
O9 -0.00252 -0.00096 0.01728
O10 0.00049 -0.00068 0.00059
O11 -0.04322 -0.03240 0.02117
O12 0.00013 -0.00060 0.00131
O13 -0.00053 -0.00062 0.00196
O14 0.10655 0.05596 -0.15921
O15 -0.00046 -0.00097 -0.00067
O16 -0.01671 -0.01191 0.01037
O17 -0.04401 0.01659 -0.02080
O18 -0.00112 0.00105 -0.00255
O19 -0.00145 -0.00771 -0.00208
O20 -0.00812 -0.01019 -0.00498
O21 -0.00040 -0.00188 -0.00066
O22 -0.00062 -0.00002 -0.00260
O23 0.01132 -0.01098 0.02809
O24 0.00034 -0.00013 0.00052
O25 -0.01220 0.01635 0.01322
O26 -0.00129 -0.00105 -0.00105
P1 0.00173 0.00443 0.00177
P2 0.00217 0.01435 -0.01156
V1 -0.00069 0.00243 -0.00371
V2 0.00785 0.00454 0.06894
Se1 -0.00373 -0.03688 0.05400
Se2 -0.00103 0.00035 -0.00415
Se3 0.00004 -0.00153 -0.00158
Se4 0.00350 -0.00466 0.00950
Yb1 0.00201 0.01092 -0.02510
Yb2 0.00024 0.00511 0.00427

O14 moved by 0.00194 0.00482 -0.01407; energy -72403.229237
N1 -0.00055 0.00340 0.00322
N2 0.00146 -0.00403 -0.00331
O1 -0.00166 -0.00132 -0.00287
O2 0.00049 -0.00059 -0.00148
O3 0.00165 0.00068 -0.00245
O4 0.00140 -0.00227 -0.00129
O5 -0.00127 0.00172 -0.00222
O6 0.00009 0.00379 -0.00089
O7 0.00090 -0.00141 -0.00261
O8 -0.00030 -0.00120 -0.00335
O9 0.00250 0.00499 -0.01864
O10 -0.00177 0.00068 -0.00192
O11 0.04183 0.03058 -0.02070
O12 0.00104 0.00026 -0.00156
O13 0.00026 -0.00083 -0.00109
O14 -0.10904 -0.05463 0.16433
O15 -0.00115 0.00182 0.00130
O16 0.01559 0.01562 -0.01047
O17 0.04497 -0.01752 0.02046
O18 0.00050 -0.00028 0.00166
O19 0.00382 0.00901 0.00117
O20 0.00817 0.01310 0.00560
O21 -0.00002 0.00283 0.00197
O22 -0.00076 0.00280 0.00158
O23 -0.01158 0.01235 -0.02955
O24 -0.00011 0.00027 -0.00181
O25 0.01206 -0.01598 -0.01309
O26 -0.00020 0.00093 0.00133
P1 0.00091 -0.00586 0.00218
P2 -0.00166 -0.02117 0.01262
V1 0.00150 0.00230 0.00875
V2 -0.00467 -0.01035 -0.07069
Se1 0.00398 0.03762 -0.05495
Se2 -0.00233 -0.00017 0.00329
Se3 -0.00069 0.00416 0.00202
Se4 -0.00408 0.00300 -0.00742
Yb1 -0.00145 -0.00931 0.02476
Yb2 0.00017 -0.00498 -0.00391

O15 moved by 0.01500 0.00000 0.00000; energy -72403.225586
N1 0.00038 0.00150 0.00040
N2 0.52033 -0.21095 -0.08430
O1 -0.00024 -0.00052 -0.00010
O2 -0.00022 -0.00038 -0.00045
O3 0.00140 0.00033 -0.00041
O4 0.00053 0.00124 -0.00100
O5 -0.00054 -0.00087 -0.00027
O6 -0.00073 -0.00023 -0.00479
O7 0.00002 -0.00040 0.00024
O8 -0.00012 -0.00035 -0.00022
O9 -0.00001 0.00151 -0.00126
O10 -0.00139 0.00061 -0.00135
O11 -0.00112 -0.00123 0.00018
O12 0.00042 0.00049 -0.00056
O13 -0.00011 -0.00087 0.00044
O14 0.00012 -0.00012 -0.00042
O15 -0.67995 0.31912 0.12349
O16 -0.00145 0.00042 0.00044
O17 -0.00098 -0.00048 -0.00060
O18 -0.00133 -0.00580 0.00335
O19 0.00216 -0.00061 -0.00049
O20 -0.00077 -0.00280 0.00204
O21 -0.00238 -0.06408 -0.03769
O22 -0.00274 0.01317 -0.00383
O23 0.00088 -0.00065 0.00025
O24 0.00381 0.00142 0.00040
O25 0.00111 -0.00401 0.00125
O26 0.17339 -0.04380 0.00398
P1 -0.00055 -0.00387 0.00407
P2 0.00057 0.00037 0.00203
V1 0.00083 0.00154 0.00198
V2 -0.00013 0.00215 0.00199
Se1 0.00385 0.00282 -0.00089
Se2 -0.00117 0.00064 0.00323
Se3 0.00158 -0.00171 -0.00238
Se4 0.00527 -0.00034 -0.00460
Yb1 0.00119 0.00190 0.00096
Yb2 -0.02193 -0.00516 -0.00516

O15 moved by -0.01500 0.00000 0.00000; energy -72403.225883
N1 0.00053 0.00063 -0.00008
N2 -0.46764 0.17692 0.06935
O1 -0.00054 -0.00077 -0.00156
O2 -0.00040 0.00001 -0.00008
O3 -0.00041 -0.00019 -0.00150
O4 0.00111 -0.00296 0.00038
O5 -0.00028 -0.00111 -0.00026
O6 -0.00048 -0.00270 0.00372
O7 0.00094 -0.00083 -0.00100
O8 -0.00016 0.00011 0.00000
O9 -0.00004 0.00234 0.00026
O10 0.00017 -0.00060 0.00013
O11 0.00095 -0.00004 0.00024
O12 0.00074 -0.00079 0.00038
O13 -0.00014 -0.00060 0.00045
O14 0.00082 0.00183 -0.00038
O15 0.62320 -0.28316 -0.10951
O16 -0.00006 0.00283 -0.00016
O17 -0.00009 0.00007 -0.00059
O18 0.00076 0.00643 -0.00407
O19 0.00008 0.00160 -0.00085
O20 0.00066 0.00534 -0.00157
O21 0.00066 0.06434 0.03870
O22 0.00145 -0.01017 0.00290
O23 -0.00040 0.00140 -0.00042
O24 -0.00326 -0.00115 -0.00147
O25 -0.00169 0.00537 -0.00093
O26 -0.16745 0.04091 -0.00366
P1 0.00318 0.00245 -0.00031
P2 -0.00015 -0.00623 -0.00122
V1 -0.00006 0.00313 0.00282
V2 0.00056 -0.00857 0.00151
Se1 -0.00304 -0.00276 -0.00008
Se2 -0.00218 -0.00063 -0.00421
Se3 -0.00220 0.00425 0.00273
Se4 -0.00565 -0.00148 0.00676
Yb1 -0.00060 -0.00020 -0.00176
Yb2 0.02109 0.00500 0.00535

O15 moved by -0.00188 0.01488 0.00001; energy -72403.227442
N1 0.00050 -0.00011 -0.00027
N2 -0.24556 0.31458 0.09202
O1 -0.00091 -0.00090 -0.00239
O2 -0.00048 0.00018 0.00014
O3 0.00057 -0.00074 -0.00187
O4 0.00204 -0.00444 -0.00015
O5 -0.00012 -0.00198 -0.00007
O6 -0.00091 -0.00374 0.00117
O7 0.00123 -0.00113 -0.00179
O8 -0.00013 0.00056 0.00034
O9 0.00001 0.00352 0.00143
O10 -0.00073 -0.00088 -0.00125
O11 0.00054 0.00093 0.00177
O12 0.00042 -0.00208 0.00129
O13 0.00002 -0.00032 0.00069
O14 0.00405 0.00532 0.00008
O15 0.36565 -0.37838 -0.15083
O16 0.00152 0.00471 -0.00140
O17 -0.00331 0.00561 0.00035
O18 0.00207 0.00455 -0.00470
O19 0.00107 0.00905 0.00467
O20 -0.00116 0.00727 -0.00165
O21 -0.09317 0.08178 0.06441
O22 -0.00166 0.00535 -0.00656
O23 -0.00162 0.00347 -0.00174
O24 -0.00140 -0.00182 0.00484
O25 -0.00217 0.00744 -0.00184
O26 -0.03009 -0.03977 -0.00694
P1 0.00162 0.00446 0.00286
P2 -0.00145 -0.01291 -0.00165
V1 0.00043 0.00495 0.00350
V2 0.00061 -0.01179 0.00604
Se1 0.00134 -0.00636 -0.00282
Se2 -0.00266 0.00016 -0.00719
Se3 -0.00194 0.00633 0.00439
Se4 -0.00135 -0.00631 0.00352
Yb1 0.00025 0.00102 -0.00452
Yb2 0.00683 0.00245 0.00607

O15 moved by 0.00188 -0.01488 -0.00001; energy -72403.227348
N1 0.00045 0.00219 0.00056
N2 0.27298 -0.32681 -0.10143
O1 0.00008 -0.00038 0.00063
O2 -0.00019 -0.00059 -0.00066
O3 0.00043 0.00086 -0.00013
O4 -0.00037 0.00267 -0.00053
O5 -0.00071 -0.00002 -0.00047
O6 -0.00037 0.00074 -0.00220
O7 -0.00023 -0.00009 0.00098
O8 -0.00013 -0.00077 -0.00055
O9 -0.00006 0.00038 -0.00236
O10 -0.00052 0.00088 -0.00004
O11 -0.00070 -0.00213 -0.00131
O12 0.00074 0.00174 -0.00149
O13 -0.00028 -0.00114 0.00021
O14 -0.00293 -0.00346 -0.00083
O15 -0.39445 0.39163 0.16221
O16 -0.00302 -0.00144 0.00165
O17 0.00214 -0.00582 -0.00150
O18 -0.00264 -0.00371 0.00379
O19 0.00130 -0.00802 -0.00572
O20 0.00102 -0.00454 0.00210
O21 0.09670 -0.08375 -0.06666
O22 0.00021 -0.00262 0.00569
O23 0.00208 -0.00269 0.00156
O24 0.00178 0.00203 -0.00592
O25 0.00153 -0.00601 0.00211
O26 0.02782 0.04059 0.00744
P1 0.00103 -0.00579 0.00110
P2 0.00184 0.00681 0.00249
V1 0.00037 -0.00024 0.00144
V2 -0.00020 0.00532 -0.00246
Se1 -0.00050 0.00621 0.00174
Se2 -0.00074 0.00001 0.00626
Se3 0.00130 -0.00380 -0.00390
Se4 0.00090 0.00429 -0.00140
Yb1 0.00037 0.00072 0.00364
Yb2 -0.00705 -0.00323 -0.00602

O15 moved by -0.00194 -0.00482 0.01407; energy -72403.229846
N1 0.00039 0.00033 0.00002
N2 -0.07953 0.01400 0.14150
O1 0.00063 -0.00109 0.00083
O2 -0.00042 0.00006 -0.00008
O3 -0.00116 -0.00046 0.00047
O4 0.00096 -0.00082 0.00026
O5 -0.00014 -0.00167 0.00020
O6 -0.00159 -0.00315 0.00753
O7 -0.00071 -0.00106 0.00137
O8 -0.00013 0.00040 0.00004
O9 -0.00013 0.00204 0.00045
O10 0.00089 -0.00061 0.00120
O11 0.00063 0.00087 -0.00078
O12 0.00025 -0.00136 0.00066
O13 0.00005 -0.00043 0.00058
O14 0.00017 0.00048 -0.00113
O15 0.09864 -0.06076 -0.11768
O16 -0.00090 0.00168 0.00028
O17 -0.00028 -0.00131 -0.00181
O18 -0.00028 0.00359 -0.00321
O19 0.00029 0.00022 -0.00096
O20 0.00078 0.00215 -0.00106
O21 -0.02893 0.04971 -0.01438
O22 0.00178 -0.01435 0.00544
O23 0.00027 0.00041 0.00006
O24 0.00274 0.00091 0.00280
O25 0.00047 -0.00168 0.00088
O26 0.00501 0.00688 -0.03322
P1 0.00279 0.00290 -0.00123
P2 0.00021 -0.00340 -0.00072
V1 -0.00053 0.00315 -0.00126
V2 0.00061 -0.00267 0.00221
Se1 -0.00142 -0.00234 0.00257
Se2 -0.00089 0.00082 -0.00192
Se3 -0.00011 0.00193 -0.00119
Se4 -0.00447 0.00078 0.00574
Yb1 -0.00022 -0.00092 -0.00254
Yb2 0.00426 0.00478 0.00804

O15 moved by 0.00194 0.00482 -0.01407; energy -72403.229859
N1 0.00055 0.00176 0.00028
N2 0.07881 -0.01439 -0.14121
O1 -0.00144 -0.00020 -0.00257
O2 -0.00023 -0.00045 -0.00045
O3 0.00212 0.00057 -0.00243
O4 0.00071 -0.00101 -0.00090
O5 -0.00069 -0.00032 -0.00075
O6 0.00025 0.00015 -0.00826
O7 0.00173 -0.00017 -0.00218
O8 -0.00013 -0.00060 -0.00025
O9 0.00008 0.00187 -0.00135
O10 -0.00211 0.00060 -0.00244
O11 -0.00080 -0.00208 0.00123
O12 0.00090 0.00099 -0.00084
O13 -0.00031 -0.00104 0.00031
O14 0.00087 0.00133 0.00035
O15 -0.09515 0.06043 0.11452
O16 -0.00058 0.00162 -0.00004
O17 -0.00085 0.00104 0.00062
O18 -0.00024 -0.00274 0.00230
O19 0.00204 0.00093 -0.00009
O20 -0.00095 0.00058 0.00146
O21 0.02813 -0.04938 0.01654
O22 -0.00316 0.01669 -0.00618
O23 0.00018 0.00040 -0.00025
O24 -0.00240 -0.00076 -0.00390
O25 -0.00110 0.00314 -0.00057
O26 -0.00724 -0.00684 0.03357
P1 -0.00009 -0.00427 0.00509
P2 0.00017 -0.00277 0.00150
V1 0.00131 0.00158 0.00613
V2 -0.00017 -0.00388 0.00137
Se1 0.00216 0.00212 -0.00359
Se2 -0.00250 -0.00069 0.00086
Se3 -0.00055 0.00072 0.00165
Se4 0.00394 -0.00267 -0.00345
Yb1 0.00082 0.00262 0.00164
Yb2 -0.00407 -0.00485 -0.00773

O16 moved by 0.01500 0.00000 0.00000; energy -72403.226308
N1 0.00013 0.00151 0.00081
N2 0.00206 -0.00412 -0.00306
O1 -0.00029 -0.00069 0.00035
O2 0.00042 0.00005 -0.00127
O3 0.00113 -0.00011 -0.00180
O4 -0.00083 0.00239 0.00116
O5 0.00057 -0.00325 -0.00018
O6 -0.00111 -0.00374 -0.00230
O7 0.00054 -0.00015 0.00111
O8 -0.00057 -0.00019 -0.00143
O9 0.04319 0.00935 -0.04442
O10 -0.00100 -0.00022 -0.00130
O11 0.00348 0.00402 -0.01093
O12 0.00091 0.00220 -0.00092
O13 -0.00008 -0.00034 -0.00053
O14 0.02134 0.00539 -0.01311
O15 -0.00149 0.00256 0.00079
O16 -0.58120 -0.17259 0.13602
O17 -0.00239 -0.00323 0.00248
O18 -0.00324 -0.00252 0.00217
O19 0.04452 0.03986 0.01141
O20 0.00208 -0.00794 -0.01013
O21 -0.00028 0.00232 0.00258
O22 0.00055 -0.00184 -0.00256
O23 0.14081 -0.02440 0.02671
O24 0.00025 0.00390 -0.00107
O25 -0.00610 0.02248 -0.00075
O26 -0.00103 0.00152 0.00064
P1 0.00098 0.00106 0.00493
P2 0.34657 0.12300 -0.08010
V1 0.00027 0.00246 0.00147
V2 0.00321 0.01787 -0.02800
Se1 -0.00981 -0.00813 0.00198
Se2 -0.00039 -0.00621 0.00288
Se3 0.00061 -0.00191 -0.00375
Se4 0.00365 0.00565 0.00492
Yb1 -0.00263 0.00151 0.02019
Yb2 -0.00483 -0.00749 -0.01501

O16 moved by -0.01500 0.00000 0.00000; energy -72403.226545
N1 0.00087 0.00056 -0.00055
N2 0.00103 0.00183 0.00103
O1 -0.00052 -0.00057 -0.00208
O2 -0.00112 -0.00048 0.00075
O3 -0.00015 0.00023 -0.00017
O4 0.00247 -0.00416 -0.00183
O5 -0.00140 0.00129 -0.00036
O6 -0.00019 0.00077 0.00128
O7 0.00044 -0.00107 -0.00193
O8 0.00032 0.00000 0.00122
O9 -0.04249 -0.00517 0.04236
O10 -0.00024 0.00023 0.00003
O11 -0.00370 -0.00522 0.01134
O12 0.00026 -0.00252 0.00069
O13 -0.00019 -0.00112 0.00142
O14 -0.02073 -0.00374 0.01238
O15 -0.00008 -0.00184 -0.00020
O16 0.53675 0.16368 -0.12869
O17 0.00119 0.00321 -0.00405
O18 0.00261 0.00333 -0.00309
O19 -0.04176 -0.03790 -0.01233
O20 -0.00212 0.01060 0.01049
O21 -0.00013 -0.00147 -0.00134
O22 -0.00196 0.00463 0.00155
O23 -0.13879 0.02448 -0.02653
O24 0.00001 -0.00375 -0.00023
O25 0.00600 -0.02153 0.00078
O26 -0.00044 -0.00169 -0.00038
P1 0.00167 -0.00243 -0.00109
P2 -0.30426 -0.11546 0.07165
V1 0.00051 0.00218 0.00342
V2 -0.00475 -0.02608 0.03504
Se1 0.01075 0.00788 -0.00295
Se2 -0.00295 0.00640 -0.00376
Se3 -0.00124 0.00444 0.00425
Se4 -0.00409 -0.00749 -0.00265
Yb1 0.00323 0.00025 -0.02101
Yb2 0.00517 0.00770 0.01546

O16 moved by -0.00188 0.01488 0.00001; energy -72403.229586
N1 -0.00103 0.00200 0.00212
N2 0.00217 -0.00566 -0.00404
O1 0.00018 0.00081 0.00043
O2 0.00046 -0.00057 -0.00162
O3 0.00041 0.00032 -0.00039
O4 -0.00099 0.00313 0.00101
O5 -0.00025 -0.00150 -0.00032
O6 -0.00061 -0.00113 -0.00071
O7 0.00070 0.00058 0.00098
O8 -0.00015 -0.00072 -0.00119
O9 0.01388 -0.01215 -0.01171
O10 -0.00040 0.00030 -0.00005
O11 0.00207 0.00330 -0.00876
O12 0.00106 0.00286 -0.00118
O13 0.00022 -0.00090 -0.00017
O14 0.00951 0.00348 -0.01059
O15 -0.00191 0.00301 0.00110
O16 -0.09592 -0.15224 0.06594
O17 -0.00444 -0.00525 -0.01470
O18 -0.00153 -0.00116 0.00165
O19 0.05101 0.02976 0.01019
O20 -0.00145 -0.00001 0.01352
O21 -0.00027 0.00314 0.00273
O22 0.00026 0.00073 0.00141
O23 -0.00886 -0.01538 -0.00029
O24 -0.00032 0.00354 -0.00260
O25 0.01366 0.01965 -0.01408
O26 -0.00059 0.00212 0.00109
P1 0.00149 -0.00116 0.00097
P2 0.01499 0.08515 -0.01110
V1 -0.00029 0.00017 -0.00039
V2 0.01776 0.05881 -0.02097
Se1 -0.00481 -0.01068 0.00384
Se2 -0.00025 -0.00593 0.00455
Se3 0.00072 -0.00530 -0.00267
Se4 -0.00414 0.00725 -0.00126
Yb1 -0.00061 -0.00009 0.00985
Yb2 -0.00172 -0.01025 -0.01262

O16 moved by 0.00188 -0.01488 -0.00001; energy -72403.229530
N1 0.00201 0.00007 -0.00184
N2 0.00094 0.00335 0.00200
O1 -0.00098 -0.00211 -0.00216
O2 -0.00115 0.00013 0.00109
O3 0.00056 -0.00020 -0.00156
O4 0.00262 -0.00489 -0.00167
O5 -0.00059 -0.00044 -0.00021
O6 -0.00068 -0.00180 -0.00029
O7 0.00029 -0.00180 -0.00179
O8 -0.00009 0.00052 0.00098
O9 -0.01417 0.01588 0.01098
O10 -0.00083 -0.00029 -0.00121
O11 -0.00227 -0.00454 0.00924
O12 0.00010 -0.00319 0.00096
O13 -0.00049 -0.00057 0.00108
O14 -0.00862 -0.00172 0.00992
O15 0.00032 -0.00228 -0.00050
O16 0.09712 0.15683 -0.06772
O17 0.00334 0.00511 0.01356
O18 0.00093 0.00199 -0.00260
O19 -0.04785 -0.02826 -0.01100
O20 0.00125 0.00270 -0.01301
O21 -0.00015 -0.00228 -0.00150
O22 -0.00169 0.00211 -0.00239
O23 0.00868 0.01657 -0.00006
O24 0.00057 -0.00341 0.00130
O25 -0.01487 -0.01893 0.01492
O26 -0.00088 -0.00229 -0.00083
P1 0.00117 -0.00025 0.00282
P2 -0.01610 -0.09257 0.01208
V1 0.00109 0.00447 0.00526
V2 -0.01781 -0.06555 0.02551
Se1 0.00561 0.01054 -0.00486
Se2 -0.00310 0.00615 -0.00544
Se3 -0.00137 0.00785 0.00314
Se4 0.00367 -0.00920 0.00347
Yb1 0.00125 0.00182 -0.01088
Yb2 0.00214 0.01047 0.01316

O16 moved by -0.00194 -0.00482 0.01407; energy -72403.228304
N1 0.00370 0.00211 -0.00290
N2 0.00110 0.00295 0.00184
O1 -0.00089 0.00071 -0.00286
O2 -0.00224 -0.00054 0.00249
O3 -0.00146 0.00056 0.00187
O4 0.00222 -0.00423 -0.00234
O5 -0.00175 0.00581 0.00063
O6 -0.00005 0.00218 0.00318
O7 0.00075 -0.00108 -0.00313
O8 0.00032 -0.00080 0.00267
O9 -0.07051 -0.00526 0.05472
O10 0.00091 0.00073 0.00185
O11 -0.00328 -0.01017 0.02226
O12 0.00059 -0.00155 0.00017
O13 -0.00143 -0.00175 0.00183
O14 -0.01305 -0.00394 0.01367
O15 -0.00002 -0.00230 -0.00034
O16 0.24967 0.16146 -0.24026
O17 0.01325 -0.01026 0.03645
O18 0.00287 0.00473 -0.00280
O19 -0.02684 -0.01823 -0.02541
O20 -0.00545 0.01362 0.00856
O21 -0.00009 -0.00176 -0.00216
O22 -0.00345 0.00787 0.00413
O23 -0.04871 0.02058 -0.02960
O24 -0.00024 -0.00276 -0.00292
O25 -0.00215 -0.02502 0.00023
O26 -0.00075 -0.00220 -0.00055
P1 0.00234 -0.00395 -0.00668
P2 -0.05801 -0.07279 0.10060
V1 0.00003 -0.00375 0.00150
V2 -0.04212 -0.07267 0.09300
Se1 0.00063 0.02143 -0.00969
Se2 -0.00230 0.00733 -0.00069
Se3 -0.00069 0.00395 0.00715
Se4 -0.00012 -0.01635 -0.00565
Yb1 0.00387 0.00075 -0.03639
Yb2 0.00333 0.00461 0.01556

O16 moved by 0.00194 0.00482 -0.01407; energy -72403.228357
N1 -0.00271 -0.00008 0.00314
N2 0.00199 -0.00516 -0.00381
O1 0.00009 -0.00197 0.00112
O2 0.00153 0.00011 -0.00298
O3 0.00240 -0.00044 -0.00379
O4 -0.00054 0.00239 0.00165
O5 0.00092 -0.00775 -0.00113
O6 -0.00126 -0.00516 -0.00416
O7 0.00023 -0.00014 0.00230
O8 -0.00056 0.00061 -0.00284
O9 0.07179 0.00930 -0.05663
O10 -0.00213 -0.00072 -0.00308
O11 0.00308 0.00876 -0.02147
O12 0.00057 0.00116 -0.00036
O13 0.00117 0.00030 -0.00090
O14 0.01378 0.00565 -0.01406
O15 -0.00154 0.00297 0.00092
O16 -0.25090 -0.15361 0.23291
O17 -0.01375 0.00975 -0.03634
O18 -0.00342 -0.00382 0.00179
O19 0.02845 0.01859 0.02445
O20 0.00517 -0.01069 -0.00815
O21 -0.00032 0.00256 0.00332
O22 0.00198 -0.00496 -0.00511
O23 0.04664 -0.01901 0.02836
O24 0.00048 0.00280 0.00164
O25 0.00168 0.02546 -0.00027
O26 -0.00073 0.00199 0.00079
P1 0.00033 0.00258 0.01040
P2 0.06589 0.06777 -0.09908
V1 0.00074 0.00839 0.00333
V2 0.03625 0.06090 -0.08209
Se1 0.00004 -0.02119 0.00864
Se2 -0.00106 -0.00697 -0.00031
Se3 0.00003 -0.00138 -0.00657
Se4 -0.00030 0.01411 0.00786
Yb1 -0.00319 0.00109 0.03510
Yb2 -0.00284 -0.00415 -0.01462

O17 moved by 0.01500 0.00000 0.00000; energy -72403.228986
N1 0.00068 -0.00012 -0.00056
N2 0.00316 0.00355 0.00255
O1 -0.00002 -0.00014 -0.00036
O2 -0.00064 0.00005 0.00084
O3 0.00032 -0.00059 -0.00086
O4 0.00073 -0.00015 -0.00004
O5 0.00027 -0.00315 0.00098
O6 -0.00154 -0.00624 -0.00084
O7 0.00082 0.00009 0.00097
O8 0.00038 0.00027 0.00165
O9 -0.00260 0.00059 0.00982
O10 -0.00038 -0.00083 -0.00084
O11 -0.00505 -0.00989 0.03078
O12 0.00034 -0.00017 0.00057
O13 -0.00033 -0.00028 0.00145
O14 0.11227 0.01956 -0.02576
O15 -0.00124 -0.00244 -0.00041
O16 -0.00236 -0.00243 0.01285
O17 -0.21680 0.06435 -0.08865
O18 -0.00496 0.00488 0.00175
O19 0.00004 -0.00391 -0.00109
O20 0.01711 -0.02093 0.00096
O21 -0.00074 -0.00252 -0.00151
O22 0.00091 -0.00363 -0.00235
O23 0.02957 -0.01011 0.00225
O24 0.00025 -0.00023 0.00020
O25 -0.00286 0.01617 0.00597
O26 -0.00140 -0.00371 -0.00105
P1 0.00088 0.00482 0.00541
P2 0.00715 0.00822 -0.00670
V1 0.00033 0.00290 -0.00027
V2 0.01435 -0.00013 0.06869
Se1 0.04309 -0.07269 -0.00249
Se2 -0.00154 -0.00002 -0.00243
Se3 -0.00030 -0.00045 0.00050
Se4 0.00942 0.00501 0.00553
Yb1 0.00285 0.00828 -0.01838
Yb2 -0.00215 0.00601 0.00082

O17 moved by -0.01500 0.00000 0.00000; energy -72403.229000
N1 0.00027 0.00217 0.00086
N2 -0.00008 -0.00589 -0.00462
O1 -0.00081 -0.00116 -0.00141
O2 -0.00004 -0.00049 -0.00139
O3 0.00072 0.00070 -0.00121
O4 0.00092 -0.00163 -0.00062
O5 -0.00111 0.00115 -0.00155
O6 0.00024 0.00325 -0.00024
O7 0.00017 -0.00134 -0.00184
O8 -0.00063 -0.00046 -0.00191
O9 0.00259 0.00339 -0.01094
O10 -0.00091 0.00083 -0.00052
O11 0.00469 0.00859 -0.03030
O12 0.00083 -0.00015 -0.00082
O13 0.00009 -0.00117 -0.00057
O14 -0.11064 -0.01848 0.02527
O15 -0.00033 0.00316 0.00103
O16 0.00122 0.00588 -0.01258
O17 0.21630 -0.05769 0.09032
O18 0.00427 -0.00432 -0.00271
O19 0.00231 0.00514 0.00015
O20 -0.01758 0.02433 -0.00045
O21 0.00034 0.00339 0.00277
O22 -0.00225 0.00628 0.00127
O23 -0.02955 0.01102 -0.00265
O24 -0.00002 0.00036 -0.00149
O25 0.00257 -0.01549 -0.00579
O26 -0.00006 0.00355 0.00133
P1 0.00174 -0.00616 -0.00134
P2 -0.00679 -0.01476 0.00772
V1 0.00049 0.00183 0.00536
V2 -0.01800 -0.00676 -0.06960
Se1 -0.03877 0.06637 0.00295
Se2 -0.00182 0.00020 0.00157
Se3 -0.00034 0.00306 -0.00001
Se4 -0.01042 -0.00633 -0.00337
Yb1 -0.00225 -0.00658 0.01780
Yb2 0.00264 -0.00576 -0.00051

O17 moved by -0.00188 0.01488 0.00001; energy -72403.228847
N1 0.00077 0.00428 0.00112
N2 0.00099 -0.01082 -0.00746
O1 0.00097 -0.00114 0.00154
O2 -0.00009 -0.00088 -0.00140
O3 -0.00206 0.00193 0.00463
O4 -0.00006 -0.00024 0.00023
O5 -0.00161 0.00352 -0.00097
O6 0.00116 0.00884 0.00291
O7 -0.00009 -0.00062 0.00126
O8 -0.00103 -0.00135 -0.00273
O9 0.00179 0.00089 -0.00702
O10 0.00164 0.00205 0.00440
O11 0.00284 0.00554 -0.04234
O12 0.00067 -0.00057 -0.00011
O13 -0.00015 -0.00210 -0.00046
O14 -0.02616 -0.03447 0.00734
O15 -0.00102 0.00642 0.00105
O16 -0.00370 -0.00361 -0.01423
O17 0.08232 -0.22555 0.00707
O18 0.00683 0.01826 -0.00053
O19 0.00054 -0.00290 -0.00634
O20 -0.02891 0.02603 -0.01026
O21 0.00051 0.00673 0.00384
O22 -0.00783 0.01842 0.00726
O23 0.00229 -0.00631 0.00287
O24 -0.00040 0.00118 -0.00365
O25 0.01751 -0.00406 0.01892
O26 -0.00042 0.00711 0.00119
P1 0.00320 -0.01301 -0.01726
P2 -0.00696 0.00549 0.00904
V1 -0.00079 -0.00177 -0.00455
V2 0.02073 0.06572 0.00098
Se1 -0.07178 0.18029 0.01518
Se2 -0.00058 0.00140 0.00195
Se3 -0.00009 0.00046 -0.00337
Se4 0.01116 -0.02854 -0.00188
Yb1 -0.00311 -0.01132 0.01873
Yb2 0.00091 -0.01530 0.01299

O17 moved by 0.00188 -0.01488 -0.00001; energy -72403.228791
N1 0.00020 -0.00224 -0.00084
N2 0.00223 0.00852 0.00545
O1 -0.00173 -0.00013 -0.00321
O2 -0.00060 0.00045 0.00089
O3 0.00297 -0.00180 -0.00648
O4 0.00168 -0.00151 -0.00088
O5 0.00077 -0.00548 0.00046
O6 -0.00244 -0.01171 -0.00385
O7 0.00106 -0.00059 -0.00200
O8 0.00081 0.00116 0.00253
O9 -0.00189 0.00297 0.00640
O10 -0.00283 -0.00203 -0.00557
O11 -0.00293 -0.00712 0.04364
O12 0.00049 0.00021 -0.00010
O13 -0.00011 0.00066 0.00137
O14 0.02846 0.03710 -0.00858
O15 -0.00060 -0.00564 -0.00046
O16 0.00225 0.00651 0.01479
O17 -0.09323 0.23586 -0.01184
O18 -0.00712 -0.01691 -0.00037
O19 0.00168 0.00364 0.00519
O20 0.02774 -0.02250 0.01021
O21 -0.00094 -0.00587 -0.00264
O22 0.00624 -0.01522 -0.00814
O23 -0.00129 0.00666 -0.00269
O24 0.00063 -0.00105 0.00230
O25 -0.01850 0.00527 -0.01904
O26 -0.00108 -0.00731 -0.00095
P1 -0.00051 0.01154 0.02073
P2 0.00750 -0.01099 -0.00850
V1 0.00155 0.00639 0.00923
V2 -0.02133 -0.07121 0.00290
Se1 0.08244 -0.19315 -0.01324
Se2 -0.00274 -0.00113 -0.00285
Se3 -0.00054 0.00203 0.00380
Se4 -0.01158 0.02607 0.00435
Yb1 0.00377 0.01304 -0.01986
Yb2 -0.00048 0.01553 -0.01217

O17 moved by -0.00194 -0.00482 0.01407; energy -72403.229464
N1 0.00133 -0.00036 -0.00102
N2 0.00227 0.00106 0.00091
O1 0.00091 -0.00024 0.00102
O2 -0.00103 0.00020 0.00103
O3 -0.00133 -0.00027 0.00153
O4 0.00044 -0.00002 0.00035
O5 0.00021 -0.00240 0.00144
O6 -0.00119 -0.00368 0.00087
O7 0.00027 0.00010 0.00213
O8 0.00064 0.00034 0.00208
O9 -0.00340 0.00025 0.01294
O10 0.00102 -0.00011 0.00183
O11 0.01598 -0.03686 0.02963
O12 0.00020 -0.00095 0.00127
O13 -0.00024 -0.00035 0.00140
O14 0.01242 0.00926 -0.01629
O15 -0.00066 -0.00022 -0.00073
O16 0.00352 -0.00883 0.03448
O17 -0.07571 0.06322 -0.15207
O18 0.00121 -0.00053 -0.00648
O19 -0.00147 -0.00728 -0.00197
O20 0.01037 -0.01299 -0.00677
O21 -0.00043 -0.00098 -0.00057
O22 -0.00348 0.00658 -0.00086
O23 0.00897 -0.00970 0.01213
O24 0.00025 -0.00025 0.00021
O25 0.00403 0.01676 0.00007
O26 -0.00114 -0.00138 -0.00095
P1 0.00243 0.00128 -0.00409
P2 0.01347 0.01287 -0.01259
V1 -0.00085 0.00177 -0.00466
V2 0.00476 -0.00063 0.05999
Se1 0.00482 -0.03537 0.03847
Se2 -0.00118 0.00105 -0.00353
Se3 -0.00020 -0.00077 -0.00121
Se4 -0.00107 -0.00194 0.02477
Yb1 0.00336 0.00671 -0.02086
Yb2 0.00050 0.00466 0.00606

O17 moved by 0.00194 0.00482 -0.01407; energy -72403.229473
N1 -0.00037 0.00240 0.00131
N2 0.00083 -0.00342 -0.00299
O1 -0.00172 -0.00105 -0.00275
O2 0.00034 -0.00063 -0.00156
O3 0.00234 0.00039 -0.00354
O4 0.00120 -0.00175 -0.00100
O5 -0.00104 0.00037 -0.00198
O6 -0.00012 0.00067 -0.00193
O7 0.00072 -0.00133 -0.00295
O8 -0.00088 -0.00053 -0.00230
O9 0.00340 0.00368 -0.01391
O10 -0.00228 0.00010 -0.00314
O11 -0.01548 0.03445 -0.02839
O12 0.00096 0.00062 -0.00150
O13 -0.00001 -0.00109 -0.00051
O14 -0.01136 -0.00748 0.01534
O15 -0.00093 0.00098 0.00135
O16 -0.00516 0.01247 -0.03536
O17 0.07517 -0.06196 0.15238
O18 -0.00185 0.00127 0.00559
O19 0.00381 0.00839 0.00100
O20 -0.01065 0.01582 0.00736
O21 0.00002 0.00187 0.00183
O22 0.00211 -0.00385 -0.00018
O23 -0.00844 0.01053 -0.01254
O24 -0.00002 0.00038 -0.00149
O25 -0.00471 -0.01583 0.00041
O26 -0.00033 0.00123 0.00122
P1 0.00020 -0.00261 0.00806
P2 -0.01334 -0.01906 0.01332
V1 0.00166 0.00295 0.00962
V2 -0.00604 -0.00623 -0.05716
Se1 -0.00314 0.03471 -0.03957
Se2 -0.00217 -0.00086 0.00262
Se3 -0.00044 0.00333 0.00165
Se4 0.00050 0.00045 -0.02276
Yb1 -0.00273 -0.00494 0.02006
Yb2 -0.00007 -0.00444 -0.00564

O18 moved by 0.01500 0.00000 0.00000; energy -72403.227057
N1 -0.00063 0.00111 0.00036
N2 0.00712 -0.00228 0.00121
O1 -0.00065 -0.00007 -0.00082
O2 0.00009 -0.00047 -0.00053
O3 0.00505 0.00283 -0.00064
O4 -0.00051 0.00064 -0.00042
O5 -0.00111 0.00046 -0.00061
O6 -0.00120 -0.00379 -0.00334
O7 0.00110 0.00025 -0.00092
O8 0.00000 -0.00027 -0.00022
O9 -0.00037 0.00027 -0.00146
O10 -0.00253 -0.00043 -0.00350
O11 0.00039 -0.00003 -0.00226
O12 0.00089 0.00188 -0.00226
O13 0.00024 -0.00042 -0.00025
O14 0.00218 0.00187 -0.00068
O15 -0.00176 0.00264 0.00087
O16 -0.00368 0.00001 0.00254
O17 -0.00513 0.00642 0.00267
O18 -0.46891 -0.19780 0.10223
O19 0.00127 -0.00758 -0.00857
O20 0.04715 0.00068 0.03354
O21 0.00190 -0.00372 0.00385
O22 0.03940 -0.01587 -0.01339
O23 0.00254 -0.00132 0.00212
O24 -0.00287 0.00289 -0.01111
O25 -0.00066 0.00386 0.00075
O26 -0.00427 0.00392 -0.00197
P1 -0.00057 0.00092 0.01948
P2 0.00243 0.00680 0.00129
V1 0.00317 -0.00019 0.00270
V2 -0.00070 -0.01263 -0.00540
Se1 0.00162 -0.00123 0.00312
Se2 0.00012 0.00114 0.00568
Se3 -0.00051 -0.00158 0.00015
Se4 0.37670 0.19325 -0.11493
Yb1 0.00071 0.00021 0.00135
Yb2 0.00196 0.01766 -0.01063

O18 moved by -0.01500 0.00000 0.00000; energy -72403.226891
N1 0.00158 0.00098 -0.00007
N2 -0.00417 0.00020 -0.00313
O1 -0.00016 -0.00122 -0.00089
O2 -0.00074 0.00007 0.00000
O3 -0.00418 -0.00275 -0.00129
O4 0.00214 -0.00239 -0.00023
O5 0.00027 -0.00244 0.00006
O6 -0.00008 0.00088 0.00236
O7 -0.00012 -0.00147 0.00013
O8 -0.00026 0.00006 0.00000
O9 0.00032 0.00362 0.00055
O10 0.00131 0.00040 0.00225
O11 -0.00055 -0.00117 0.00264
O12 0.00028 -0.00218 0.00201
O13 -0.00050 -0.00105 0.00115
O14 -0.00120 -0.00014 -0.00010
O15 0.00036 -0.00185 -0.00033
O16 0.00216 0.00323 -0.00227
O17 0.00410 -0.00647 -0.00373
O18 0.50312 0.21808 -0.11136
O19 0.00090 0.00855 0.00742
O20 -0.04780 0.00140 -0.03347
O21 -0.00222 0.00439 -0.00254
O22 -0.04103 0.01909 0.01306
O23 -0.00206 0.00206 -0.00229
O24 0.00317 -0.00263 0.00976
O25 0.00008 -0.00254 -0.00039
O26 0.00283 -0.00410 0.00224
P1 0.00321 -0.00230 -0.01598
P2 -0.00201 -0.01282 -0.00048
V1 -0.00237 0.00488 0.00222
V2 0.00099 0.00631 0.00888
Se1 -0.00080 0.00100 -0.00408
Se2 -0.00346 -0.00098 -0.00654
Se3 -0.00013 0.00410 0.00029
Se4 -0.41196 -0.21563 0.12633
Yb1 -0.00012 0.00149 -0.00220
Yb2 -0.00096 -0.01669 0.00997

O18 moved by -0.00188 0.01488 0.00001; energy -72403.229714
N1 -0.00029 -0.00030 0.00015
N2 0.01114 -0.01005 -0.00689
O1 0.00012 -0.00034 0.00010
O2 -0.00023 0.00007 -0.00054
O3 0.00098 0.00098 0.00631
O4 0.00025 -0.00024 -0.00087
O5 -0.00110 0.00115 -0.00038
O6 -0.00024 -0.00038 -0.00049
O7 0.00072 -0.00014 0.00026
O8 -0.00006 0.00057 -0.00002
O9 -0.00056 0.00115 0.00064
O10 -0.00048 -0.00084 -0.00019
O11 0.00072 0.00179 -0.00415
O12 0.00088 0.00026 -0.00179
O13 0.00035 0.00002 -0.00027
O14 0.00076 0.00252 0.00100
O15 -0.00670 0.00348 0.00389
O16 -0.00330 -0.00010 0.00328
O17 0.00449 0.01696 0.00481
O18 -0.14404 -0.14042 0.05019
O19 -0.00022 -0.00731 -0.00189
O20 0.00719 -0.01322 0.01849
O21 -0.00501 0.01306 -0.00612
O22 -0.00570 -0.01287 0.00780
O23 0.00278 -0.00179 0.00233
O24 -0.00161 0.00114 -0.00767
O25 -0.00046 0.00413 0.00220
O26 -0.00413 0.00606 -0.00423
P1 -0.00180 -0.00208 0.00020
P2 0.00217 0.00363 -0.00244
V1 0.00225 0.00048 -0.00166
V2 -0.00522 -0.00589 -0.00836
Se1 0.00323 -0.00743 0.00373
Se2 -0.00075 0.00193 0.00507
Se3 -0.00055 -0.00094 0.00041
Se4 0.13996 0.12600 -0.05897
Yb1 0.00034 -0.00354 0.00054
Yb2 0.00407 0.02247 -0.00456

O18 moved by 0.00188 -0.01488 -0.00001; energy -72403.229712
N1 0.00122 0.00240 0.00015
N2 -0.00797 0.00797 0.00491
O1 -0.00091 -0.00095 -0.00181
O2 -0.00041 -0.00046 0.00001
O3 0.00000 -0.00088 -0.00824
O4 0.00143 -0.00154 0.00022
O5 0.00027 -0.00314 -0.00016
O6 -0.00104 -0.00260 -0.00054
O7 0.00026 -0.00109 -0.00104
O8 -0.00021 -0.00079 -0.00019
O9 0.00049 0.00275 -0.00155
O10 -0.00076 0.00084 -0.00106
O11 -0.00089 -0.00300 0.00459
O12 0.00027 -0.00060 0.00159
O13 -0.00060 -0.00149 0.00117
O14 0.00030 -0.00071 -0.00180
O15 0.00519 -0.00268 -0.00330
O16 0.00181 0.00340 -0.00302
O17 -0.00580 -0.01775 -0.00618
O18 0.14614 0.13956 -0.05096
O19 0.00256 0.00839 0.00084
O20 -0.00715 0.01600 -0.01791
O21 0.00443 -0.01224 0.00726
O22 0.00416 0.01578 -0.00873
O23 -0.00233 0.00260 -0.00251
O24 0.00216 -0.00096 0.00655
O25 -0.00015 -0.00276 -0.00189
O26 0.00255 -0.00597 0.00435
P1 0.00451 0.00072 0.00367
P2 -0.00176 -0.00975 0.00320
V1 -0.00147 0.00422 0.00650
V2 0.00575 -0.00078 0.01193
Se1 -0.00255 0.00720 -0.00475
Se2 -0.00261 -0.00179 -0.00605
Se3 -0.00010 0.00351 0.00006
Se4 -0.14315 -0.12621 0.06187
Yb1 0.00026 0.00523 -0.00145
Yb2 -0.00391 -0.02241 0.00427

O18 moved by -0.00194 -0.00482 0.01407; energy -72403.229066
N1 0.00188 0.00277 -0.00001
N2 -0.00367 0.01227 0.00936
O1 0.00156 -0.00182 0.00185
O2 -0.00075 -0.00039 0.00029
O3 0.00051 0.00388 0.00613
O4 0.00231 -0.00332 0.00041
O5 -0.00021 -0.00133 0.00040
O6 0.00017 0.00170 0.00040
O7 -0.00073 -0.00162 0.00200
O8 -0.00034 -0.00076 -0.00035
O9 0.00012 0.00465 0.00355
O10 0.00132 0.00132 0.00244
O11 -0.00028 -0.00207 0.00125
O12 -0.00045 -0.00412 0.00416
O13 -0.00068 -0.00175 0.00160
O14 -0.00023 -0.00045 -0.00319
O15 0.00491 -0.00453 -0.00450
O16 0.00303 0.00478 -0.00243
O17 0.00066 -0.00657 -0.00858
O18 0.23208 0.14185 -0.13923
O19 -0.00031 0.01164 0.01530
O20 -0.00197 0.02658 -0.03983
O21 0.00446 -0.01766 0.00679
O22 -0.01687 0.01967 -0.00284
O23 -0.00254 0.00418 -0.00210
O24 0.00376 -0.00266 0.01310
O25 -0.00039 -0.00111 -0.00067
O26 -0.00017 -0.00538 0.00035
P1 0.00176 -0.00662 -0.00736
P2 -0.00329 -0.01906 -0.00523
V1 -0.00125 0.00319 -0.00635
V2 0.00403 -0.00270 0.01164
Se1 -0.00062 0.00403 -0.00137
Se2 -0.00337 0.00100 -0.01186
Se3 -0.00018 0.00596 -0.00205
Se4 -0.21312 -0.14434 0.13547
Yb1 0.00027 0.00168 -0.00285
Yb2 -0.01143 -0.02288 0.02429

O18 moved by 0.00194 0.00482 -0.01407; energy -72403.229065
N1 -0.00097 -0.00063 0.00033
N2 0.00664 -0.01442 -0.01138
O1 -0.00237 0.00054 -0.00358
O2 0.00013 0.00003 -0.00082
O3 0.00054 -0.00373 -0.00814
O4 -0.00062 0.00156 -0.00106
O5 -0.00061 -0.00065 -0.00093
O6 -0.00145 -0.00470 -0.00141
O7 0.00173 0.00040 -0.00280
O8 0.00005 0.00052 0.00014
O9 -0.00020 -0.00082 -0.00455
O10 -0.00256 -0.00132 -0.00368
O11 0.00014 0.00086 -0.00086
O12 0.00160 0.00385 -0.00439
O13 0.00042 0.00028 -0.00071
O14 0.00124 0.00223 0.00238
O15 -0.00631 0.00541 0.00508
O16 -0.00457 -0.00156 0.00275
O17 -0.00175 0.00649 0.00744
O18 -0.22723 -0.14037 0.14223
O19 0.00267 -0.01076 -0.01685
O20 0.00221 -0.02381 0.04011
O21 -0.00502 0.01853 -0.00557
O22 0.01583 -0.01689 0.00184
O23 0.00305 -0.00345 0.00197
O24 -0.00302 0.00293 -0.01424
O25 -0.00021 0.00250 0.00103
O26 -0.00126 0.00548 -0.00010
P1 0.00102 0.00531 0.01126
P2 0.00378 0.01333 0.00603
V1 0.00201 0.00148 0.01129
V2 -0.00367 -0.00385 -0.00822
Se1 0.00143 -0.00430 0.00043
Se2 0.00003 -0.00095 0.01094
Se3 -0.00048 -0.00344 0.00253
Se4 0.20448 0.13921 -0.13408
Yb1 0.00032 0.00000 0.00200
Yb2 0.01299 0.02473 -0.02642

O19 moved by 0.01500 0.00000 0.00000; energy -72403.229752
N1 0.00015 0.00164 -0.00001
N2 0.00459 0.00027 0.00027
O1 -0.00047 0.00017 -0.00080
O2 -0.00028 -0.00039 -0.00032
O3 -0.00002 0.00037 -0.00011
O4 -0.00046 0.00088 -0.00014
O5 -0.00096 0.00105 -0.00005
O6 -0.00041 -0.00002 0.00021
O7 0.00078 -0.00001 -0.00064
O8 -0.00015 -0.00053 -0.00023
O9 -0.01463 0.00434 0.00365
O10 -0.00013 0.00046 0.00042
O11 0.00016 0.00032 -0.00080
O12 0.00088 0.00049 -0.00132
O13 -0.00008 -0.00105 0.00039
O14 0.00337 0.00167 -0.00254
O15 0.00027 0.00041 -0.00048
O16 0.04201 0.05631 -0.00450
O17 -0.00170 -0.00088 -0.00383
O18 -0.00009 -0.00097 -0.00250
O19 -0.11677 -0.12848 -0.07662
O20 0.01124 -0.00371 0.00940
O21 0.00022 -0.00369 -0.00266
O22 0.00034 0.00113 0.00208
O23 0.00043 -0.02527 0.00315
O24 -0.00210 0.00753 -0.00667
O25 0.00019 0.00453 -0.00135
O26 -0.00333 0.00134 0.00009
P1 0.00181 -0.00242 -0.00075
P2 0.08056 0.07895 0.03634
V1 0.00016 -0.00060 0.00143
V2 -0.02035 -0.00933 0.02221
Se1 0.00010 -0.00376 -0.00059
Se2 0.00186 0.00111 0.00638
Se3 0.00002 -0.00123 0.00021
Se4 -0.00340 0.00100 0.00389
Yb1 0.00039 -0.00013 -0.00259
Yb2 0.01579 0.01848 0.01937

O19 moved by -0.01500 0.00000 0.00000; energy -72403.229724
N1 0.00079 0.00049 0.00033
N2 -0.00150 -0.00255 -0.00228
O1 -0.00033 -0.00145 -0.00092
O2 -0.00037 -0.00003 -0.00022
O3 0.00098 -0.00023 -0.00182
O4 0.00210 -0.00262 -0.00051
O5 0.00012 -0.00299 -0.00048
O6 -0.00087 -0.00290 -0.00120
O7 0.00021 -0.00120 -0.00015
O8 -0.00009 0.00028 0.00002
O9 0.01465 -0.00019 -0.00426
O10 -0.00109 -0.00044 -0.00165
O11 -0.00033 -0.00156 0.00126
O12 0.00029 -0.00081 0.00110
O13 -0.00018 -0.00043 0.00051
O14 -0.00240 0.00009 0.00174
O15 -0.00183 0.00037 0.00108
O16 -0.04428 -0.05425 0.00471
O17 0.00058 0.00056 0.00261
O18 -0.00045 0.00177 0.00155
O19 0.11779 0.12816 0.07419
O20 -0.01124 0.00632 -0.00869
O21 -0.00066 0.00461 0.00398
O22 -0.00174 0.00172 -0.00301
O23 -0.00033 0.02629 -0.00335
O24 0.00236 -0.00731 0.00538
O25 -0.00080 -0.00321 0.00169
O26 0.00183 -0.00146 0.00019
P1 0.00087 0.00098 0.00449
P2 -0.07793 -0.08335 -0.03491
V1 0.00063 0.00521 0.00341
V2 0.02109 0.00297 -0.01859
Se1 0.00065 0.00356 -0.00040
Se2 -0.00520 -0.00099 -0.00716
Se3 -0.00066 0.00372 0.00024
Se4 0.00290 -0.00288 -0.00163
Yb1 0.00026 0.00185 0.00154
Yb2 -0.01582 -0.01808 -0.01879

O19 moved by -0.00188 0.01488 0.00001; energy -72403.226131
N1 0.00104 0.00554 0.00079
N2 -0.00050 -0.01046 -0.00714
O1 -0.00102 0.00310 -0.00135
O2 -0.00056 -0.00155 -0.00078
O3 -0.00004 0.00157 0.00049
O4 -0.00416 0.00796 0.00144
O5 -0.00344 0.00921 -0.00036
O6 0.00034 0.00431 0.00219
O7 0.00238 0.00419 -0.00024
O8 0.00040 -0.00335 0.00027
O9 0.00221 0.01843 0.04276
O10 0.00001 0.00151 0.00112
O11 0.00086 0.00165 -0.00368
O12 0.00281 0.01332 -0.00653
O13 -0.00099 -0.00269 -0.00022
O14 0.00371 0.00341 -0.00756
O15 -0.00195 0.00881 0.00271
O16 0.03220 0.02859 -0.00199
O17 -0.00489 -0.00385 -0.01038
O18 -0.00829 -0.00835 0.00747
O19 -0.10642 -0.61049 -0.25203
O20 0.00128 -0.01097 -0.00291
O21 -0.00221 0.01113 0.00901
O22 0.00269 -0.00153 0.00691
O23 -0.02867 0.07003 -0.00930
O24 0.00295 0.02395 -0.01591
O25 -0.00573 0.01214 -0.00066
O26 -0.00134 0.00546 0.00282
P1 0.00204 -0.00657 -0.00370
P2 0.06822 0.42917 0.16012
V1 0.00269 -0.01424 0.00092
V2 0.02404 -0.01224 0.04512
Se1 -0.00248 -0.01252 0.00499
Se2 0.00480 -0.00646 0.02034
Se3 -0.00131 -0.01458 -0.00090
Se4 0.00136 0.01435 0.00415
Yb1 0.00343 -0.00425 -0.01456
Yb2 0.01456 0.04625 0.02658

O19 moved by 0.00188 -0.01488 -0.00001; energy -72403.225925
N1 -0.00001 -0.00350 -0.00054
N2 0.00347 0.00826 0.00519
O1 0.00022 -0.00438 -0.00038
O2 -0.00018 0.00112 0.00026
O3 0.00103 -0.00145 -0.00246
O4 0.00582 -0.00978 -0.00212
O5 0.00259 -0.01113 -0.00014
O6 -0.00161 -0.00723 -0.00315
O7 -0.00139 -0.00541 -0.00058
O8 -0.00067 0.00317 -0.00047
O9 -0.00239 -0.01431 -0.04392
O10 -0.00125 -0.00151 -0.00238
O11 -0.00104 -0.00288 0.00408
O12 -0.00162 -0.01358 0.00628
O13 0.00068 0.00124 0.00114
O14 -0.00270 -0.00163 0.00682
O15 0.00051 -0.00798 -0.00215
O16 -0.03415 -0.02532 0.00196
O17 0.00381 0.00364 0.00925
O18 0.00774 0.00903 -0.00842
O19 0.11903 0.65189 0.27045
O20 -0.00157 0.01363 0.00312
O21 0.00167 -0.01027 -0.00759
O22 -0.00402 0.00434 -0.00781
O23 0.03006 -0.07181 0.00928
O24 -0.00230 -0.02308 0.01462
O25 0.00523 -0.01091 0.00099
O26 -0.00009 -0.00560 -0.00258
P1 0.00064 0.00514 0.00752
P2 -0.07948 -0.47597 -0.18070
V1 -0.00190 0.01888 0.00399
V2 -0.02409 0.00567 -0.04175
Se1 0.00326 0.01232 -0.00603
Se2 -0.00815 0.00674 -0.02130
Se3 0.00064 0.01716 0.00142
Se4 -0.00186 -0.01624 -0.00184
Yb1 -0.00274 0.00589 0.01356
Yb2 -0.01323 -0.04416 -0.02366

O19 moved by -0.00194 -0.00482 0.01407; energy -72403.229693
N1 0.00113 0.00032 -0.00068
N2 0.00077 -0.00161 -0.00174
O1 0.00025 -0.00161 -0.00091
O2 -0.00104 -0.00008 0.00067
O3 -0.00215 0.00045 0.00365
O4 0.00356 -0.00636 -0.00329
O5 -0.00111 0.00080 0.00033
O6 -0.00004 0.00229 0.00314
O7 0.00011 -0.00203 -0.00072
O8 0.00019 0.00045 0.00115
O9 0.00339 0.04613 0.04004
O10 0.00162 0.00045 0.00343
O11 -0.00132 -0.00276 0.00869
O12 -0.00096 -0.00985 0.00146
O13 -0.00006 -0.00078 0.00159
O14 -0.00059 -0.00072 0.00046
O15 -0.00027 0.00264 0.00091
O16 -0.00758 -0.00489 -0.01803
O17 0.00043 -0.00437 -0.00038
O18 -0.00527 0.00118 0.01179
O19 -0.01386 -0.03146 -0.14319
O20 0.00704 -0.00125 0.00810
O21 -0.00057 0.00363 0.00027
O22 -0.00230 0.00579 0.00701
O23 0.00901 -0.02105 -0.01437
O24 -0.00142 -0.00648 -0.00935
O25 0.00141 -0.00235 0.00011
O26 -0.00160 0.00126 0.00068
P1 0.00270 -0.00470 -0.00957
P2 -0.00491 -0.00439 0.09184
V1 -0.00114 0.00393 -0.00239
V2 -0.00351 0.00340 0.00044
Se1 0.00054 0.00326 -0.00652
Se2 -0.00301 0.00984 0.00771
Se3 0.00003 0.00555 0.00355
Se4 0.00625 0.00032 -0.00636
Yb1 0.00319 -0.00052 -0.01911
Yb2 0.01106 0.01555 0.03957

O19 moved by 0.00194 0.00482 -0.01407; energy -72403.229718
N1 -0.00028 0.00184 0.00102
N2 0.00217 -0.00059 -0.00025
O1 -0.00104 0.00036 -0.00079
O2 0.00048 -0.00025 -0.00117
O3 0.00313 -0.00030 -0.00559
O4 -0.00197 0.00469 0.00270
O5 0.00028 -0.00269 -0.00091
O6 -0.00124 -0.00527 -0.00419
O7 0.00088 0.00083 -0.00004
O8 -0.00047 -0.00072 -0.00137
O9 -0.00349 -0.04306 -0.04158
O10 -0.00284 -0.00044 -0.00465
O11 0.00116 0.00157 -0.00824
O12 0.00219 0.00976 -0.00169
O13 -0.00013 -0.00073 -0.00071
O14 0.00164 0.00252 -0.00133
O15 -0.00108 -0.00180 -0.00035
O16 0.00630 0.00851 0.01810
O17 -0.00160 0.00400 -0.00090
O18 0.00463 -0.00041 -0.01232
O19 0.01480 0.02790 0.14045
O20 -0.00703 0.00372 -0.00762
O21 0.00016 -0.00287 0.00104
O22 0.00092 -0.00292 -0.00795
O23 -0.00857 0.02205 0.01390
O24 0.00189 0.00669 0.00845
O25 -0.00204 0.00377 0.00022
O26 0.00025 -0.00145 -0.00044
P1 -0.00001 0.00334 0.01333
P2 0.00588 0.00196 -0.08886
V1 0.00194 0.00062 0.00721
V2 0.00408 -0.00994 0.00359
Se1 0.00018 -0.00356 0.00557
Se2 -0.00036 -0.00963 -0.00908
Se3 -0.00069 -0.00309 -0.00313
Se4 -0.00659 -0.00207 0.00855
Yb1 -0.00264 0.00222 0.01818
Yb2 -0.01089 -0.01453 -0.03916

O20 moved by 0.01500 0.00000 0.00000; energy -72403.229157
N1 0.00095 0.00106 0.00004
N2 0.00094 -0.00072 -0.00280
O1 0.00057 -0.00116 0.00049
O2 -0.00056 -0.00011 0.00007
O3 -0.00055 0.00072 0.00246
O4 0.00156 -0.00213 -0.00028
O5 -0.00030 -0.00112 0.00021
O6 -0.00010 -0.00045 0.00042
O7 -0.00003 -0.00099 0.00087
O8 -0.00014 -0.00003 0.00000
O9 -0.00009 0.00313 0.00235
O10 0.00013 0.00047 0.00063
O11 -0.00011 -0.00072 0.00262
O12 0.00014 -0.00237 0.00207
O13 -0.00026 -0.00084 0.00091
O14 0.00640 0.01373 -0.00390
O15 -0.00148 -0.00080 0.00070
O16 0.00130 0.00054 -0.00558
O17 0.01690 -0.02679 0.00401
O18 0.04744 0.01374 0.00903
O19 0.01231 0.00336 0.00938
O20 -0.19509 0.02385 -0.16595
O21 0.00088 0.00552 -0.00051
O22 -0.00613 0.00447 -0.00433
O23 0.00065 0.00516 0.00230
O24 0.00059 -0.00124 0.00647
O25 -0.00068 0.00379 -0.00021
O26 0.00208 -0.00302 -0.00161
P1 -0.00035 -0.00234 -0.00328
P2 -0.00508 -0.00985 -0.00362
V1 0.00009 0.00317 -0.00259
V2 0.01393 -0.01535 0.00710
Se1 -0.00884 -0.00133 -0.00500
Se2 -0.00311 0.00099 -0.00555
Se3 -0.00037 0.00304 -0.00033
Se4 0.11361 -0.00402 0.14768
Yb1 0.00047 0.00074 -0.00314
Yb2 0.00230 -0.01208 0.00886

O20 moved by -0.01500 0.00000 0.00000; energy -72403.229173
N1 -0.00005 0.00106 0.00027
N2 0.00215 -0.00141 0.00095
O1 -0.00136 -0.00013 -0.00219
O2 -0.00005 -0.00025 -0.00060
O3 0.00152 -0.00058 -0.00438
O4 0.00010 0.00035 -0.00037
O5 -0.00053 -0.00084 -0.00075
O6 -0.00116 -0.00252 -0.00144
O7 0.00101 -0.00024 -0.00165
O8 -0.00014 -0.00020 -0.00021
O9 0.00001 0.00075 -0.00327
O10 -0.00135 -0.00047 -0.00186
O11 -0.00005 -0.00049 -0.00218
O12 0.00100 0.00205 -0.00230
O13 0.00002 -0.00063 -0.00002
O14 -0.00526 -0.01189 0.00309
O15 0.00000 0.00155 -0.00015
O16 -0.00289 0.00274 0.00588
O17 -0.01781 0.02593 -0.00516
O18 -0.04752 -0.01273 -0.00871
O19 -0.01013 -0.00233 -0.01067
O20 0.19230 -0.02260 0.15776
O21 -0.00133 -0.00489 0.00181
O22 0.00468 -0.00158 0.00326
O23 -0.00022 -0.00447 -0.00254
O24 -0.00011 0.00139 -0.00776
O25 0.00003 -0.00234 0.00055
O26 -0.00366 0.00299 0.00187
P1 0.00302 0.00091 0.00700
P2 0.00556 0.00380 0.00445
V1 0.00070 0.00149 0.00741
V2 -0.01355 0.00867 -0.00361
Se1 0.00956 0.00106 0.00398
Se2 -0.00022 -0.00080 0.00462
Se3 -0.00028 -0.00049 0.00076
Se4 -0.11126 0.00283 -0.13723
Yb1 0.00013 0.00094 0.00225
Yb2 -0.00286 0.01339 -0.00887

O20 moved by -0.00188 0.01488 0.00001; energy -72403.229387
N1 -0.00021 0.00113 0.00038
N2 0.00551 -0.01291 -0.01217
O1 0.00017 0.00005 0.00014
O2 -0.00012 -0.00010 -0.00063
O3 -0.00290 0.00030 0.00338
O4 -0.00047 0.00119 -0.00027
O5 -0.00123 0.00191 -0.00028
O6 0.00002 0.00574 0.00394
O7 0.00063 0.00031 0.00097
O8 -0.00017 -0.00003 -0.00049
O9 -0.00120 -0.00071 0.00096
O10 0.00188 -0.00081 0.00357
O11 0.00287 0.00258 -0.01057
O12 0.00096 0.00124 -0.00241
O13 0.00024 -0.00056 -0.00028
O14 0.00898 0.01624 -0.00502
O15 -0.00471 0.00596 0.00237
O16 -0.01015 -0.00072 0.01150
O17 -0.02478 0.02426 -0.01203
O18 -0.00689 -0.01623 0.02011
O19 -0.00520 -0.01278 -0.00951
O20 0.04866 -0.16083 0.00230
O21 0.00419 0.02194 0.00117
O22 0.00494 0.01477 0.04608
O23 0.00553 -0.00323 0.00581
O24 -0.00062 0.00164 -0.01162
O25 -0.00497 0.01641 0.00142
O26 -0.00019 0.00652 0.00577
P1 0.00337 -0.00158 -0.01138
P2 0.00670 0.01581 -0.00150
V1 0.00033 -0.00144 -0.00201
V2 0.00280 -0.01927 -0.01204
Se1 -0.00303 -0.00467 0.00868
Se2 0.00075 0.00160 0.00722
Se3 -0.00012 -0.00325 -0.00112
Se4 -0.01858 0.07009 -0.04010
Yb1 -0.00067 -0.00602 0.00243
Yb2 -0.01234 0.03548 0.00522

O20 moved by 0.00188 -0.01488 -0.00001; energy -72403.229354
N1 0.00109 0.00095 -0.00007
N2 -0.00245 0.01062 0.01007
O1 -0.00101 -0.00133 -0.00191
O2 -0.00050 -0.00026 0.00010
O3 0.00390 -0.00021 -0.00541
O4 0.00213 -0.00296 -0.00039
O5 0.00041 -0.00391 -0.00027
O6 -0.00130 -0.00877 -0.00498
O7 0.00038 -0.00153 -0.00180
O8 -0.00011 -0.00018 0.00030
O9 0.00115 0.00462 -0.00191
O10 -0.00313 0.00077 -0.00487
O11 -0.00309 -0.00380 0.01115
O12 0.00020 -0.00152 0.00214
O13 -0.00048 -0.00089 0.00116
O14 -0.00819 -0.01486 0.00443
O15 0.00319 -0.00514 -0.00178
O16 0.00875 0.00400 -0.01137
O17 0.02451 -0.02523 0.01115
O18 0.00574 0.01642 -0.02078
O19 0.00745 0.01380 0.00841
O20 -0.04595 0.16257 0.00096
O21 -0.00443 -0.02069 -0.00001
O22 -0.00643 -0.01145 -0.04639
O23 -0.00511 0.00403 -0.00602
O24 0.00103 -0.00145 0.01030
O25 0.00454 -0.01550 -0.00104
O26 -0.00121 -0.00661 -0.00540
P1 -0.00072 0.00037 0.01548
P2 -0.00634 -0.02195 0.00232
V1 0.00049 0.00615 0.00705
V2 -0.00247 0.01181 0.01491
Se1 0.00391 0.00424 -0.00981
Se2 -0.00409 -0.00146 -0.00805
Se3 -0.00054 0.00578 0.00164
Se4 0.01698 -0.07171 0.03982
Yb1 0.00129 0.00774 -0.00336
Yb2 0.01038 -0.03243 -0.00577

O20 moved by -0.00194 -0.00482 0.01407; energy -72403.228462
N1 0.00230 0.00235 -0.00016
N2 -0.00148 0.00521 0.00768
O1 0.00194 -0.00128 0.00238
O2 -0.00106 -0.00025 0.00055
O3 -0.00285 0.00106 0.00481
O4 0.00136 -0.00250 0.00038
O5 -0.00030 -0.00009 0.00080
O6 0.00004 0.00460 0.00304
O7 -0.00074 -0.00106 0.00281
O8 -0.00035 -0.00065 -0.00017
O9 -0.00175 0.00301 0.00703
O10 0.00232 0.00233 0.00539
O11 -0.00035 -0.00082 0.00056
O12 -0.00019 -0.00385 0.00355
O13 -0.00085 -0.00169 0.00153
O14 -0.00193 -0.00712 -0.00369
O15 0.00229 -0.00277 -0.00201
O16 -0.00769 0.01382 0.00824
O17 0.00511 -0.01326 -0.00798
O18 0.02538 0.02483 -0.03742
O19 0.00972 0.00252 0.00905
O20 -0.14043 0.03006 -0.31731
O21 -0.00311 -0.01441 -0.00231
O22 -0.00509 0.02144 0.01586
O23 -0.00100 0.00644 0.00009
O24 0.00092 -0.00136 0.00582
O25 -0.00359 0.00910 0.00023
O26 -0.00191 -0.00466 -0.00551
P1 0.00432 -0.00613 -0.01483
P2 0.00430 -0.01117 -0.00949
V1 -0.00275 0.00134 -0.00904
V2 0.00893 -0.03343 0.02036
Se1 -0.00028 -0.00088 -0.00170
Se2 -0.00230 0.00352 -0.00905
Se3 -0.00002 0.00361 -0.00248
Se4 0.11964 -0.02636 0.30908
Yb1 0.00017 -0.00047 -0.00574
Yb2 -0.00879 -0.00104 0.01960

O20 moved by 0.00194 0.00482 -0.01407; energy -72403.228527
N1 -0.00134 -0.00023 0.00047
N2 0.00460 -0.00742 -0.00970
O1 -0.00272 0.00000 -0.00407
O2 0.00040 -0.00016 -0.00107
O3 0.00379 -0.00093 -0.00673
O4 0.00028 0.00074 -0.00102
O5 -0.00053 -0.00187 -0.00133
O6 -0.00132 -0.00747 -0.00400
O7 0.00172 -0.00016 -0.00357
O8 0.00009 0.00041 -0.00006
O9 0.00169 0.00089 -0.00790
O10 -0.00353 -0.00228 -0.00657
O11 0.00021 -0.00037 -0.00025
O12 0.00134 0.00350 -0.00372
O13 0.00058 0.00021 -0.00063
O14 0.00296 0.00887 0.00283
O15 -0.00386 0.00353 0.00260
O16 0.00626 -0.01073 -0.00809
O17 -0.00625 0.01296 0.00659
O18 -0.02542 -0.02360 0.03562
O19 -0.00756 -0.00154 -0.01022
O20 0.12817 -0.02984 0.30274
O21 0.00273 0.01535 0.00358
O22 0.00359 -0.01817 -0.01666
O23 0.00146 -0.00572 -0.00024
O24 -0.00064 0.00150 -0.00701
O25 0.00295 -0.00762 0.00007
O26 0.00044 0.00454 0.00580
P1 -0.00162 0.00468 0.01843
P2 -0.00390 0.00512 0.01023
V1 0.00350 0.00330 0.01379
V2 -0.00842 0.02650 -0.01703
Se1 0.00094 0.00062 0.00075
Se2 -0.00105 -0.00331 0.00809
Se3 -0.00062 -0.00109 0.00288
Se4 -0.10817 0.02603 -0.29032
Yb1 0.00043 0.00215 0.00488
Yb2 0.00877 0.00158 -0.01918

O21 moved by 0.01500 0.00000 0.00000; energy -72403.228859
N1 0.00048 0.00065 0.00011
N2 0.19645 0.00372 0.01175
O1 -0.00036 -0.00068 -0.00079
O2 -0.00042 -0.00012 -0.00024
O3 0.00102 -0.00023 -0.00107
O4 0.00157 -0.00091 -0.00038
O5 -0.00036 -0.00130 -0.00010
O6 -0.00058 -0.00176 -0.00091
O7 0.00036 -0.00070 -0.00029
O8 -0.00012 0.00011 -0.00001
O9 -0.00006 0.00197 -0.00027
O10 -0.00091 -0.00010 -0.00104
O11 -0.00061 -0.00043 -0.00004
O12 0.00038 -0.00029 -0.00004
O13 -0.00003 -0.00058 0.00047
O14 0.00033 0.00072 -0.00066
O15 -0.00194 -0.09475 -0.06275
O16 -0.00084 0.00152 0.00022
O17 -0.00109 0.00047 -0.00069
O18 0.00173 -0.00414 0.00340
O19 0.00159 -0.00141 -0.00151
O20 0.00103 0.00576 -0.00114
O21 -0.23413 -0.00424 -0.02973
O22 0.00008 0.00128 -0.00461
O23 0.00029 0.00026 -0.00001
O24 0.01193 -0.00010 0.00074
O25 -0.00009 0.00036 0.00028
O26 0.02288 0.09430 0.08044
P1 0.00077 0.00079 0.00305
P2 0.00050 -0.00293 0.00030
V1 0.00056 0.00280 0.00212
V2 0.00035 -0.00322 0.00177
Se1 0.00177 -0.00106 0.00007
Se2 -0.00118 -0.00023 -0.00062
Se3 0.00018 0.00133 0.00031
Se4 0.00286 -0.00185 0.00200
Yb1 0.00065 0.00068 -0.00082
Yb2 -0.00506 0.00433 0.00069

O21 moved by -0.01500 0.00000 0.00000; energy -72403.228863
N1 0.00047 0.00147 0.00019
N2 -0.19347 -0.00820 -0.01504
O1 -0.00045 -0.00060 -0.00093
O2 -0.00024 -0.00031 -0.00029
O3 -0.00004 0.00039 -0.00089
O4 0.00005 -0.00078 -0.00028
O5 -0.00047 -0.00067 -0.00044
O6 -0.00071 -0.00114 -0.00016
O7 0.00063 -0.00051 -0.00049
O8 -0.00013 -0.00035 -0.00022
O9 0.00002 0.00191 -0.00068
O10 -0.00032 0.00013 -0.00020
O11 0.00042 -0.00082 0.00046
O12 0.00078 0.00000 -0.00019
O13 -0.00023 -0.00089 0.00043
O14 0.00066 0.00099 -0.00012
O15 0.00107 0.09686 0.06406
O16 -0.00069 0.00166 0.00005
O17 0.00000 -0.00085 -0.00051
O18 -0.00240 0.00486 -0.00416
O19 0.00070 0.00238 0.00043
O20 -0.00118 -0.00333 0.00168
O21 0.23421 0.00443 0.02923
O22 -0.00153 0.00167 0.00380
O23 0.00020 0.00048 -0.00015
O24 -0.01164 0.00038 -0.00223
O25 -0.00049 0.00089 0.00008
O26 -0.02451 -0.09251 -0.07842
P1 0.00189 -0.00235 0.00074
P2 -0.00015 -0.00305 0.00060
V1 0.00024 0.00183 0.00277
V2 0.00008 -0.00305 0.00173
Se1 -0.00101 0.00101 -0.00107
Se2 -0.00219 0.00042 -0.00024
Se3 -0.00080 0.00114 0.00006
Se4 -0.00338 0.00003 0.00002
Yb1 -0.00003 0.00109 0.00003
Yb2 0.00463 -0.00461 0.00035

O21 moved by -0.00188 0.01488 0.00001; energy -72403.226755
N1 0.00063 -0.00137 -0.00053
N2 -0.01384 0.36005 0.18029
O1 0.00009 -0.00108 -0.00047
O2 -0.00078 0.00057 0.00029
O3 0.00071 -0.00191 -0.00145
O4 0.00109 -0.00343 -0.00028
O5 0.00009 -0.00262 0.00051
O6 -0.00095 -0.00581 0.00355
O7 0.00003 -0.00118 -0.00052
O8 -0.00017 0.00125 0.00074
O9 -0.00008 0.00350 0.00281
O10 -0.00040 -0.00163 -0.00126
O11 0.00067 0.00210 -0.00001
O12 0.00038 -0.00169 0.00077
O13 0.00021 0.00007 0.00064
O14 0.00290 0.00480 -0.00121
O15 -0.06539 0.08869 0.07936
O16 0.00115 0.00461 -0.00090
O17 -0.00344 0.00573 -0.00047
O18 -0.00450 0.01298 -0.01621
O19 -0.00296 0.01095 0.00591
O20 0.00479 0.02257 -0.00712
O21 0.02439 -0.52219 -0.30102
O22 0.00389 -0.00533 -0.01054
O23 -0.00149 0.00362 -0.00139
O24 -0.00105 -0.00351 -0.00118
O25 -0.00129 0.00617 -0.00054
O26 0.06036 0.02374 0.05221
P1 0.00101 0.01162 0.00495
P2 -0.00191 -0.01304 -0.00355
V1 0.00012 0.00486 0.00112
V2 0.00149 -0.01408 0.00495
Se1 -0.00058 -0.01157 0.00137
Se2 -0.00097 0.00082 -0.00551
Se3 -0.00081 0.00526 0.00221
Se4 -0.00361 -0.00828 0.00928
Yb1 0.00018 -0.00091 -0.00665
Yb2 0.00004 0.02570 0.00983

O21 moved by 0.00188 -0.01488 -0.00001; energy -72403.226915
N1 0.00026 0.00346 0.00085
N2 0.01853 -0.33009 -0.15677
O1 -0.00084 -0.00024 -0.00119
O2 0.00018 -0.00089 -0.00081
O3 0.00024 0.00202 -0.00045
O4 0.00063 0.00160 -0.00032
O5 -0.00089 0.00061 -0.00103
O6 -0.00031 0.00279 -0.00450
O7 0.00093 -0.00007 -0.00022
O8 -0.00013 -0.00147 -0.00095
O9 0.00002 0.00039 -0.00372
O10 -0.00080 0.00161 0.00007
O11 -0.00082 -0.00330 0.00047
O12 0.00074 0.00132 -0.00090
O13 -0.00044 -0.00154 0.00026
O14 -0.00186 -0.00300 0.00040
O15 0.06182 -0.08481 -0.07494
O16 -0.00261 -0.00129 0.00115
O17 0.00229 -0.00599 -0.00074
O18 0.00409 -0.01250 0.01583
O19 0.00537 -0.00983 -0.00708
O20 -0.00529 -0.02028 0.00756
O21 -0.02573 0.48843 0.27096
O22 -0.00521 0.00814 0.00954
O23 0.00193 -0.00280 0.00118
O24 0.00181 0.00369 0.00033
O25 0.00068 -0.00479 0.00087
O26 -0.06056 -0.02397 -0.05037
P1 0.00171 -0.01285 -0.00124
P2 0.00229 0.00688 0.00429
V1 0.00062 -0.00011 0.00360
V2 -0.00105 0.00755 -0.00131
Se1 0.00133 0.01125 -0.00234
Se2 -0.00241 -0.00077 0.00433
Se3 0.00016 -0.00254 -0.00182
Se4 0.00328 0.00635 -0.00679
Yb1 0.00039 0.00257 0.00567
Yb2 -0.00036 -0.02553 -0.00991

O21 moved by -0.00194 -0.00482 0.01407; energy -72403.229623
N1 0.00059 0.00001 -0.00016
N2 -0.01229 0.04225 0.16762
O1 0.00139 -0.00193 0.00135
O2 -0.00048 0.00024 0.00014
O3 -0.00166 0.00000 0.00238
O4 0.00100 -0.00555 0.00514
O5 0.00016 -0.00267 0.00044
O6 -0.00049 -0.00123 0.00092
O7 -0.00123 -0.00200 0.00126
O8 -0.00022 0.00061 0.00024
O9 0.00016 0.00250 -0.00063
O10 0.00109 -0.00034 0.00221
O11 -0.00021 -0.00065 0.00212
O12 0.00001 -0.00298 0.00236
O13 0.00000 -0.00038 0.00086
O14 0.00117 0.00154 -0.00056
O15 -0.01558 0.04615 -0.01509
O16 0.00051 0.00293 -0.00127
O17 -0.00154 0.00062 -0.00114
O18 0.00389 -0.00914 0.00887
O19 -0.00065 0.00498 -0.00077
O20 -0.00306 -0.00601 -0.00011
O21 0.00371 -0.10959 -0.17865
O22 -0.00334 0.00341 0.00822
O23 -0.00105 0.00184 -0.00147
O24 -0.00033 -0.00063 0.00728
O25 -0.00019 0.00131 -0.00082
O26 0.02799 0.03933 -0.01538
P1 0.00173 -0.00125 -0.00489
P2 -0.00088 -0.00704 0.00086
V1 -0.00108 0.00509 -0.00327
V2 0.00091 -0.00407 0.00619
Se1 0.00042 -0.00267 -0.00240
Se2 -0.00035 -0.00218 -0.01005
Se3 -0.00020 0.01025 -0.00084
Se4 0.00203 0.00040 0.00108
Yb1 0.00009 0.00123 -0.00294
Yb2 -0.00203 -0.00437 0.02088

O21 moved by 0.00194 0.00482 -0.01407; energy -72403.229592
N1 0.00033 0.00213 0.00047
N2 0.01538 -0.04275 -0.17042
O1 -0.00221 0.00065 -0.00312
O2 -0.00014 -0.00062 -0.00067
O3 0.00262 0.00015 -0.00433
O4 0.00072 0.00382 -0.00601
O5 -0.00100 0.00073 -0.00099
O6 -0.00078 -0.00168 -0.00199
O7 0.00224 0.00077 -0.00207
O8 -0.00006 -0.00085 -0.00046
O9 -0.00022 0.00138 -0.00031
O10 -0.00233 0.00036 -0.00345
O11 0.00005 -0.00060 -0.00170
O12 0.00114 0.00266 -0.00256
O13 -0.00026 -0.00111 0.00003
O14 -0.00017 0.00019 -0.00023
O15 0.01443 -0.04518 0.01480
O16 -0.00200 0.00033 0.00154
O17 0.00044 -0.00098 -0.00006
O18 -0.00421 0.00949 -0.00928
O19 0.00301 -0.00385 -0.00036
O20 0.00273 0.00853 0.00055
O21 -0.00450 0.10885 0.18229
O22 0.00179 -0.00049 -0.00872
O23 0.00153 -0.00107 0.00130
O24 0.00114 0.00085 -0.00831
O25 -0.00041 0.00002 0.00117
O26 -0.02933 -0.03927 0.01485
P1 0.00097 -0.00030 0.00868
P2 0.00129 0.00103 -0.00008
V1 0.00188 -0.00042 0.00817
V2 -0.00049 -0.00234 -0.00267
Se1 0.00034 0.00258 0.00139
Se2 -0.00303 0.00231 0.00905
Se3 -0.00048 -0.00775 0.00137
Se4 -0.00242 -0.00227 0.00126
Yb1 0.00051 0.00045 0.00213
Yb2 0.00146 0.00420 -0.02133

O22 moved by 0.01500 0.00000 0.00000; energy -72403.229622
N1 0.00125 0.00220 0.00026
N2 0.00561 -0.00384 -0.00584
O1 -0.00210 -0.00060 -0.00369
O2 -0.00059 -0.00070 -0.00028
O3 0.04191 -0.00667 -0.06218
O4 0.00060 0.00001 -0.00027
O5 0.00070 -0.00334 -0.00082
O6 -0.01346 -0.01154 -0.00911
O7 0.00359 0.00069 -0.00342
O8 -0.00015 -0.00083 -0.00007
O9 0.00060 0.00186 -0.00322
O10 0.00583 0.00190 0.03411
O11 -0.00084 -0.00237 0.00464
O12 0.00139 0.00196 -0.00074
O13 -0.00072 -0.00148 0.00080
O14 -0.00001 -0.00003 -0.00070
O15 -0.00292 -0.00086 0.00227
O16 0.00050 0.00276 -0.00221
O17 0.00102 -0.00707 -0.00571
O18 0.04018 0.00018 -0.01253
O19 0.00218 0.00399 -0.00091
O20 -0.00552 0.00635 -0.00348
O21 0.00061 0.00516 -0.00043
O22 -0.13223 0.05099 0.04464
O23 -0.00136 0.00141 -0.00210
O24 -0.00008 -0.00041 -0.00075
O25 -0.00007 -0.00152 -0.00080
O26 -0.00115 0.00002 -0.00009
P1 0.06182 -0.02187 -0.01577
P2 -0.00079 -0.00512 0.00470
V1 -0.02015 0.00029 0.01627
V2 0.00367 -0.00067 0.00869
Se1 -0.00110 0.00363 -0.00473
Se2 -0.00183 -0.00142 0.00009
Se3 -0.00002 0.00008 0.00142
Se4 0.01318 -0.00959 0.02011
Yb1 0.00093 0.00696 -0.00090
Yb2 -0.00047 -0.01052 0.00273

O22 moved by -0.01500 0.00000 0.00000; energy -72403.229646
N1 -0.00027 -0.00011 0.00003
N2 -0.00235 0.00154 0.00370
O1 0.00130 -0.00068 0.00194
O2 -0.00008 0.00025 -0.00025
O3 -0.04144 0.00678 0.06127
O4 0.00104 -0.00177 -0.00040
O5 -0.00156 0.00139 0.00025
O6 0.01231 0.00823 0.00775
O7 -0.00261 -0.00192 0.00264
O8 -0.00009 0.00061 -0.00015
O9 -0.00063 0.00203 0.00226
O10 -0.00742 -0.00199 -0.03544
O11 0.00066 0.00113 -0.00418
O12 -0.00023 -0.00225 0.00049
O13 0.00045 0.00000 0.00009
O14 0.00101 0.00178 -0.00008
O15 0.00129 0.00156 -0.00159
O16 -0.00202 0.00048 0.00245
O17 -0.00213 0.00671 0.00452
O18 -0.04024 -0.00005 0.01117
O19 0.00010 -0.00302 -0.00020
O20 0.00528 -0.00377 0.00379
O21 -0.00100 -0.00424 0.00162
O22 0.13009 -0.04583 -0.04319
O23 0.00182 -0.00065 0.00191
O24 0.00032 0.00057 -0.00060
O25 -0.00053 0.00285 0.00113
O26 -0.00037 -0.00014 0.00029
P1 -0.05852 0.01986 0.01761
P2 0.00116 -0.00095 -0.00378
V1 0.02108 0.00437 -0.01128
V2 -0.00324 -0.00575 -0.00514
Se1 0.00186 -0.00379 0.00369
Se2 -0.00150 0.00160 -0.00092
Se3 -0.00062 0.00245 -0.00094
Se4 -0.01345 0.00714 -0.01814
Yb1 -0.00025 -0.00509 0.00009
Yb2 0.00075 0.01065 -0.00250

O22 moved by -0.00188 0.01488 0.00001; energy -72403.228990
N1 -0.00203 -0.00427 -0.00056
N2 -0.00846 0.01473 0.00345
O1 0.00290 -0.00141 0.00409
O2 -0.00010 0.00245 0.00034
O3 -0.01698 -0.01152 0.02533
O4 0.00153 -0.00276 -0.00007
O5 0.00021 -0.00130 0.00188
O6 0.00402 0.05716 0.05654
O7 -0.00164 -0.00149 0.00468
O8 -0.00016 0.00392 0.00055
O9 -0.00181 0.00256 0.00919
O10 -0.00199 -0.01038 -0.00618
O11 0.00234 0.00523 -0.01250
O12 0.00020 -0.00573 0.00231
O13 0.00177 0.00206 -0.00025
O14 0.00277 0.00417 -0.00046
O15 0.01113 0.00611 -0.01302
O16 -0.00409 0.00040 0.00634
O17 -0.00561 0.01671 0.01028
O18 -0.02224 -0.01577 0.01219
O19 0.00074 -0.00284 0.00305
O20 0.00357 0.01391 0.02621
O21 -0.00052 -0.00697 0.00051
O22 0.06235 -0.21178 -0.14393
O23 0.00363 -0.00115 0.00451
O24 0.00093 -0.00160 0.00397
O25 -0.00135 0.00754 0.00211
O26 0.00002 -0.00282 -0.00130
P1 -0.02541 0.11213 0.07134
P2 0.00298 -0.00008 -0.01227
V1 0.00296 0.00332 -0.01542
V2 -0.00689 -0.01623 -0.01257
Se1 0.00288 -0.01125 0.01123
Se2 -0.00220 0.00315 -0.00462
Se3 -0.00029 0.00351 -0.00380
Se4 -0.00364 0.04331 -0.02545
Yb1 -0.00636 -0.02092 -0.00611
Yb2 0.00487 0.02789 -0.00160

O22 moved by 0.00188 -0.01488 -0.00001; energy -72403.228926
N1 0.00307 0.00636 0.00083
N2 0.01160 -0.01680 -0.00559
O1 -0.00377 0.00014 -0.00590
O2 -0.00065 -0.00290 -0.00088
O3 0.01857 0.01138 -0.02804
O4 0.00011 0.00104 -0.00059
O5 -0.00103 -0.00079 -0.00242
O6 -0.00520 -0.05881 -0.05625
O7 0.00269 0.00029 -0.00562
O8 -0.00011 -0.00415 -0.00076
O9 0.00177 0.00135 -0.01015
O10 0.00052 0.01041 0.00445
O11 -0.00254 -0.00653 0.01299
O12 0.00096 0.00552 -0.00256
O13 -0.00209 -0.00352 0.00117
O14 -0.00177 -0.00243 -0.00034
O15 -0.01256 -0.00510 0.01336
O16 0.00263 0.00288 -0.00618
O17 0.00464 -0.01741 -0.01175
O18 0.02252 0.01729 -0.01333
O19 0.00158 0.00399 -0.00413
O20 -0.00377 -0.01185 -0.02667
O21 0.00007 0.00770 0.00081
O22 -0.06679 0.21786 0.13936
O23 -0.00321 0.00196 -0.00475
O24 -0.00057 0.00180 -0.00520
O25 0.00077 -0.00633 -0.00182
O26 -0.00145 0.00265 0.00156
P1 0.02762 -0.11355 -0.06239
P2 -0.00262 -0.00605 0.01318
V1 -0.00208 0.00141 0.02080
V2 0.00742 0.00995 0.01633
Se1 -0.00218 0.01121 -0.01236
Se2 -0.00115 -0.00310 0.00375
Se3 -0.00038 -0.00101 0.00434
Se4 0.00505 -0.04955 0.02746
Yb1 0.00705 0.02279 0.00519
Yb2 -0.00475 -0.02810 0.00206

O22 moved by -0.00194 -0.00482 0.01407; energy -72403.227638
N1 0.00013 -0.00048 -0.00025
N2 0.00733 -0.00175 0.00899
O1 0.00721 -0.00393 0.00864
O2 -0.00053 0.00040 -0.00001
O3 -0.03825 0.01437 0.04409
O4 0.00301 -0.00642 0.00050
O5 -0.00188 0.00614 0.00078
O6 0.00085 0.01199 -0.00261
O7 -0.00436 -0.00317 0.01161
O8 -0.00017 0.00135 -0.00034
O9 -0.00137 0.00404 0.00734
O10 0.03219 0.01043 0.06569
O11 0.00108 0.00113 -0.00602
O12 -0.00008 -0.01067 0.00593
O13 0.00058 0.00015 0.00051
O14 0.00158 0.00268 -0.00125
O15 -0.00737 -0.00730 0.00743
O16 -0.00182 0.00337 0.00342
O17 -0.00091 0.00270 -0.00136
O18 -0.01232 0.01192 -0.00438
O19 0.00349 0.00821 0.00868
O20 -0.00390 0.03926 0.02273
O21 -0.00411 -0.00788 0.00522
O22 0.04400 -0.07251 -0.44390
O23 0.00121 0.00216 0.00224
O24 0.00158 -0.00390 0.01470
O25 -0.00191 0.00564 0.00180
O26 -0.00240 -0.00041 -0.00292
P1 -0.03369 0.06588 0.29365
P2 0.00060 -0.00911 -0.01028
V1 -0.01557 -0.00028 -0.03428
V2 0.00133 -0.01708 -0.00326
Se1 -0.00050 -0.00083 0.00398
Se2 -0.00401 0.00615 -0.01488
Se3 0.00178 0.01040 -0.00803
Se4 0.02699 -0.05524 0.02389
Yb1 0.00023 -0.00965 0.00032
Yb2 -0.00001 0.00225 -0.00838

O22 moved by 0.00194 0.00482 -0.01407; energy -72403.227734
N1 0.00082 0.00252 0.00053
N2 -0.00407 -0.00038 -0.01140
O1 -0.00789 0.00260 -0.01024
O2 -0.00014 -0.00082 -0.00052
O3 0.03808 -0.01385 -0.04504
O4 -0.00135 0.00461 -0.00116
O5 0.00100 -0.00796 -0.00133
O6 -0.00200 -0.01479 0.00150
O7 0.00529 0.00192 -0.01225
O8 -0.00008 -0.00153 0.00012
O9 0.00131 -0.00012 -0.00817
O10 -0.03242 -0.01019 -0.06491
O11 -0.00123 -0.00230 0.00631
O12 0.00124 0.01024 -0.00613
O13 -0.00083 -0.00159 0.00038
O14 -0.00056 -0.00088 0.00049
O15 0.00588 0.00830 -0.00697
O16 0.00027 -0.00014 -0.00309
O17 -0.00028 -0.00274 0.00035
O18 0.01169 -0.01127 0.00375
O19 -0.00119 -0.00729 -0.00969
O20 0.00373 -0.03716 -0.02254
O21 0.00385 0.00890 -0.00420
O22 -0.04147 0.06244 0.42378
O23 -0.00070 -0.00142 -0.00235
O24 -0.00128 0.00403 -0.01591
O25 0.00131 -0.00426 -0.00142
O26 0.00092 0.00026 0.00322
P1 0.03279 -0.05551 -0.27035
P2 -0.00019 0.00303 0.01099
V1 0.01616 0.00491 0.03874
V2 -0.00103 0.01057 0.00656
Se1 0.00130 0.00054 -0.00486
Se2 0.00065 -0.00588 0.01392
Se3 -0.00241 -0.00778 0.00841
Se4 -0.02721 0.05364 -0.02286
Yb1 0.00042 0.01122 -0.00112
Yb2 -0.00043 -0.00189 0.00740

O23 moved by 0.01500 0.00000 0.00000; energy -72403.227961
N1 0.00044 0.00059 -0.00041
N2 0.00132 0.00179 0.00109
O1 0.00007 -0.00033 -0.00135
O2 -0.00072 -0.00026 0.00033
O3 -0.00062 0.00023 0.00065
O4 0.00156 -0.00263 -0.00121
O5 -0.00107 0.00091 0.00023
O6 -0.00034 -0.00004 0.00136
O7 -0.00066 0.00044 -0.00075
O8 0.00025 -0.00011 0.00127
O9 0.00598 -0.01526 0.03299
O10 0.00019 0.00022 0.00072
O11 -0.00208 -0.00529 0.01053
O12 0.00030 -0.00163 0.00057
O13 0.00021 -0.00113 0.00170
O14 -0.00070 -0.00347 0.01006
O15 -0.00014 -0.00145 -0.00018
O16 0.13837 0.01086 -0.02865
O17 0.02938 0.00547 0.01501
O18 0.00201 0.00332 -0.00217
O19 0.00182 -0.02939 -0.00126
O20 0.00032 0.00681 0.00079
O21 -0.00016 -0.00132 -0.00137
O22 -0.00232 0.00469 0.00142
O23 -0.35485 0.18798 -0.18256
O24 -0.00055 -0.00260 -0.00150
O25 0.01817 -0.02270 0.00239
O26 -0.00074 -0.00151 -0.00042
P1 0.00186 -0.00192 -0.00257
P2 0.08720 -0.09027 0.06602
V1 0.00035 0.00119 0.00079
V2 0.06853 -0.05579 0.08548
Se1 0.00198 0.01180 -0.00151
Se2 -0.00191 0.00478 -0.00200
Se3 -0.00166 0.00038 0.00303
Se4 0.00106 -0.01033 -0.00154
Yb1 0.00328 0.00102 -0.01859
Yb2 0.00381 0.00496 0.01153

O23 moved by -0.01500 0.00000 0.00000; energy -72403.227968
N1 0.00056 0.00146 0.00066
N2 0.00179 -0.00401 -0.00307
O1 -0.00087 -0.00097 -0.00039
O2 0.00001 -0.00018 -0.00084
O3 0.00157 -0.00011 -0.00257
O4 0.00010 0.00083 0.00052
O5 0.00022 -0.00286 -0.00075
O6 -0.00096 -0.00290 -0.00234
O7 0.00163 -0.00154 -0.00002
O8 -0.00048 -0.00008 -0.00145
O9 -0.00551 0.01918 -0.03347
O10 -0.00141 -0.00022 -0.00196
O11 0.00186 0.00394 -0.00985
O12 0.00086 0.00126 -0.00078
O13 -0.00048 -0.00034 -0.00078
O14 0.00136 0.00532 -0.01103
O15 -0.00143 0.00212 0.00077
O16 -0.14121 -0.00677 0.02833
O17 -0.02975 -0.00558 -0.01550
O18 -0.00259 -0.00241 0.00118
O19 0.00106 0.02966 0.00013
O20 -0.00055 -0.00401 -0.00042
O21 -0.00025 0.00213 0.00254
O22 0.00086 -0.00180 -0.00239
O23 0.35269 -0.19610 0.18359
O24 0.00076 0.00267 0.00017
O25 -0.01819 0.02294 -0.00218
O26 -0.00074 0.00129 0.00065
P1 0.00081 0.00053 0.00629
P2 -0.09407 0.09552 -0.07307
V1 0.00049 0.00344 0.00400
V2 -0.05878 0.04726 -0.07544
Se1 -0.00146 -0.01172 0.00049
Se2 -0.00144 -0.00446 0.00106
Se3 0.00088 0.00215 -0.00247
Se4 -0.00146 0.00813 0.00368
Yb1 -0.00262 0.00078 0.01734
Yb2 -0.00327 -0.00454 -0.01068

O23 moved by -0.00188 0.01488 0.00001; energy -72403.227870
N1 0.00050 0.00166 0.00089
N2 0.00167 -0.00619 -0.00427
O1 0.00041 -0.00004 0.00096
O2 -0.00001 -0.00029 -0.00104
O3 0.00042 0.00023 -0.00057
O4 -0.00146 0.00426 0.00150
O5 0.00007 -0.00270 0.00000
O6 -0.00082 -0.00226 -0.00131
O7 -0.00044 0.00506 0.00412
O8 -0.00061 -0.00028 -0.00164
O9 -0.01391 0.00606 -0.03583
O10 -0.00046 0.00011 -0.00014
O11 0.00160 0.00334 -0.01188
O12 0.00109 0.00453 -0.00145
O13 -0.00046 -0.00063 -0.00076
O14 -0.00192 0.00275 -0.01401
O15 -0.00190 0.00356 0.00125
O16 -0.04292 -0.01876 0.01485
O17 -0.01463 -0.00867 -0.01725
O18 -0.00229 -0.00236 0.00272
O19 -0.02495 0.07341 -0.00366
O20 0.00466 -0.00238 0.00619
O21 -0.00033 0.00387 0.00349
O22 0.00052 -0.00043 0.00081
O23 0.24329 -0.34210 0.17854
O24 0.00082 0.00508 -0.00287
O25 -0.01999 0.00482 -0.01012
O26 -0.00057 0.00230 0.00119
P1 0.00134 -0.00002 0.00199
P2 -0.12295 0.23559 -0.11287
V1 0.00128 0.00059 -0.00221
V2 0.00940 0.05906 -0.00590
Se1 -0.00174 -0.01126 0.00816
Se2 -0.00008 -0.00905 0.00614
Se3 -0.00242 -0.00726 -0.00416
Se4 -0.00251 0.00985 -0.00007
Yb1 -0.00313 0.00086 0.01708
Yb2 -0.00657 -0.01230 -0.01791

O23 moved by 0.00188 -0.01488 -0.00001; energy -72403.227953
N1 0.00049 0.00040 -0.00062
N2 0.00145 0.00382 0.00219
O1 -0.00120 -0.00123 -0.00266
O2 -0.00069 -0.00016 0.00050
O3 0.00056 -0.00011 -0.00139
O4 0.00308 -0.00597 -0.00214
O5 -0.00092 0.00075 -0.00054
O6 -0.00048 -0.00069 0.00029
O7 0.00150 -0.00636 -0.00499
O8 0.00037 0.00009 0.00142
O9 0.01369 -0.00232 0.03449
O10 -0.00079 -0.00010 -0.00112
O11 -0.00176 -0.00456 0.01227
O12 0.00009 -0.00482 0.00119
O13 0.00019 -0.00084 0.00166
O14 0.00290 -0.00082 0.01313
O15 0.00029 -0.00280 -0.00063
O16 0.04057 0.02153 -0.01441
O17 0.01373 0.00831 0.01619
O18 0.00164 0.00317 -0.00364
O19 0.02633 -0.06938 0.00250
O20 -0.00479 0.00501 -0.00576
O21 -0.00009 -0.00297 -0.00222
O22 -0.00193 0.00323 -0.00181
O23 -0.22650 0.32613 -0.16586
O24 -0.00058 -0.00487 0.00153
O25 0.01995 -0.00349 0.01080
O26 -0.00091 -0.00245 -0.00092
P1 0.00131 -0.00137 0.00183
P2 0.10807 -0.22701 0.10145
V1 -0.00049 0.00402 0.00707
V2 -0.00872 -0.06563 0.00894
Se1 0.00237 0.01103 -0.00908
Se2 -0.00326 0.00914 -0.00693
Se3 0.00176 0.00972 0.00461
Se4 0.00207 -0.01171 0.00230
Yb1 0.00374 0.00087 -0.01792
Yb2 0.00690 0.01241 0.01822

O23 moved by -0.00194 -0.00482 0.01407; energy -72403.228536
N1 0.00018 0.00139 -0.00043
N2 0.00150 0.00226 0.00133
O1 -0.00061 -0.00012 -0.00224
O2 -0.00069 -0.00050 0.00045
O3 -0.00098 0.00044 0.00110
O4 0.00201 -0.00281 -0.00163
O5 -0.00169 0.00328 0.00025
O6 -0.00015 0.00095 0.00213
O7 0.00060 0.00128 -0.00176
O8 0.00066 -0.00081 0.00213
O9 0.02733 -0.03011 0.06360
O10 0.00043 0.00046 0.00111
O11 -0.00269 -0.00521 0.01603
O12 0.00045 -0.00108 0.00023
O13 0.00035 -0.00160 0.00225
O14 0.00720 -0.01019 0.02844
O15 -0.00023 -0.00190 -0.00025
O16 0.01406 0.00961 -0.02412
O17 0.00115 0.00463 0.01605
O18 0.00201 0.00338 -0.00210
O19 0.01239 -0.02607 -0.01584
O20 0.00058 0.00751 0.00063
O21 -0.00011 -0.00161 -0.00178
O22 -0.00272 0.00559 0.00219
O23 -0.18382 0.21260 -0.24729
O24 -0.00056 -0.00212 -0.00225
O25 0.01021 -0.01047 -0.00164
O26 -0.00083 -0.00182 -0.00044
P1 0.00202 -0.00291 -0.00401
P2 0.06606 -0.13386 0.13618
V1 0.00110 -0.00181 0.00087
V2 0.02965 -0.03147 0.05631
Se1 0.00830 0.01227 -0.01046
Se2 -0.00201 0.00514 -0.00091
Se3 -0.00153 0.00265 0.00554
Se4 0.00096 -0.01174 -0.00252
Yb1 0.00543 0.00091 -0.02917
Yb2 0.00395 0.00383 0.01195

O23 moved by 0.00194 0.00482 -0.01407; energy -72403.228518
N1 0.00082 0.00064 0.00066
N2 0.00162 -0.00454 -0.00335
O1 -0.00018 -0.00117 0.00054
O2 -0.00002 0.00007 -0.00096
O3 0.00195 -0.00033 -0.00305
O4 -0.00037 0.00105 0.00097
O5 0.00086 -0.00530 -0.00078
O6 -0.00116 -0.00394 -0.00315
O7 0.00037 -0.00249 0.00099
O8 -0.00089 0.00065 -0.00233
O9 -0.02835 0.03510 -0.06659
O10 -0.00166 -0.00046 -0.00237
O11 0.00250 0.00397 -0.01555
O12 0.00071 0.00070 -0.00044
O13 -0.00062 0.00014 -0.00134
O14 -0.00599 0.01174 -0.02832
O15 -0.00136 0.00260 0.00085
O16 -0.01536 -0.00653 0.02464
O17 -0.00255 -0.00483 -0.01688
O18 -0.00261 -0.00253 0.00112
O19 -0.01017 0.02684 0.01512
O20 -0.00074 -0.00480 -0.00028
O21 -0.00030 0.00245 0.00299
O22 0.00129 -0.00277 -0.00321
O23 0.19125 -0.22056 0.25044
O24 0.00079 0.00221 0.00096
O25 -0.01067 0.01160 0.00189
O26 -0.00065 0.00163 0.00068
P1 0.00063 0.00156 0.00783
P2 -0.07401 0.13613 -0.13849
V1 -0.00032 0.00652 0.00395
V2 -0.02713 0.02506 -0.05283
Se1 -0.00747 -0.01255 0.00960
Se2 -0.00134 -0.00489 -0.00005
Se3 0.00087 -0.00011 -0.00507
Se4 -0.00143 0.00975 0.00474
Yb1 -0.00484 0.00090 0.02831
Yb2 -0.00347 -0.00350 -0.01125

O24 moved by 0.01500 0.00000 0.00000; energy -72403.229815
N1 -0.00041 -0.00031 0.00060
N2 -0.00339 -0.00006 -0.00067
O1 0.00036 -0.00112 -0.00072
O2 -0.00042 0.00028 -0.00006
O3 -0.00040 -0.00036 0.00064
O4 0.02630 -0.00328 0.01232
O5 0.00004 -0.00292 0.00048
O6 -0.00072 -0.00117 0.00033
O7 0.00255 -0.00489 -0.00165
O8 -0.00017 0.00111 0.00006
O9 0.00020 0.00223 -0.00204
O10 -0.00064 0.00021 0.00023
O11 -0.00023 -0.00073 0.00160
O12 -0.00747 -0.01257 -0.00391
O13 0.00088 0.00013 0.00119
O14 0.00034 0.00074 -0.00024
O15 0.00301 -0.00072 0.00305
O16 -0.00057 0.00125 -0.00039
O17 -0.00044 -0.00066 -0.00062
O18 -0.00321 -0.00205 0.00217
O19 -0.00100 0.00306 -0.00189
O20 0.00017 0.00054 0.00083
O21 0.01158 0.00022 0.00178
O22 -0.00086 0.00222 0.00136
O23 -0.00044 0.00103 -0.00070
O24 -0.10757 -0.04768 -0.12247
O25 -0.00018 0.00097 0.00001
O26 0.00255 0.00232 -0.00102
P1 0.00214 -0.00057 -0.00153
P2 -0.00056 -0.00205 0.00216
V1 -0.00030 0.00559 -0.00018
V2 0.00090 -0.00293 0.00251
Se1 0.00039 -0.00024 -0.00151
Se2 0.07926 0.05007 0.10517
Se3 -0.01096 0.00842 0.00934
Se4 0.00053 -0.00061 0.00054
Yb1 0.00004 0.00020 -0.00154
Yb2 0.00871 0.00434 -0.00528

O24 moved by -0.01500 0.00000 0.00000; energy -72403.229809
N1 0.00120 0.00245 -0.00024
N2 0.00622 -0.00203 -0.00115
O1 -0.00120 -0.00018 -0.00107
O2 -0.00013 -0.00058 -0.00048
O3 0.00137 0.00048 -0.00259
O4 -0.02490 0.00138 -0.01381
O5 -0.00085 0.00095 -0.00103
O6 -0.00053 -0.00181 -0.00134
O7 -0.00144 0.00371 0.00075
O8 -0.00014 -0.00136 -0.00028
O9 -0.00027 0.00166 0.00108
O10 -0.00056 -0.00023 -0.00144
O11 0.00009 -0.00050 -0.00113
O12 0.00855 0.01222 0.00382
O13 -0.00106 -0.00158 -0.00028
O14 0.00069 0.00103 -0.00056
O15 -0.00424 0.00159 -0.00252
O16 -0.00088 0.00206 0.00065
O17 -0.00070 0.00036 -0.00058
O18 0.00276 0.00264 -0.00275
O19 0.00342 -0.00178 0.00071
O20 -0.00048 0.00214 -0.00041
O21 -0.01200 0.00022 -0.00003
O22 -0.00051 0.00070 -0.00226
O23 0.00088 -0.00023 0.00051
O24 0.10756 0.04815 0.12484
O25 -0.00043 0.00040 0.00033
O26 -0.00389 -0.00236 0.00126
P1 0.00060 -0.00082 0.00527
P2 0.00099 -0.00404 -0.00143
V1 0.00107 -0.00068 0.00508
V2 -0.00048 -0.00357 0.00109
Se1 0.00038 0.00003 0.00050
Se2 -0.08166 -0.05046 -0.10859
Se3 0.01025 -0.00601 -0.00881
Se4 -0.00090 -0.00118 0.00173
Yb1 0.00054 0.00141 0.00062
Yb2 -0.00932 -0.00417 0.00452

O24 moved by -0.00188 0.01488 0.00001; energy -72403.229665
N1 -0.00252 -0.00177 0.00067
N2 0.00304 0.00339 0.00112
O1 -0.00195 -0.00146 -0.00446
O2 0.00023 -0.00001 -0.00009
O3 0.00277 0.00053 -0.00458
O4 -0.00267 -0.02056 -0.01568
O5 -0.00049 0.00212 -0.00171
O6 -0.00039 -0.00006 -0.00125
O7 -0.00283 0.00900 -0.01189
O8 0.00021 0.00233 -0.00013
O9 -0.00029 0.00520 0.00231
O10 -0.00256 0.00000 -0.00390
O11 -0.00004 -0.00021 0.00072
O12 -0.00746 -0.02204 -0.02143
O13 0.00284 0.00138 0.00274
O14 0.00068 0.00143 -0.00042
O15 0.00011 -0.00123 0.00039
O16 0.00300 0.00562 -0.00087
O17 -0.00086 0.00098 -0.00058
O18 0.00283 0.00206 -0.00281
O19 0.00863 0.02428 0.00204
O20 -0.00143 0.00282 -0.00105
O21 -0.00188 -0.00324 -0.00155
O22 -0.00115 -0.00041 -0.00554
O23 -0.00228 0.00493 -0.00108
O24 -0.03350 -0.13237 -0.04193
O25 -0.00119 0.00582 0.00123
O26 -0.00275 -0.00321 0.00132
P1 -0.00008 -0.00166 0.00864
P2 -0.00211 -0.01728 -0.00562
V1 -0.00154 0.00080 0.01427
V2 0.00119 -0.01036 0.00356
Se1 0.00045 -0.00173 -0.00106
Se2 0.03898 0.11714 0.10776
Se3 0.00555 -0.00347 0.00737
Se4 -0.00072 -0.00016 0.00284
Yb1 0.00114 -0.00377 -0.00217
Yb2 -0.00096 0.03517 -0.02720

O24 moved by 0.00188 -0.01488 -0.00001; energy -72403.229666
N1 0.00346 0.00385 -0.00037
N2 -0.00003 -0.00557 -0.00306
O1 0.00115 0.00013 0.00270
O2 -0.00088 -0.00036 -0.00043
O3 -0.00181 -0.00043 0.00263
O4 0.00436 0.01848 0.01504
O5 -0.00029 -0.00413 0.00117
O6 -0.00089 -0.00291 0.00025
O7 0.00371 -0.00995 0.01075
O8 -0.00048 -0.00253 -0.00008
O9 0.00024 -0.00130 -0.00330
O10 0.00135 -0.00003 0.00268
O11 -0.00012 -0.00102 -0.00026
O12 0.00889 0.02153 0.02129
O13 -0.00309 -0.00284 -0.00184
O14 0.00033 0.00033 -0.00036
O15 -0.00155 0.00200 0.00020
O16 -0.00456 -0.00241 0.00112
O17 -0.00025 -0.00129 -0.00059
O18 -0.00341 -0.00129 0.00196
O19 -0.00662 -0.02401 -0.00309
O20 0.00129 -0.00017 0.00150
O21 0.00153 0.00405 0.00277
O22 -0.00024 0.00328 0.00462
O23 0.00278 -0.00421 0.00090
O24 0.03464 0.13204 0.03951
O25 0.00060 -0.00447 -0.00089
O26 0.00133 0.00301 -0.00107
P1 0.00276 0.00027 -0.00490
P2 0.00251 0.01134 0.00664
V1 0.00222 0.00420 -0.00932
V2 -0.00077 0.00391 -0.00006
Se1 0.00031 0.00157 0.00004
Se2 -0.04300 -0.11539 -0.10943
Se3 -0.00620 0.00627 -0.00661
Se4 0.00026 -0.00172 -0.00070
Yb1 -0.00054 0.00546 0.00128
Yb2 0.00103 -0.03568 0.02931

O24 moved by -0.00194 -0.00482 0.01407; energy -72403.228100
N1 -0.00153 -0.00384 -0.00003
N2 0.00518 -0.00942 -0.00467
O1 0.00106 -0.00792 -0.00047
O2 -0.00016 0.00154 0.00020
O3 -0.00701 -0.00314 0.01024
O4 0.02348 -0.02107 -0.00805
O5 0.00315 -0.01194 0.00201
O6 -0.00082 -0.00287 0.00602
O7 0.00145 -0.00926 0.00012
O8 -0.00009 0.00368 0.00094
O9 0.00111 -0.00008 -0.01058
O10 0.00752 -0.00338 0.01092
O11 -0.00099 -0.00121 0.00702
O12 0.00089 -0.02149 0.05262
O13 0.00210 0.00174 0.00267
O14 -0.00008 0.00022 0.00048
O15 -0.00061 0.00642 0.00505
O16 -0.00236 -0.00147 -0.00245
O17 0.00033 -0.00319 -0.00057
O18 -0.01061 -0.00782 0.00963
O19 -0.00661 -0.02281 -0.01625
O20 0.00708 -0.00869 0.00464
O21 -0.00027 0.00100 0.00903
O22 -0.00054 0.00629 0.01778
O23 0.00036 -0.00336 -0.00215
O24 -0.08276 0.00319 -0.36646
O25 0.00113 -0.00146 -0.00158
O26 -0.00380 0.00323 0.00741
P1 0.00561 0.00066 -0.02535
P2 0.00188 0.01145 0.01662
V1 -0.00660 0.03801 -0.01357
V2 0.00058 0.00289 0.00512
Se1 0.00058 -0.00131 -0.00573
Se2 0.06058 0.05972 0.23966
Se3 0.00153 0.02007 0.01951
Se4 0.00090 0.00112 -0.00842
Yb1 -0.00136 0.00276 -0.00495
Yb2 -0.00031 -0.01827 0.04355

O24 moved by 0.00194 0.00482 -0.01407; energy -72403.228081
N1 0.00242 0.00586 0.00034
N2 -0.00227 0.00726 0.00280
O1 -0.00173 0.00657 -0.00113
O2 -0.00047 -0.00186 -0.00069
O3 0.00793 0.00330 -0.01207
O4 -0.02172 0.01907 0.00750
O5 -0.00398 0.00994 -0.00251
O6 -0.00045 -0.00005 -0.00698
O7 -0.00057 0.00798 -0.00075
O8 -0.00019 -0.00384 -0.00114
O9 -0.00116 0.00397 0.00954
O10 -0.00872 0.00339 -0.01203
O11 0.00082 -0.00002 -0.00649
O12 0.00005 0.02116 -0.05463
O13 -0.00229 -0.00315 -0.00173
O14 0.00111 0.00155 -0.00129
O15 -0.00061 -0.00545 -0.00441
O16 0.00090 0.00475 0.00267
O17 -0.00144 0.00281 -0.00065
O18 0.00993 0.00839 -0.01024
O19 0.00889 0.02390 0.01475
O20 -0.00707 0.01103 -0.00420
O21 -0.00016 -0.00033 -0.00764
O22 -0.00079 -0.00332 -0.01846
O23 0.00007 0.00415 0.00193
O24 0.09093 0.00753 0.37755
O25 -0.00171 0.00274 0.00188
O26 0.00236 -0.00336 -0.00701
P1 -0.00287 -0.00206 0.02883
P2 -0.00150 -0.01744 -0.01575
V1 0.00734 -0.03348 0.01801
V2 -0.00013 -0.00923 -0.00141
Se1 0.00017 0.00109 0.00467
Se2 -0.07150 -0.06665 -0.25600
Se3 -0.00221 -0.01715 -0.01909
Se4 -0.00135 -0.00289 0.01051
Yb1 0.00194 -0.00113 0.00397
Yb2 0.00003 0.01500 -0.03869

O25 moved by 0.01500 0.00000 0.00000; energy -72403.229963
N1 0.00056 0.00125 0.00022
N2 -0.00053 0.00026 -0.00068
O1 -0.00132 -0.00087 -0.00402
O2 -0.00041 -0.00032 -0.00029
O3 0.00120 0.00013 -0.00228
O4 0.00337 -0.00434 -0.00334
O5 -0.00087 0.00052 -0.00070
O6 -0.00057 -0.00106 -0.00082
O7 0.00453 0.00161 0.00150
O8 -0.00008 -0.00026 -0.00011
O9 -0.00086 0.00169 0.00286
O10 -0.00116 0.00007 -0.00156
O11 0.00022 0.00066 0.00109
O12 0.00065 -0.00038 -0.00037
O13 -0.00012 -0.00082 0.00038
O14 0.01276 -0.00408 -0.01335
O15 0.00059 -0.00133 0.00075
O16 -0.00692 0.01522 0.00188
O17 -0.00330 0.01779 0.00990
O18 -0.00070 0.00020 -0.00069
O19 0.00163 -0.00496 -0.00046
O20 -0.00046 -0.00362 -0.00509
O21 -0.00001 -0.00054 0.00044
O22 -0.00048 0.00035 -0.00259
O23 0.01824 -0.01717 0.00735
O24 0.00024 -0.00083 0.00059
O25 -0.08743 0.12301 0.02202
O26 0.00013 -0.00042 0.00003
P1 0.00090 -0.00127 0.00410
P2 -0.00595 -0.00056 -0.00532
V1 0.00233 0.00186 0.00561
V2 0.07374 -0.12072 -0.02172
Se1 -0.00806 -0.00407 -0.00255
Se2 -0.00381 0.00193 -0.00126
Se3 -0.00202 -0.00011 0.00444
Se4 0.00304 -0.00251 0.00474
Yb1 0.00064 -0.00030 -0.00143
Yb2 0.00025 0.00398 0.00069

O25 moved by -0.01500 0.00000 0.00000; energy -72403.229984
N1 0.00043 0.00080 0.00005
N2 0.00367 -0.00255 -0.00136
O1 0.00048 -0.00041 0.00224
O2 -0.00029 -0.00013 -0.00025
O3 -0.00019 -0.00002 0.00026
O4 -0.00167 0.00247 0.00260
O5 0.00001 -0.00247 0.00014
O6 -0.00073 -0.00188 -0.00021
O7 -0.00356 -0.00283 -0.00248
O8 -0.00016 0.00008 -0.00010
O9 0.00079 0.00222 -0.00368
O10 -0.00011 -0.00007 0.00024
O11 -0.00041 -0.00183 -0.00064
O12 0.00052 0.00003 0.00013
O13 -0.00015 -0.00065 0.00052
O14 -0.01145 0.00620 0.01267
O15 -0.00220 0.00205 -0.00015
O16 0.00517 -0.01200 -0.00167
O17 0.00213 -0.01781 -0.01085
O18 0.00004 0.00060 -0.00025
O19 0.00063 0.00597 -0.00055
O20 0.00024 0.00604 0.00527
O21 -0.00041 0.00139 0.00080
O22 -0.00093 0.00242 0.00148
O23 -0.01812 0.01850 -0.00771
O24 -0.00001 0.00094 -0.00187
O25 0.08431 -0.11945 -0.02115
O26 -0.00162 0.00022 0.00022
P1 0.00174 -0.00012 -0.00016
P2 0.00649 -0.00549 0.00614
V1 -0.00151 0.00281 -0.00062
V2 -0.07039 0.11144 0.02490
Se1 0.00871 0.00366 0.00154
Se2 0.00042 -0.00168 0.00035
Se3 0.00137 0.00260 -0.00390
Se4 -0.00340 0.00058 -0.00237
Yb1 -0.00001 0.00202 0.00055
Yb2 0.00016 -0.00364 -0.00021

O25 moved by -0.00188 0.01488 0.00001; energy -72403.225281
N1 0.00026 0.00082 0.00036
N2 0.00661 -0.00815 -0.00571
O1 0.00289 -0.00100 0.00688
O2 -0.00003 -0.00007 -0.00038
O3 -0.00230 0.00026 0.00454
O4 -0.00324 0.00663 0.00484
O5 0.00107 -0.00648 0.00129
O6 -0.00093 -0.00254 0.00063
O7 -0.00025 -0.00125 0.01090
O8 -0.00022 0.00016 -0.00032
O9 0.00402 0.00427 -0.01208
O10 0.00224 0.00010 0.00436
O11 -0.00130 -0.00485 0.00120
O12 0.00022 0.00067 0.00123
O13 -0.00025 -0.00059 0.00065
O14 -0.01447 -0.01482 0.01092
O15 -0.00562 0.00667 -0.00080
O16 0.02211 0.02206 -0.01649
O17 0.01569 -0.00537 0.01665
O18 0.00294 0.00429 -0.00058
O19 0.00493 0.01322 0.00088
O20 0.00304 0.01852 0.01590
O21 -0.00049 0.00599 0.00314
O22 -0.00292 0.00824 0.00701
O23 -0.02498 0.00381 -0.01561
O24 0.00038 0.00536 -0.00124
O25 0.13688 -0.70966 -0.15387
O26 -0.00225 0.00217 0.00044
P1 0.00269 0.00039 -0.00847
P2 -0.01163 -0.02187 0.01353
V1 -0.00279 0.00353 -0.01317
V2 -0.13950 0.67174 0.13507
Se1 0.00919 0.02525 0.00934
Se2 0.00169 -0.00593 -0.00130
Se3 0.00261 -0.00317 -0.01356
Se4 -0.00573 -0.00749 -0.01152
Yb1 -0.00103 0.00569 0.00387
Yb2 0.00046 -0.01661 0.00142

O25 moved by 0.00188 -0.01488 -0.00001; energy -72403.225522
N1 0.00073 0.00123 -0.00008
N2 -0.00352 0.00578 0.00365
O1 -0.00367 -0.00024 -0.00854
O2 -0.00066 -0.00037 -0.00016
O3 0.00327 -0.00014 -0.00647
O4 0.00487 -0.00839 -0.00553
O5 -0.00191 0.00449 -0.00182
O6 -0.00036 -0.00038 -0.00162
O7 0.00136 0.00014 -0.01164
O8 -0.00002 -0.00034 0.00010
O9 -0.00401 -0.00032 0.01106
O10 -0.00347 -0.00008 -0.00560
O11 0.00109 0.00358 -0.00082
O12 0.00095 -0.00099 -0.00145
O13 -0.00002 -0.00088 0.00024
O14 0.01558 0.01602 -0.01180
O15 0.00404 -0.00603 0.00149
O16 -0.02307 -0.01863 0.01621
O17 -0.01641 0.00446 -0.01771
O18 -0.00350 -0.00345 -0.00036
O19 -0.00262 -0.01217 -0.00192
O20 -0.00311 -0.01534 -0.01510
O21 0.00008 -0.00511 -0.00192
O22 0.00148 -0.00534 -0.00792
O23 0.02485 -0.00326 0.01499
O24 -0.00016 -0.00522 -0.00011
O25 -0.12588 0.65957 0.14040
O26 0.00082 -0.00231 -0.00017
P1 -0.00003 -0.00179 0.01221
P2 0.01190 0.01553 -0.01263
V1 0.00357 0.00110 0.01789
V2 0.12795 -0.62584 -0.11735
Se1 -0.00851 -0.02535 -0.01009
Se2 -0.00502 0.00609 0.00042
Se3 -0.00333 0.00557 0.01409
Se4 0.00507 0.00565 0.01350
Yb1 0.00163 -0.00396 -0.00467
Yb2 0.00001 0.01675 -0.00085

O25 moved by -0.00194 -0.00482 0.01407; energy -72403.230082
N1 0.00076 0.00071 -0.00029
N2 -0.00024 0.00169 0.00196
O1 -0.00028 0.00061 0.00205
O2 -0.00054 -0.00014 0.00007
O3 -0.00011 -0.00004 0.00040
O4 -0.00012 0.00066 0.00055
O5 -0.00026 -0.00142 0.00029
O6 -0.00074 -0.00243 0.00016
O7 0.00241 0.00056 0.00292
O8 -0.00007 0.00001 0.00045
O9 -0.00107 0.00108 0.00276
O10 0.00010 -0.00008 0.00043
O11 -0.00075 -0.00151 0.00440
O12 0.00056 0.00011 -0.00007
O13 -0.00022 -0.00074 0.00073
O14 -0.01450 0.01782 0.01275
O15 0.00159 -0.00319 0.00088
O16 -0.00764 -0.02077 0.00050
O17 0.00022 0.01718 -0.00100
O18 -0.00078 0.00118 -0.00048
O19 -0.00155 -0.00364 -0.00155
O20 -0.00140 -0.00234 -0.00365
O21 -0.00005 -0.00188 -0.00139
O22 -0.00094 0.00109 -0.00054
O23 0.00738 -0.00729 -0.00107
O24 -0.00014 -0.00051 -0.00209
O25 -0.00829 0.06751 -0.05440
O26 -0.00017 -0.00122 -0.00024
P1 0.00165 0.00056 -0.00003
P2 0.00876 0.00125 -0.00395
V1 -0.00095 0.00140 -0.00103
V2 0.00799 -0.06864 0.03980
Se1 0.00672 -0.00007 -0.00074
Se2 -0.00069 0.00014 0.00012
Se3 -0.00054 0.00124 0.00164
Se4 0.00319 -0.00495 0.00242
Yb1 0.00065 0.00253 -0.00543
Yb2 0.00005 0.00351 0.00259

O25 moved by 0.00194 0.00482 -0.01407; energy -72403.230088
N1 0.00023 0.00133 0.00056
N2 0.00333 -0.00398 -0.00395
O1 -0.00052 -0.00195 -0.00395
O2 -0.00016 -0.00031 -0.00061
O3 0.00111 0.00015 -0.00241
O4 0.00177 -0.00244 -0.00122
O5 -0.00058 -0.00055 -0.00084
O6 -0.00056 -0.00054 -0.00119
O7 -0.00149 -0.00181 -0.00378
O8 -0.00016 -0.00020 -0.00067
O9 0.00103 0.00283 -0.00361
O10 -0.00137 0.00008 -0.00174
O11 0.00057 0.00032 -0.00398
O12 0.00060 -0.00046 -0.00016
O13 -0.00004 -0.00073 0.00017
O14 0.01523 -0.01568 -0.01322
O15 -0.00311 0.00382 -0.00025
O16 0.00636 0.02462 -0.00034
O17 -0.00135 -0.01724 -0.00030
O18 0.00011 -0.00037 -0.00046
O19 0.00391 0.00463 0.00054
O20 0.00120 0.00472 0.00379
O21 -0.00036 0.00270 0.00259
O22 -0.00046 0.00165 -0.00056
O23 -0.00685 0.00817 0.00112
O24 0.00036 0.00063 0.00079
O25 0.00679 -0.06111 0.05511
O26 -0.00130 0.00102 0.00049
P1 0.00098 -0.00193 0.00395
P2 -0.00858 -0.00728 0.00475
V1 0.00181 0.00328 0.00599
V2 -0.00658 0.05643 -0.03654
Se1 -0.00593 -0.00027 -0.00030
Se2 -0.00266 0.00009 -0.00102
Se3 -0.00015 0.00130 -0.00113
Se4 -0.00354 0.00303 -0.00007
Yb1 -0.00002 -0.00079 0.00453
Yb2 0.00036 -0.00316 -0.00209

O26 moved by 0.01500 0.00000 0.00000; energy -72403.226012
N1 0.00069 0.00017 -0.00007
N2 0.41926 0.07430 0.10388
O1 0.00015 -0.00079 -0.00023
O2 -0.00058 0.00009 -0.00007
O3 0.00068 -0.00040 0.00074
O4 0.00052 -0.00193 0.00131
O5 -0.00036 -0.00141 0.00018
O6 -0.00015 -0.00091 -0.00145
O7 -0.00052 -0.00114 0.00057
O8 -0.00019 0.00039 0.00009
O9 -0.00003 0.00202 -0.00005
O10 -0.00063 -0.00014 -0.00039
O11 -0.00072 -0.00063 0.00018
O12 0.00028 -0.00086 0.00015
O13 0.00001 -0.00046 0.00051
O14 0.00025 0.00075 -0.00105
O15 0.16616 -0.00730 0.02677
O16 -0.00106 0.00171 0.00014
O17 -0.00118 0.00003 -0.00101
O18 -0.00381 -0.00341 -0.00160
O19 -0.00151 -0.00047 -0.00231
O20 0.00283 0.00215 -0.00028
O21 0.02386 0.06383 0.05583
O22 -0.00102 0.00212 -0.00206
O23 0.00024 0.00056 -0.00013
O24 0.00341 -0.00152 -0.00400
O25 0.00058 -0.00074 0.00040
O26 -0.60406 -0.12011 -0.18358
P1 -0.00060 -0.00033 0.00108
P2 0.00022 -0.00301 -0.00001
V1 0.00082 0.00318 -0.00032
V2 0.00027 -0.00305 0.00278
Se1 0.00338 -0.00122 -0.00016
Se2 0.00112 -0.00003 -0.00196
Se3 0.00089 0.00434 -0.00066
Se4 0.00301 -0.00128 0.00343
Yb1 0.00084 0.00020 -0.00107
Yb2 -0.01306 -0.00468 0.00442

O26 moved by -0.01500 0.00000 0.00000; energy -72403.225743
N1 0.00022 0.00200 0.00040
N2 -0.46874 -0.09230 -0.12781
O1 -0.00095 -0.00050 -0.00148
O2 -0.00003 -0.00046 -0.00046
O3 0.00030 0.00054 -0.00270
O4 0.00111 0.00021 -0.00196
O5 -0.00047 -0.00054 -0.00073
O6 -0.00107 -0.00205 0.00044
O7 0.00152 -0.00007 -0.00137
O8 -0.00010 -0.00065 -0.00031
O9 -0.00002 0.00185 -0.00091
O10 -0.00061 0.00015 -0.00085
O11 0.00058 -0.00064 0.00024
O12 0.00089 0.00057 -0.00036
O13 -0.00027 -0.00103 0.00037
O14 0.00073 0.00101 0.00026
O15 -0.17467 0.00811 -0.02807
O16 -0.00046 0.00152 0.00014
O17 0.00014 -0.00045 -0.00017
O18 0.00324 0.00420 0.00081
O19 0.00374 0.00143 0.00109
O20 -0.00292 0.00041 0.00075
O21 -0.02361 -0.06403 -0.05559
O22 -0.00026 0.00071 0.00116
O23 0.00024 0.00020 -0.00004
O24 -0.00301 0.00173 0.00276
O25 -0.00118 0.00215 -0.00006
O26 0.66073 0.13733 0.20905
P1 0.00323 -0.00108 0.00270
P2 0.00015 -0.00293 0.00084
V1 -0.00004 0.00147 0.00521
V2 0.00014 -0.00342 0.00069
Se1 -0.00262 0.00124 -0.00083
Se2 -0.00446 0.00012 0.00105
Se3 -0.00155 -0.00182 0.00108
Se4 -0.00351 -0.00058 -0.00123
Yb1 -0.00027 0.00149 0.00027
Yb2 0.01383 0.00415 -0.00443

O26 moved by -0.00188 0.01488 0.00001; energy -72403.229098
N1 0.00053 0.00000 -0.00018
N2 0.03243 0.19935 0.05713
O1 -0.00057 -0.00082 -0.00152
O2 -0.00049 0.00013 0.00004
O3 0.00043 -0.00043 -0.00158
O4 0.00170 -0.00279 -0.00003
O5 -0.00016 -0.00193 -0.00003
O6 -0.00094 -0.00313 -0.00027
O7 0.00030 -0.00112 -0.00076
O8 -0.00013 0.00045 0.00031
O9 -0.00007 0.00303 0.00090
O10 -0.00068 -0.00050 -0.00102
O11 -0.00009 0.00060 0.00174
O12 0.00036 -0.00125 0.00066
O13 0.00000 -0.00037 0.00064
O14 0.00241 0.00261 -0.00052
O15 -0.06388 -0.04452 -0.01704
O16 0.00088 0.00404 -0.00106
O17 -0.00414 0.00664 -0.00012
O18 0.00407 0.00728 -0.00324
O19 0.00291 0.00635 0.00327
O20 -0.00344 0.00746 -0.00291
O21 0.08857 0.02787 0.05928
O22 -0.00059 -0.00137 -0.00156
O23 -0.00116 0.00257 -0.00135
O24 0.00210 -0.00255 0.00271
O25 -0.00072 0.00304 -0.00033
O26 -0.04959 -0.21042 -0.11187
P1 0.00147 0.00224 0.00286
P2 -0.00065 -0.01036 -0.00115
V1 0.00035 0.00414 0.00311
V2 0.00152 -0.00893 0.00577
Se1 -0.00135 -0.00779 -0.00262
Se2 -0.00190 0.00002 -0.00436
Se3 -0.00020 0.00400 0.00306
Se4 -0.00215 -0.00515 0.00335
Yb1 0.00074 0.00138 -0.00392
Yb2 -0.00790 0.02023 0.01260

O26 moved by 0.00188 -0.01488 -0.00001; energy -72403.229093
N1 0.00038 0.00212 0.00050
N2 -0.02747 -0.19969 -0.05880
O1 -0.00022 -0.00048 -0.00019
O2 -0.00013 -0.00050 -0.00057
O3 0.00054 0.00056 -0.00034
O4 -0.00002 0.00098 -0.00061
O5 -0.00066 -0.00006 -0.00049
O6 -0.00032 0.00016 -0.00076
O7 0.00067 -0.00012 -0.00001
O8 -0.00016 -0.00068 -0.00052
O9 0.00000 0.00089 -0.00181
O10 -0.00055 0.00050 -0.00022
O11 -0.00007 -0.00182 -0.00127
O12 0.00078 0.00089 -0.00085
O13 -0.00025 -0.00110 0.00026
O14 -0.00136 -0.00085 -0.00027
O15 0.06274 0.04454 0.01805
O16 -0.00237 -0.00076 0.00130
O17 0.00292 -0.00682 -0.00107
O18 -0.00473 -0.00668 0.00241
O19 -0.00057 -0.00528 -0.00431
O20 0.00324 -0.00469 0.00333
O21 -0.09085 -0.02728 -0.05983
O22 -0.00084 0.00426 0.00056
O23 0.00161 -0.00178 0.00116
O24 -0.00168 0.00271 -0.00384
O25 0.00013 -0.00172 0.00067
O26 0.04689 0.21087 0.11404
P1 0.00119 -0.00361 0.00092
P2 0.00104 0.00419 0.00199
V1 0.00044 0.00058 0.00170
V2 -0.00105 0.00247 -0.00215
Se1 0.00201 0.00764 0.00154
Se2 -0.00145 0.00017 0.00334
Se3 -0.00043 -0.00139 -0.00260
Se4 0.00176 0.00320 -0.00109
Yb1 -0.00014 0.00030 0.00300
Yb2 0.00893 -0.02171 -0.01319

O26 moved by -0.00194 -0.00482 0.01407; energy -72403.229989
N1 0.00048 0.00002 -0.00005
N2 0.03654 -0.01007 0.14802
O1 0.00052 -0.00118 0.00041
O2 -0.00053 0.00010 -0.00008
O3 0.00008 -0.00079 0.00106
O4 0.00133 -0.00183 -0.00046
O5 -0.00019 -0.00185 0.00038
O6 -0.00128 -0.00193 0.00068
O7 0.00008 -0.00097 0.00059
O8 -0.00015 0.00055 0.00010
O9 -0.00016 0.00220 0.00068
O10 0.00009 -0.00055 0.00029
O11 -0.00032 0.00090 -0.00141
O12 0.00032 -0.00189 0.00130
O13 0.00012 -0.00032 0.00063
O14 0.00062 0.00124 -0.00104
O15 -0.00527 0.00977 -0.03370
O16 -0.00075 0.00181 0.00023
O17 -0.00044 -0.00148 -0.00163
O18 -0.00312 -0.00559 -0.00084
O19 0.00098 0.00138 -0.00002
O20 -0.00115 0.00430 -0.00287
O21 0.04132 0.03831 -0.01270
O22 -0.00089 0.00082 -0.00347
O23 0.00018 0.00060 0.00001
O24 -0.00199 0.00215 0.00624
O25 -0.00040 0.00042 0.00001
O26 -0.06327 -0.04024 -0.11251
P1 0.00116 0.00281 0.00004
P2 0.00004 -0.00399 -0.00071
V1 0.00005 0.00398 -0.00187
V2 0.00035 -0.00337 0.00212
Se1 0.00067 -0.00171 0.00325
Se2 -0.00318 0.00053 -0.00417
Se3 -0.00083 0.00315 -0.00161
Se4 0.00362 0.00198 0.00419
Yb1 0.00062 -0.00093 -0.00289
Yb2 -0.00526 0.00166 0.01171

O26 moved by 0.00194 0.00482 -0.01407; energy -72403.229995
N1 0.00049 0.00203 0.00033
N2 -0.03041 0.00865 -0.14771
O1 -0.00131 -0.00011 -0.00212
O2 -0.00015 -0.00053 -0.00044
O3 0.00090 0.00090 -0.00299
O4 0.00032 0.00004 -0.00017
O5 -0.00064 -0.00014 -0.00091
O6 -0.00004 -0.00102 -0.00169
O7 0.00089 -0.00027 -0.00136
O8 -0.00009 -0.00074 -0.00032
O9 0.00011 0.00172 -0.00155
O10 -0.00133 0.00055 -0.00155
O11 0.00015 -0.00211 0.00183
O12 0.00083 0.00154 -0.00151
O13 -0.00038 -0.00114 0.00027
O14 0.00040 0.00054 0.00024
O15 0.00452 -0.00898 0.03441
O16 -0.00075 0.00146 0.00002
O17 -0.00071 0.00121 0.00042
O18 0.00248 0.00627 -0.00009
O19 0.00132 -0.00029 -0.00098
O20 0.00096 -0.00157 0.00324
O21 -0.04158 -0.03784 0.01481
O22 -0.00058 0.00198 0.00243
O23 0.00028 0.00020 -0.00020
O24 0.00240 -0.00211 -0.00762
O25 -0.00020 0.00092 0.00033
O26 0.05797 0.03964 0.10939
P1 0.00151 -0.00416 0.00376
P2 0.00032 -0.00219 0.00153
V1 0.00074 0.00072 0.00669
V2 0.00010 -0.00311 0.00146
Se1 0.00009 0.00150 -0.00424
Se2 -0.00012 -0.00033 0.00320
Se3 0.00020 -0.00056 0.00207
Se4 -0.00402 -0.00383 -0.00195
Yb1 0.00000 0.00264 0.00198
Yb2 0.00532 -0.00146 -0.01100

P1 moved by 0.01500 0.00000 0.00000; energy -72403.224556
N1 0.00052 0.00131 -0.00003
N2 0.00545 -0.00072 -0.00388
O1 0.00157 0.00069 0.00969
O2 0.00027 -0.00111 -0.00061
O3 0.34343 0.11197 -0.03638
O4 0.00200 -0.00306 -0.00281
O5 -0.01674 0.01326 0.00358
O6 0.07040 0.06731 -0.00644
O7 -0.01008 -0.00453 0.00165
O8 0.00006 -0.00145 -0.00083
O9 -0.00059 0.00270 0.00039
O10 0.15243 -0.12674 0.11255
O11 -0.00047 -0.00103 0.00012
O12 -0.00684 -0.00367 0.00195
O13 0.00031 -0.00049 0.00028
O14 0.00029 0.00078 -0.00001
O15 -0.00262 0.00041 0.00161
O16 -0.00110 0.00175 0.00121
O17 -0.00098 0.00168 0.00117
O18 -0.00209 -0.00287 -0.00145
O19 0.00163 0.00129 0.00131
O20 -0.00172 0.00316 0.00379
O21 -0.00075 0.00004 0.00082
O22 0.05903 -0.01724 -0.03271
O23 0.00076 0.00047 0.00077
O24 0.00088 -0.00130 0.00358
O25 -0.00073 0.00202 0.00094
O26 -0.00259 -0.00019 -0.00029
P1 -0.80344 -0.04419 0.00312
P2 0.00042 -0.00370 -0.00175
V1 0.20359 0.00481 -0.05322
V2 -0.00061 -0.00547 -0.00138
Se1 0.00109 0.00018 -0.00057
Se2 -0.00304 -0.00017 -0.00047
Se3 -0.00716 0.00500 0.00385
Se4 0.01347 -0.01288 -0.01375
Yb1 0.00771 0.00904 0.00762
Yb2 -0.00377 0.00294 -0.00346

P1 moved by -0.01500 0.00000 0.00000; energy -72403.224326
N1 0.00040 0.00075 0.00031
N2 -0.00258 -0.00162 0.00170
O1 -0.00187 -0.00212 -0.01140
O2 -0.00092 0.00073 0.00007
O3 -0.38701 -0.12693 0.05044
O4 -0.00029 0.00115 0.00204
O5 0.01573 -0.01416 -0.00443
O6 -0.07417 -0.07586 0.00551
O7 0.01087 0.00322 -0.00211
O8 -0.00032 0.00128 0.00059
O9 0.00051 0.00126 -0.00123
O10 -0.14345 0.11665 -0.10059
O11 0.00031 -0.00020 0.00028
O12 0.00812 0.00309 -0.00219
O13 -0.00055 -0.00096 0.00061
O14 0.00070 0.00099 -0.00074
O15 0.00113 0.00031 -0.00100
O16 -0.00042 0.00152 -0.00092
O17 -0.00011 -0.00193 -0.00231
O18 0.00170 0.00395 0.00067
O19 0.00069 -0.00022 -0.00225
O20 0.00163 -0.00052 -0.00334
O21 0.00037 0.00085 0.00049
O22 -0.06134 0.02094 0.03441
O23 -0.00028 0.00032 -0.00091
O24 -0.00060 0.00139 -0.00472
O25 0.00012 -0.00061 -0.00056
O26 0.00124 0.00001 0.00068
P1 0.84421 0.07322 -0.03209
P2 -0.00005 -0.00250 0.00247
V1 -0.20337 -0.00138 0.05880
V2 0.00103 -0.00108 0.00476
Se1 -0.00033 -0.00034 -0.00047
Se2 -0.00032 0.00041 -0.00049
Se3 0.00656 -0.00212 -0.00336
Se4 -0.01454 0.01060 0.01578
Yb1 -0.00703 -0.00735 -0.00815
Yb2 0.00419 -0.00272 0.00357

P1 moved by -0.00188 0.01488 0.00001; energy -72403.222485
N1 0.00468 0.01864 0.00310
N2 0.00319 -0.01727 -0.01299
O1 0.01030 -0.00356 0.00818
O2 0.00124 -0.00938 -0.00364
O3 0.07905 0.09132 -0.02379
O4 0.00262 -0.00564 0.00025
O5 -0.01030 0.04161 -0.00920
O6 0.05722 0.64338 -0.02943
O7 -0.00085 -0.00131 0.01244
O8 0.00055 -0.01257 -0.00426
O9 0.00184 0.00027 -0.01928
O10 -0.10800 0.16786 -0.09785
O11 -0.00515 -0.01275 0.02087
O12 0.00000 -0.00154 -0.00079
O13 -0.00378 -0.00889 0.00025
O14 -0.00395 -0.00400 0.00273
O15 -0.00373 0.00512 0.00519
O16 0.00102 0.00138 -0.00328
O17 0.00496 -0.01197 -0.00194
O18 0.00159 -0.00040 -0.00679
O19 -0.00059 -0.00564 -0.00728
O20 -0.00149 -0.00010 -0.00656
O21 0.00142 0.01292 0.00461
O22 -0.02879 0.11430 0.10050
O23 -0.00104 0.00090 -0.00254
O24 0.00020 -0.00072 0.00002
O25 -0.00082 0.00154 0.00167
O26 -0.00011 0.00292 0.00497
P1 0.03457 -1.09891 0.02000
P2 -0.00089 0.00033 0.01701
V1 -0.05689 -0.03266 -0.03900
V2 0.00254 0.00028 0.00157
Se1 0.00218 0.01198 -0.02021
Se2 -0.00430 0.00961 -0.00182
Se3 0.00360 0.00622 -0.00579
Se4 -0.01768 0.04137 0.03779
Yb1 0.03011 0.06495 0.04040
Yb2 0.00546 -0.00960 0.01489

P1 moved by 0.00188 -0.01488 -0.00001; energy -72403.222830
N1 -0.00373 -0.01644 -0.00279
N2 -0.00004 0.01486 0.01084
O1 -0.01081 0.00226 -0.00967
O2 -0.00187 0.00898 0.00310
O3 -0.07509 -0.08830 0.02068
O4 -0.00090 0.00372 -0.00099
O5 0.00881 -0.04273 0.00798
O6 -0.04712 -0.57977 0.02712
O7 0.00169 0.00003 -0.01306
O8 -0.00080 0.01222 0.00398
O9 -0.00195 0.00366 0.01840
O10 0.11495 -0.17046 0.10455
O11 0.00498 0.01150 -0.02046
O12 0.00115 0.00104 0.00053
O13 0.00349 0.00747 0.00063
O14 0.00496 0.00576 -0.00348
O15 0.00210 -0.00432 -0.00443
O16 -0.00254 0.00187 0.00358
O17 -0.00606 0.01169 0.00080
O18 -0.00211 0.00113 0.00595
O19 0.00291 0.00669 0.00627
O20 0.00132 0.00271 0.00703
O21 -0.00183 -0.01205 -0.00327
O22 0.02776 -0.11090 -0.10585
O23 0.00153 -0.00013 0.00240
O24 0.00015 0.00085 -0.00116
O25 0.00021 -0.00016 -0.00130
O26 -0.00133 -0.00304 -0.00465
P1 -0.05558 1.03005 -0.01713
P2 0.00128 -0.00645 -0.01625
V1 0.05812 0.03662 0.04423
V2 -0.00214 -0.00679 0.00183
Se1 -0.00141 -0.01211 0.01914
Se2 0.00093 -0.00940 0.00087
Se3 -0.00426 -0.00340 0.00623
Se4 0.01755 -0.04362 -0.03616
Yb1 -0.02908 -0.06277 -0.04090
Yb2 -0.00527 0.00973 -0.01462

P1 moved by -0.00194 -0.00482 0.01407; energy -72403.224359
N1 -0.00039 -0.00227 -0.00008
N2 -0.00278 0.00391 0.00839
O1 -0.01783 0.00932 -0.02784
O2 -0.00029 0.00334 0.00147
O3 -0.21293 -0.08271 0.10922
O4 -0.00475 0.01283 -0.00255
O5 0.00670 -0.03678 0.00189
O6 -0.03311 -0.22485 0.08541
O7 0.00553 0.00285 -0.02292
O8 -0.00042 0.00267 0.00243
O9 0.00175 -0.00135 -0.00671
O10 0.13927 -0.14154 0.20230
O11 -0.00070 -0.00069 0.00615
O12 0.00390 0.02117 -0.01133
O13 -0.00038 0.00044 0.00124
O14 0.00100 0.00000 -0.00265
O15 0.00246 -0.00004 -0.00393
O16 0.00155 0.00117 -0.00725
O17 0.00090 -0.01416 -0.01207
O18 0.01616 0.00172 -0.00507
O19 -0.00081 -0.00318 -0.01231
O20 -0.00421 -0.01191 -0.02018
O21 0.00044 -0.00049 -0.00623
O22 -0.01589 0.02411 0.26249
O23 -0.00359 -0.00024 -0.00606
O24 -0.00311 0.00656 -0.02689
O25 0.00195 -0.00940 -0.00543
O26 -0.00140 -0.00016 -0.00301
P1 0.13870 0.38222 -0.74061
P2 -0.00151 0.00168 0.01545
V1 0.02933 0.01700 0.10383
V2 0.00630 0.01331 0.02388
Se1 -0.00258 0.00047 -0.00403
Se2 0.00388 -0.01709 0.02364
Se3 0.00060 -0.01991 0.02686
Se4 -0.04829 0.07011 0.02720
Yb1 -0.01346 0.00087 -0.02501
Yb2 0.00800 -0.00899 0.05026

P1 moved by 0.00194 0.00482 -0.01407; energy -72403.224284
N1 0.00123 0.00434 0.00039
N2 0.00612 -0.00632 -0.01057
O1 0.01749 -0.01060 0.02636
O2 -0.00025 -0.00365 -0.00196
O3 0.20473 0.08081 -0.11205
O4 0.00640 -0.01464 0.00186
O5 -0.00774 0.03530 -0.00264
O6 0.03214 0.22569 -0.08319
O7 -0.00466 -0.00410 0.02222
O8 0.00018 -0.00285 -0.00267
O9 -0.00182 0.00526 0.00590
O10 -0.12642 0.13300 -0.19472
O11 0.00054 -0.00053 -0.00578
O12 -0.00271 -0.02169 0.01123
O13 0.00022 -0.00188 -0.00036
O14 0.00000 0.00175 0.00186
O15 -0.00415 0.00084 0.00463
O16 -0.00306 0.00208 0.00754
O17 -0.00204 0.01392 0.01092
O18 -0.01657 -0.00085 0.00413
O19 0.00314 0.00430 0.01132
O20 0.00398 0.01439 0.02033
O21 -0.00088 0.00136 0.00755
O22 0.01778 -0.03214 -0.28376
O23 0.00406 0.00101 0.00591
O24 0.00349 -0.00642 0.02587
O25 -0.00253 0.01065 0.00574
O26 -0.00011 0.00006 0.00329
P1 -0.14480 -0.36529 0.75402
P2 0.00187 -0.00789 -0.01470
V1 -0.02878 -0.01252 -0.09937
V2 -0.00593 -0.01964 -0.02040
Se1 0.00338 -0.00065 0.00311
Se2 -0.00719 0.01720 -0.02475
Se3 -0.00127 0.02256 -0.02619
Se4 0.04794 -0.07244 -0.02513
Yb1 0.01406 0.00074 0.02432
Yb2 -0.00786 0.00885 -0.05027

P2 moved by 0.01500 0.00000 0.00000; energy -72403.225236
N1 0.00034 0.00053 0.00221
N2 0.00191 0.00067 0.00031
O1 -0.00043 -0.00253 -0.00167
O2 -0.00049 -0.00048 -0.00057
O3 -0.00018 0.00017 -0.00035
O4 0.00247 -0.00318 -0.00124
O5 -0.00142 -0.00006 -0.00023
O6 -0.00042 -0.00032 0.00067
O7 0.00043 0.00055 -0.00001
O8 0.00071 -0.00030 0.00107
O9 0.06911 0.00620 -0.07429
O10 -0.00034 0.00001 -0.00008
O11 -0.00080 -0.00491 0.00710
O12 -0.00014 -0.00250 0.00092
O13 0.00012 -0.00112 0.00126
O14 -0.01107 0.00189 0.00056
O15 -0.00037 -0.00124 -0.00020
O16 0.30322 0.05167 0.00309
O17 0.00660 -0.00647 0.01249
O18 0.00192 0.00266 -0.00312
O19 0.07916 0.08341 0.03300
O20 -0.00540 0.00725 0.00572
O21 0.00010 -0.00170 -0.00121
O22 -0.00169 0.00414 0.00075
O23 0.09380 -0.10946 0.05444
O24 -0.00061 -0.00235 0.00025
O25 -0.00631 -0.01225 0.00406
O26 -0.00069 -0.00094 -0.00031
P1 0.00158 -0.00175 -0.00027
P2 -0.71092 -0.07031 0.01924
V1 0.00269 0.00314 0.00216
V2 0.17961 0.03943 -0.05873
Se1 -0.00558 0.00796 0.00158
Se2 -0.00310 0.00583 -0.00403
Se3 -0.00391 0.00379 0.00132
Se4 -0.00172 -0.00840 -0.00351
Yb1 0.00396 0.00074 -0.01719
Yb2 0.00789 0.01025 0.01480

P2 moved by -0.01500 0.00000 0.00000; energy -72403.225018
N1 0.00076 0.00156 -0.00204
N2 0.00111 -0.00282 -0.00223
O1 -0.00038 0.00129 -0.00007
O2 -0.00026 0.00007 0.00012
O3 0.00113 -0.00004 -0.00157
O4 -0.00082 0.00139 0.00058
O5 0.00061 -0.00182 -0.00027
O6 -0.00087 -0.00265 -0.00164
O7 0.00056 -0.00175 -0.00081
O8 -0.00099 0.00009 -0.00125
O9 -0.07123 -0.00250 0.07752
O10 -0.00087 -0.00001 -0.00114
O11 0.00058 0.00359 -0.00651
O12 0.00130 0.00220 -0.00113
O13 -0.00045 -0.00034 -0.00036
O14 0.01182 -0.00021 -0.00109
O15 -0.00110 0.00198 0.00077
O16 -0.34770 -0.06231 0.00707
O17 -0.00732 0.00633 -0.01360
O18 -0.00253 -0.00186 0.00225
O19 -0.07936 -0.08520 -0.03509
O20 0.00524 -0.00451 -0.00556
O21 -0.00053 0.00247 0.00245
O22 0.00025 -0.00125 -0.00169
O23 -0.08750 0.10027 -0.04814
O24 0.00098 0.00251 -0.00149
O25 0.00613 0.01304 -0.00405
O26 -0.00079 0.00076 0.00056
P1 0.00110 0.00036 0.00400
P2 0.75376 0.09207 -0.03859
V1 -0.00191 0.00141 0.00265
V2 -0.18043 -0.04655 0.06299
Se1 0.00645 -0.00790 -0.00257
Se2 -0.00027 -0.00566 0.00311
Se3 0.00324 -0.00127 -0.00076
Se4 0.00142 0.00634 0.00580
Yb1 -0.00335 0.00097 0.01603
Yb2 -0.00783 -0.01004 -0.01427

P2 moved by -0.00188 0.01488 0.00001; energy -72403.223627
N1 0.00171 -0.00519 -0.00407
N2 0.00103 0.01283 0.00815
O1 -0.00175 -0.00689 -0.00333
O2 -0.00163 0.00164 0.00219
O3 0.00147 -0.00157 -0.00390
O4 0.00799 -0.01712 -0.00493
O5 0.00121 -0.00755 -0.00103
O6 -0.00128 -0.00471 -0.00191
O7 -0.00136 -0.00872 -0.00382
O8 -0.00031 0.00406 0.00130
O9 -0.00768 0.07872 0.03058
O10 -0.00179 -0.00166 -0.00331
O11 -0.00287 -0.00617 0.01693
O12 -0.00227 -0.01755 0.00606
O13 0.00008 0.00170 0.00202
O14 -0.00061 -0.00511 0.01594
O15 0.00254 -0.00885 -0.00279
O16 0.07772 0.09953 -0.02237
O17 0.01011 0.01037 0.01969
O18 0.00922 0.00805 -0.01320
O19 0.07771 0.47356 0.17237
O20 -0.00626 0.01861 -0.00396
O21 -0.00016 -0.00935 -0.00684
O22 -0.00265 0.00387 -0.00638
O23 -0.09562 0.22555 -0.08077
O24 0.00129 -0.01377 0.00990
O25 0.00299 -0.01638 -0.00184
O26 -0.00076 -0.00726 -0.00330
P1 0.00072 0.00277 0.00823
P2 -0.00328 -0.94149 -0.08936
V1 -0.00096 0.02070 0.01179
V2 -0.08435 0.00513 -0.05947
Se1 0.00685 0.02198 -0.01942
Se2 -0.00584 0.03186 -0.02611
Se3 0.00121 0.02892 0.00552
Se4 -0.00415 -0.02242 0.00146
Yb1 0.00131 0.00429 -0.00634
Yb2 0.02043 0.04766 0.05632

P2 moved by 0.00188 -0.01488 -0.00001; energy -72403.223847
N1 -0.00077 0.00720 0.00434
N2 0.00196 -0.01491 -0.01004
O1 0.00101 0.00564 0.00167
O2 0.00096 -0.00199 -0.00270
O3 -0.00054 0.00168 0.00202
O4 -0.00630 0.01528 0.00426
O5 -0.00202 0.00550 0.00056
O6 0.00000 0.00169 0.00094
O7 0.00233 0.00758 0.00308
O8 0.00002 -0.00423 -0.00151
O9 0.00682 -0.07408 -0.02571
O10 0.00060 0.00165 0.00214
O11 0.00269 0.00487 -0.01640
O12 0.00345 0.01715 -0.00624
O13 -0.00034 -0.00311 -0.00108
O14 0.00141 0.00686 -0.01670
O15 -0.00393 0.00962 0.00333
O16 -0.07684 -0.09376 0.02214
O17 -0.01095 -0.01057 -0.02057
O18 -0.00972 -0.00724 0.01227
O19 -0.06371 -0.43085 -0.15173
O20 0.00595 -0.01595 0.00416
O21 -0.00024 0.01001 0.00803
O22 0.00123 -0.00093 0.00549
O23 0.11166 -0.24004 0.09287
O24 -0.00086 0.01397 -0.01104
O25 -0.00346 0.01723 0.00206
O26 -0.00067 0.00709 0.00352
P1 0.00198 -0.00412 -0.00458
P2 -0.02621 0.90560 0.04991
V1 0.00170 -0.01595 -0.00714
V2 0.08553 -0.01141 0.06331
Se1 -0.00613 -0.02198 0.01848
Se2 0.00246 -0.03158 0.02507
Se3 -0.00195 -0.02639 -0.00495
Se4 0.00378 0.02026 0.00083
Yb1 -0.00067 -0.00253 0.00538
Yb2 -0.02024 -0.04726 -0.05548

P2 moved by -0.00194 -0.00482 0.01407; energy -72403.223311
N1 -0.00070 -0.00258 0.00186
N2 0.00169 -0.00216 -0.00160
O1 0.00229 -0.00192 0.00597
O2 0.00246 0.00187 -0.00321
O3 0.00385 -0.00227 -0.00616
O4 -0.00177 0.00548 0.00419
O5 0.00721 -0.02321 -0.00071
O6 -0.00307 -0.01635 -0.01037
O7 -0.00122 0.00142 0.00784
O8 -0.00314 0.00385 -0.00668
O9 -0.07141 -0.01972 0.49635
O10 -0.00267 -0.00258 -0.00480
O11 0.00616 0.01202 -0.04171
O12 -0.00026 -0.00087 0.00269
O13 0.00021 0.00256 -0.00375
O14 0.00779 0.00997 -0.01465
O15 -0.00031 0.00189 -0.00014
O16 -0.15394 -0.05936 0.08968
O17 -0.01169 0.00509 -0.02051
O18 -0.00288 -0.00504 -0.00224
O19 -0.00224 0.00262 0.09114
O20 -0.00100 -0.00753 -0.01060
O21 -0.00041 0.00013 0.00255
O22 0.00408 -0.01133 -0.01280
O23 0.08763 -0.15430 0.13511
O24 0.00171 -0.00060 0.01040
O25 -0.00558 0.01972 -0.00099
O26 -0.00109 0.00087 -0.00039
P1 -0.00048 0.01382 0.02025
P2 0.14167 0.25626 -0.92344
V1 -0.00261 0.01993 -0.00333
V2 0.02479 -0.03955 0.07264
Se1 -0.00269 -0.02978 0.03365
Se2 -0.00163 -0.01399 -0.01486
Se3 -0.00052 -0.00561 -0.01272
Se4 -0.00324 0.01704 0.02026
Yb1 -0.01805 0.00978 0.10295
Yb2 0.00105 0.01446 -0.00191

P2 moved by 0.00194 0.00482 -0.01407; energy -72403.223004
N1 0.00155 0.00466 -0.00171
N2 0.00131 -0.00004 -0.00036
O1 -0.00308 0.00062 -0.00770
O2 -0.00320 -0.00225 0.00275
O3 -0.00286 0.00241 0.00418
O4 0.00347 -0.00736 -0.00489
O5 -0.00819 0.02161 0.00026
O6 0.00180 0.01346 0.00941
O7 0.00222 -0.00264 -0.00865
O8 0.00292 -0.00408 0.00657
O9 0.08063 0.01974 -0.55508
O10 0.00142 0.00259 0.00354
O11 -0.00637 -0.01334 0.04240
O12 0.00143 0.00043 -0.00289
O13 -0.00041 -0.00397 0.00478
O14 -0.00691 -0.00822 0.01393
O15 -0.00115 -0.00110 0.00071
O16 0.14860 0.06238 -0.09171
O17 0.01104 -0.00524 0.01965
O18 0.00235 0.00580 0.00136
O19 0.00358 -0.00638 -0.09548
O20 0.00083 0.01021 0.01104
O21 -0.00001 0.00064 -0.00125
O22 -0.00548 0.01422 0.01186
O23 -0.07901 0.14669 -0.13255
O24 -0.00131 0.00075 -0.01158
O25 0.00514 -0.01885 0.00131
O26 -0.00034 -0.00101 0.00065
P1 0.00315 -0.01531 -0.01645
P2 -0.15419 -0.24455 0.98550
V1 0.00339 -0.01539 0.00828
V2 -0.02472 0.03298 -0.06954
Se1 0.00352 0.02965 -0.03475
Se2 -0.00174 0.01435 0.01396
Se3 -0.00016 0.00830 0.01328
Se4 0.00275 -0.01897 -0.01798
Yb1 0.01896 -0.00847 -0.10501
Yb2 -0.00096 -0.01429 0.00216

V1 moved by 0.01500 0.00000 0.00000; energy -72403.228239
N1 0.00159 -0.00160 -0.00041
N2 0.00061 -0.00031 0.00084
O1 0.01461 0.03891 -0.01142
O2 -0.00139 0.00143 0.00062
O3 -0.01200 -0.01499 -0.03336
O4 -0.01185 0.00238 0.00493
O5 0.04928 -0.08410 0.01575
O6 -0.02768 0.00786 -0.00930
O7 -0.05039 -0.02410 0.02871
O8 -0.00095 0.00217 0.00062
O9 -0.00272 0.00409 0.00414
O10 0.00737 0.03182 -0.00276
O11 0.00074 0.00063 -0.00324
O12 0.01502 0.01261 -0.00531
O13 -0.00016 0.00048 0.00125
O14 0.00135 0.00101 -0.00141
O15 -0.00035 0.00045 -0.00060
O16 -0.00089 0.00091 -0.00048
O17 -0.00065 -0.00132 -0.00235
O18 0.00248 0.00264 -0.00105
O19 0.00092 0.00284 -0.00140
O20 -0.00039 0.00123 -0.00319
O21 -0.00005 0.00018 -0.00102
O22 -0.02137 0.00133 -0.02037
O23 0.00017 0.00126 0.00098
O24 -0.00060 -0.00192 -0.00888
O25 0.00163 -0.00233 -0.00207
O26 -0.00031 -0.00008 -0.00018
P1 0.20494 -0.03247 0.04912
P2 0.00248 -0.00414 -0.00292
V1 -0.31849 0.08095 -0.05414
V2 -0.00170 0.00086 0.00510
Se1 -0.00021 -0.00014 0.00174
Se2 -0.00334 0.00811 0.00624
Se3 0.15215 -0.02045 0.02479
Se4 -0.00587 0.00555 0.01164
Yb1 0.00388 -0.01756 0.00201
Yb2 0.00212 -0.00419 0.00734

V1 moved by -0.01500 0.00000 0.00000; energy -72403.228251
N1 -0.00059 0.00334 0.00057
N2 0.00253 -0.00198 -0.00286
O1 -0.00805 -0.03910 0.01440
O2 0.00064 -0.00180 -0.00112
O3 0.01401 0.01433 0.02872
O4 0.01349 -0.00434 -0.00563
O5 -0.04725 0.07943 -0.01582
O6 0.02606 -0.01128 0.00799
O7 0.05109 0.02333 -0.02882
O8 0.00071 -0.00207 -0.00086
O9 0.00262 -0.00011 -0.00483
O10 -0.01596 -0.03457 -0.00359
O11 -0.00090 -0.00181 0.00351
O12 -0.01320 -0.01155 0.00454
O13 -0.00001 -0.00181 -0.00030
O14 -0.00032 0.00078 0.00060
O15 -0.00125 0.00027 0.00118
O16 -0.00064 0.00233 0.00080
O17 -0.00050 0.00106 0.00115
O18 -0.00307 -0.00179 0.00011
O19 0.00139 -0.00173 0.00040
O20 0.00024 0.00146 0.00363
O21 -0.00037 0.00067 0.00223
O22 0.01985 0.00145 0.01918
O23 0.00030 -0.00050 -0.00112
O24 0.00073 0.00202 0.00748
O25 -0.00220 0.00359 0.00237
O26 -0.00117 -0.00010 0.00043
P1 -0.20203 0.03212 -0.04693
P2 -0.00212 -0.00204 0.00353
V1 0.31440 -0.07237 0.06130
V2 0.00214 -0.00725 -0.00156
Se1 0.00094 -0.00007 -0.00263
Se2 0.00011 -0.00758 -0.00701
Se3 -0.15243 0.02207 -0.02218
Se4 0.00537 -0.00748 -0.00947
Yb1 -0.00292 0.01873 -0.00268
Yb2 -0.00168 0.00437 -0.00670

V1 moved by -0.00188 0.01488 0.00001; energy -72403.224930
N1 -0.00147 0.02702 0.00758
N2 0.00155 -0.00760 -0.00555
O1 -0.02058 0.03859 -0.01551
O2 0.00455 -0.00952 -0.00413
O3 -0.02687 0.03972 0.02401
O4 -0.02610 0.03565 0.01851
O5 -0.08281 0.54479 -0.06244
O6 0.01346 0.02790 0.00863
O7 0.01374 0.03752 -0.01955
O8 0.00042 -0.02088 -0.00075
O9 0.00687 -0.01125 -0.01947
O10 0.04255 0.05313 0.02959
O11 -0.00192 -0.00485 0.01150
O12 -0.02400 -0.02952 0.02868
O13 -0.00531 -0.01304 -0.00313
O14 -0.00059 -0.00034 -0.00073
O15 -0.00165 0.00284 0.00199
O16 -0.00058 -0.00039 -0.00696
O17 -0.00001 -0.00403 -0.00230
O18 -0.00316 -0.00206 -0.00062
O19 -0.00170 -0.01668 -0.00487
O20 0.00078 -0.00234 -0.00156
O21 0.00025 0.00302 0.00466
O22 -0.00012 0.00207 -0.00095
O23 -0.00089 -0.00154 -0.00544
O24 0.00331 -0.00096 0.03787
O25 -0.00102 0.00225 -0.00019
O26 0.00004 0.00180 0.00265
P1 -0.02126 -0.03129 0.00050
P2 0.00072 0.01543 0.02604
V1 0.12107 -0.75974 0.08145
V2 0.00242 -0.00208 0.01100
Se1 0.00082 0.00061 -0.00649
Se2 0.04975 0.05084 -0.07602
Se3 -0.01487 -0.04159 -0.02238
Se4 0.00202 0.00507 0.00650
Yb1 -0.02970 0.05992 -0.03036
Yb2 0.00029 0.01155 -0.01179

V1 moved by 0.00188 -0.01488 -0.00001; energy -72403.225102
N1 0.00245 -0.02490 -0.00731
N2 0.00155 0.00530 0.00349
O1 0.01890 -0.03895 0.01348
O2 -0.00528 0.00912 0.00362
O3 0.02758 -0.03857 -0.02607
O4 0.02830 -0.03802 -0.01952
O5 0.07353 -0.49749 0.05500
O6 -0.01447 -0.03034 -0.00950
O7 -0.01226 -0.03821 0.01790
O8 -0.00072 0.02058 0.00057
O9 -0.00687 0.01516 0.01844
O10 -0.04380 -0.05192 -0.03100
O11 0.00173 0.00360 -0.01094
O12 0.02607 0.02482 -0.02828
O13 0.00508 0.01160 0.00405
O14 0.00157 0.00210 -0.00002
O15 0.00008 -0.00212 -0.00138
O16 -0.00090 0.00369 0.00713
O17 -0.00108 0.00371 0.00113
O18 0.00257 0.00285 -0.00035
O19 0.00400 0.01775 0.00378
O20 -0.00095 0.00500 0.00197
O21 -0.00067 -0.00215 -0.00343
O22 -0.00126 0.00067 -0.00031
O23 0.00133 0.00239 0.00522
O24 -0.00301 0.00121 -0.03968
O25 0.00040 -0.00080 0.00058
O26 -0.00151 -0.00198 -0.00240
P1 0.02361 0.02919 0.00385
P2 -0.00039 -0.02166 -0.02502
V1 -0.11090 0.71714 -0.06980
V2 -0.00197 -0.00451 -0.00746
Se1 -0.00006 -0.00077 0.00536
Se2 -0.05425 -0.05290 0.07668
Se3 0.01391 0.04539 0.02269
Se4 -0.00252 -0.00679 -0.00429
Yb1 0.03006 -0.05779 0.02924
Yb2 0.00011 -0.01143 0.01252

V1 moved by -0.00194 -0.00482 0.01407; energy -72403.227158
N1 0.00244 -0.01497 -0.00447
N2 0.00533 0.00424 0.00741
O1 0.07780 -0.01143 0.06589
O2 -0.00402 0.00646 0.00389
O3 -0.01581 0.00666 0.07442
O4 0.00007 0.02684 0.00807
O5 0.02598 -0.20550 0.05903
O6 0.01712 0.02838 -0.00701
O7 -0.00423 -0.00405 0.05742
O8 -0.00107 0.01296 0.00149
O9 -0.00335 0.00409 0.01420
O10 0.05221 -0.00234 0.05069
O11 0.00232 0.00447 -0.01182
O12 0.00534 0.00190 0.00878
O13 0.00284 0.00666 0.00377
O14 0.00381 0.00183 -0.00572
O15 -0.00098 0.00048 -0.00354
O16 -0.00171 -0.00037 0.00055
O17 -0.00337 -0.00555 -0.00960
O18 0.00042 -0.00299 -0.01040
O19 0.00120 0.00417 -0.00443
O20 -0.00503 -0.00232 -0.01240
O21 -0.00068 -0.00162 -0.00660
O22 0.01555 -0.01430 -0.03726
O23 -0.00090 -0.00373 -0.00185
O24 -0.00324 0.01165 -0.02424
O25 0.00253 -0.01373 -0.00738
O26 -0.00366 -0.00033 -0.00515
P1 -0.07791 -0.03150 0.07286
P2 -0.00063 -0.00001 -0.01018
V1 -0.03843 0.29168 -0.39899
V2 0.00395 0.01573 0.02046
Se1 -0.00248 -0.00335 0.01088
Se2 -0.00125 -0.04248 0.01982
Se3 -0.05838 -0.03906 0.03196
Se4 -0.00331 0.02839 0.02147
Yb1 0.00947 -0.04254 -0.00895
Yb2 0.00202 -0.01441 0.03688

V1 moved by 0.00194 0.00482 -0.01407; energy -72403.227119
N1 -0.00145 0.01687 0.00470
N2 -0.00227 -0.00652 -0.00943
O1 -0.07638 0.01072 -0.06756
O2 0.00330 -0.00682 -0.00437
O3 0.02306 -0.00811 -0.08450
O4 0.00204 -0.02867 -0.00882
O5 -0.02773 0.20809 -0.05696
O6 -0.01860 -0.03126 0.00582
O7 0.00179 0.00298 -0.05135
O8 0.00080 -0.01303 -0.00169
O9 0.00325 -0.00008 -0.01494
O10 -0.05439 0.00168 -0.05165
O11 -0.00248 -0.00567 0.01216
O12 -0.00394 -0.00196 -0.00963
O13 -0.00304 -0.00804 -0.00282
O14 -0.00279 -0.00006 0.00491
O15 -0.00058 0.00026 0.00412
O16 0.00019 0.00363 -0.00024
O17 0.00223 0.00523 0.00838
O18 -0.00094 0.00384 0.00946
O19 0.00113 -0.00305 0.00339
O20 0.00484 0.00498 0.01275
O21 0.00028 0.00246 0.00781
O22 -0.01697 0.01710 0.03586
O23 0.00137 0.00445 0.00168
O24 0.00343 -0.01141 0.02290
O25 -0.00313 0.01488 0.00762
O26 0.00221 0.00018 0.00542
P1 0.08193 0.02996 -0.06909
P2 0.00097 -0.00618 0.01079
V1 0.03672 -0.28897 0.40167
V2 -0.00348 -0.02197 -0.01683
Se1 0.00322 0.00316 -0.01182
Se2 -0.00234 0.04215 -0.02046
Se3 0.05536 0.04102 -0.03017
Se4 0.00276 -0.03019 -0.01914
Yb1 -0.00869 0.04387 0.00822
Yb2 -0.00167 0.01446 -0.03622

V2 moved by 0.01500 0.00000 0.00000; energy -72403.227672
N1 0.00075 0.00075 -0.00106
N2 0.00095 -0.00305 -0.00262
O1 -0.00104 -0.00003 -0.00069
O2 -0.00024 -0.00013 -0.00021
O3 0.00200 -0.00029 -0.00325
O4 0.00023 -0.00070 0.00012
O5 0.00025 -0.00259 -0.00106
O6 -0.00095 -0.00342 -0.00238
O7 0.00093 -0.00358 -0.00163
O8 -0.00062 0.00041 -0.00052
O9 -0.01912 0.01242 -0.02187
O10 -0.00173 -0.00042 -0.00272
O11 -0.00854 0.00621 -0.00953
O12 0.00093 0.00024 -0.00071
O13 -0.00040 -0.00052 -0.00027
O14 -0.02365 -0.02505 -0.00568
O15 -0.00111 0.00071 0.00079
O16 0.00400 0.02096 -0.03648
O17 0.01822 0.02344 0.01756
O18 -0.00116 -0.00526 0.00159
O19 -0.01944 0.02209 0.00004
O20 0.01359 0.00533 0.01261
O21 -0.00008 0.00168 0.00182
O22 0.00275 -0.00540 -0.00116
O23 0.05857 0.01808 0.04151
O24 0.00082 0.00111 0.00023
O25 0.07041 -0.12384 -0.02504
O26 -0.00067 0.00120 0.00071
P1 0.00049 0.00157 0.00921
P2 0.17960 -0.06536 0.02934
V1 -0.00150 0.00433 0.00696
V2 -0.39166 0.11347 -0.02056
Se1 0.13651 -0.02618 0.01165
Se2 -0.00179 -0.00203 0.00001
Se3 0.00510 0.00317 -0.00180
Se4 -0.02038 0.03415 0.00196
Yb1 -0.00190 0.00123 0.01097
Yb2 -0.00016 -0.00473 -0.00789

V2 moved by -0.01500 0.00000 0.00000; energy -72403.227624
N1 0.00022 0.00128 0.00134
N2 0.00215 0.00080 0.00063
O1 0.00020 -0.00129 -0.00114
O2 -0.00045 -0.00030 -0.00032
O3 -0.00097 0.00040 0.00117
O4 0.00144 -0.00115 -0.00081
O5 -0.00110 0.00063 0.00049
O6 -0.00036 0.00045 0.00133
O7 0.00000 0.00234 0.00066
O8 0.00039 -0.00059 0.00030
O9 0.01918 -0.00843 0.02092
O10 0.00043 0.00042 0.00134
O11 0.00838 -0.00748 0.01010
O12 0.00024 -0.00061 0.00048
O13 0.00014 -0.00093 0.00115
O14 0.02456 0.02725 0.00545
O15 -0.00044 -0.00002 -0.00019
O16 -0.00398 -0.01598 0.03320
O17 -0.01418 -0.02307 -0.01447
O18 0.00054 0.00603 -0.00255
O19 0.02199 -0.02120 -0.00096
O20 -0.01389 -0.00344 -0.01268
O21 -0.00034 -0.00089 -0.00061
O22 -0.00415 0.00815 0.00002
O23 -0.06876 -0.01616 -0.04849
O24 -0.00059 -0.00105 -0.00149
O25 -0.07372 0.12685 0.02533
O26 -0.00081 -0.00140 -0.00046
P1 0.00213 -0.00293 -0.00516
P2 -0.18048 0.06042 -0.03008
V1 0.00234 0.00040 -0.00179
V2 0.40033 -0.12444 0.03037
Se1 -0.13605 0.02437 -0.01170
Se2 -0.00159 0.00231 -0.00093
Se3 -0.00579 -0.00052 0.00235
Se4 0.01992 -0.03592 0.00057
Yb1 0.00253 0.00046 -0.01174
Yb2 0.00056 0.00525 0.00834

V2 moved by -0.00188 0.01488 0.00001; energy -72403.224184
N1 0.00146 -0.00016 -0.00176
N2 -0.00365 0.01306 0.00882
O1 -0.00452 -0.00061 -0.01027
O2 -0.00116 -0.00010 0.00099
O3 0.00452 -0.00091 -0.00919
O4 0.00565 -0.01011 -0.00542
O5 -0.00152 0.00313 -0.00161
O6 -0.00096 -0.00511 -0.00300
O7 0.00131 -0.00034 -0.00934
O8 0.00015 0.00035 0.00180
O9 -0.00803 -0.00111 0.02144
O10 -0.00457 -0.00098 -0.00815
O11 -0.00205 -0.00358 0.01142
O12 0.00060 -0.00255 -0.00062
O13 -0.00018 -0.00058 0.00101
O14 -0.02097 0.02826 0.01317
O15 0.00453 -0.00753 -0.00110
O16 0.02109 0.06436 -0.04156
O17 0.00050 0.06546 0.02427
O18 -0.00961 -0.00258 -0.00274
O19 -0.00233 -0.01165 0.00241
O20 -0.01382 -0.01578 -0.04062
O21 -0.00032 -0.01055 -0.00416
O22 0.00134 -0.01045 -0.01912
O23 -0.05918 0.05365 -0.02371
O24 0.00035 -0.00712 0.00333
O25 -0.11873 0.62361 0.13108
O26 -0.00058 -0.00593 -0.00202
P1 -0.00075 0.00236 0.01926
P2 0.02054 0.01770 -0.03114
V1 0.00465 0.00388 0.02287
V2 0.16151 -0.83161 -0.06567
Se1 0.00230 0.00582 -0.02669
Se2 -0.00601 0.00804 -0.00359
Se3 -0.00646 0.01398 0.01904
Se4 0.03734 -0.00950 0.04985
Yb1 0.00316 0.00149 -0.01734
Yb2 -0.00562 0.03373 -0.00195

V2 moved by 0.00188 -0.01488 -0.00001; energy -72403.223997
N1 -0.00048 0.00215 0.00201
N2 0.00684 -0.01539 -0.01085
O1 0.00376 -0.00068 0.00868
O2 0.00046 -0.00033 -0.00150
O3 -0.00355 0.00100 0.00723
O4 -0.00403 0.00841 0.00481
O5 0.00072 -0.00529 0.00111
O6 -0.00036 0.00202 0.00196
O7 -0.00023 -0.00084 0.00875
O8 -0.00039 -0.00052 -0.00199
O9 0.00810 0.00527 -0.02277
O10 0.00333 0.00096 0.00689
O11 0.00167 0.00199 -0.01060
O12 0.00055 0.00219 0.00045
O13 -0.00008 -0.00086 -0.00010
O14 0.02185 -0.02757 -0.01414
O15 -0.00619 0.00832 0.00167
O16 -0.02146 -0.06086 0.04032
O17 -0.00202 -0.06648 -0.02572
O18 0.00898 0.00350 0.00174
O19 0.00465 0.01320 -0.00324
O20 0.01343 0.01932 0.04084
O21 -0.00011 0.01137 0.00540
O22 -0.00285 0.01339 0.01802
O23 0.05885 -0.05383 0.02311
O24 -0.00009 0.00735 -0.00450
O25 0.13035 -0.67628 -0.14517
O26 -0.00090 0.00575 0.00224
P1 0.00340 -0.00359 -0.01542
P2 -0.01963 -0.02532 0.03182
V1 -0.00388 0.00093 -0.01822
V2 -0.17440 0.88081 0.08528
Se1 -0.00092 -0.00483 0.02604
Se2 0.00268 -0.00796 0.00253
Se3 0.00578 -0.01145 -0.01868
Se4 -0.03716 0.00704 -0.04692
Yb1 -0.00254 0.00049 0.01646
Yb2 0.00588 -0.03338 0.00242

V2 moved by -0.00194 -0.00482 0.01407; energy -72403.227657
N1 -0.00350 0.00158 0.00488
N2 0.00164 -0.01186 -0.00912
O1 -0.00219 -0.00375 -0.00186
O2 0.00190 -0.00044 -0.00423
O3 0.00516 0.00008 -0.00804
O4 0.00051 -0.00050 0.00036
O5 -0.00046 -0.00432 -0.00447
O6 -0.00045 0.00062 -0.00551
O7 0.00096 -0.00270 -0.00121
O8 -0.00075 -0.00001 -0.00558
O9 0.01835 0.00923 -0.04592
O10 -0.00466 -0.00029 -0.00672
O11 0.00940 0.01563 -0.04294
O12 0.00124 0.00152 -0.00247
O13 0.00132 0.00017 -0.00266
O14 -0.00508 0.00470 0.07023
O15 -0.00222 0.00694 0.00251
O16 -0.03411 -0.04443 0.08936
O17 0.06254 -0.01778 0.05911
O18 -0.00383 -0.00809 0.00534
O19 0.02489 0.04439 0.01446
O20 0.00699 -0.00613 0.02618
O21 -0.00018 0.00672 0.00741
O22 0.00451 -0.00640 -0.00283
O23 0.08270 -0.01742 0.06583
O24 0.00059 0.00400 0.00194
O25 0.00552 -0.06919 0.03475
O26 0.00019 0.00546 0.00251
P1 -0.00075 -0.00257 0.01671
P2 -0.09300 -0.06448 0.04625
V1 0.00250 0.01062 0.01737
V2 -0.01236 0.17414 -0.36469
Se1 -0.04695 -0.04638 0.01751
Se2 -0.00243 -0.00776 0.00447
Se3 0.00092 0.00630 -0.00619
Se4 -0.01005 0.04649 0.00317
Yb1 -0.00463 -0.01058 0.05233
Yb2 -0.00420 -0.01345 -0.02823

V2 moved by 0.00194 0.00482 -0.01407; energy -72403.227544
N1 0.00446 0.00049 -0.00458
N2 0.00144 0.00957 0.00710
O1 0.00133 0.00246 0.00000
O2 -0.00257 0.00003 0.00371
O3 -0.00414 0.00004 0.00600
O4 0.00119 -0.00137 -0.00108
O5 -0.00039 0.00248 0.00390
O6 -0.00084 -0.00353 0.00446
O7 0.00004 0.00145 0.00028
O8 0.00048 -0.00019 0.00532
O9 -0.01859 -0.00523 0.04470
O10 0.00338 0.00030 0.00539
O11 -0.00967 -0.01692 0.04337
O12 -0.00007 -0.00188 0.00223
O13 -0.00155 -0.00163 0.00352
O14 0.00255 -0.00375 -0.06447
O15 0.00068 -0.00616 -0.00190
O16 0.04033 0.05401 -0.09834
O17 -0.06081 0.01829 -0.05932
O18 0.00326 0.00890 -0.00625
O19 -0.02268 -0.04326 -0.01545
O20 -0.00723 0.00827 -0.02637
O21 -0.00023 -0.00589 -0.00615
O22 -0.00594 0.00926 0.00177
O23 -0.08470 0.01826 -0.06575
O24 -0.00031 -0.00390 -0.00318
O25 -0.00661 0.07556 -0.03453
O26 -0.00165 -0.00560 -0.00225
P1 0.00339 0.00113 -0.01278
P2 0.09546 0.05856 -0.04570
V1 -0.00165 -0.00599 -0.01225
V2 0.00862 -0.19117 0.37102
Se1 0.04608 0.04548 -0.01878
Se2 -0.00097 0.00802 -0.00536
Se3 -0.00162 -0.00359 0.00686
Se4 0.00982 -0.04846 -0.00085
Yb1 0.00522 0.01221 -0.05296
Yb2 0.00449 0.01372 0.02862

Se1 moved by 0.01500 0.00000 0.00000; energy -72403.227315
N1 -0.00114 0.00054 0.00299
N2 -0.00460 0.00117 -0.00059
O1 0.00022 -0.00051 0.00011
O2 0.00087 0.00013 0.00100
O3 -0.00040 -0.00038 0.00010
O4 0.00075 -0.00064 -0.00011
O5 0.00001 -0.00200 0.00050
O6 -0.00154 -0.00374 0.00009
O7 0.00018 -0.00040 0.00065
O8 0.00088 -0.00043 0.00027
O9 -0.00032 0.00109 0.00654
O10 0.00007 -0.00034 0.00037
O11 0.05319 0.00867 -0.08968
O12 0.00049 -0.00060 0.00035
O13 0.00077 0.00029 -0.00015
O14 0.23003 0.14530 0.07318
O15 0.00264 0.00171 -0.00067
O16 -0.01100 -0.00491 -0.00325
O17 0.03872 -0.06967 -0.01610
O18 0.00091 0.00347 -0.00034
O19 0.00089 -0.00239 -0.00133
O20 -0.00934 -0.00326 -0.00329
O21 0.00117 -0.00034 0.00059
O22 -0.00218 0.00374 -0.00087
O23 0.00188 -0.00143 0.00798
O24 0.00013 0.00014 -0.00039
O25 -0.00871 0.00819 0.00837
O26 0.00226 -0.00143 0.00040
P1 0.00203 0.00124 -0.00048
P2 -0.00583 0.00269 -0.00176
V1 -0.00018 0.00274 -0.00055
V2 0.13664 0.01643 -0.02274
Se1 -0.44433 -0.09277 0.05427
Se2 -0.00151 0.00033 -0.00138
Se3 -0.00071 0.00054 -0.00054
Se4 0.01423 -0.01934 -0.00100
Yb1 0.00307 0.00508 -0.01511
Yb2 -0.00027 0.00110 0.00257

Se1 moved by -0.01500 0.00000 0.00000; energy -72403.227408
N1 0.00202 0.00154 -0.00261
N2 0.00777 -0.00349 -0.00145
O1 -0.00101 -0.00079 -0.00181
O2 -0.00149 -0.00057 -0.00151
O3 0.00139 0.00049 -0.00208
O4 0.00088 -0.00111 -0.00054
O5 -0.00082 -0.00006 -0.00102
O6 0.00021 0.00070 -0.00114
O7 0.00080 -0.00083 -0.00144
O8 -0.00111 0.00023 -0.00052
O9 0.00026 0.00285 -0.00738
O10 -0.00132 0.00034 -0.00165
O11 -0.05171 -0.00952 0.08964
O12 0.00067 0.00026 -0.00057
O13 -0.00101 -0.00171 0.00103
O14 -0.20653 -0.12801 -0.07216
O15 -0.00425 -0.00102 0.00126
O16 0.00955 0.00820 0.00343
O17 -0.04315 0.07518 0.01363
O18 -0.00151 -0.00267 -0.00058
O19 0.00143 0.00347 0.00036
O20 0.00905 0.00605 0.00375
O21 -0.00160 0.00122 0.00067
O22 0.00078 -0.00098 -0.00017
O23 -0.00157 0.00228 -0.00804
O24 0.00011 0.00000 -0.00089
O25 0.00807 -0.00755 -0.00819
O26 -0.00374 0.00120 -0.00015
P1 0.00062 -0.00255 0.00438
P2 0.00619 -0.00890 0.00255
V1 0.00096 0.00200 0.00543
V2 -0.13594 -0.02125 0.02588
Se1 0.42412 0.06971 -0.05463
Se2 -0.00183 -0.00014 0.00047
Se3 0.00008 0.00201 0.00095
Se4 -0.01474 0.01755 0.00309
Yb1 -0.00236 -0.00324 0.01407
Yb2 0.00069 -0.00089 -0.00210

Se1 moved by -0.00188 0.01488 0.00001; energy -72403.227510
N1 -0.00003 -0.00466 0.00021
N2 0.00336 0.01954 0.01206
O1 -0.00051 0.00081 -0.00143
O2 -0.00082 0.00134 0.00196
O3 0.00000 -0.00194 -0.00129
O4 0.00126 -0.00036 -0.00100
O5 0.00047 -0.00342 0.00176
O6 -0.00212 -0.00974 0.00082
O7 0.00145 0.00077 0.00042
O8 0.00088 0.00210 0.00385
O9 -0.00328 -0.00075 0.01732
O10 -0.00010 -0.00194 -0.00092
O11 0.00289 0.05046 -0.02221
O12 0.00057 -0.00010 -0.00030
O13 0.00020 0.00177 0.00168
O14 0.13814 0.13493 0.02518
O15 0.00156 -0.00572 -0.00356
O16 -0.00732 -0.00913 0.01804
O17 -0.07997 0.19394 0.01445
O18 -0.00148 -0.00744 0.00120
O19 -0.00243 -0.01193 -0.00167
O20 -0.00021 -0.00259 -0.00192
O21 -0.00139 -0.01097 -0.00619
O22 0.00315 -0.00961 -0.00439
O23 0.01172 -0.00901 0.01032
O24 0.00004 -0.00160 -0.00244
O25 -0.00300 0.02443 0.00727
O26 -0.00229 -0.00777 -0.00442
P1 0.00149 0.01118 0.00704
P2 0.00882 0.01910 -0.02184
V1 0.00042 0.00303 -0.00037
V2 -0.04254 -0.00338 -0.04655
Se1 -0.02227 -0.42320 0.01684
Se2 -0.00176 0.00145 -0.00039
Se3 -0.00049 -0.00220 0.00486
Se4 -0.01125 0.02897 0.00898
Yb1 0.00510 0.01258 -0.03567
Yb2 0.00171 0.02106 0.00229

Se1 moved by 0.00188 -0.01488 -0.00001; energy -72403.227598
N1 0.00097 0.00667 0.00008
N2 -0.00041 -0.02212 -0.01425
O1 -0.00029 -0.00211 -0.00028
O2 0.00016 -0.00173 -0.00247
O3 0.00100 0.00206 -0.00072
O4 0.00040 -0.00143 0.00036
O5 -0.00125 0.00131 -0.00227
O6 0.00081 0.00666 -0.00192
O7 -0.00048 -0.00202 -0.00122
O8 -0.00113 -0.00230 -0.00402
O9 0.00320 0.00470 -0.01811
O10 -0.00115 0.00193 -0.00037
O11 -0.00295 -0.05071 0.02086
O12 0.00057 -0.00026 0.00012
O13 -0.00045 -0.00319 -0.00076
O14 -0.13216 -0.13230 -0.02587
O15 -0.00314 0.00648 0.00421
O16 0.00600 0.01248 -0.01773
O17 0.06851 -0.18023 -0.01779
O18 0.00103 0.00825 -0.00217
O19 0.00476 0.01309 0.00075
O20 -0.00013 0.00545 0.00226
O21 0.00101 0.01191 0.00754
O22 -0.00458 0.01250 0.00332
O23 -0.01119 0.00988 -0.01052
O24 0.00029 0.00175 0.00133
O25 0.00257 -0.02324 -0.00682
O26 0.00090 0.00763 0.00476
P1 0.00117 -0.01250 -0.00309
P2 -0.00842 -0.02537 0.02244
V1 0.00034 0.00175 0.00529
V2 0.04176 -0.00304 0.04992
Se1 0.02936 0.40698 -0.01368
Se2 -0.00160 -0.00129 -0.00067
Se3 -0.00014 0.00484 -0.00442
Se4 0.01055 -0.03095 -0.00663
Yb1 -0.00446 -0.01052 0.03449
Yb2 -0.00143 -0.02102 -0.00201

Se1 moved by -0.00194 -0.00482 0.01407; energy -72403.225511
N1 0.00226 0.01328 0.00334
N2 0.00098 -0.00689 -0.00594
O1 -0.00341 -0.00097 -0.00564
O2 0.00081 -0.00270 -0.00442
O3 0.00190 0.00354 -0.00111
O4 0.00240 -0.00425 -0.00294
O5 -0.00372 0.01043 -0.00534
O6 0.00356 0.01978 0.00042
O7 0.00177 -0.00204 -0.00605
O8 -0.00285 -0.00483 -0.00943
O9 0.00439 0.00500 -0.03310
O10 -0.00206 0.00364 -0.00074
O11 -0.09645 -0.04925 0.50881
O12 0.00163 0.00094 -0.00335
O13 -0.00152 -0.00520 -0.00210
O14 -0.05547 -0.04070 0.04614
O15 -0.00252 -0.00011 0.00399
O16 0.00556 0.01071 -0.01253
O17 0.01331 -0.03468 0.04008
O18 0.00332 0.00691 0.00005
O19 0.00228 0.01025 -0.00430
O20 -0.00277 0.01175 0.00246
O21 0.00048 0.00609 0.00165
O22 -0.00570 0.01536 0.00840
O23 -0.00488 0.01189 -0.01240
O24 -0.00077 -0.00004 -0.00564
O25 0.00016 0.00040 -0.00104
O26 -0.00040 0.00069 0.00471
P1 0.00111 -0.02362 -0.00936
P2 0.00025 -0.02887 0.03642
V1 0.00253 -0.00332 0.01368
V2 0.00184 -0.02988 0.03371
Se1 0.14020 0.17187 -0.65641
Se2 -0.00295 0.00221 0.00902
Se3 -0.00014 0.00698 0.00818
Se4 0.00493 -0.03038 -0.01627
Yb1 -0.01004 -0.03108 0.07579
Yb2 -0.00005 -0.01289 0.00124

Se1 moved by 0.00194 0.00482 -0.01407; energy -72403.225779
N1 -0.00117 -0.01107 -0.00296
N2 0.00211 0.00460 0.00391
O1 0.00260 -0.00032 0.00390
O2 -0.00155 0.00229 0.00380
O3 -0.00092 -0.00336 -0.00081
O4 -0.00075 0.00246 0.00227
O5 0.00286 -0.01228 0.00477
O6 -0.00479 -0.02244 -0.00143
O7 -0.00078 0.00082 0.00523
O8 0.00255 0.00456 0.00907
O9 -0.00439 -0.00108 0.03191
O10 0.00083 -0.00359 -0.00048
O11 0.08532 0.04239 -0.46041
O12 -0.00046 -0.00127 0.00312
O13 0.00124 0.00372 0.00297
O14 0.05606 0.04189 -0.04574
O15 0.00093 0.00081 -0.00340
O16 -0.00687 -0.00734 0.01259
O17 -0.01556 0.03537 -0.04086
O18 -0.00384 -0.00600 -0.00098
O19 0.00005 -0.00924 0.00317
O20 0.00249 -0.00884 -0.00209
O21 -0.00089 -0.00523 -0.00041
O22 0.00420 -0.01231 -0.00925
O23 0.00501 -0.01093 0.01189
O24 0.00105 0.00018 0.00432
O25 -0.00066 0.00062 0.00118
O26 -0.00103 -0.00088 -0.00442
P1 0.00155 0.02192 0.01296
P2 -0.00012 0.02286 -0.03543
V1 -0.00173 0.00792 -0.00878
V2 -0.00099 0.02352 -0.02898
Se1 -0.12692 -0.16655 0.60501
Se2 -0.00040 -0.00199 -0.00984
Se3 -0.00052 -0.00443 -0.00770
Se4 -0.00533 0.02797 0.01825
Yb1 0.01048 0.03233 -0.07569
Yb2 0.00035 0.01295 -0.00068

Se2 moved by 0.01500 0.00000 0.00000; energy -72403.228469
N1 0.01360 0.00325 -0.00030
N2 -0.00202 -0.00272 -0.00349
O1 -0.02252 0.00789 -0.02009
O2 -0.00421 -0.00097 -0.00165
O3 0.00188 -0.00117 -0.00564
O4 0.06492 0.00606 0.02074
O5 0.00247 -0.00786 -0.00277
O6 -0.00026 -0.00202 -0.00063
O7 0.02676 0.00725 -0.01546
O8 -0.00281 0.00124 0.00054
O9 0.00069 0.00272 -0.00046
O10 0.00531 -0.00347 -0.00020
O11 -0.00018 -0.00059 0.00130
O12 0.10429 0.10961 -0.11125
O13 -0.00219 -0.00170 0.00476
O14 0.00022 0.00103 0.00032
O15 -0.00026 -0.00053 0.00091
O16 0.00050 0.00321 0.00019
O17 -0.00042 0.00095 0.00033
O18 0.00148 0.00156 -0.00161
O19 0.00467 0.00744 0.00092
O20 -0.00150 0.00357 0.00013
O21 0.00029 0.00119 0.00234
O22 -0.00087 0.00086 -0.00320
O23 0.00001 0.00194 0.00006
O24 0.07997 0.05226 0.09984
O25 -0.00240 0.00376 0.00198
O26 0.00204 0.00001 -0.00107
P1 -0.00003 -0.00348 0.00665
P2 -0.00120 -0.00732 -0.00120
V1 -0.00129 0.05420 0.02053
V2 0.00012 -0.00759 -0.00053
Se1 0.00053 -0.00015 -0.00185
Se2 -0.28302 -0.12677 0.01243
Se3 0.01724 -0.09201 -0.01826
Se4 -0.00066 -0.00160 0.00089
Yb1 -0.00041 0.00008 -0.00009
Yb2 -0.00079 -0.01014 0.01484

Se2 moved by -0.01500 0.00000 0.00000; energy -72403.228465
N1 -0.01255 -0.00137 0.00046
N2 0.00518 0.00052 0.00157
O1 0.02192 -0.00923 0.01856
O2 0.00358 0.00059 0.00108
O3 -0.00085 0.00129 0.00368
O4 -0.07203 -0.00380 -0.02128
O5 -0.00345 0.00619 0.00220
O6 -0.00104 -0.00091 -0.00040
O7 -0.02609 -0.00873 0.01480
O8 0.00255 -0.00137 -0.00073
O9 -0.00075 0.00118 -0.00047
O10 -0.00671 0.00344 -0.00111
O11 0.00001 -0.00062 -0.00088
O12 -0.10340 -0.10445 0.10627
O13 0.00193 0.00027 -0.00390
O14 0.00078 0.00073 -0.00110
O15 -0.00130 0.00127 -0.00032
O16 -0.00205 0.00001 0.00006
O17 -0.00070 -0.00126 -0.00152
O18 -0.00211 -0.00076 0.00070
O19 -0.00239 -0.00652 -0.00198
O20 0.00138 -0.00092 0.00032
O21 -0.00071 -0.00037 -0.00121
O22 -0.00054 0.00196 0.00220
O23 0.00048 -0.00121 -0.00023
O24 -0.08099 -0.05073 -0.09832
O25 0.00183 -0.00246 -0.00166
O26 -0.00357 -0.00022 0.00133
P1 0.00269 0.00214 -0.00285
P2 0.00162 0.00137 0.00208
V1 0.00220 -0.05019 -0.01586
V2 0.00031 0.00119 0.00406
Se1 0.00021 -0.00002 0.00085
Se2 0.29047 0.11528 -0.01163
Se3 -0.01822 0.09606 0.01915
Se4 0.00017 -0.00026 0.00128
Yb1 0.00105 0.00153 -0.00075
Yb2 0.00107 0.01039 -0.01448

Se2 moved by -0.00188 0.01488 0.00001; energy -72403.226777
N1 0.00337 0.01502 0.00201
N2 0.00100 0.00028 0.00127
O1 -0.00115 -0.00278 0.00397
O2 0.00009 -0.00072 -0.00140
O3 -0.00399 -0.00293 0.00602
O4 -0.04077 0.07992 0.00678
O5 0.00270 -0.01480 0.00195
O6 -0.00137 -0.01134 0.00092
O7 0.00001 -0.01347 -0.00202
O8 0.00030 -0.01112 -0.00098
O9 0.00040 -0.00867 -0.00256
O10 0.00498 -0.00514 0.00860
O11 0.00011 -0.00123 -0.00358
O12 0.12086 0.25914 -0.17061
O13 -0.00360 -0.00474 -0.00112
O14 0.00057 0.00081 -0.00024
O15 -0.00012 0.00068 0.00117
O16 -0.00711 -0.00535 0.00444
O17 -0.00070 0.00097 0.00069
O18 0.00054 0.00221 0.00159
O19 0.00175 -0.00674 0.00741
O20 0.00100 0.00262 0.00450
O21 -0.00059 0.00102 -0.00169
O22 -0.00217 0.00442 0.00699
O23 0.00481 -0.00826 0.00288
O24 0.04059 0.11592 0.10357
O25 0.00174 -0.00548 -0.00177
O26 -0.00107 -0.00021 0.00070
P1 0.00117 0.00911 -0.01359
P2 0.00599 0.02968 -0.00253
V1 0.00858 0.04864 -0.02558
V2 -0.00189 0.00500 -0.00386
Se1 0.00058 0.00128 0.00240
Se2 -0.08784 -0.52923 0.05706
Se3 -0.04185 0.05239 0.02172
Se4 0.00077 -0.00783 -0.00552
Yb1 -0.00208 0.02245 0.00805
Yb2 -0.00561 -0.01154 -0.01769

Se2 moved by 0.00188 -0.01488 -0.00001; energy -72403.226819
N1 -0.00234 -0.01297 -0.00170
N2 0.00196 -0.00257 -0.00330
O1 0.00024 0.00176 -0.00575
O2 -0.00082 0.00032 0.00082
O3 0.00508 0.00311 -0.00808
O4 0.03822 -0.07919 -0.00722
O5 -0.00362 0.01315 -0.00253
O6 0.00012 0.00845 -0.00192
O7 0.00133 0.01221 0.00109
O8 -0.00058 0.01091 0.00078
O9 -0.00045 0.01268 0.00173
O10 -0.00626 0.00512 -0.00986
O11 -0.00027 0.00002 0.00400
O12 -0.11151 -0.25165 0.15906
O13 0.00337 0.00331 0.00203
O14 0.00046 0.00098 -0.00057
O15 -0.00130 0.00015 -0.00057
O16 0.00572 0.00872 -0.00425
O17 -0.00044 -0.00127 -0.00191
O18 -0.00111 -0.00148 -0.00244
O19 0.00054 0.00792 -0.00868
O20 -0.00114 -0.00005 -0.00410
O21 0.00018 -0.00024 0.00306
O22 0.00080 -0.00158 -0.00798
O23 -0.00443 0.00917 -0.00313
O24 -0.03910 -0.11633 -0.10294
O25 -0.00237 0.00688 0.00211
O26 -0.00028 0.00003 -0.00044
P1 0.00142 -0.01054 0.01743
P2 -0.00576 -0.03632 0.00329
V1 -0.00742 -0.04391 0.03017
V2 0.00238 -0.01155 0.00757
Se1 0.00016 -0.00153 -0.00340
Se2 0.08045 0.51871 -0.04844
Se3 0.03967 -0.04951 -0.02052
Se4 -0.00124 0.00602 0.00773
Yb1 0.00274 -0.02093 -0.00909
Yb2 0.00558 0.01204 0.01792

Se2 moved by -0.00194 -0.00482 0.01407; energy -72403.225668
N1 0.00013 0.00737 0.00320
N2 0.00003 0.01399 0.00924
O1 0.01548 0.00311 0.01364
O2 -0.00032 -0.00249 0.00108
O3 0.00591 0.00390 -0.00884
O4 0.00025 -0.02088 0.02571
O5 -0.00847 0.02174 0.00053
O6 -0.00109 0.00284 -0.00775
O7 -0.01264 0.00101 0.02205
O8 -0.00011 -0.00594 -0.00339
O9 -0.00203 0.00845 0.01677
O10 -0.01178 0.00854 -0.01442
O11 0.00138 0.00024 -0.00980
O12 -0.15764 -0.23802 0.26273
O13 0.00283 -0.00025 0.00754
O14 0.00227 0.00194 -0.00369
O15 0.00248 -0.00551 -0.00303
O16 0.00426 0.00882 0.00069
O17 -0.00242 0.00135 -0.00381
O18 0.00488 0.00556 -0.00943
O19 0.00676 0.02221 0.01315
O20 -0.00500 0.00716 -0.00815
O21 -0.00032 -0.00471 -0.01009
O22 0.00030 -0.00340 -0.01822
O23 -0.00269 0.00901 0.00033
O24 0.07789 0.07281 0.25796
O25 -0.00138 0.00128 0.00065
O26 -0.00249 -0.00387 -0.00505
P1 0.00157 -0.00466 0.03000
P2 -0.00488 -0.03792 -0.02178
V1 0.00455 -0.09305 0.00505
V2 0.00138 -0.00809 0.00803
Se1 -0.00060 -0.00055 0.00811
Se2 0.07292 0.22576 -0.61261
Se3 0.00044 0.03121 -0.02426
Se4 -0.00160 0.00008 0.01607
Yb1 0.00289 -0.00193 -0.00020
Yb2 0.00682 -0.02712 0.06192

Se2 moved by 0.00194 0.00482 -0.01407; energy -72403.225582
N1 0.00089 -0.00540 -0.00301
N2 0.00298 -0.01606 -0.01110
O1 -0.01625 -0.00420 -0.01539
O2 -0.00040 0.00221 -0.00157
O3 -0.00479 -0.00380 0.00665
O4 0.00177 0.01938 -0.02627
O5 0.00748 -0.02326 -0.00109
O6 -0.00020 -0.00576 0.00665
O7 0.01392 -0.00227 -0.02301
O8 -0.00016 0.00580 0.00324
O9 0.00197 -0.00438 -0.01753
O10 0.01034 -0.00867 0.01296
O11 -0.00154 -0.00142 0.01023
O12 0.17580 0.26312 -0.28451
O13 -0.00317 -0.00129 -0.00679
O14 -0.00125 -0.00016 0.00290
O15 -0.00393 0.00620 0.00359
O16 -0.00567 -0.00542 -0.00045
O17 0.00129 -0.00162 0.00262
O18 -0.00543 -0.00481 0.00856
O19 -0.00433 -0.02113 -0.01373
O20 0.00476 -0.00445 0.00852
O21 -0.00005 0.00537 0.01131
O22 -0.00166 0.00615 0.01707
O23 0.00309 -0.00809 -0.00053
O24 -0.06973 -0.06528 -0.24384
O25 0.00075 0.00017 -0.00028
O26 0.00103 0.00372 0.00527
P1 0.00103 0.00330 -0.02596
P2 0.00513 0.03120 0.02238
V1 -0.00334 0.09749 0.00006
V2 -0.00092 0.00147 -0.00445
Se1 0.00135 0.00031 -0.00911
Se2 -0.10193 -0.25790 0.61724
Se3 -0.00128 -0.02934 0.02474
Se4 0.00110 -0.00185 -0.01380
Yb1 -0.00225 0.00338 -0.00068
Yb2 -0.00641 0.02732 -0.06089

Se3 moved by 0.01500 0.00000 0.00000; energy -72403.226821
N1 0.00044 0.00007 -0.00041
N2 -0.00309 0.00038 -0.00154
O1 0.05803 -0.06807 0.07348
O2 -0.00030 0.00029 0.00005
O3 -0.00726 0.00101 -0.00531
O4 0.04591 -0.01104 -0.01354
O5 -0.01094 -0.00449 0.00981
O6 -0.00052 -0.00224 -0.00133
O7 0.28557 0.12523 -0.07823
O8 -0.00010 0.00011 -0.00012
O9 0.00100 0.00171 -0.00048
O10 -0.00076 -0.00315 0.00485
O11 -0.00019 -0.00065 0.00085
O12 -0.01060 0.00828 0.00287
O13 -0.00021 -0.00048 0.00071
O14 -0.00004 0.00111 -0.00004
O15 0.00108 -0.00101 0.00031
O16 0.00013 0.00276 0.00030
O17 -0.00057 0.00007 -0.00044
O18 -0.00050 0.00014 -0.00044
O19 0.00150 -0.00045 -0.00040
O20 -0.00014 0.00152 0.00056
O21 0.00027 0.00001 0.00071
O22 -0.00038 0.00144 0.00168
O23 -0.00100 -0.00194 -0.00231
O24 -0.01039 0.00494 0.00161
O25 -0.00199 0.00328 0.00061
O26 0.00048 0.00019 -0.00016
P1 -0.00556 0.00232 0.00322
P2 -0.00339 -0.00183 0.00001
V1 0.15303 0.00742 -0.03547
V2 0.00568 -0.00846 0.00211
Se1 -0.00004 -0.00036 -0.00035
Se2 0.01560 -0.03909 -0.01077
Se3 -0.50996 -0.01940 0.04799
Se4 0.00016 -0.00137 0.00030
Yb1 -0.00123 0.00102 -0.00108
Yb2 0.00029 0.00073 0.00033

Se3 moved by -0.01500 0.00000 0.00000; energy -72403.226951
N1 0.00055 0.00195 0.00068
N2 0.00629 -0.00276 -0.00059
O1 -0.06295 0.07228 -0.08226
O2 -0.00041 -0.00072 -0.00058
O3 0.00839 -0.00092 0.00304
O4 -0.04357 0.00996 0.01297
O5 0.00987 0.00315 -0.01048
O6 -0.00077 -0.00062 0.00024
O7 -0.25677 -0.11186 0.06647
O8 -0.00013 -0.00026 -0.00010
O9 -0.00109 0.00218 -0.00021
O10 -0.00082 0.00310 -0.00634
O11 0.00005 -0.00052 -0.00062
O12 0.01183 -0.00867 -0.00285
O13 -0.00003 -0.00096 0.00021
O14 0.00111 0.00067 -0.00082
O15 -0.00271 0.00178 0.00027
O16 -0.00171 0.00042 0.00001
O17 -0.00061 -0.00039 -0.00086
O18 -0.00012 0.00066 -0.00056
O19 0.00081 0.00143 -0.00060
O20 -0.00003 0.00111 -0.00021
O21 -0.00070 0.00089 0.00056
O22 -0.00099 0.00127 -0.00292
O23 0.00153 0.00260 0.00214
O24 0.01078 -0.00424 -0.00262
O25 0.00140 -0.00228 -0.00042
O26 -0.00196 -0.00036 0.00041
P1 0.00816 -0.00387 0.00101
P2 0.00376 -0.00412 0.00061
V1 -0.15157 -0.00204 0.04046
V2 -0.00522 0.00249 0.00165
Se1 0.00075 0.00009 -0.00050
Se2 -0.01984 0.03857 0.00907
Se3 0.48531 0.00042 -0.02902
Se4 -0.00067 -0.00031 0.00204
Yb1 0.00194 0.00047 0.00023
Yb2 0.00017 -0.00059 0.00047

Se3 moved by -0.00188 0.01488 0.00001; energy -72403.227534
N1 -0.00014 0.01360 0.00349
N2 0.00273 -0.01474 -0.01460
O1 -0.06518 0.11277 -0.10175
O2 0.00114 -0.00446 -0.00320
O3 -0.00293 0.00332 0.01495
O4 0.01568 0.14613 0.08891
O5 -0.00262 -0.00353 0.00166
O6 -0.00099 -0.00427 0.00338
O7 0.10211 0.08130 -0.03219
O8 0.00052 -0.00908 -0.00097
O9 -0.00057 -0.00639 -0.00021
O10 0.00946 0.00920 0.01070
O11 0.00030 -0.00046 -0.00306
O12 0.01831 0.04973 -0.02459
O13 -0.00174 -0.00602 -0.00237
O14 0.00219 0.00140 -0.00306
O15 -0.00393 0.00522 0.00209
O16 -0.00399 -0.00549 0.00008
O17 -0.00232 -0.00118 -0.00340
O18 -0.00308 -0.00214 0.00320
O19 -0.00133 -0.01551 -0.00186
O20 0.00167 -0.00298 0.00139
O21 -0.00018 0.00436 0.01142
O22 -0.00190 0.00349 0.00929
O23 -0.00052 -0.00792 -0.00144
O24 0.00855 -0.00449 0.01835
O25 -0.00150 -0.00419 -0.00164
O26 0.00214 0.00294 0.00357
P1 0.00571 0.00408 -0.01822
P2 0.00314 0.02478 0.00300
V1 -0.03987 -0.04435 -0.05350
V2 0.00138 0.01040 0.01174
Se1 -0.00031 -0.00371 0.00420
Se2 -0.09649 0.04333 0.03314
Se3 0.05346 -0.40648 0.06505
Se4 0.00116 -0.00112 -0.00033
Yb1 -0.00045 0.01488 -0.00224
Yb2 0.00038 0.01764 -0.02101

Se3 moved by 0.00188 -0.01488 -0.00001; energy -72403.227417
N1 0.00112 -0.01167 -0.00325
N2 0.00036 0.01264 0.01275
O1 0.05796 -0.11063 0.09216
O2 -0.00184 0.00410 0.00270
O3 0.00414 -0.00323 -0.01719
O4 -0.01238 -0.16488 -0.09889
O5 0.00169 0.00208 -0.00227
O6 -0.00030 0.00142 -0.00444
O7 -0.09905 -0.08369 0.03003
O8 -0.00078 0.00898 0.00077
O9 0.00049 0.01031 -0.00060
O10 -0.01099 -0.00933 -0.01222
O11 -0.00046 -0.00073 0.00346
O12 -0.01718 -0.04998 0.02450
O13 0.00151 0.00463 0.00331
O14 -0.00116 0.00038 0.00225
O15 0.00245 -0.00452 -0.00157
O16 0.00252 0.00875 0.00011
O17 0.00118 0.00089 0.00217
O18 0.00250 0.00294 -0.00414
O19 0.00364 0.01662 0.00078
O20 -0.00187 0.00566 -0.00102
O21 -0.00024 -0.00361 -0.01029
O22 0.00052 -0.00072 -0.01048
O23 0.00092 0.00871 0.00120
O24 -0.00836 0.00460 -0.01977
O25 0.00077 0.00559 0.00203
O26 -0.00367 -0.00314 -0.00337
P1 -0.00308 -0.00568 0.02237
P2 -0.00277 -0.03089 -0.00220
V1 0.04041 0.04914 0.05907
V2 -0.00091 -0.01687 -0.00803
Se1 0.00105 0.00347 -0.00518
Se2 0.09458 -0.04472 -0.03438
Se3 -0.05222 0.42498 -0.04604
Se4 -0.00166 -0.00064 0.00261
Yb1 0.00116 -0.01341 0.00131
Yb2 -0.00009 -0.01755 0.02166

Se3 moved by -0.00194 -0.00482 0.01407; energy -72403.226856
N1 -0.00026 -0.00266 -0.00067
N2 0.00540 -0.00487 0.01099
O1 0.10023 -0.12557 0.20681
O2 -0.00050 0.00072 0.00014
O3 0.00054 0.00188 -0.01014
O4 -0.02642 0.03866 0.07050
O5 -0.00003 0.01105 -0.00662
O6 -0.00107 0.00372 -0.00671
O7 -0.19748 -0.08583 0.12567
O8 -0.00016 0.00275 -0.00067
O9 -0.00114 0.00545 0.00631
O10 -0.00725 -0.00155 -0.01556
O11 0.00106 0.00037 -0.00784
O12 -0.00734 -0.02876 0.01003
O13 0.00089 0.00141 0.00136
O14 0.00067 -0.00037 -0.00167
O15 -0.00251 0.00266 -0.00079
O16 -0.00363 0.00050 0.00536
O17 0.00025 -0.00322 -0.00228
O18 0.00056 0.00145 -0.00392
O19 0.00188 0.00476 0.00289
O20 -0.00114 0.00134 -0.00346
O21 -0.00019 0.00115 -0.00334
O22 0.00074 -0.00299 -0.01347
O23 0.00329 -0.00036 0.00509
O24 0.00775 0.00847 0.01613
O25 0.00433 -0.01091 -0.00174
O26 -0.00274 0.00147 -0.00202
P1 0.00448 -0.00810 0.03344
P2 0.00082 -0.00718 -0.01151
V1 0.00949 -0.00195 0.05492
V2 -0.00306 0.01096 -0.00227
Se1 -0.00004 0.00544 0.00731
Se2 0.00844 0.01017 -0.03058
Se3 0.10418 0.18840 -0.45311
Se4 -0.00210 0.00525 0.00888
Yb1 0.00162 -0.01227 0.00541
Yb2 0.00039 -0.01142 0.00713

Se3 moved by 0.00194 0.00482 -0.01407; energy -72403.226791
N1 0.00123 0.00475 0.00096
N2 -0.00217 0.00237 -0.01279
O1 -0.11194 0.13353 -0.21930
O2 -0.00018 -0.00118 -0.00070
O3 0.00070 -0.00176 0.00812
O4 0.02849 -0.04069 -0.07060
O5 -0.00095 -0.01259 0.00603
O6 -0.00024 -0.00668 0.00567
O7 0.20732 0.08819 -0.12675
O8 -0.00007 -0.00295 0.00045
O9 0.00108 -0.00157 -0.00716
O10 0.00551 0.00148 0.01401
O11 -0.00123 -0.00159 0.00816
O12 0.00859 0.02872 -0.01041
O13 -0.00115 -0.00288 -0.00047
O14 0.00032 0.00211 0.00088
O15 0.00087 -0.00190 0.00143
O16 0.00208 0.00273 -0.00508
O17 -0.00136 0.00290 0.00108
O18 -0.00118 -0.00060 0.00296
O19 0.00041 -0.00376 -0.00386
O20 0.00101 0.00134 0.00389
O21 -0.00023 -0.00025 0.00457
O22 -0.00215 0.00581 0.01237
O23 -0.00276 0.00114 -0.00523
O24 -0.00740 -0.00825 -0.01703
O25 -0.00481 0.01202 0.00200
O26 0.00121 -0.00162 0.00227
P1 -0.00177 0.00664 -0.02970
P2 -0.00043 0.00107 0.01232
V1 -0.00874 0.00650 -0.04994
V2 0.00344 -0.01726 0.00575
Se1 0.00079 -0.00556 -0.00826
Se2 -0.01224 -0.01008 0.02959
Se3 -0.10280 -0.19861 0.46429
Se4 0.00159 -0.00713 -0.00666
Yb1 -0.00092 0.01399 -0.00622
Yb2 0.00005 0.01158 -0.00666

Se4 moved by 0.01500 0.00000 0.00000; energy -72403.226106
N1 0.00095 0.00015 -0.00030
N2 -0.00842 0.00380 0.00090
O1 0.00065 -0.00126 0.00014
O2 -0.00066 0.00055 -0.00023
O3 -0.01103 -0.00239 0.00303
O4 0.00136 -0.00180 -0.00018
O5 -0.00011 -0.00055 0.00022
O6 -0.00019 0.01304 0.01108
O7 -0.00037 -0.00114 0.00152
O8 -0.00033 0.00088 -0.00006
O9 0.00011 0.00313 0.00169
O10 0.00751 0.00035 0.01174
O11 -0.00007 0.00171 -0.00331
O12 0.00081 -0.00217 0.00007
O13 -0.00001 -0.00049 0.00055
O14 -0.00516 -0.00481 0.00092
O15 0.00469 -0.00006 -0.00358
O16 0.00314 -0.00183 -0.00043
O17 0.00949 0.01265 0.00433
O18 0.41154 0.20369 -0.10789
O19 -0.00202 0.00172 0.00631
O20 0.11101 -0.00258 0.13157
O21 0.00293 -0.00271 0.00242
O22 0.01242 -0.00090 0.02942
O23 0.00149 -0.00177 0.00063
O24 0.00083 -0.00034 0.00053
O25 0.00294 -0.00441 0.00249
O26 0.00254 -0.00165 0.00412
P1 0.01535 -0.01658 -0.05299
P2 -0.00139 -0.00725 -0.00444
V1 -0.00526 0.00393 -0.00101
V2 -0.01993 0.03193 0.00034
Se1 0.01481 -0.00933 0.00379
Se2 -0.00209 0.00105 -0.00161
Se3 0.00009 0.00275 -0.00118
Se4 -0.60689 -0.21148 -0.03489
Yb1 -0.00150 -0.00499 -0.00037
Yb2 0.06076 -0.00085 -0.00538

Se4 moved by -0.01500 0.00000 0.00000; energy -72403.226273
N1 0.00003 0.00190 0.00059
N2 0.01150 -0.00599 -0.00292
O1 -0.00143 -0.00004 -0.00184
O2 -0.00003 -0.00096 -0.00031
O3 0.01192 0.00240 -0.00504
O4 0.00030 0.00002 -0.00048
O5 -0.00072 -0.00141 -0.00077
O6 -0.00107 -0.01596 -0.01204
O7 0.00136 -0.00009 -0.00230
O8 0.00007 -0.00107 -0.00016
O9 -0.00016 0.00078 -0.00259
O10 -0.00876 -0.00036 -0.01300
O11 -0.00010 -0.00289 0.00371
O12 0.00036 0.00183 -0.00030
O13 -0.00026 -0.00097 0.00034
O14 0.00618 0.00669 -0.00165
O15 -0.00624 0.00082 0.00417
O16 -0.00462 0.00507 0.00067
O17 -0.01034 -0.01277 -0.00542
O18 -0.37711 -0.18193 0.09704
O19 0.00428 -0.00071 -0.00733
O20 -0.11389 0.00496 -0.13958
O21 -0.00330 0.00338 -0.00107
O22 -0.01421 0.00445 -0.03020
O23 -0.00103 0.00253 -0.00079
O24 -0.00050 0.00048 -0.00179
O25 -0.00351 0.00566 -0.00213
O26 -0.00401 0.00150 -0.00385
P1 -0.01267 0.01531 0.05660
P2 0.00176 0.00113 0.00523
V1 0.00599 0.00076 0.00592
V2 0.02038 -0.03808 0.00311
Se1 -0.01415 0.00897 -0.00486
Se2 -0.00126 -0.00087 0.00071
Se3 -0.00074 -0.00019 0.00163
Se4 0.57422 0.18757 0.05567
Yb1 0.00213 0.00667 -0.00050
Yb2 -0.06039 0.00137 0.00546

Se4 moved by -0.00188 0.01488 0.00001; energy -72403.228731
N1 0.00406 0.00558 0.00013
N2 0.00323 0.01436 0.00226
O1 -0.00674 0.00076 -0.00968
O2 -0.00097 -0.00174 0.00031
O3 0.02022 -0.00228 -0.03072
O4 0.00061 0.00092 -0.00031
O5 0.00163 -0.01041 -0.00130
O6 -0.00442 -0.03148 -0.01610
O7 0.00301 -0.00018 -0.00997
O8 -0.00020 -0.00324 0.00032
O9 0.00216 0.00366 -0.00762
O10 -0.01466 -0.00060 -0.02692
O11 -0.00316 -0.01041 0.02262
O12 0.00071 0.00646 -0.00143
O13 -0.00260 -0.00336 0.00229
O14 0.00112 0.00278 -0.00417
O15 -0.00091 -0.00475 0.00092
O16 0.00526 0.01102 -0.01185
O17 0.00385 -0.02832 -0.01091
O18 0.15440 0.12742 -0.05810
O19 0.00343 0.01582 0.00538
O20 -0.01695 0.07213 -0.01969
O21 -0.00154 -0.00658 -0.00085
O22 -0.01220 0.05014 -0.04728
O23 -0.00904 0.01020 -0.00947
O24 0.00029 0.00095 0.00163
O25 -0.00219 -0.00554 -0.00683
O26 -0.00146 -0.00407 0.00123
P1 -0.01226 0.04249 0.09680
P2 -0.00689 -0.02460 0.01146
V1 0.00754 0.00880 0.03701
V2 0.03718 -0.01119 0.05522
Se1 -0.01943 0.02839 -0.02480
Se2 -0.00226 -0.00701 -0.00178
Se3 -0.00090 0.00076 0.00674
Se4 -0.12435 -0.26912 0.10445
Yb1 0.00277 0.02590 -0.00548
Yb2 -0.00833 -0.00364 -0.04349

Se4 moved by 0.00188 -0.01488 -0.00001; energy -72403.228780
N1 -0.00311 -0.00342 0.00018
N2 -0.00009 -0.01658 -0.00440
O1 0.00598 -0.00204 0.00803
O2 0.00032 0.00131 -0.00085
O3 -0.01907 0.00241 0.02861
O4 0.00101 -0.00266 -0.00032
O5 -0.00249 0.00855 0.00075
O6 0.00321 0.02869 0.01513
O7 -0.00202 -0.00102 0.00923
O8 -0.00004 0.00300 -0.00057
O9 -0.00222 0.00020 0.00672
O10 0.01334 0.00076 0.02556
O11 0.00298 0.00928 -0.02246
O12 0.00044 -0.00680 0.00124
O13 0.00234 0.00187 -0.00140
O14 -0.00022 -0.00120 0.00341
O15 -0.00069 0.00560 -0.00029
O16 -0.00681 -0.00794 0.01221
O17 -0.00494 0.02803 0.00945
O18 -0.15181 -0.12774 0.05633
O19 -0.00120 -0.01495 -0.00660
O20 0.01793 -0.06969 0.02223
O21 0.00110 0.00748 0.00213
O22 0.00780 -0.04133 0.04657
O23 0.00960 -0.00959 0.00938
O24 -0.00003 -0.00078 -0.00296
O25 0.00168 0.00672 0.00724
O26 -0.00001 0.00401 -0.00093
P1 0.01460 -0.04349 -0.09256
P2 0.00734 0.01884 -0.01060
V1 -0.00679 -0.00427 -0.03223
V2 -0.03738 0.00535 -0.05249
Se1 0.02080 -0.02923 0.02412
Se2 -0.00104 0.00724 0.00085
Se3 0.00025 0.00175 -0.00635
Se4 0.12291 0.26271 -0.10323
Yb1 -0.00218 -0.02431 0.00477
Yb2 0.00848 0.00325 0.04403

Se4 moved by -0.00194 -0.00482 0.01407; energy -72403.226507
N1 -0.00444 -0.00538 0.00003
N2 0.00562 -0.01830 -0.01156
O1 -0.00312 -0.00004 -0.00474
O2 0.00114 0.00112 -0.00123
O3 0.00119 -0.00185 0.00042
O4 0.00084 -0.00009 -0.00237
O5 -0.00072 -0.00265 -0.00157
O6 -0.00126 -0.00640 -0.00192
O7 0.00172 -0.00065 -0.00454
O8 0.00056 0.00307 0.00110
O9 0.00124 0.00088 -0.00943
O10 -0.00455 -0.00622 -0.00719
O11 -0.00231 0.00024 0.00808
O12 0.00163 0.00384 -0.00639
O13 0.00211 0.00270 -0.00140
O14 -0.00120 -0.00323 0.00716
O15 -0.00693 0.00372 0.00516
O16 0.00020 -0.00255 -0.00277
O17 0.00055 0.00416 0.02530
O18 -0.22549 -0.14314 0.13036
O19 0.00352 -0.00146 -0.00959
O20 0.11387 -0.04255 0.28565
O21 0.00060 0.01080 0.00342
O22 0.01796 -0.03544 0.02796
O23 0.00053 -0.00383 -0.00166
O24 -0.00060 0.00147 -0.01049
O25 0.00310 -0.00793 -0.00016
O26 0.00113 0.00379 0.00324
P1 -0.01058 0.02126 0.01567
P2 -0.00158 0.00430 0.01601
V1 0.00894 0.00631 0.01555
V2 -0.00773 0.03912 0.00252
Se1 0.00247 -0.00069 -0.00848
Se2 -0.00159 -0.00403 0.01288
Se3 -0.00102 -0.00026 0.00548
Se4 0.09966 0.21046 -0.49683
Yb1 0.00058 0.00052 0.00199
Yb2 0.00397 -0.03105 0.01429

Se4 moved by 0.00194 0.00482 -0.01407; energy -72403.226379
N1 0.00532 0.00740 0.00025
N2 -0.00251 0.01643 0.00984
O1 0.00238 -0.00127 0.00309
O2 -0.00178 -0.00151 0.00072
O3 -0.00035 0.00197 -0.00213
O4 0.00083 -0.00175 0.00171
O5 -0.00011 0.00069 0.00104
O6 0.00003 0.00371 0.00111
O7 -0.00077 -0.00060 0.00381
O8 -0.00081 -0.00324 -0.00130
O9 -0.00131 0.00307 0.00860
O10 0.00344 0.00617 0.00618
O11 0.00210 -0.00144 -0.00760
O12 -0.00048 -0.00425 0.00620
O13 -0.00233 -0.00411 0.00229
O14 0.00230 0.00510 -0.00799
O15 0.00545 -0.00309 -0.00463
O16 -0.00168 0.00599 0.00302
O17 -0.00158 -0.00489 -0.02666
O18 0.23375 0.14779 -0.13089
O19 -0.00124 0.00259 0.00867
O20 -0.12674 0.04414 -0.30379
O21 -0.00105 -0.01027 -0.00229
O22 -0.01986 0.03875 -0.02840
O23 -0.00018 0.00471 0.00140
O24 0.00091 -0.00135 0.00931
O25 -0.00373 0.00921 0.00047
O26 -0.00271 -0.00403 -0.00308
P1 0.01324 -0.02274 -0.01294
P2 0.00202 -0.01074 -0.01533
V1 -0.00813 -0.00161 -0.01092
V2 0.00826 -0.04597 0.00135
Se1 -0.00178 0.00054 0.00732
Se2 -0.00177 0.00428 -0.01390
Se3 0.00038 0.00291 -0.00505
Se4 -0.09578 -0.21531 0.51710
Yb1 0.00002 0.00111 -0.00296
Yb2 -0.00376 0.03166 -0.01362

Yb1 moved by 0.01500 0.00000 0.00000; energy -72403.229843
N1 0.08534 -0.00021 -0.01231
N2 -0.00050 -0.00094 -0.00101
O1 -0.00311 -0.00133 -0.00222
O2 -0.01922 0.01392 0.01009
O3 -0.00839 -0.00269 0.00517
O4 0.00062 0.00030 -0.00011
O5 0.01411 -0.00032 0.00320
O6 0.01607 0.01565 0.01338
O7 0.00349 0.00021 -0.00327
O8 0.00463 0.00371 0.00266
O9 0.00937 0.00102 -0.02427
O10 0.00633 -0.00416 0.00664
O11 0.00161 0.00449 -0.00952
O12 0.00165 0.00404 -0.00158
O13 -0.02082 -0.00818 0.00310
O14 -0.00151 -0.00054 0.00068
O15 0.00017 0.00043 -0.00013
O16 -0.00370 0.00033 0.00303
O17 0.00196 -0.00325 0.00189
O18 0.00013 0.00047 -0.00035
O19 0.00124 0.00370 0.00367
O20 0.00008 0.00038 -0.00022
O21 0.00013 0.00032 0.00044
O22 -0.00011 -0.00527 -0.00278
O23 0.00321 -0.00273 0.00478
O24 -0.00006 0.00089 -0.00212
O25 0.00003 -0.00064 0.00012
O26 -0.00016 0.00044 0.00071
P1 0.00872 0.03012 -0.00124
P2 0.00392 -0.00162 -0.01838
V1 0.00374 -0.02733 0.00241
V2 -0.00201 -0.00063 -0.00288
Se1 0.00302 0.00504 -0.00925
Se2 -0.00241 -0.00240 0.00136
Se3 -0.00191 0.00031 0.00103
Se4 -0.00204 0.00132 0.00189
Yb1 -0.10356 -0.02332 0.02450
Yb2 -0.00005 -0.00153 0.00089

Yb1 moved by -0.01500 0.00000 0.00000; energy -72403.229832
N1 -0.08437 0.00454 0.01305
N2 0.00350 -0.00128 -0.00096
O1 0.00234 0.00004 0.00052
O2 0.01916 -0.01416 -0.01057
O3 0.00927 0.00278 -0.00705
O4 0.00105 -0.00212 -0.00057
O5 -0.01421 -0.00271 -0.00334
O6 -0.01753 -0.01947 -0.01483
O7 -0.00250 -0.00146 0.00247
O8 -0.00597 -0.00428 -0.00330
O9 -0.00910 0.00287 0.02325
O10 -0.00753 0.00412 -0.00785
O11 -0.00194 -0.00594 0.01040
O12 -0.00047 -0.00449 0.00139
O13 0.01991 0.00661 -0.00236
O14 0.00261 0.00234 -0.00145
O15 -0.00164 0.00032 0.00069
O16 0.00215 0.00294 -0.00276
O17 -0.00312 0.00301 -0.00310
O18 -0.00070 0.00031 -0.00049
O19 0.00109 -0.00256 -0.00469
O20 -0.00025 0.00231 0.00066
O21 -0.00054 0.00047 0.00084
O22 -0.00127 0.00805 0.00181
O23 -0.00271 0.00349 -0.00490
O24 0.00043 -0.00074 0.00089
O25 -0.00062 0.00196 0.00020
O26 -0.00127 -0.00059 -0.00046
P1 -0.00599 -0.03136 0.00495
P2 -0.00345 -0.00454 0.01901
V1 -0.00309 0.03199 0.00238
V2 0.00242 -0.00583 0.00646
Se1 -0.00236 -0.00533 0.00834
Se2 -0.00094 0.00265 -0.00220
Se3 0.00126 0.00232 -0.00056
Se4 0.00157 -0.00319 0.00027
Yb1 0.10461 0.02538 -0.02562
Yb2 0.00016 0.00157 -0.00057

Yb1 moved by -0.00188 0.01488 0.00001; energy -72403.229041
N1 -0.00897 -0.03301 -0.00978
N2 0.00167 0.00111 0.00108
O1 0.01013 -0.00596 0.01280
O2 0.00447 0.02468 0.00429
O3 -0.00175 -0.01097 -0.00151
O4 0.00479 -0.01328 -0.00343
O5 -0.01066 0.00429 -0.00585
O6 0.02237 0.04777 0.02579
O7 -0.00670 -0.00542 0.01133
O8 -0.00178 0.03415 0.00342
O9 -0.00350 0.01307 0.00926
O10 0.00140 -0.01230 -0.00007
O11 0.00379 0.02383 -0.02031
O12 0.00034 -0.02169 0.00442
O13 0.00585 0.01575 0.00299
O14 -0.00672 -0.00479 0.00714
O15 0.00019 0.00067 -0.00130
O16 0.00020 0.00091 -0.00058
O17 0.00648 -0.01096 0.00243
O18 -0.00095 -0.00408 -0.00114
O19 0.00018 -0.00497 -0.00437
O20 -0.00022 -0.00541 -0.00348
O21 -0.00046 -0.00137 0.00046
O22 0.00521 -0.01878 -0.01756
O23 0.00001 0.00076 -0.00062
O24 -0.00038 -0.00469 -0.00006
O25 -0.00148 0.00548 0.00336
O26 -0.00143 0.00033 -0.00175
P1 0.00840 0.06002 0.02543
P2 -0.00036 0.00012 0.01330
V1 -0.01791 0.06224 -0.02628
V2 0.00086 -0.00297 -0.00946
Se1 0.00416 0.01127 -0.02829
Se2 -0.00231 0.02192 0.00382
Se3 0.00014 0.01559 -0.00882
Se4 -0.00578 0.02309 0.00819
Yb1 -0.01067 -0.21318 -0.00179
Yb2 0.00139 0.00683 0.00690

Yb1 moved by 0.00188 -0.01488 -0.00001; energy -72403.228987
N1 0.00934 0.03418 0.00995
N2 0.00137 -0.00337 -0.00309
O1 -0.01100 0.00471 -0.01462
O2 -0.00424 -0.02364 -0.00438
O3 0.00269 0.01115 -0.00038
O4 -0.00314 0.01152 0.00275
O5 0.01186 -0.00887 0.00665
O6 -0.02590 -0.05458 -0.02929
O7 0.00774 0.00422 -0.01221
O8 0.00149 -0.03418 -0.00361
O9 0.00356 -0.00947 -0.01041
O10 -0.00269 0.01236 -0.00120
O11 -0.00369 -0.02501 0.01974
O12 0.00084 0.02145 -0.00469
O13 -0.00663 -0.01566 -0.00202
O14 0.00779 0.00661 -0.00790
O15 -0.00170 0.00009 0.00189
O16 -0.00182 0.00231 0.00099
O17 -0.00761 0.01072 -0.00358
O18 0.00039 0.00491 0.00028
O19 0.00215 0.00618 0.00343
O20 0.00005 0.00812 0.00394
O21 0.00004 0.00219 0.00080
O22 -0.00662 0.02171 0.01669
O23 0.00053 -0.00005 0.00058
O24 0.00073 0.00488 -0.00122
O25 0.00090 -0.00421 -0.00305
O26 -0.00001 -0.00048 0.00203
P1 -0.00597 -0.06206 -0.02204
P2 0.00079 -0.00633 -0.01295
V1 0.01897 -0.05832 0.03141
V2 -0.00050 -0.00341 0.01291
Se1 -0.00338 -0.01154 0.02710
Se2 -0.00105 -0.02189 -0.00465
Se3 -0.00081 -0.01304 0.00938
Se4 0.00533 -0.02511 -0.00609
Yb1 0.01140 0.22080 0.00341
Yb2 -0.00123 -0.00682 -0.00656

Yb1 moved by -0.00194 -0.00482 0.01407; energy -72403.228467
N1 0.00126 -0.00295 -0.00832
N2 0.00202 0.00702 0.00555
O1 -0.00243 0.00318 -0.00553
O2 -0.00836 -0.00343 0.00604
O3 -0.01040 -0.00249 0.01038
O4 0.00027 0.00149 -0.00065
O5 0.00296 0.00376 0.01542
O6 -0.00002 -0.00484 0.01715
O7 0.00301 0.00231 -0.00430
O8 -0.00156 -0.00540 0.01852
O9 -0.01990 0.00587 0.07401
O10 0.00733 -0.00140 0.00931
O11 -0.00673 -0.03464 0.04604
O12 0.00051 0.00649 -0.00035
O13 -0.00279 0.00078 0.00589
O14 0.02033 0.01658 -0.02083
O15 0.00004 -0.00340 -0.00229
O16 0.01881 0.01436 -0.02910
O17 -0.02019 0.01992 -0.01927
O18 0.00152 0.00297 -0.00205
O19 -0.00048 -0.01181 -0.02358
O20 -0.00260 0.00607 -0.00338
O21 -0.00058 -0.00486 -0.00386
O22 -0.00314 0.00357 0.00414
O23 -0.01710 0.01524 -0.02696
O24 -0.00064 -0.00029 -0.00569
O25 -0.00089 0.00323 -0.00461
O26 -0.00123 -0.00362 -0.00302
P1 0.00518 0.01406 -0.01534
P2 -0.01600 -0.01179 0.09933
V1 0.00794 -0.04001 -0.00626
V2 0.01104 -0.01839 0.05530
Se1 -0.01486 -0.03932 0.07110
Se2 -0.00103 0.00159 0.00082
Se3 -0.00082 -0.00496 0.00812
Se4 0.00189 -0.01383 -0.00043
Yb1 0.04514 0.07373 -0.27345
Yb2 0.00250 0.00521 0.01214

Yb1 moved by 0.00194 0.00482 -0.01407; energy -72403.228487
N1 -0.00022 0.00456 0.00859
N2 0.00106 -0.00937 -0.00762
O1 0.00176 -0.00442 0.00392
O2 0.00740 0.00299 -0.00644
O3 0.01124 0.00252 -0.01226
O4 0.00137 -0.00325 0.00003
O5 -0.00296 -0.00690 -0.01550
O6 -0.00126 0.00172 -0.01803
O7 -0.00207 -0.00351 0.00361
O8 0.00141 0.00519 -0.01876
O9 0.01763 -0.00096 -0.06632
O10 -0.00851 0.00129 -0.01053
O11 0.00792 0.03746 -0.05332
O12 0.00063 -0.00695 0.00024
O13 0.00266 -0.00205 -0.00503
O14 -0.01940 -0.01491 0.02015
O15 -0.00159 0.00419 0.00290
O16 -0.02021 -0.01107 0.02918
O17 0.01920 -0.02039 0.01813
O18 -0.00212 -0.00220 0.00110
O19 0.00277 0.01269 0.02241
O20 0.00244 -0.00348 0.00373
O21 0.00017 0.00573 0.00514
O22 0.00180 -0.00101 -0.00535
O23 0.01746 -0.01442 0.02658
O24 0.00094 0.00041 0.00456
O25 0.00031 -0.00192 0.00498
O26 -0.00024 0.00350 0.00330
P1 -0.00245 -0.01477 0.01931
P2 0.01607 0.00587 -0.09703
V1 -0.00724 0.04471 0.01074
V2 -0.01060 0.01195 -0.05177
Se1 0.01589 0.03969 -0.07365
Se2 -0.00230 -0.00136 -0.00194
Se3 0.00018 0.00748 -0.00776
Se4 -0.00245 0.01222 0.00279
Yb1 -0.04453 -0.07627 0.27145
Yb2 -0.00216 -0.00494 -0.01161

Yb2 moved by 0.01500 0.00000 0.00000; energy -72403.229671
N1 0.00048 0.00108 0.00023
N2 0.07825 -0.00434 0.00523
O1 -0.00083 -0.00049 -0.00125
O2 -0.00020 -0.00019 -0.00030
O3 0.00360 -0.00011 -0.00290
O4 0.00167 -0.00046 0.00044
O5 -0.00031 -0.00176 -0.00046
O6 -0.00051 -0.00460 -0.00263
O7 0.00062 -0.00077 -0.00099
O8 -0.00021 -0.00018 -0.00028
O9 -0.00058 -0.00189 -0.00694
O10 -0.00345 -0.00031 -0.00562
O11 -0.00002 -0.00073 -0.00028
O12 0.00025 0.00187 -0.00084
O13 -0.00016 -0.00073 0.00026
O14 0.00098 0.00169 -0.00001
O15 -0.02232 0.00446 0.00317
O16 -0.00586 -0.00104 0.00187
O17 -0.00294 0.00023 -0.00047
O18 0.00058 0.00409 -0.01109
O19 0.01701 0.01611 0.01869
O20 0.00282 -0.01015 -0.01259
O21 -0.00466 -0.00009 -0.00246
O22 -0.00128 0.00614 0.00140
O23 0.00382 -0.00601 0.00222
O24 0.00930 0.00011 0.00024
O25 -0.00025 0.00089 0.00010
O26 -0.01474 -0.00991 -0.01075
P1 -0.00267 0.00415 0.01150
P2 0.00805 0.01851 0.01001
V1 0.00232 0.00253 0.00482
V2 -0.00014 -0.00908 -0.00499
Se1 -0.00008 0.00152 -0.00027
Se2 -0.00239 -0.00551 0.00467
Se3 -0.00022 0.00149 0.00043
Se4 0.06027 -0.00205 0.01375
Yb1 0.00017 0.00217 0.00251
Yb2 -0.12636 -0.00663 -0.01641

Yb2 moved by -0.01500 0.00000 0.00000; energy -72403.229685
N1 0.00044 0.00107 0.00009
N2 -0.07520 0.00425 -0.00597
O1 0.00006 -0.00080 -0.00042
O2 -0.00040 -0.00018 -0.00022
O3 -0.00258 0.00026 0.00091
O4 -0.00002 -0.00130 -0.00101
O5 -0.00052 -0.00021 -0.00009
O6 -0.00077 0.00164 0.00154
O7 0.00034 -0.00046 0.00023
O8 -0.00006 -0.00008 0.00005
O9 0.00054 0.00563 0.00582
O10 0.00222 0.00033 0.00441
O11 -0.00014 -0.00051 0.00072
O12 0.00091 -0.00208 0.00055
O13 -0.00009 -0.00075 0.00062
O14 0.00003 0.00007 -0.00078
O15 0.02144 -0.00390 -0.00295
O16 0.00427 0.00424 -0.00155
O17 0.00187 -0.00059 -0.00070
O18 -0.00193 -0.00461 0.01210
O19 -0.01471 -0.01551 -0.02050
O20 -0.00237 0.01166 0.01314
O21 0.00516 0.00027 0.00315
O22 0.00011 -0.00310 -0.00188
O23 -0.00330 0.00673 -0.00236
O24 -0.00833 0.00012 -0.00102
O25 -0.00033 0.00041 0.00025
O26 0.01256 0.01035 0.01099
P1 0.00538 -0.00559 -0.00768
P2 -0.00752 -0.02411 -0.00928
V1 -0.00155 0.00207 0.00003
V2 0.00051 0.00266 0.00845
Se1 0.00085 -0.00159 -0.00072
Se2 -0.00075 0.00549 -0.00551
Se3 -0.00044 0.00113 -0.00008
Se4 -0.06066 -0.00033 -0.01084
Yb1 0.00039 -0.00042 -0.00326
Yb2 0.12460 0.00779 0.01379

Yb2 moved by -0.00188 0.01488 0.00001; energy -72403.229032
N1 -0.00022 0.00123 0.00088
N2 -0.01282 -0.01558 -0.01611
O1 0.00342 -0.00490 0.00451
O2 0.00030 -0.00018 -0.00030
O3 -0.00316 0.00156 0.00563
O4 0.00669 -0.00818 0.00208
O5 0.00164 -0.00750 0.00065
O6 -0.00108 0.00160 -0.00130
O7 -0.00300 -0.00488 0.00425
O8 -0.00029 0.00050 -0.00080
O9 0.00152 -0.00471 -0.01807
O10 0.00252 0.00089 0.00582
O11 -0.00183 -0.00586 0.00664
O12 -0.00110 -0.00936 0.01170
O13 0.00028 -0.00050 0.00193
O14 -0.00386 -0.00687 0.00167
O15 -0.00297 0.00240 0.00521
O16 -0.00772 -0.00941 -0.00033
O17 0.00561 -0.01491 -0.00003
O18 0.01621 0.02430 -0.01307
O19 0.01662 0.04501 0.03036
O20 -0.01196 0.03358 0.01001
O21 0.00484 0.02679 0.00618
O22 -0.01106 0.02749 0.00923
O23 0.00450 -0.01055 0.00014
O24 0.00336 0.03642 -0.00606
O25 0.00348 -0.01561 -0.00131
O26 -0.00397 0.02255 0.00993
P1 0.00467 -0.01070 -0.01164
P2 0.00918 0.04294 0.03227
V1 -0.00411 0.01323 -0.01005
V2 -0.00463 0.03042 -0.00117
Se1 0.00141 0.02083 -0.00681
Se2 -0.01172 -0.01230 -0.03581
Se3 0.00032 0.01895 -0.00587
Se4 -0.00875 -0.00433 -0.03466
Yb1 -0.00123 0.00729 0.00663
Yb2 0.00886 -0.21163 0.00765

Yb2 moved by 0.00188 -0.01488 -0.00001; energy -72403.229017
N1 0.00114 0.00089 -0.00057
N2 0.01549 0.01270 0.01370
O1 -0.00418 0.00360 -0.00616
O2 -0.00093 -0.00021 -0.00023
O3 0.00409 -0.00142 -0.00750
O4 -0.00504 0.00641 -0.00272
O5 -0.00248 0.00557 -0.00119
O6 -0.00020 -0.00449 0.00030
O7 0.00397 0.00365 -0.00498
O8 0.00001 -0.00072 0.00058
O9 -0.00158 0.00855 0.01713
O10 -0.00369 -0.00088 -0.00694
O11 0.00168 0.00467 -0.00626
O12 0.00225 0.00903 -0.01197
O13 -0.00053 -0.00096 -0.00103
O14 0.00491 0.00871 -0.00248
O15 0.00167 -0.00086 -0.00433
O16 0.00615 0.01264 0.00064
O17 -0.00669 0.01457 -0.00121
O18 -0.01749 -0.02378 0.01279
O19 -0.01565 -0.04600 -0.03414
O20 0.01405 -0.03399 -0.00915
O21 -0.00536 -0.02572 -0.00472
O22 0.00980 -0.02468 -0.01004
O23 -0.00403 0.01138 -0.00028
O24 -0.00293 -0.03546 0.00344
O25 -0.00408 0.01688 0.00164
O26 0.00150 -0.02088 -0.00883
P1 -0.00194 0.00913 0.01522
P2 -0.00894 -0.04916 -0.03188
V1 0.00486 -0.00858 0.01476
V2 0.00517 -0.03698 0.00473
Se1 -0.00070 -0.02115 0.00584
Se2 0.00837 0.01241 0.03478
Se3 -0.00098 -0.01637 0.00626
Se4 0.00861 0.00265 0.03744
Yb1 0.00183 -0.00566 -0.00751
Yb2 -0.00813 0.21455 -0.00517

Yb2 moved by -0.00194 -0.00482 0.01407; energy -72403.228904
N1 -0.00042 0.00509 0.00143
N2 -0.01238 -0.02048 -0.02247
O1 -0.00846 0.00571 -0.01074
O2 0.00077 -0.00175 -0.00243
O3 0.01334 -0.00105 -0.02434
O4 -0.01058 0.01534 -0.00066
O5 -0.00225 0.00391 -0.00395
O6 -0.00220 -0.01234 -0.01045
O7 0.00601 0.00602 -0.01032
O8 0.00013 -0.00377 -0.00103
O9 -0.00057 -0.00361 -0.00595
O10 -0.01235 0.00015 -0.02197
O11 0.00083 0.00113 -0.00564
O12 0.00491 0.02204 -0.01785
O13 -0.00112 -0.00224 -0.00258
O14 0.00040 0.00393 0.00300
O15 -0.00118 0.00441 0.00725
O16 -0.01202 -0.00844 0.00834
O17 -0.00148 0.01658 0.00932
O18 -0.01681 -0.01443 0.02908
O19 0.01087 0.00852 0.03609
O20 0.01237 -0.00175 0.02212
O21 -0.00070 0.00132 0.02360
O22 0.00555 -0.00925 -0.01134
O23 0.00868 -0.01079 0.00710
O24 -0.00681 -0.03698 0.02953
O25 -0.00109 0.00699 0.00345
O26 0.00671 0.00727 0.01530
P1 -0.00228 0.01532 0.05915
P2 0.00953 0.03307 0.00701
V1 0.00809 -0.01188 0.03992
V2 -0.00576 -0.01607 -0.02668
Se1 0.00233 -0.00492 0.00352
Se2 0.01535 -0.01001 0.06773
Se3 -0.00059 -0.02457 0.00218
Se4 -0.01316 -0.04217 0.00943
Yb1 0.00146 0.00499 0.01095
Yb2 0.00484 0.07470 -0.21711

Yb2 moved by 0.00194 0.00482 -0.01407; energy -72403.228896
N1 0.00128 -0.00301 -0.00109
N2 0.01527 0.01824 0.02060
O1 0.00772 -0.00706 0.00906
O2 -0.00136 0.00148 0.00192
O3 -0.01237 0.00114 0.02230
O4 0.01237 -0.01732 0.00000
O5 0.00145 -0.00592 0.00343
O6 0.00093 0.00929 0.00946
O7 -0.00504 -0.00733 0.00958
O8 -0.00045 0.00356 0.00083
O9 0.00050 0.00745 0.00481
O10 0.01117 -0.00018 0.02082
O11 -0.00099 -0.00236 0.00617
O12 -0.00377 -0.02247 0.01759
O13 0.00091 0.00081 0.00350
O14 0.00061 -0.00214 -0.00378
O15 -0.00008 -0.00338 -0.00669
O16 0.01049 0.01166 -0.00808
O17 0.00039 -0.01678 -0.01041
O18 0.01396 0.01318 -0.02733
O19 -0.00898 -0.00842 -0.03782
O20 -0.01201 0.00394 -0.02148
O21 0.00062 -0.00075 -0.02232
O22 -0.00627 0.01218 0.01183
O23 -0.00822 0.01152 -0.00729
O24 0.00749 0.04086 -0.03547
O25 0.00053 -0.00572 -0.00314
O26 -0.00803 -0.00728 -0.01496
P1 0.00519 -0.01656 -0.05529
P2 -0.00911 -0.03903 -0.00617
V1 -0.00741 0.01670 -0.03513
V2 0.00611 0.00979 0.03024
Se1 -0.00152 0.00460 -0.00456
Se2 -0.01901 0.01029 -0.06987
Se3 -0.00011 0.02743 -0.00162
Se4 0.01219 0.03951 -0.00720
Yb1 -0.00088 -0.00335 -0.01189
Yb2 -0.00358 -0.07454 0.21939
```

The force constants are Φ(iα, jβ) = −ΔF(jβ)/Δu(iα), with the forces at rest taken off. In the first cell the force on N1 changes by -1.23822 eV/Å along its shift, so its spring that way is 1.23822/0.015 = 82.548 eV/Å² from this one sense. The two senses are averaged, and symmetry supplies the other atoms.

An exact Φ is symmetric, and each row sums to zero over the atoms, since moving the whole crystal costs nothing. The raw one is asymmetric by 0.0032 eV/Å² in root mean square and 0.051 at most, and its sums miss zero by up to 0.0024. Both faults were taken out. That repair, weighted by the masses and applied to a mode's eigenvector, measures the mode's noise, which is taken as no less than the root-mean-square asymmetry divided by the mode's mean mass, weighted by the squared displacements. For the lowest mode its size is 0.00016 eV/Å²/amu, which is worth 521.47 × √0.00016 = 6.6 cm⁻¹. A mode whose frequency is under its own noise can't be told from zero.

Each site's own block of Φ gives the springs that hold it when all other atoms stand still, and the frequencies at which it would rattle alone:

| Site | Atoms | Principal springs (eV/Å²) | Lone frequencies (cm⁻¹) |
| --- | --- | --- | --- |
| N1 | 1 | 25.48 69.78 84.46 | 703 1164 1280 |
| N2 | 1 | 26.16 69.68 81.89 | 713 1163 1261 |
| O1 | 1 | 5.15 7.74 30.56 | 296 363 721 |
| O2 | 1 | 4.05 14.93 56.27 | 263 504 978 |
| O3 | 1 | 6.57 12.46 47.64 | 334 460 900 |
| O4 | 1 | 4.05 12.22 18.11 | 262 456 555 |
| O5 | 1 | 4.99 5.90 43.18 | 291 317 857 |
| O6 | 1 | 5.54 8.27 56.30 | 307 375 978 |
| O7 | 1 | 5.54 9.09 32.93 | 307 393 748 |
| O8 | 1 | 4.71 16.29 46.22 | 283 526 886 |
| O9 | 1 | 5.55 5.95 56.36 | 307 318 979 |
| O10 | 1 | 6.92 12.91 43.63 | 343 468 861 |
| O11 | 1 | 3.53 3.80 43.95 | 245 254 864 |
| O12 | 1 | 5.27 7.80 37.56 | 299 364 799 |
| O13 | 1 | 4.69 13.93 56.95 | 282 487 984 |
| O14 | 1 | 4.68 11.80 28.76 | 282 448 699 |
| O15 | 1 | 5.04 13.53 58.65 | 293 480 998 |
| O16 | 1 | 6.49 11.39 44.86 | 332 440 873 |
| O17 | 1 | 6.09 14.06 20.95 | 322 489 597 |
| O18 | 1 | 4.01 5.82 41.27 | 261 315 838 |
| O19 | 1 | 5.57 7.91 54.82 | 308 367 965 |
| O20 | 1 | 5.53 11.45 30.57 | 307 441 721 |
| O21 | 1 | 5.95 15.77 47.63 | 318 518 900 |
| O22 | 1 | 7.11 11.52 37.69 | 348 442 800 |
| O23 | 1 | 6.90 9.48 43.98 | 343 401 865 |
| O24 | 1 | 3.70 9.06 32.55 | 251 392 744 |
| O25 | 1 | 3.87 4.97 48.88 | 257 291 911 |
| O26 | 1 | 4.07 15.37 50.80 | 263 511 929 |
| P1 | 1 | 51.99 54.41 73.00 | 676 691 801 |
| P2 | 1 | 46.49 62.77 71.36 | 639 742 792 |
| V1 | 1 | 19.01 27.42 51.04 | 319 383 522 |
| V2 | 1 | 22.70 29.19 59.22 | 348 395 562 |
| Se1 | 1 | 23.25 32.96 45.12 | 283 337 394 |
| Se2 | 1 | 15.90 36.91 44.87 | 234 356 393 |
| Se3 | 1 | 25.00 31.07 35.98 | 293 327 352 |
| Se4 | 1 | 10.64 36.41 46.04 | 191 354 398 |
| Yb1 | 1 | 6.41 15.08 19.36 | 100 154 174 |
| Yb2 | 1 | 8.18 14.38 15.73 | 113 150 157 |

### The modes

Dividing Φ by the square roots of the two masses gives the dynamical matrix, whose eigenvalues are the squared frequencies. Three are the crystal's rigid translations, which leaves 111 optical modes. The matrix was first split by the point group's representations, so that each mode has a label however close two frequencies lie. By symmetry the optical modes are 111A, allowed in both Raman and infrared spectra.

For the highest mode the eigenvalue is 8.2016 eV/Å²/amu, and 521.47 × √8.2016 = 1493.4 cm⁻¹. These are transverse frequencies, without the field of a long polar wave. The number of atoms that take part is the inverse of the sum of the squares of their shares of the kinetic energy.

| Mode | cm⁻¹ | THz | Symmetry | Allowed in | Atoms taking part | Kinetic energy and motion |
| --- | --- | --- | --- | --- | --- | --- |
| 1 | 46.8 | 1.40 | A | Raman and infrared | 14.7 | O 44%, Se 34% |
| 2 | 50.2 | 1.50 | A | Raman and infrared | 10.7 | Se 34%, Yb 30%, O 28% |
| 3 | 52.2 | 1.57 | A | Raman and infrared | 13.9 | O 33%, Se 30%, Yb 28% |
| 4 | 63.0 | 1.89 | A | Raman and infrared | 13.7 | O 32%, Yb 28%, Se 25% |
| 5 | 68.2 | 2.04 | A | Raman and infrared | 13.6 | O 35%, Se 30%, Yb 23% |
| 6 | 79.9 | 2.39 | A | Raman and infrared | 13.8 | O 46%, Yb 28% |
| 7 | 80.8 | 2.42 | A | Raman and infrared | 9.1 | Yb 38%, O 28%, Se 22% |
| 8 | 84.5 | 2.53 | A | Raman and infrared | 17.9 | O 58% |
| 9 | 92.1 | 2.76 | A | Raman and infrared | 18.6 | O 47%, Se 26% |
| 10 | 98.6 | 2.96 | A | Raman and infrared | 15.8 | O 56%, Se 29% |
| 11 | 103.2 | 3.10 | A | Raman and infrared | 15.7 | O 37%, Se 29%, Yb 18% |
| 12 | 115.7 | 3.47 | A | Raman and infrared | 19.5 | O 53%, Se 24% |
| 13 | 122.1 | 3.66 | A | Raman and infrared | 18.3 | O 68%, Se 16% |
| 14 | 122.6 | 3.67 | A | Raman and infrared | 11.0 | O 67%, Se 22% |
| 15 | 127.1 | 3.81 | A | Raman and infrared | 14.2 | O 58%, Yb 17% |
| 16 | 132.6 | 3.98 | A | Raman and infrared | 8.6 | O 74% |
| 17 | 136.7 | 4.10 | A | Raman and infrared | 22.8 | O 57%, Se 20% |
| 18 | 139.5 | 4.18 | A | Raman and infrared | 11.9 | O 70% |
| 19 | 144.0 | 4.32 | A | Raman and infrared | 19.7 | O 69%, Se 18% |
| 20 | 145.9 | 4.37 | A | Raman and infrared | 19.1 | O 62%, Se 20% |
| 21 | 149.3 | 4.47 | A | Raman and infrared | 17.8 | O 57%, Se 19% |
| 22 | 152.2 | 4.56 | A | Raman and infrared | 19.4 | O 71%, Se 15% |
| 23 | 155.3 | 4.66 | A | Raman and infrared | 14.0 | O 45%, Se 30%, Yb 20% |
| 24 | 161.3 | 4.84 | A | Raman and infrared | 14.9 | O 55%, Yb 23% |
| 25 | 162.0 | 4.86 | A | Raman and infrared | 20.6 | O 76% |
| 26 | 172.7 | 5.18 | A | Raman and infrared | 18.3 | O 62%, Yb 17% |
| 27 | 176.5 | 5.29 | A | Raman and infrared | 15.6 | O 66% |
| 28 | 177.6 | 5.32 | A | Raman and infrared | 15.3 | O 71% |
| 29 | 180.9 | 5.42 | A | Raman and infrared | 20.6 | O 63%, Se 19% |
| 30 | 184.2 | 5.52 | A | Raman and infrared | 19.3 | O 70% |
| 31 | 196.3 | 5.88 | A | Raman and infrared | 9.6 | O 49%, Se 28%, Yb 19% |
| 32 | 199.6 | 5.99 | A | Raman and infrared | 10.0 | O 82% |
| 33 | 200.3 | 6.00 | A | Raman and infrared | 12.2 | O 83% |
| 34 | 204.7 | 6.14 | A | Raman and infrared | 16.0 | O 75%, Se 16% |
| 35 | 211.8 | 6.35 | A | Raman and infrared | 18.2 | O 63%, Se 20% |
| 36 | 214.8 | 6.44 | A | Raman and infrared | 21.6 | O 65%, Se 17% |
| 37 | 223.4 | 6.70 | A | Raman and infrared | 15.1 | O 80% |
| 38 | 225.2 | 6.75 | A | Raman and infrared | 11.4 | O 68%, Se 23% |
| 39 | 228.5 | 6.85 | A | Raman and infrared | 7.6 | O 83% |
| 40 | 229.6 | 6.88 | A | Raman and infrared | 16.0 | O 87% |
| 41 | 238.4 | 7.15 | A | Raman and infrared | 15.6 | O 70% |
| 42 | 245.1 | 7.35 | A | Raman and infrared | 15.4 | O 84% |
| 43 | 251.1 | 7.53 | A | Raman and infrared | 10.5 | O 85% |
| 44 | 254.4 | 7.63 | A | Raman and infrared | 14.8 | O 65%, V 18% |
| 45 | 260.7 | 7.81 | A | Raman and infrared | 17.5 | O 73% |
| 46 | 270.8 | 8.12 | A | Raman and infrared | 14.8 | O 72% |
| 47 | 275.6 | 8.26 | A | Raman and infrared | 15.5 | O 79% |
| 48 | 282.0 | 8.45 | A | Raman and infrared | 18.6 | O 80% |
| 49 | 288.0 | 8.63 | A | Raman and infrared | 15.3 | O 83% |
| 50 | 292.2 | 8.76 | A | Raman and infrared | 5.9 | O 83% |
| 51 | 295.2 | 8.85 | A | Raman and infrared | 12.9 | O 79% |
| 52 | 307.9 | 9.23 | A | Raman and infrared | 11.5 | O 72% |
| 53 | 316.4 | 9.49 | A | Raman and infrared | 12.4 | O 67%, Se 20% |
| 54 | 323.9 | 9.71 | A | Raman and infrared | 9.6 | O 75% |
| 55 | 336.8 | 10.10 | A | Raman and infrared | 10.7 | O 71%, V 22% |
| 56 | 341.9 | 10.25 | A | Raman and infrared | 10.7 | O 68%, V 20% |
| 57 | 344.6 | 10.33 | A | Raman and infrared | 10.7 | O 75%, V 17% |
| 58 | 356.1 | 10.68 | A | Raman and infrared | 10.5 | O 82% |
| 59 | 365.1 | 10.95 | A | Raman and infrared | 9.9 | O 88% |
| 60 | 381.5 | 11.44 | A | Raman and infrared | 12.6 | O 72%, V 17% |
| 61 | 387.1 | 11.60 | A | Raman and infrared | 11.4 | O 83% |
| 62 | 397.1 | 11.90 | A | Raman and infrared | 7.6 | O 87% |
| 63 | 416.6 | 12.49 | A | Raman and infrared | 13.7 | O 88% |
| 64 | 426.8 | 12.80 | A | Raman and infrared | 9.3 | O 73%, V 17% |
| 65 | 429.8 | 12.89 | A | Raman and infrared | 10.8 | O 91% |
| 66 | 436.6 | 13.09 | A | Raman and infrared | 11.3 | O 64%, V 27% |
| 67 | 443.7 | 13.30 | A | Raman and infrared | 11.3 | O 89% |
| 68 | 453.9 | 13.61 | A | Raman and infrared | 8.6 | O 68%, V 17% |
| 69 | 467.2 | 14.01 | A | Raman and infrared | 8.6 | O 90% |
| 70 | 467.6 | 14.02 | A | Raman and infrared | 9.8 | O 94% |
| 71 | 472.5 | 14.17 | A | Raman and infrared | 3.1 | O 94% |
| 72 | 492.2 | 14.76 | A | Raman and infrared | 4.8 | O 79% |
| 73 | 537.0 | 16.10 | A | Raman and infrared | 10.0 | O 65%, P 33% |
| 74 | 537.9 | 16.13 | A | Raman and infrared | 12.3 | O 69%, P 26% |
| 75 | 569.0 | 17.06 | A | Raman and infrared | 5.7 | O 75% |
| 76 | 579.1 | 17.36 | A | Raman and infrared | 4.3 | O 80% |
| 77 | 591.0 | 17.72 | A | Raman and infrared | 7.8 | O 68%, P 26% |
| 78 | 603.9 | 18.10 | A | Raman and infrared | 7.2 | O 77% |
| 79 | 612.6 | 18.37 | A | Raman and infrared | 11.4 | O 74% |
| 80 | 629.2 | 18.86 | A | Raman and infrared | 10.1 | O 64%, P 27% |
| 81 | 636.5 | 19.08 | A | Raman and infrared | 12.2 | O 65%, P 23% |
| 82 | 690.8 | 20.71 | A | Raman and infrared | 3.2 | O 80%, Se 15% |
| 83 | 724.2 | 21.71 | A | Raman and infrared | 3.4 | O 94%; bends NO₃ groups |
| 84 | 724.6 | 21.72 | A | Raman and infrared | 3.3 | O 95%; bends NO₃ groups |
| 85 | 754.3 | 22.61 | A | Raman and infrared | 3.3 | O 92%; bends NO₃ groups |
| 86 | 760.8 | 22.81 | A | Raman and infrared | 3.4 | O 90%; bends NO₃ groups |
| 87 | 768.9 | 23.05 | A | Raman and infrared | 2.5 | O 82%, Se 16% |
| 88 | 772.1 | 23.15 | A | Raman and infrared | 3.1 | O 85% |
| 89 | 787.3 | 23.60 | A | Raman and infrared | 4.0 | O 81%, Se 17% |
| 90 | 803.3 | 24.08 | A | Raman and infrared | 1.8 | N 74%, O 26%; bends NO₃ groups |
| 91 | 804.5 | 24.12 | A | Raman and infrared | 1.8 | N 74%, O 25%; bends NO₃ groups |
| 92 | 867.5 | 26.01 | A | Raman and infrared | 4.6 | O 89% |
| 93 | 883.7 | 26.49 | A | Raman and infrared | 6.8 | O 84% |
| 94 | 900.0 | 26.98 | A | Raman and infrared | 4.2 | O 71%, P 27%; stretches P–O |
| 95 | 906.1 | 27.16 | A | Raman and infrared | 5.5 | O 79% |
| 96 | 923.4 | 27.68 | A | Raman and infrared | 3.3 | O 86% |
| 97 | 943.6 | 28.29 | A | Raman and infrared | 5.8 | O 79%; stretches P–O |
| 98 | 951.4 | 28.52 | A | Raman and infrared | 3.2 | O 64%, P 31%; stretches P–O |
| 99 | 964.6 | 28.92 | A | Raman and infrared | 4.5 | O 78%; stretches V–O |
| 100 | 1026.8 | 30.78 | A | Raman and infrared | 4.6 | O 81%; stretches V–O and P–O |
| 101 | 1043.0 | 31.27 | A | Raman and infrared | 5.1 | O 86%; stretches V–O |
| 102 | 1056.9 | 31.69 | A | Raman and infrared | 5.8 | O 85%; stretches P–O and V–O |
| 103 | 1070.9 | 32.11 | A | Raman and infrared | 3.1 | O 98%; stretches N–O symmetrically |
| 104 | 1076.3 | 32.27 | A | Raman and infrared | 3.1 | O 97%; stretches N–O symmetrically |
| 105 | 1108.4 | 33.23 | A | Raman and infrared | 3.3 | O 74%, P 24%; stretches P–O |
| 106 | 1142.3 | 34.25 | A | Raman and infrared | 4.9 | O 61%, P 38%; stretches P–O |
| 107 | 1178.1 | 35.32 | A | Raman and infrared | 3.8 | O 63%, P 35%; stretches P–O |
| 108 | 1368.9 | 41.04 | A | Raman and infrared | 2.4 | N 70%, O 30%; stretches N–O out of phase |
| 109 | 1383.4 | 41.47 | A | Raman and infrared | 2.6 | N 67%, O 32%; stretches N–O out of phase |
| 110 | 1480.9 | 44.40 | A | Raman and infrared | 1.8 | N 70%, O 30%; stretches N–O out of phase |
| 111 | 1493.4 | 44.77 | A | Raman and infrared | 1.8 | N 71%, O 29%; stretches N–O out of phase |

The eigenvectors of the lowest and highest modes follow, weighted by mass and of unit length, with one partner of any degenerate set:

| Atom | 47 cm⁻¹ (A) | 50 cm⁻¹ (A) | 52 cm⁻¹ (A) | 1481 cm⁻¹ (A) | 1493 cm⁻¹ (A) |
| --- | --- | --- | --- | --- | --- |
| N1 | 0.019 0.033 -0.097 | 0.089 -0.017 -0.005 | 0.054 0.050 -0.118 | 0.003 -0.010 -0.003 | -0.829 -0.096 0.127 |
| N2 | -0.021 0.035 0.032 | -0.065 0.040 0.003 | -0.068 -0.059 0.054 | -0.758 0.332 0.109 | -0.002 0.001 0.000 |
| O1 | -0.116 -0.111 0.058 | 0.028 -0.103 0.072 | 0.049 0.106 0.043 | -0.001 0.000 -0.001 | 0.000 0.000 0.000 |
| O2 | 0.031 0.142 -0.240 | 0.098 -0.050 0.064 | 0.049 0.073 -0.175 | -0.004 0.003 0.002 | 0.321 -0.120 -0.094 |
| O3 | -0.101 0.026 0.030 | 0.048 0.102 0.045 | 0.049 -0.015 0.069 | -0.004 -0.002 0.000 | 0.000 -0.001 0.000 |
| O4 | -0.068 -0.128 -0.024 | 0.066 -0.124 -0.075 | 0.003 0.105 0.076 | 0.001 -0.004 0.000 | 0.000 0.001 0.000 |
| O5 | -0.084 -0.023 0.084 | 0.058 0.012 0.144 | 0.050 0.043 -0.012 | 0.001 -0.003 0.000 | 0.000 -0.001 -0.001 |
| O6 | -0.061 0.004 0.062 | 0.135 0.031 0.004 | 0.048 -0.026 0.001 | -0.001 -0.009 0.006 | -0.001 -0.012 -0.002 |
| O7 | -0.129 -0.095 0.045 | 0.018 -0.113 0.032 | 0.047 0.090 0.034 | 0.001 0.000 -0.002 | 0.000 0.000 0.000 |
| O8 | -0.014 -0.023 0.100 | 0.093 0.003 -0.078 | 0.057 0.041 -0.088 | 0.000 0.004 0.001 | 0.074 0.015 -0.007 |
| O9 | 0.132 0.128 0.000 | -0.071 0.040 -0.021 | 0.027 0.087 -0.061 | -0.001 0.001 0.005 | -0.006 0.002 -0.001 |
| O10 | -0.107 -0.013 0.061 | 0.055 0.022 0.010 | 0.057 0.005 0.049 | 0.002 -0.002 0.002 | 0.000 -0.001 0.000 |
| O11 | 0.096 -0.148 -0.106 | -0.032 0.090 0.025 | -0.005 -0.089 -0.127 | 0.002 0.002 0.001 | -0.006 0.001 -0.007 |
| O12 | -0.088 -0.057 -0.032 | 0.062 -0.039 -0.059 | 0.045 0.060 0.135 | 0.000 -0.002 0.002 | -0.003 0.000 0.002 |
| O13 | 0.057 -0.019 -0.170 | 0.080 -0.001 0.003 | 0.064 0.044 -0.109 | 0.001 0.002 0.001 | 0.341 0.193 -0.018 |
| O14 | 0.101 -0.034 -0.030 | -0.083 0.046 -0.046 | -0.007 -0.063 -0.099 | 0.004 0.004 0.001 | 0.002 0.001 0.001 |
| O15 | -0.026 0.027 0.050 | -0.082 0.017 0.009 | -0.079 -0.063 0.032 | 0.410 -0.252 -0.111 | 0.001 -0.001 0.000 |
| O16 | 0.116 0.015 -0.023 | -0.088 0.022 -0.035 | 0.002 0.007 -0.081 | 0.003 0.003 -0.002 | -0.001 -0.002 0.003 |
| O17 | 0.099 -0.017 -0.021 | -0.089 0.034 -0.023 | -0.004 -0.042 -0.081 | -0.001 0.004 0.001 | 0.000 0.000 0.001 |
| O18 | -0.015 0.074 0.035 | -0.062 0.024 0.012 | -0.035 -0.105 0.072 | 0.007 0.012 -0.007 | -0.002 -0.001 0.001 |
| O19 | 0.051 0.044 0.045 | -0.096 0.015 0.000 | -0.016 -0.002 0.005 | 0.002 0.009 0.004 | 0.000 0.002 0.001 |
| O20 | 0.024 0.033 0.029 | -0.069 0.058 -0.017 | -0.037 -0.049 0.017 | -0.001 0.008 -0.004 | 0.001 0.000 0.002 |
| O21 | -0.026 0.045 0.023 | -0.045 0.045 -0.001 | -0.054 -0.073 0.074 | 0.066 -0.081 -0.048 | 0.000 0.000 0.000 |
| O22 | -0.050 0.017 0.053 | -0.023 0.025 0.015 | -0.005 -0.074 0.052 | 0.003 -0.012 -0.002 | 0.001 -0.002 -0.002 |
| O23 | 0.129 0.060 -0.024 | -0.084 0.011 -0.037 | 0.003 0.004 -0.090 | -0.003 0.004 -0.002 | 0.001 -0.001 0.001 |
| O24 | -0.043 0.000 -0.020 | 0.051 -0.037 -0.049 | -0.058 0.009 0.119 | -0.003 -0.001 0.005 | -0.001 -0.003 -0.004 |
| O25 | 0.096 0.010 -0.062 | -0.062 0.021 -0.027 | 0.003 -0.005 -0.098 | -0.003 0.011 0.000 | 0.000 0.000 0.000 |
| O26 | -0.021 0.042 0.022 | -0.072 0.068 -0.006 | -0.082 -0.055 0.079 | 0.204 0.014 0.051 | 0.001 0.000 0.000 |
| P1 | -0.127 0.012 0.082 | 0.082 0.058 0.033 | 0.063 -0.033 0.061 | 0.003 0.012 -0.002 | 0.000 0.007 0.001 |
| P2 | 0.151 0.070 0.000 | -0.119 0.029 -0.030 | 0.005 0.033 -0.087 | -0.001 -0.010 -0.004 | 0.000 0.000 -0.002 |
| V1 | -0.196 -0.050 0.110 | 0.077 -0.007 0.107 | 0.087 0.087 0.080 | -0.001 0.002 0.001 | 0.000 0.001 0.001 |
| V2 | 0.220 0.011 -0.031 | -0.151 0.029 -0.060 | 0.004 -0.013 -0.154 | 0.001 -0.008 0.000 | 0.000 0.001 -0.002 |
| Se1 | 0.234 -0.073 -0.191 | -0.198 0.099 0.009 | -0.016 -0.121 -0.268 | -0.002 -0.003 0.000 | -0.001 -0.001 0.001 |
| Se2 | -0.074 -0.140 -0.021 | 0.236 -0.153 -0.141 | -0.049 0.132 0.205 | -0.001 0.000 -0.004 | 0.004 0.002 0.001 |
| Se3 | -0.255 -0.343 0.054 | 0.085 -0.382 0.026 | 0.096 0.264 0.126 | -0.002 0.003 0.002 | 0.000 0.000 0.000 |
| Se4 | -0.020 0.144 0.087 | -0.171 0.073 -0.026 | -0.124 -0.197 0.065 | -0.005 -0.003 0.004 | 0.000 0.001 -0.002 |
| Yb1 | 0.053 0.080 -0.093 | 0.438 0.042 0.085 | 0.202 0.092 -0.231 | 0.000 0.000 -0.001 | 0.015 0.000 0.003 |
| Yb2 | 0.006 0.166 0.098 | -0.307 0.081 -0.010 | -0.265 -0.186 0.264 | 0.012 0.001 0.002 | 0.000 0.000 0.000 |

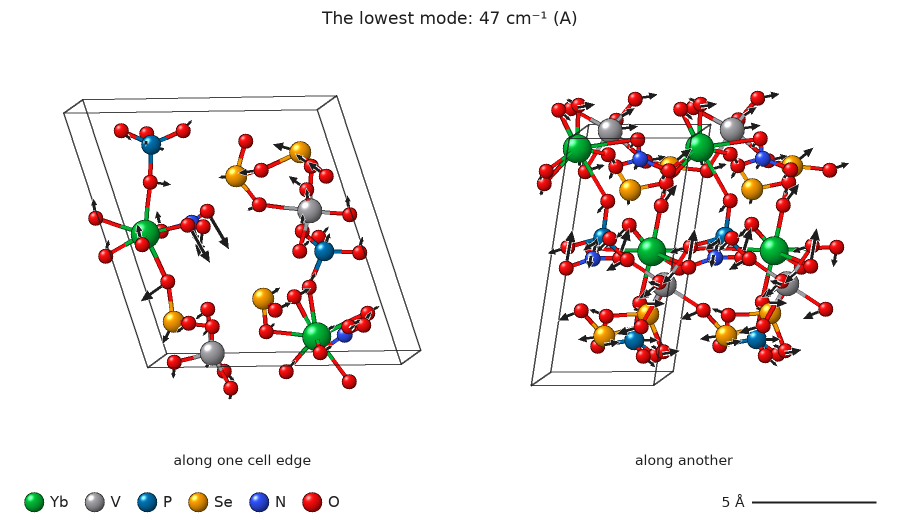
The lowest mode of polymorph F3 of YbVPSe2NO13, at 47 cm⁻¹ (A). Its kinetic energy and motion: O 44%, Se 34%. The arrows give the atoms' displacements, much enlarged and seen along two edges of the cell. Those under 15% of the largest are left out.

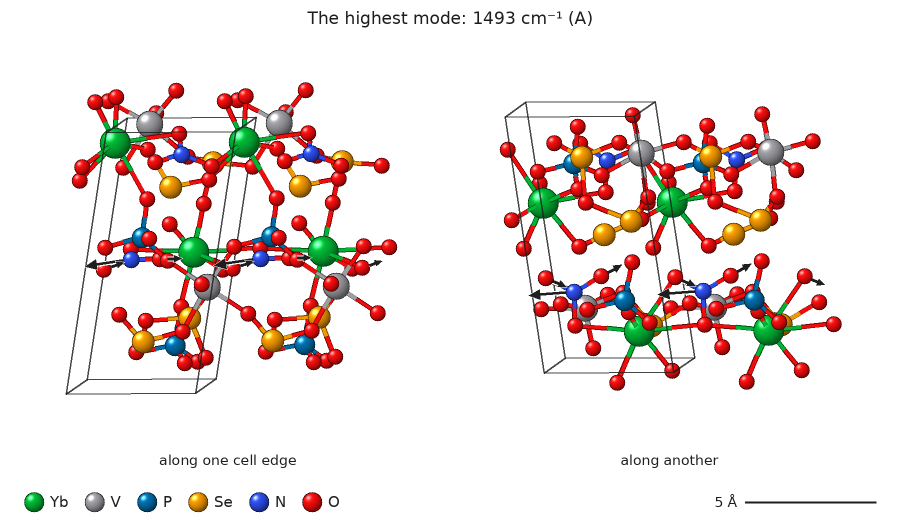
The highest mode of polymorph F3 of YbVPSe2NO13, at 1493 cm⁻¹ (A). Its kinetic energy and motion: N 71%, O 29%; stretches N–O out of phase. The arrows give the atoms' displacements, much enlarged and seen along two edges of the cell. Those under 15% of the largest are left out.

### Convergence and error bars

To test the settings, a mode was frozen in, by 0.03 Å for the atom that moves most, in both senses. The table has its normal coordinate Q in Å √amu, and the returned forces projected on it, in eV/(Å √amu). The frequency is 521.47 times the root of (F₋ − F₊)/2Q.

| Mode | k-mesh | Cutoff (eV) | Q | F₊ | F₋ | cm⁻¹ |
| --- | --- | --- | --- | --- | --- | --- |
| 155 cm⁻¹ (A) | 6×3×3 | 500 | 0.54216 | -0.047772 | 0.048281 | 155.20 |
| 155 cm⁻¹ (A) | 9×5×5 | 500 | 0.54216 | -0.047772 | 0.048281 | 155.21 |
| 155 cm⁻¹ (A) | 6×3×3 | 650 | 0.54216 | -0.047759 | 0.048281 | 155.19 |
| 1493 cm⁻¹ (A) | 6×3×3 | 500 | 0.13295 | -1.085986 | 1.118260 | 1501.39 |
| 1493 cm⁻¹ (A) | 9×5×5 | 500 | 0.13295 | -1.085991 | 1.118264 | 1501.39 |
| 1493 cm⁻¹ (A) | 6×3×3 | 650 | 0.13295 | -1.083083 | 1.114644 | 1499.17 |

So the mode at 155 cm⁻¹ (A) moves by 0.00 for the finer mesh, 0.01 for the higher cutoff, 0.08 for freezing the mode in place of single atoms and 0.40 for the noise in the force constants, which add in quadrature to ±0.5 cm⁻¹.

So the mode at 1493 cm⁻¹ (A) moves by 0.00 for the finer mesh, 2.22 for the higher cutoff, 7.98 for freezing the mode in place of single atoms and 0.31 for the noise in the force constants, which add in quadrature to ±8.3 cm⁻¹.

A frozen mode moves its atoms further than the force constants' step does, so in a stiff bond the change from freezing it is largely that longer step's anharmonicity, and overstates the error.

The error bars are numerical, and rounded up. They leave out the functional's own error, which is usually the larger, and all effects of temperature.

### Against the learned potential

The search for structures calculated the same modes in its learned interatomic potential, which is neither PET-MAD nor PET-OMat, and returned the frequencies in the last column.

| Place | DFT (cm⁻¹) | Potential (cm⁻¹) |
| --- | --- | --- |
| 1 | 47 | 47 |
| 2 | 50 | 50 |
| 3 | 52 | 51 |
| 4 | 63 | 61 |
| 5 | 68 | 67 |
| 6 | 80 | 78 |
| 7 | 81 | 79 |
| 8 | 85 | 81 |
| 9 | 92 | 91 |
| 10 | 99 | 100 |
| 11 | 103 | 102 |
| 12 | 116 | 112 |
| 13 | 122 | 118 |
| 14 | 123 | 123 |
| 15 | 127 | 128 |
| 16 | 133 | 136 |
| 17 | 137 | 141 |
| 18 | 139 | 144 |
| 19 | 144 | 145 |
| 20 | 146 | 151 |
| 21 | 149 | 153 |
| 22 | 152 | 153 |
| 23 | 155 | 156 |
| 24 | 161 | 161 |
| 25 | 162 | 161 |
| 26 | 173 | 174 |
| 27 | 177 | 180 |
| 28 | 178 | 181 |
| 29 | 181 | 183 |
| 30 | 184 | 187 |
| 31 | 196 | 197 |
| 32 | 200 | 199 |
| 33 | 200 | 204 |
| 34 | 205 | 204 |
| 35 | 212 | 213 |
| 36 | 215 | 216 |
| 37 | 223 | 224 |
| 38 | 225 | 227 |
| 39 | 229 | 229 |
| 40 | 230 | 230 |
| 41 | 238 | 237 |
| 42 | 245 | 245 |
| 43 | 251 | 253 |
| 44 | 254 | 258 |
| 45 | 261 | 264 |
| 46 | 271 | 272 |
| 47 | 276 | 275 |
| 48 | 282 | 283 |
| 49 | 288 | 289 |
| 50 | 292 | 292 |
| 51 | 295 | 305 |
| 52 | 308 | 311 |
| 53 | 316 | 321 |
| 54 | 324 | 324 |
| 55 | 337 | 335 |
| 56 | 342 | 345 |
| 57 | 345 | 352 |
| 58 | 356 | 361 |
| 59 | 365 | 371 |
| 60 | 381 | 388 |
| 61 | 387 | 394 |
| 62 | 397 | 405 |
| 63 | 417 | 425 |
| 64 | 427 | 431 |
| 65 | 430 | 438 |
| 66 | 437 | 445 |
| 67 | 444 | 457 |
| 68 | 454 | 465 |
| 69 | 467 | 477 |
| 70 | 468 | 481 |
| 71 | 473 | 485 |
| 72 | 492 | 512 |
| 73 | 537 | 554 |
| 74 | 538 | 557 |
| 75 | 569 | 588 |
| 76 | 579 | 599 |
| 77 | 591 | 606 |
| 78 | 604 | 624 |
| 79 | 613 | 634 |
| 80 | 629 | 643 |
| 81 | 636 | 657 |
| 82 | 691 | 712 |
| 83 | 724 | 728 |
| 84 | 725 | 733 |
| 85 | 754 | 760 |
| 86 | 761 | 767 |
| 87 | 769 | 790 |
| 88 | 772 | 802 |
| 89 | 787 | 814 |
| 90 | 803 | 820 |
| 91 | 805 | 825 |
| 92 | 867 | 891 |
| 93 | 884 | 896 |
| 94 | 900 | 909 |
| 95 | 906 | 921 |
| 96 | 923 | 941 |
| 97 | 944 | 954 |
| 98 | 951 | 964 |
| 99 | 965 | 978 |
| 100 | 1027 | 1020 |
| 101 | 1043 | 1058 |
| 102 | 1057 | 1068 |
| 103 | 1071 | 1075 |
| 104 | 1076 | 1078 |
| 105 | 1108 | 1117 |
| 106 | 1142 | 1149 |
| 107 | 1178 | 1194 |
| 108 | 1369 | 1387 |
| 109 | 1383 | 1404 |
| 110 | 1481 | 1501 |
| 111 | 1493 | 1519 |

Paired in order of frequency, the learned potential's 111 optical modes differ from DFT's by 11 cm⁻¹ in root mean square, and by 29 at most. Above 100 cm⁻¹ the potential is 1.3% higher at the median. Its lowest is 47 cm⁻¹ and its highest 1519. Each method is on its own relaxed cell.

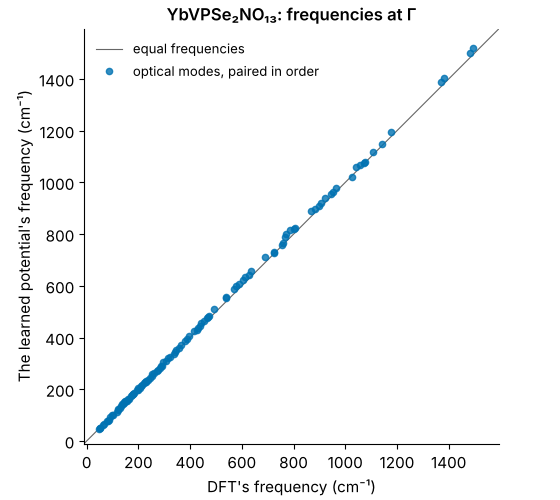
The optical frequencies at Γ of polymorph F3 of YbVPSe2NO13, in the learned potential against DFT, paired in order of frequency and not by symmetry. An imaginary frequency is drawn as negative.

```
Our DFT code, r²SCAN+rVV10+U with spin, the search for a lower electronic state: 38 atoms (P1 at rest), 4×2×2 k-points, 500 eV, 137 s on one NVIDIA H100 GPU
Our DFT code, r²SCAN+rVV10+U with spin, a relaxation of the cell and the atoms: 38 atoms (P1 at rest), 6×3×3 k-points, 500 eV, 5.9 min on one NVIDIA H100 GPU
Our DFT code, r²SCAN+rVV10+U with spin, the forces and stress at rest: 38 atoms (P1 at rest), 6×3×3 k-points, 500 eV, 23 s on one NVIDIA H100 GPU
Our DFT code, r²SCAN+rVV10+U with spin, the forces of a displaced cell: 38 atoms (P1 at rest), 6×3×3 k-points, 500 eV, 27 s (median of 228 runs) on one NVIDIA H100 GPU
Our DFT code, r²SCAN+rVV10+U with spin, the forces of a frozen mode: 38 atoms (P1 at rest), 6×3×3 k-points, 500 eV, 43 s (median of 4 runs) on one NVIDIA H100 GPU
Our DFT code, r²SCAN+rVV10+U with spin, the forces of a frozen mode: 38 atoms (P1 at rest), 9×5×5 k-points, 500 eV, 128 s (median of 4 runs) on one NVIDIA H100 GPU
Our DFT code, r²SCAN+rVV10+U with spin, the forces of a frozen mode: 38 atoms (P1 at rest), 6×3×3 k-points, 650 eV, 57 s (median of 4 runs) on one NVIDIA H100 GPU
```

### Limits

Only Γ was calculated, so these modes say nothing of distortions that enlarge the cell. They are harmonic, at 0 K.

## Permittivity and Born charges: polymorph F3 of YbVPSe2NO13

The state of this polymorph that was run is F3-1.

### The electrons' response

A steady field polarises the electrons while the nuclei stay where they are. Density-functional perturbation theory gives that response, local fields included, here in HSE06 in our DFT code, starting from a mesh of 4×2×2 k-points. The cell is the one that was relaxed for the vibrations, in r²SCAN+rVV10 with a Hubbard U of 3.94 eV on Yb, and the axes are its Cartesian ones. The gap in this run is 3.05 eV.

It printed the following, with the sites numbered from 0 in the order N1, N2, O1, O2, O3, O4, O5, O6, O7, O8, O9, O10, O11, O12, O13, O14, O15, O16, O17, O18, O19, O20, O21, O22, O23, O24, O25, O26, P1, P2, V1, V2, Se1, Se2, Se3, Se4, Yb1, Yb2.

```
  ε∞ (high-frequency dielectric tensor):
        3.640436    -0.094643     0.019006
       -0.094642     3.100598    -0.063467
        0.019009    -0.063456     3.000556
  Born effective charges Z* (e; rows j = field, columns β = displacement):
    site 0:
         3.15133    0.08383   -0.56341
         0.18338    2.54877    0.50383
        -0.27128    0.44844    0.46792
    site 1:
         2.58419   -0.16079    0.31030
        -0.31147    1.73928    0.98386
         0.20355    0.80241    0.98599
    site 2:
        -4.04047    0.86662   -2.52298
         0.47052   -0.78127    0.47595
        -1.16597    0.32343   -1.73873
    site 3:
        -1.95766    0.23607    0.44693
         0.24941   -0.92805   -0.29374
         0.23583   -0.18040   -0.46009
    site 4:
        -3.54640   -0.26324    1.55175
        -0.05593   -0.72304   -0.13921
         1.41496    0.03575   -2.39096
    site 5:
        -2.02923    1.34127    0.56120
         0.86137   -2.03151   -0.59110
        -0.01571    0.21502   -0.54048
    site 6:
        -0.92197    0.63733   -0.02563
         0.77093   -3.07277    0.51598
        -0.24360    0.56645   -0.70555
    site 7:
        -1.38363   -0.38872   -0.16762
        -0.34834   -2.73123   -0.45589
        -0.04806   -0.17593   -1.43262
    site 8:
        -2.88549   -0.58791    1.91328
        -0.54302   -0.83742    0.25746
         0.61153    0.13843   -1.62359
    site 9:
        -1.42250    0.09414    0.05758
         0.08246   -1.85391   -0.19809
        -0.03061   -0.28313   -0.51016
    site 10:
        -1.33781    0.18415    0.28347
         0.04710   -1.25927   -0.17602
         0.57703   -0.05447   -3.73902
    site 11:
        -3.30986   -0.02059   -1.59868
         0.02823   -0.82218   -0.09430
        -1.34066    0.04580   -2.21752
    site 12:
        -0.96992   -0.07314    0.28850
        -0.39499   -1.17230    1.73233
         0.53353    0.82812   -3.58227
    site 13:
        -1.05802   -0.63980    0.38698
        -0.14214   -2.32569    0.56487
         0.30332    1.27172   -1.32231
    site 14:
        -1.81156   -0.40457    0.04805
        -0.50618   -1.15072   -0.16593
         0.01145   -0.08727   -0.45152
    site 15:
        -3.05108   -1.34541    0.91221
        -0.58859   -0.91065    0.31362
         0.80541    0.48585   -1.37836
    site 16:
        -1.51851    0.25092    0.04712
         0.37156   -1.03183   -0.17981
         0.08541   -0.16792   -0.45433
    site 17:
        -3.21416   -1.12120    1.25177
        -0.92681   -1.33137    0.49724
         1.00910    0.65138   -1.77520
    site 18:
        -3.00952    1.16604   -0.84900
         0.86149   -2.15565   -0.28296
        -0.91382    0.09989   -1.57176
    site 19:
        -2.25462   -0.89788    0.78718
        -0.58298   -1.24810    0.40644
         0.33299    0.12924   -1.04468
    site 20:
        -1.26213   -0.14501   -0.19939
        -0.53358   -2.93695   -0.76320
        -0.16117   -0.31462   -1.69455
    site 21:
        -1.66198    0.51277   -0.77531
         0.19745   -1.83364   -0.41608
        -0.54471   -0.08304   -1.54546
    site 22:
        -1.22123   -0.08297   -0.03423
        -0.05751   -1.28352   -0.45249
        -0.03899   -0.37391   -0.82196
    site 23:
        -1.68182    0.72719    0.10165
         0.66514   -2.08045   -0.96996
         0.56017   -1.39838   -3.00054
    site 24:
        -3.54658    1.07477   -1.16142
         0.67157   -1.37665    0.45560
        -1.03159    0.65580   -1.57725
    site 25:
        -1.15247   -0.23023   -0.58199
         0.08256   -1.14066    1.03196
        -0.38026    0.24192   -2.62451
    site 26:
        -0.72600    0.37022    0.19234
         0.43434   -1.91439   -0.29763
         0.15228   -0.62012   -0.65108
    site 27:
        -1.73043    0.02788   -0.29748
         0.01015   -0.89819   -0.22421
        -0.23398   -0.16615   -0.52746
    site 28:
         5.24895   -0.07046    0.13034
         0.02100    3.15167    1.10646
        -0.66551   -0.15990    5.09938
    site 29:
         5.01592   -0.70341    0.15809
         0.55253    4.21614    0.42917
        -0.55686   -0.54317    4.26541
    site 30:
         7.43604    0.61883   -0.72740
        -0.56762    4.14728   -0.59047
         0.96917   -0.36272    4.98698
    site 31:
         6.32682    1.02456   -0.85255
        -0.09362    3.56184   -0.54632
         0.64826    0.29878    4.24545
    site 32:
         4.07860   -0.26649    0.26277
         0.06384    2.58740   -1.37308
        -0.46242   -1.19007    2.86584
    site 33:
         3.07436   -0.00827   -0.01960
        -0.57447    2.73342   -0.89421
         0.04562   -0.45374    3.17360
    site 34:
         4.45648   -1.19678    0.31645
        -0.04503    2.93437    0.15862
        -0.12145   -0.62450    1.96306
    site 35:
         3.35241   -0.34799    0.15814
        -0.39400    3.78151    0.99712
        -0.37874    1.54419    2.51877
    site 36:
         3.70308   -0.12655    0.07927
        -0.08074    4.56071   -0.67616
        -0.25293   -0.60602    4.93329
    site 37:
         4.27687   -0.13520    0.13133
         0.12199    3.86902   -0.64965
         0.35868   -0.93715    3.87629
  Z* charge neutrality: 2.146e-4 e pre-enforcement
```

The principal values of the electronic permittivity ε∞ are 2.969, 3.115 and 3.658, with a mean of 3.247. Their square roots, 1.723, 1.765 and 1.913, are the refractive indices well below the gap and above the vibrations.

The log of the vibrations tells of the spins and the U.

With spin, this code has no perturbation theory for an electric field in r²SCAN, so that is in the hybrid HSE06, without a U, on the same structure and in the same spin order.

### Born charges

A Born charge Z*(αβ) is the dipole along α that appears for each Å that the atom moves along β, which is also the force along β in a field along α. The charges have to sum to zero over the cell. Our DFT code's raw ones missed that by 0.00021 e, which it took off itself. The printed tensors come to the following in e, for one atom of each site:

| Site | Atoms | Mean | Principal values of the symmetric part |
| --- | --- | --- | --- |
| N1 | 1 | 2.056 | 0.30 2.65 3.22 |
| N2 | 1 | 1.770 | 0.34 2.32 2.65 |
| O1 | 1 | -2.187 | -5.20 -0.72 -0.64 |
| O2 | 1 | -1.115 | -2.10 -0.92 -0.33 |
| O3 | 1 | -2.220 | -4.56 -1.40 -0.69 |
| O4 | 1 | -1.534 | -3.17 -0.94 -0.49 |
| O5 | 1 | -1.567 | -3.40 -0.72 -0.59 |
| O6 | 1 | -1.849 | -2.90 -1.37 -1.28 |
| O7 | 1 | -1.782 | -3.78 -0.92 -0.64 |
| O8 | 1 | -1.262 | -1.91 -1.41 -0.47 |
| O9 | 1 | -2.112 | -3.82 -1.35 -1.16 |
| O10 | 1 | -2.117 | -4.33 -1.20 -0.82 |
| O11 | 1 | -1.908 | -4.20 -0.91 -0.61 |
| O12 | 1 | -1.569 | -3.01 -0.97 -0.73 |
| O13 | 1 | -1.138 | -2.04 -0.95 -0.42 |
| O14 | 1 | -1.780 | -3.79 -1.02 -0.53 |
| O15 | 1 | -1.002 | -1.69 -0.91 -0.41 |
| O16 | 1 | -2.107 | -4.30 -1.16 -0.87 |
| O17 | 1 | -2.246 | -3.90 -1.96 -0.88 |
| O18 | 1 | -1.516 | -2.86 -0.87 -0.82 |
| O19 | 1 | -1.965 | -3.21 -1.50 -1.18 |
| O20 | 1 | -1.680 | -2.29 -1.98 -0.77 |
| O21 | 1 | -1.109 | -1.55 -1.20 -0.58 |
| O22 | 1 | -2.254 | -4.01 -1.77 -0.99 |
| O23 | 1 | -2.167 | -4.38 -1.20 -0.91 |
| O24 | 1 | -1.639 | -2.96 -1.22 -0.74 |
| O25 | 1 | -1.097 | -2.19 -0.61 -0.49 |
| O26 | 1 | -1.052 | -1.79 -0.97 -0.40 |
| P1 | 1 | 4.500 | 3.04 4.96 5.50 |
| P2 | 1 | 4.499 | 4.14 4.29 5.07 |
| V1 | 1 | 5.523 | 3.93 5.20 7.44 |
| V2 | 1 | 4.711 | 3.47 4.25 6.41 |
| Se1 | 1 | 3.177 | 1.43 4.02 4.09 |
| Se2 | 1 | 2.994 | 2.18 3.08 3.72 |
| Se3 | 1 | 3.118 | 1.91 2.76 4.69 |
| Se4 | 1 | 3.218 | 1.72 3.25 4.67 |
| Yb1 | 1 | 4.399 | 3.66 4.12 5.41 |
| Yb2 | 1 | 4.007 | 3.06 4.23 4.74 |

The mean Born charges are +1.91 on N (nominally +5), -1.69 on O (nominally -2), +4.50 on P (nominally +5), +5.12 on V (nominally +5), +3.13 on Se (nominally +4) and +4.20 on Yb (nominally +3). A Born charge differs from the ion's own charge because electrons shift along the bonds as their lengths change. The nominal charges are only those assumed for the formula, and needn't be the ions' own.

### The lattice's part

In a slow field the ions move too, along the modes that were calculated for the vibrations at Γ. A mode with the mass-weighted eigenvector e has the dipole p(α) = Σ Z*(αβ) e(β)/√m, summed over the atoms, and adds 4π(e²/4πε₀) p(α) p(β)/(V ω²) to the permittivity, where e²/4πε₀ = 14.400 eV Å.

For the mode that adds most, at 155 cm⁻¹ (A), |p|² is 0.25355 e²/amu, ω² is 0.08868 eV/Å²/amu and V is 514.71 Å³. So it adds 4π × 14.400 × 0.25355/(514.71 × 0.08868) = 1.005 to the trace, or 0.335 to the mean. All the real modes that carry a dipole follow.

| cm⁻¹ | Symmetry | Dipole p (e/√amu) | Δε xx | yy | zz | yz | xz | xy | Mean |
| --- | --- | --- | --- | --- | --- | --- | --- | --- | --- |
| 46.8 | A | -0.0381 0.0513 0.0593 | 0.063 | 0.115 | 0.154 | 0.133 | -0.099 | -0.085 | 0.111 |
| 50.2 | A | 0.0356 -0.0692 0.0204 | 0.048 | 0.182 | 0.016 | -0.054 | 0.028 | -0.094 | 0.082 |
| 52.2 | A | -0.0130 0.0455 0.0135 | 0.006 | 0.072 | 0.006 | 0.022 | -0.006 | -0.021 | 0.028 |
| 63.0 | A | 0.0299 -0.1139 -0.0910 | 0.022 | 0.312 | 0.199 | 0.249 | -0.066 | -0.082 | 0.178 |
| 68.2 | A | 0.0373 -0.1119 -0.0990 | 0.029 | 0.258 | 0.202 | 0.228 | -0.076 | -0.086 | 0.163 |
| 79.9 | A | -0.0151 -0.0241 -0.0449 | 0.003 | 0.009 | 0.030 | 0.016 | 0.010 | 0.005 | 0.014 |
| 80.8 | A | 0.0935 -0.0289 -0.0044 | 0.128 | 0.012 | 0.000 | 0.002 | -0.006 | -0.040 | 0.047 |
| 84.5 | A | 0.1336 0.0307 0.0832 | 0.239 | 0.013 | 0.093 | 0.034 | 0.149 | 0.055 | 0.115 |
| 92.1 | A | -0.0386 0.0915 -0.0246 | 0.017 | 0.094 | 0.007 | -0.025 | 0.011 | -0.040 | 0.039 |
| 98.6 | A | -0.1459 0.0933 0.0752 | 0.209 | 0.086 | 0.056 | 0.069 | -0.108 | -0.134 | 0.117 |
| 103.2 | A | -0.0345 -0.0352 0.0477 | 0.011 | 0.011 | 0.020 | -0.015 | -0.015 | 0.011 | 0.014 |
| 115.7 | A | -0.0571 -0.1013 -0.0084 | 0.023 | 0.073 | 0.001 | 0.006 | 0.003 | 0.041 | 0.032 |
| 122.1 | A | -0.1308 0.0813 0.1130 | 0.110 | 0.042 | 0.082 | 0.059 | -0.095 | -0.068 | 0.078 |
| 122.6 | A | 0.0202 -0.0320 -0.0401 | 0.003 | 0.007 | 0.010 | 0.008 | -0.005 | -0.004 | 0.006 |
| 127.1 | A | -0.1626 0.1505 0.0510 | 0.157 | 0.134 | 0.015 | 0.045 | -0.049 | -0.145 | 0.102 |
| 132.6 | A | 0.0613 -0.2462 0.0779 | 0.020 | 0.329 | 0.033 | -0.104 | 0.026 | -0.082 | 0.128 |
| 136.7 | A | -0.0857 -0.1174 0.0575 | 0.038 | 0.071 | 0.017 | -0.035 | -0.025 | 0.051 | 0.042 |
| 139.5 | A | 0.0223 -0.1056 -0.0656 | 0.002 | 0.055 | 0.021 | 0.034 | -0.007 | -0.012 | 0.026 |
| 144.0 | A | -0.0805 0.0897 -0.0743 | 0.030 | 0.037 | 0.025 | -0.031 | 0.028 | -0.033 | 0.031 |
| 145.9 | A | -0.2578 0.0964 -0.2269 | 0.298 | 0.042 | 0.231 | -0.098 | 0.263 | -0.112 | 0.190 |
| 149.3 | A | 0.0541 0.0340 0.2998 | 0.013 | 0.005 | 0.386 | 0.044 | 0.070 | 0.008 | 0.134 |
| 152.2 | A | 0.1717 -0.0077 0.0785 | 0.122 | 0.000 | 0.025 | -0.002 | 0.056 | -0.005 | 0.049 |
| 155.3 | A | -0.4333 -0.2066 0.1519 | 0.744 | 0.169 | 0.091 | -0.124 | -0.261 | 0.355 | 0.335 |
| 161.3 | A | 0.0975 -0.1832 -0.0811 | 0.035 | 0.123 | 0.024 | 0.055 | -0.029 | -0.066 | 0.061 |
| 162.0 | A | -0.0187 0.0296 -0.0222 | 0.001 | 0.003 | 0.002 | -0.002 | 0.002 | -0.002 | 0.002 |
| 172.7 | A | -0.2038 0.1277 -0.1940 | 0.133 | 0.052 | 0.121 | -0.079 | 0.127 | -0.083 | 0.102 |
| 176.5 | A | -0.2464 0.1001 -0.1105 | 0.186 | 0.031 | 0.037 | -0.034 | 0.084 | -0.076 | 0.085 |
| 177.6 | A | 0.0753 0.1023 0.0302 | 0.017 | 0.032 | 0.003 | 0.009 | 0.007 | 0.023 | 0.017 |
| 180.9 | A | 0.1661 0.0390 0.1131 | 0.081 | 0.004 | 0.037 | 0.013 | 0.055 | 0.019 | 0.041 |
| 184.2 | A | 0.1886 -0.3119 0.0825 | 0.100 | 0.274 | 0.019 | -0.073 | 0.044 | -0.166 | 0.131 |
| 196.3 | A | 0.0599 0.0426 -0.2065 | 0.009 | 0.005 | 0.106 | -0.022 | -0.031 | 0.006 | 0.040 |
| 199.6 | A | -0.0180 0.0650 -0.3114 | 0.001 | 0.010 | 0.233 | -0.049 | 0.013 | -0.003 | 0.081 |
| 200.3 | A | 0.1896 -0.1659 -0.0863 | 0.086 | 0.066 | 0.018 | 0.034 | -0.039 | -0.075 | 0.056 |
| 204.7 | A | 0.1621 0.0040 -0.0147 | 0.060 | 0.000 | 0.000 | 0.000 | -0.005 | 0.001 | 0.020 |
| 211.8 | A | 0.1054 -0.0220 0.1564 | 0.024 | 0.001 | 0.052 | -0.007 | 0.035 | -0.005 | 0.026 |
| 214.8 | A | -0.0802 -0.1022 -0.0463 | 0.013 | 0.022 | 0.004 | 0.010 | 0.008 | 0.017 | 0.013 |
| 223.4 | A | 0.2790 0.1135 -0.1393 | 0.149 | 0.025 | 0.037 | -0.030 | -0.074 | 0.061 | 0.070 |
| 225.2 | A | 0.0217 -0.0385 0.1563 | 0.001 | 0.003 | 0.046 | -0.011 | 0.006 | -0.002 | 0.017 |
| 228.5 | A | 0.1733 -0.1006 0.1912 | 0.055 | 0.019 | 0.067 | -0.035 | 0.061 | -0.032 | 0.047 |
| 229.6 | A | -0.0198 0.1498 0.1130 | 0.001 | 0.041 | 0.023 | 0.031 | -0.004 | -0.005 | 0.022 |
| 238.4 | A | -0.4819 -0.1115 0.2033 | 0.391 | 0.021 | 0.070 | -0.038 | -0.165 | 0.090 | 0.160 |
| 245.1 | A | 0.0448 0.0085 -0.0927 | 0.003 | 0.000 | 0.014 | -0.001 | -0.007 | 0.001 | 0.006 |
| 251.1 | A | -0.2317 0.0006 0.1090 | 0.081 | 0.000 | 0.018 | 0.000 | -0.038 | 0.000 | 0.033 |
| 254.4 | A | 0.7380 0.1692 -0.0898 | 0.805 | 0.042 | 0.012 | -0.022 | -0.098 | 0.184 | 0.286 |
| 260.7 | A | -0.0491 -0.2201 -0.4724 | 0.003 | 0.068 | 0.314 | 0.146 | 0.033 | 0.015 | 0.129 |
| 270.8 | A | -0.3352 -0.0008 0.3617 | 0.147 | 0.000 | 0.171 | 0.000 | -0.158 | 0.000 | 0.106 |
| 275.6 | A | 0.6432 -0.0342 -0.0841 | 0.521 | 0.001 | 0.009 | 0.004 | -0.068 | -0.028 | 0.177 |
| 282.0 | A | -0.2127 0.0365 0.3303 | 0.054 | 0.002 | 0.131 | 0.014 | -0.084 | -0.009 | 0.062 |
| 288.0 | A | 0.6239 -0.3881 -0.0600 | 0.449 | 0.174 | 0.004 | 0.027 | -0.043 | -0.279 | 0.209 |
| 292.2 | A | 0.6541 -0.1393 0.0245 | 0.479 | 0.022 | 0.001 | -0.004 | 0.018 | -0.102 | 0.167 |
| 295.2 | A | -0.0167 -0.2609 -0.3238 | 0.000 | 0.075 | 0.115 | 0.093 | 0.006 | 0.005 | 0.063 |
| 307.9 | A | -0.6727 -0.2378 -0.3335 | 0.457 | 0.057 | 0.112 | 0.080 | 0.226 | 0.161 | 0.209 |
| 316.4 | A | 0.4888 -0.1366 0.0939 | 0.228 | 0.018 | 0.008 | -0.012 | 0.044 | -0.064 | 0.085 |
| 323.9 | A | -0.5207 -0.0032 -0.0108 | 0.247 | 0.000 | 0.000 | 0.000 | 0.005 | 0.002 | 0.082 |
| 336.8 | A | -0.4971 -0.1068 0.2888 | 0.208 | 0.010 | 0.070 | -0.026 | -0.121 | 0.045 | 0.096 |
| 341.9 | A | 0.0119 0.2796 0.0581 | 0.000 | 0.064 | 0.003 | 0.013 | 0.001 | 0.003 | 0.022 |
| 344.6 | A | 0.8774 -0.0907 -0.1479 | 0.620 | 0.007 | 0.018 | 0.011 | -0.104 | -0.064 | 0.215 |
| 356.1 | A | -0.1138 0.1693 -0.0802 | 0.010 | 0.022 | 0.005 | -0.010 | 0.007 | -0.015 | 0.012 |
| 365.1 | A | 0.0355 0.1670 -0.1937 | 0.001 | 0.020 | 0.027 | -0.023 | -0.005 | 0.004 | 0.016 |
| 381.5 | A | -0.2723 -0.1071 0.5424 | 0.049 | 0.008 | 0.193 | -0.038 | -0.097 | 0.019 | 0.083 |
| 387.1 | A | -0.5015 0.0447 -0.0668 | 0.160 | 0.001 | 0.003 | -0.002 | 0.021 | -0.014 | 0.055 |
| 397.1 | A | -0.2820 0.1647 -0.0197 | 0.048 | 0.016 | 0.000 | -0.002 | 0.003 | -0.028 | 0.022 |
| 416.6 | A | 0.0686 -0.2967 0.4448 | 0.003 | 0.049 | 0.109 | -0.073 | 0.017 | -0.011 | 0.053 |
| 426.8 | A | -0.0054 -0.2113 -0.3521 | 0.000 | 0.023 | 0.065 | 0.039 | 0.001 | 0.001 | 0.030 |
| 429.8 | A | 0.5974 0.0840 0.1801 | 0.185 | 0.004 | 0.017 | 0.008 | 0.056 | 0.026 | 0.068 |
| 436.6 | A | 0.1683 -0.4128 0.1283 | 0.014 | 0.085 | 0.008 | -0.027 | 0.011 | -0.035 | 0.036 |
| 443.7 | A | -0.0153 0.4970 -0.1308 | 0.000 | 0.120 | 0.008 | -0.032 | 0.001 | -0.004 | 0.043 |
| 453.9 | A | -0.7091 0.3562 -0.2000 | 0.233 | 0.059 | 0.019 | -0.033 | 0.066 | -0.117 | 0.104 |
| 467.2 | A | 0.1011 0.0709 -0.0933 | 0.004 | 0.002 | 0.004 | -0.003 | -0.004 | 0.003 | 0.003 |
| 467.6 | A | -0.5692 0.4189 -0.0724 | 0.142 | 0.077 | 0.002 | -0.013 | 0.018 | -0.104 | 0.074 |
| 472.5 | A | -0.5825 -0.0978 0.1359 | 0.145 | 0.004 | 0.008 | -0.006 | -0.034 | 0.024 | 0.052 |
| 492.2 | A | -0.1483 -0.0959 0.2991 | 0.009 | 0.004 | 0.035 | -0.011 | -0.018 | 0.006 | 0.016 |
| 537.0 | A | -0.1559 0.0137 -0.3612 | 0.008 | 0.000 | 0.043 | -0.002 | 0.019 | -0.001 | 0.017 |
| 537.9 | A | 0.0081 0.1337 0.1627 | 0.000 | 0.006 | 0.009 | 0.007 | 0.000 | 0.000 | 0.005 |
| 569.0 | A | 0.0700 0.0875 0.3113 | 0.001 | 0.002 | 0.029 | 0.008 | 0.006 | 0.002 | 0.011 |
| 579.1 | A | -0.2331 0.5349 0.0342 | 0.015 | 0.082 | 0.000 | 0.005 | -0.002 | -0.036 | 0.032 |
| 591.0 | A | -0.1623 0.1243 0.0981 | 0.007 | 0.004 | 0.003 | 0.003 | -0.004 | -0.006 | 0.005 |
| 603.9 | A | -0.5231 -0.0935 -0.6324 | 0.072 | 0.002 | 0.105 | 0.015 | 0.087 | 0.013 | 0.060 |
| 612.6 | A | 0.7084 -0.3484 0.1878 | 0.128 | 0.031 | 0.009 | -0.017 | 0.034 | -0.063 | 0.056 |
| 629.2 | A | 0.3684 0.5066 -0.1065 | 0.033 | 0.062 | 0.003 | -0.013 | -0.009 | 0.045 | 0.032 |
| 636.5 | A | 0.1978 -0.1113 -0.1552 | 0.009 | 0.003 | 0.006 | 0.004 | -0.007 | -0.005 | 0.006 |
| 690.8 | A | 1.0843 -0.0101 0.2773 | 0.236 | 0.000 | 0.015 | -0.001 | 0.060 | -0.002 | 0.084 |
| 724.2 | A | -0.0259 -0.0735 -0.0771 | 0.000 | 0.001 | 0.001 | 0.001 | 0.000 | 0.000 | 0.001 |
| 724.6 | A | -0.0125 -0.0163 0.0344 | 0.000 | 0.000 | 0.000 | 0.000 | 0.000 | 0.000 | 0.000 |
| 754.3 | A | -0.1870 0.0604 -0.1502 | 0.006 | 0.001 | 0.004 | -0.002 | 0.005 | -0.002 | 0.003 |
| 760.8 | A | -0.1389 0.0433 -0.0346 | 0.003 | 0.000 | 0.000 | 0.000 | 0.001 | -0.001 | 0.001 |
| 768.9 | A | 0.4962 0.2368 0.6125 | 0.040 | 0.009 | 0.061 | 0.023 | 0.049 | 0.019 | 0.037 |
| 772.1 | A | -0.4134 -0.6537 1.1034 | 0.027 | 0.069 | 0.195 | -0.116 | -0.073 | 0.043 | 0.097 |
| 787.3 | A | 0.0225 -0.3342 0.4132 | 0.000 | 0.017 | 0.026 | -0.021 | 0.001 | -0.001 | 0.015 |
| 803.3 | A | 0.0790 -0.0594 0.1350 | 0.001 | 0.001 | 0.003 | -0.001 | 0.002 | -0.001 | 0.001 |
| 804.5 | A | 0.0346 0.0411 -0.1100 | 0.000 | 0.000 | 0.002 | -0.001 | -0.001 | 0.000 | 0.001 |
| 867.5 | A | 0.0124 -0.5564 -0.2987 | 0.000 | 0.039 | 0.011 | 0.021 | 0.000 | -0.001 | 0.017 |
| 883.7 | A | -0.1935 -0.6384 0.9575 | 0.005 | 0.050 | 0.112 | -0.075 | -0.023 | 0.015 | 0.056 |
| 900.0 | A | -1.4276 0.3268 -0.2267 | 0.241 | 0.013 | 0.006 | -0.009 | 0.038 | -0.055 | 0.086 |
| 906.1 | A | 0.0433 -0.4044 -0.1850 | 0.000 | 0.019 | 0.004 | 0.009 | -0.001 | -0.002 | 0.008 |
| 923.4 | A | -0.4511 -0.5917 0.4674 | 0.023 | 0.039 | 0.024 | -0.031 | -0.024 | 0.030 | 0.029 |
| 943.6 | A | 0.4223 -0.4163 -0.8905 | 0.019 | 0.019 | 0.085 | 0.040 | -0.040 | -0.019 | 0.041 |
| 951.4 | A | 0.9908 0.2447 0.4259 | 0.104 | 0.006 | 0.019 | 0.011 | 0.045 | 0.026 | 0.043 |
| 964.6 | A | 0.7747 -0.2071 -0.1141 | 0.062 | 0.004 | 0.001 | 0.002 | -0.009 | -0.016 | 0.022 |
| 1026.8 | A | 0.0555 -0.8087 0.2719 | 0.000 | 0.059 | 0.007 | -0.020 | 0.001 | -0.004 | 0.022 |
| 1043.0 | A | 0.3113 -0.4892 -0.6320 | 0.009 | 0.021 | 0.035 | 0.027 | -0.017 | -0.013 | 0.022 |
| 1056.9 | A | -0.1386 -0.0221 0.6492 | 0.002 | 0.000 | 0.036 | -0.001 | -0.008 | 0.000 | 0.013 |
| 1070.9 | A | 0.0597 -0.1067 -0.0876 | 0.000 | 0.001 | 0.001 | 0.001 | 0.000 | -0.001 | 0.001 |
| 1076.3 | A | 0.0373 0.1857 -0.0127 | 0.000 | 0.003 | 0.000 | 0.000 | 0.000 | 0.001 | 0.001 |
| 1108.4 | A | 0.2822 0.5677 -0.3530 | 0.006 | 0.025 | 0.010 | -0.016 | -0.008 | 0.012 | 0.014 |
| 1142.3 | A | 0.1832 0.9687 0.7131 | 0.002 | 0.069 | 0.037 | 0.051 | 0.010 | 0.013 | 0.036 |
| 1178.1 | A | -0.2123 -0.5886 0.5840 | 0.003 | 0.024 | 0.023 | -0.024 | -0.009 | 0.009 | 0.017 |
| 1368.9 | A | 0.3292 0.7927 0.4356 | 0.006 | 0.032 | 0.010 | 0.018 | 0.007 | 0.013 | 0.016 |
| 1383.4 | A | -0.2406 0.5547 0.0934 | 0.003 | 0.015 | 0.000 | 0.003 | -0.001 | -0.007 | 0.006 |
| 1480.9 | A | -0.8161 0.3543 0.0791 | 0.029 | 0.005 | 0.000 | 0.001 | -0.003 | -0.013 | 0.012 |
| 1493.4 | A | -1.0849 -0.1231 0.1034 | 0.050 | 0.001 | 0.000 | -0.001 | -0.005 | 0.006 | 0.017 |

With ε∞, the static permittivity is:

```
13.772  -1.281  -0.289
-1.281   7.726   0.167
-0.289   0.167   8.061
```

Its principal values are 7.45, 8.06 and 14.05, with a mean of 9.85, of which the lattice gives 67%. It is the value at fixed cell shape, harmonic and at 0 K.

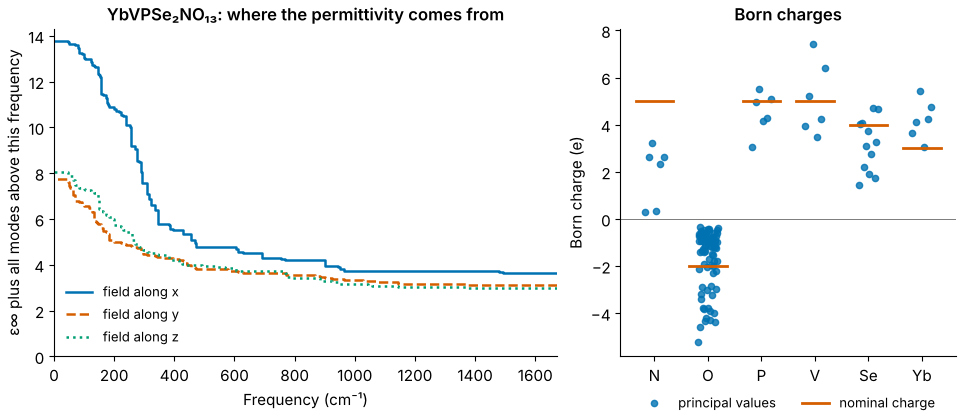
Left: the diagonal entries of the permittivity of polymorph F3 of YbVPSe2NO13, as ε∞ plus what each real polar mode adds, summed from the highest mode down, so that they reach the static values at zero frequency. Right: the three principal values of the Born charge of each site, by element.

### Longitudinal modes

A long longitudinal wave of polarisation carries its own field, which stiffens it. For a wave along the unit vector q, the dynamical matrix gains 4π(e²/4πε₀) (q·p)(q·p)′/(V q·ε∞·q) between any two polar modes. The table has the polar modes' frequencies in cm⁻¹, in order, without that field and for waves along each axis. A row needn't be one mode throughout, since the field mixes them.

| No field | q along x | q along y | q along z |
| --- | --- | --- | --- |
| 46.8 | 46.9 | 47.0 | 47.2 |
| 50.2 | 50.2 | 50.7 | 50.2 |
| 52.2 | 52.2 | 52.5 | 52.3 |
| 63.0 | 63.1 | 64.1 | 63.7 |
| 68.2 | 68.2 | 69.7 | 69.1 |
| 79.9 | 79.9 | 79.9 | 80.0 |
| 80.8 | 81.1 | 80.9 | 80.8 |
| 84.5 | 85.2 | 84.6 | 85.1 |
| 92.1 | 92.1 | 92.6 | 92.1 |
| 98.6 | 99.3 | 99.2 | 98.9 |
| 103.2 | 103.3 | 103.3 | 103.4 |
| 115.7 | 115.8 | 116.2 | 115.7 |
| 122.1 | 122.4 | 122.3 | 122.4 |
| 122.6 | 122.6 | 122.6 | 122.8 |
| 127.1 | 127.7 | 127.8 | 127.2 |
| 132.6 | 132.7 | 134.9 | 132.8 |
| 136.7 | 136.8 | 137.7 | 136.8 |
| 139.5 | 139.5 | 140.4 | 139.6 |
| 144.0 | 144.0 | 144.4 | 144.1 |
| 145.9 | 146.9 | 146.6 | 146.8 |
| 149.3 | 149.3 | 149.3 | 151.8 |
| 152.2 | 152.5 | 152.2 | 153.3 |
| 155.3 | 159.3 | 157.1 | 157.4 |
| 161.3 | 161.8 | 161.9 | 161.7 |
| 162.0 | 162.0 | 163.6 | 162.1 |
| 172.7 | 173.4 | 173.4 | 174.0 |
| 176.5 | 177.4 | 176.8 | 177.1 |
| 177.6 | 178.1 | 178.1 | 177.7 |
| 180.9 | 181.5 | 180.9 | 181.4 |
| 184.2 | 185.3 | 189.9 | 184.5 |
| 196.3 | 196.4 | 196.4 | 197.0 |
| 199.6 | 199.7 | 199.7 | 200.2 |
| 200.3 | 200.9 | 202.5 | 204.0 |
| 204.7 | 205.1 | 204.7 | 204.7 |
| 211.8 | 212.0 | 211.9 | 212.9 |
| 214.8 | 214.9 | 215.3 | 214.9 |
| 223.4 | 224.2 | 223.9 | 223.8 |
| 225.2 | 225.2 | 225.2 | 225.8 |
| 228.5 | 228.9 | 228.7 | 229.2 |
| 229.6 | 229.7 | 231.0 | 230.8 |
| 238.4 | 240.6 | 239.0 | 239.8 |
| 245.1 | 245.1 | 245.1 | 245.3 |
| 251.1 | 251.4 | 251.1 | 251.4 |
| 254.4 | 259.9 | 255.2 | 254.5 |
| 260.7 | 260.8 | 262.6 | 265.0 |
| 270.8 | 271.4 | 270.8 | 274.6 |
| 275.6 | 279.2 | 275.6 | 276.3 |
| 282.0 | 282.5 | 282.0 | 286.4 |
| 288.0 | 289.9 | 290.8 | 288.3 |
| 292.2 | 295.2 | 292.9 | 292.2 |
| 295.2 | 299.6 | 299.3 | 299.7 |
| 307.9 | 312.8 | 310.7 | 313.8 |
| 316.4 | 320.1 | 317.5 | 317.6 |
| 323.9 | 329.8 | 323.9 | 323.9 |
| 336.8 | 339.1 | 337.1 | 339.7 |
| 341.9 | 341.9 | 343.9 | 342.1 |
| 344.6 | 356.0 | 345.6 | 345.8 |
| 356.1 | 365.0 | 357.2 | 356.3 |
| 365.1 | 372.5 | 366.1 | 366.0 |
| 381.5 | 382.8 | 381.8 | 386.9 |
| 387.1 | 394.5 | 387.1 | 390.8 |
| 397.1 | 405.9 | 397.7 | 397.1 |
| 416.6 | 416.7 | 418.1 | 420.8 |
| 426.8 | 426.8 | 427.5 | 429.1 |
| 429.8 | 435.3 | 430.0 | 434.2 |
| 436.6 | 438.8 | 438.6 | 438.4 |
| 443.7 | 443.7 | 448.9 | 444.8 |
| 453.9 | 460.7 | 458.8 | 455.9 |
| 467.2 | 467.2 | 467.2 | 467.4 |
| 467.6 | 470.3 | 472.2 | 467.9 |
| 472.5 | 491.5 | 478.6 | 473.3 |
| 492.2 | 511.8 | 492.7 | 495.0 |
| 537.0 | 537.9 | 537.0 | 537.7 |
| 537.9 | 538.1 | 538.3 | 540.9 |
| 569.0 | 569.1 | 569.1 | 571.1 |
| 579.1 | 580.0 | 584.9 | 579.1 |
| 591.0 | 591.3 | 591.6 | 591.1 |
| 603.9 | 606.2 | 604.0 | 610.5 |
| 612.6 | 622.5 | 615.0 | 615.7 |
| 629.2 | 633.7 | 635.2 | 629.6 |
| 636.5 | 639.4 | 638.3 | 637.2 |
| 690.8 | 716.5 | 690.8 | 692.1 |
| 724.2 | 724.2 | 724.3 | 724.3 |
| 724.6 | 724.6 | 724.6 | 724.7 |
| 754.3 | 754.9 | 754.4 | 754.5 |
| 760.8 | 761.0 | 760.8 | 760.8 |
| 768.9 | 770.6 | 769.1 | 769.6 |
| 772.1 | 780.2 | 778.6 | 784.6 |
| 787.3 | 787.3 | 790.3 | 799.7 |
| 803.3 | 803.5 | 803.4 | 804.0 |
| 804.5 | 804.6 | 804.6 | 806.7 |
| 867.5 | 867.5 | 870.5 | 868.3 |
| 883.7 | 883.9 | 889.1 | 895.5 |
| 900.0 | 906.1 | 901.3 | 901.8 |
| 906.1 | 917.1 | 909.0 | 907.1 |
| 923.4 | 928.4 | 929.6 | 926.4 |
| 943.6 | 944.7 | 946.9 | 949.7 |
| 951.4 | 959.7 | 953.4 | 963.8 |
| 964.6 | 1006.7 | 965.6 | 970.7 |
| 1026.8 | 1026.9 | 1034.1 | 1027.8 |
| 1043.0 | 1046.7 | 1049.1 | 1047.7 |
| 1056.9 | 1057.8 | 1057.0 | 1068.8 |
| 1070.9 | 1071.1 | 1071.1 | 1072.0 |
| 1076.3 | 1076.4 | 1076.9 | 1076.3 |
| 1108.4 | 1110.3 | 1112.3 | 1110.9 |
| 1142.3 | 1143.0 | 1156.7 | 1152.3 |
| 1178.1 | 1178.9 | 1187.6 | 1187.9 |
| 1368.9 | 1370.1 | 1374.9 | 1371.9 |
| 1383.4 | 1384.1 | 1390.7 | 1383.6 |
| 1480.9 | 1484.1 | 1482.7 | 1481.0 |
| 1493.4 | 1510.9 | 1493.6 | 1493.6 |

The Lyddane–Sachs–Teller relation checks the bookkeeping: the product of the squared frequencies with the field, over that without it, has to equal ε(0)/ε∞ along q. Along x the product is 3.783, and 13.772/3.640 = 3.783. Along y the product is 2.492, and 7.726/3.101 = 2.492. Along z the product is 2.686, and 8.061/3.001 = 2.686.

Over all directions the highest polar vibration reaches 1511 cm⁻¹, against 1493 without the field.

### Error bars

The response was calculated again on the same structure on a mesh of 3×2×2, to see how much rests on the k-points. That run printed:

```
  ε∞ (high-frequency dielectric tensor):
        3.617892    -0.093748     0.019282
       -0.093747     3.099680    -0.063334
        0.019285    -0.063323     2.999409
  Born effective charges Z* (e; rows j = field, columns β = displacement):
    site 0:
         3.15114    0.08430   -0.56347
         0.18344    2.54829    0.50376
        -0.27119    0.44844    0.46793
    site 1:
         2.58477   -0.16128    0.31000
        -0.31150    1.73926    0.98387
         0.20343    0.80259    0.98603
    site 2:
        -4.04283    0.86795   -2.52641
         0.47187   -0.78201    0.47706
        -1.16865    0.32379   -1.74254
    site 3:
        -1.95754    0.23567    0.44667
         0.24928   -0.92809   -0.29372
         0.23582   -0.18033   -0.46010
    site 4:
        -3.54731   -0.26365    1.55238
        -0.05580   -0.72348   -0.13804
         1.41643    0.03436   -2.39123
    site 5:
        -2.03148    1.34210    0.56038
         0.86216   -2.03248   -0.59101
        -0.01557    0.21481   -0.54098
    site 6:
        -0.92172    0.63691   -0.02607
         0.77084   -3.07195    0.51539
        -0.24319    0.56617   -0.70581
    site 7:
        -1.38385   -0.38905   -0.16729
        -0.34838   -2.73149   -0.45601
        -0.04816   -0.17626   -1.43269
    site 8:
        -2.88730   -0.58798    1.91228
        -0.54210   -0.83752    0.25792
         0.61092    0.13744   -1.62409
    site 9:
        -1.42224    0.09362    0.05758
         0.08238   -1.85334   -0.19825
        -0.03060   -0.28318   -0.51026
    site 10:
        -1.33781    0.18393    0.28320
         0.04710   -1.25913   -0.17602
         0.57691   -0.05454   -3.73898
    site 11:
        -3.30949   -0.02021   -1.59849
         0.02746   -0.82225   -0.09469
        -1.34354    0.04613   -2.22032
    site 12:
        -0.97028   -0.07313    0.28897
        -0.39492   -1.17223    1.73204
         0.53341    0.82795   -3.58188
    site 13:
        -1.05783   -0.63831    0.38681
        -0.14234   -2.32696    0.56502
         0.30357    1.27230   -1.32277
    site 14:
        -1.81151   -0.40451    0.04807
        -0.50607   -1.15063   -0.16588
         0.01136   -0.08734   -0.45150
    site 15:
        -3.05157   -1.34609    0.91145
        -0.58978   -0.91123    0.31413
         0.80531    0.48485   -1.37787
    site 16:
        -1.51869    0.25091    0.04708
         0.37159   -1.03187   -0.17982
         0.08542   -0.16799   -0.45438
    site 17:
        -3.21465   -1.12122    1.25113
        -0.92768   -1.33130    0.49725
         1.01007    0.65141   -1.77546
    site 18:
        -3.00968    1.16748   -0.84960
         0.86156   -2.15524   -0.28271
        -0.91525    0.10079   -1.57332
    site 19:
        -2.25590   -0.89820    0.78785
        -0.58289   -1.24811    0.40633
         0.33322    0.12945   -1.04473
    site 20:
        -1.26212   -0.14514   -0.19916
        -0.53369   -2.93695   -0.76312
        -0.16118   -0.31484   -1.69468
    site 21:
        -1.66191    0.51276   -0.77551
         0.19749   -1.83362   -0.41601
        -0.54476   -0.08284   -1.54546
    site 22:
        -1.22102   -0.08272   -0.03413
        -0.05746   -1.28340   -0.45263
        -0.03902   -0.37410   -0.82200
    site 23:
        -1.68219    0.72795    0.10229
         0.66523   -2.08069   -0.96998
         0.55988   -1.39833   -2.99975
    site 24:
        -3.54704    1.07591   -1.16210
         0.67209   -1.37666    0.45576
        -1.03251    0.65662   -1.57875
    site 25:
        -1.15198   -0.22880   -0.58109
         0.08274   -1.14057    1.03187
        -0.38046    0.24157   -2.62483
    site 26:
        -0.72548    0.36990    0.19208
         0.43432   -1.91380   -0.29741
         0.15235   -0.61935   -0.65096
    site 27:
        -1.73056    0.02800   -0.29719
         0.01010   -0.89814   -0.22422
        -0.23388   -0.16621   -0.52743
    site 28:
         5.25019   -0.07030    0.12781
         0.02096    3.15232    1.10613
        -0.66465   -0.15893    5.09828
    site 29:
         5.01597   -0.70274    0.15827
         0.55265    4.21567    0.42918
        -0.55671   -0.54322    4.26563
    site 30:
         7.43851    0.61702   -0.72223
        -0.56827    4.14825   -0.59076
         0.97096   -0.36161    4.99472
    site 31:
         6.32776    1.02242   -0.84868
        -0.09220    3.56173   -0.54785
         0.64888    0.29735    4.24844
    site 32:
         4.07884   -0.26597    0.26169
         0.06396    2.58751   -1.37260
        -0.46160   -1.18953    2.86555
    site 33:
         3.07561   -0.01079   -0.02012
        -0.57500    2.73476   -0.89488
         0.04550   -0.45387    3.17452
    site 34:
         4.45799   -1.19773    0.31797
        -0.04646    2.93486    0.15745
        -0.11945   -0.62426    1.96419
    site 35:
         3.35399   -0.34822    0.15701
        -0.39421    3.78162    0.99714
        -0.37872    1.54323    2.51855
    site 36:
         3.70271   -0.12545    0.07946
        -0.08049    4.56015   -0.67559
        -0.25296   -0.60584    4.93300
    site 37:
         4.27651   -0.13535    0.13111
         0.12201    3.86874   -0.64912
         0.35861   -0.93669    3.87593
  Z* charge neutrality: 1.464e-4 e pre-enforcement
```

Its mean ε∞ is 3.2390, and its Born charges differ from the first run's by at most 0.008 e. Our DFT code warns that this run's mesh is coarse for a field.

The mean of ε∞ is 3.25 ± 0.01. Worked out again, it changes by 0.008 with the field's response from the other k-mesh.

The mean static permittivity is 9.85 ± 0.05. Worked out again, it changes by 0.040 with every frequency raised by 0.05%, as the tests moved the first frozen mode, with its noise added in quadrature; by 0.007 with the field's response from the other k-mesh. In quadrature those give 0.040.

The error bars are numerical, and rounded up. They leave out the functional's own error, which is usually the larger, and all effects of temperature.

```
Our DFT code, HSE06 with spin, ε∞ and the Born charges: 38 atoms (P1 at rest), 3×2×2 k-points, 500 eV, 8.9 min on one NVIDIA H100 GPU
Our DFT code, HSE06 with spin, ε∞ and the Born charges on the finer mesh: 38 atoms (P1 at rest), 4×2×2 k-points, 500 eV, 12.1 min on one NVIDIA H100 GPU
```

### Limits

The static value is harmonic, at 0 K and fixed cell shape, and leaves out any conduction by ions or electrons.

## Raman spectrum: polymorph F3 of YbVPSe2NO13

The state of this polymorph that was run is F3-1.

### The Raman tensors

A vibration scatters light if it changes the polarisability. The modes are from r²SCAN+rVV10 with a Hubbard U of 3.94 eV on Yb. Each allowed mode was frozen in, by 0.03 Å for the atom that moves most and in both senses, and ε∞ was calculated for both in HSE06, in our DFT code, on a mesh of 3×2×2 k-points. The slope of the polarisability is V/4π times that of ε∞, and was averaged over the symmetry. This took the place of third-order perturbation theory, which was used only without spin.

The log of the vibrations tells of the spins and the U.

Our DFT code returned these values of ε∞, as xx, yy, zz, yz, xz and xy, with the normal coordinate Q in Å √amu:

| cm⁻¹ | Symmetry | Q | At +Q | At −Q |
| --- | --- | --- | --- | --- |
| 46.8 | A | 0.4279 | 3.619770 3.098425 2.999482 -0.065815 0.019820 -0.093970 | 3.616127 3.101031 2.999428 -0.060908 0.018733 -0.093459 |
| 50.2 | A | 0.6798 | 3.619293 3.098671 2.999473 -0.064324 0.018117 -0.091616 | 3.616998 3.101008 2.999633 -0.062294 0.020419 -0.095891 |
| 52.2 | A | 0.6134 | 3.615949 3.099420 3.001939 -0.062594 0.019609 -0.093833 | 3.620129 3.100117 2.997137 -0.064041 0.018947 -0.093658 |
| 63.0 | A | 0.6621 | 3.622369 3.105341 2.999891 -0.061402 0.018849 -0.096085 | 3.613426 3.093839 2.998907 -0.065449 0.019720 -0.091176 |
| 68.2 | A | 0.5055 | 3.616592 3.104568 3.000798 -0.062197 0.019266 -0.094202 | 3.619396 3.094877 2.998119 -0.064540 0.019286 -0.093279 |
| 79.9 | A | 0.4602 | 3.620195 3.097029 3.001069 -0.060679 0.018252 -0.093076 | 3.615811 3.102651 2.998017 -0.065987 0.020297 -0.094432 |
| 80.8 | A | 0.5862 | 3.619034 3.106007 3.000984 -0.064257 0.020314 -0.093130 | 3.617070 3.093645 2.998008 -0.062495 0.018230 -0.094361 |
| 84.5 | A | 0.3702 | 3.618048 3.099375 2.999629 -0.064484 0.018098 -0.091409 | 3.617992 3.100366 2.999458 -0.062217 0.020453 -0.096070 |
| 92.1 | A | 0.4353 | 3.614149 3.095577 2.998976 -0.064963 0.019818 -0.091946 | 3.622117 3.104043 3.000172 -0.061779 0.018722 -0.095491 |
| 98.6 | A | 0.4206 | 3.618772 3.093145 3.002877 -0.063779 0.019385 -0.092208 | 3.617206 3.106202 2.996152 -0.063174 0.019083 -0.095093 |
| 103.2 | A | 0.6793 | 3.621642 3.100507 2.995980 -0.067705 0.021959 -0.096826 | 3.614780 3.099390 3.003600 -0.058986 0.016460 -0.090628 |
| 115.7 | A | 0.4771 | 3.622598 3.105430 2.998484 -0.063004 0.019700 -0.098168 | 3.613823 3.094254 3.000714 -0.063696 0.018763 -0.089343 |
| 122.1 | A | 0.3309 | 3.614439 3.099463 3.000055 -0.063889 0.019645 -0.096167 | 3.621743 3.100236 2.999019 -0.062812 0.018808 -0.091271 |
| 122.6 | A | 0.2715 | 3.614666 3.098723 2.999262 -0.062505 0.018945 -0.093505 | 3.621377 3.100862 2.999723 -0.064204 0.019649 -0.094029 |
| 127.1 | A | 0.3328 | 3.617100 3.096094 2.998033 -0.064315 0.019143 -0.092278 | 3.618830 3.103366 3.000981 -0.062359 0.019398 -0.095241 |
| 132.6 | A | 0.2315 | 3.618858 3.104606 3.000662 -0.062968 0.018385 -0.093508 | 3.617058 3.094939 2.998254 -0.063715 0.020160 -0.094024 |
| 136.7 | A | 0.4545 | 3.619534 3.095767 2.997213 -0.063123 0.017477 -0.093927 | 3.616998 3.104124 3.002151 -0.063700 0.021031 -0.093543 |
| 139.5 | A | 0.2718 | 3.616695 3.102941 2.997525 -0.061833 0.017640 -0.093649 | 3.619332 3.096580 3.001518 -0.064815 0.020933 -0.093840 |
| 144.0 | A | 0.4078 | 3.618485 3.098446 3.000282 -0.063731 0.019694 -0.093206 | 3.618084 3.101295 2.999005 -0.062936 0.018849 -0.094358 |
| 145.9 | A | 0.3672 | 3.619121 3.101913 3.001363 -0.059936 0.015759 -0.095147 | 3.616959 3.097684 2.997676 -0.066747 0.022751 -0.092346 |
| 149.3 | A | 0.4044 | 3.614283 3.091245 2.999883 -0.067614 0.020911 -0.093079 | 3.621989 3.108401 2.999207 -0.059163 0.017766 -0.094333 |
| 152.2 | A | 0.3362 | 3.619617 3.099512 3.001230 -0.063346 0.021188 -0.092182 | 3.616720 3.100094 2.997888 -0.063375 0.017431 -0.095378 |
| 155.3 | A | 0.5422 | 3.618640 3.097003 2.999417 -0.064539 0.017657 -0.096412 | 3.617906 3.102545 2.999959 -0.062104 0.021014 -0.091100 |
| 161.3 | A | 0.4363 | 3.617926 3.105156 3.001321 -0.065502 0.020409 -0.094776 | 3.618001 3.094455 2.997779 -0.061240 0.017948 -0.092677 |
| 162.0 | A | 0.3741 | 3.618344 3.099233 2.998683 -0.064907 0.016403 -0.092136 | 3.618031 3.100541 3.000599 -0.061778 0.022112 -0.095376 |
| 172.7 | A | 0.3673 | 3.614175 3.098668 2.997514 -0.066479 0.018082 -0.093076 | 3.622159 3.101062 3.001687 -0.060146 0.020382 -0.094371 |
| 176.5 | A | 0.3257 | 3.617058 3.099392 2.999785 -0.061530 0.018822 -0.095331 | 3.619313 3.100257 2.999366 -0.065120 0.019794 -0.092200 |
| 177.6 | A | 0.2832 | 3.616324 3.099851 2.999446 -0.064592 0.018464 -0.093168 | 3.619931 3.099875 2.999592 -0.062086 0.020147 -0.094339 |
| 180.9 | A | 0.4074 | 3.617159 3.096594 2.998901 -0.060823 0.017866 -0.094477 | 3.619112 3.103279 3.000312 -0.065810 0.020622 -0.092957 |
| 184.2 | A | 0.3762 | 3.616802 3.105967 2.998634 -0.062726 0.022629 -0.095701 | 3.619553 3.093899 3.000691 -0.063896 0.015922 -0.091833 |
| 196.3 | A | 0.4846 | 3.616894 3.098489 2.998472 -0.060248 0.023090 -0.091880 | 3.619393 3.101484 3.000817 -0.066401 0.015509 -0.095609 |
| 199.6 | A | 0.2469 | 3.618268 3.103097 2.999733 -0.064279 0.018270 -0.096493 | 3.617725 3.096581 2.999350 -0.062475 0.020288 -0.090984 |
| 200.3 | A | 0.2636 | 3.619013 3.102704 3.002064 -0.062088 0.017272 -0.094190 | 3.617151 3.096995 2.997117 -0.064495 0.021324 -0.093288 |
| 204.7 | A | 0.3227 | 3.616138 3.097166 2.997343 -0.065061 0.017161 -0.093402 | 3.620238 3.102873 3.001941 -0.061714 0.021425 -0.094172 |
| 211.8 | A | 0.3688 | 3.617771 3.097053 2.998507 -0.063360 0.019845 -0.093147 | 3.618100 3.102723 3.000640 -0.063429 0.018859 -0.094350 |
| 214.8 | A | 0.4264 | 3.617701 3.101630 3.003615 -0.061253 0.021296 -0.093286 | 3.618533 3.098544 2.995780 -0.065336 0.017042 -0.094270 |
| 223.4 | A | 0.3055 | 3.613674 3.097366 3.000914 -0.061731 0.021449 -0.092747 | 3.622310 3.102419 2.998287 -0.064938 0.017050 -0.094799 |
| 225.2 | A | 0.2835 | 3.615841 3.099463 3.000630 -0.064035 0.020507 -0.092907 | 3.620494 3.100251 2.998438 -0.062672 0.017920 -0.094622 |
| 228.5 | A | 0.2089 | 3.617077 3.097750 3.000098 -0.063053 0.019576 -0.092234 | 3.618929 3.101825 2.998962 -0.063639 0.018918 -0.095233 |
| 229.6 | A | 0.3127 | 3.617700 3.096938 3.000034 -0.064000 0.019073 -0.089322 | 3.618603 3.102923 2.999385 -0.062817 0.019377 -0.098151 |
| 238.4 | A | 0.3103 | 3.615759 3.101244 3.003533 -0.061700 0.016941 -0.093991 | 3.619305 3.098618 2.995636 -0.065066 0.021443 -0.093544 |
| 245.1 | A | 0.3023 | 3.618686 3.101785 3.002479 -0.064454 0.023240 -0.093584 | 3.617371 3.098162 2.996867 -0.062346 0.015270 -0.094001 |
| 251.1 | A | 0.2717 | 3.618154 3.102438 3.000028 -0.062673 0.020214 -0.093298 | 3.617962 3.097524 2.999236 -0.063993 0.018344 -0.094184 |
| 254.4 | A | 0.3049 | 3.614908 3.105064 3.001488 -0.064239 0.024282 -0.096677 | 3.618925 3.094710 2.997514 -0.062514 0.014168 -0.090784 |
| 260.7 | A | 0.3720 | 3.616245 3.102544 2.997316 -0.060796 0.018251 -0.096015 | 3.617471 3.097512 3.001881 -0.066043 0.020287 -0.091431 |
| 270.8 | A | 0.3768 | 3.627891 3.097121 3.002598 -0.067949 0.019806 -0.095214 | 3.608550 3.103128 2.997062 -0.058720 0.018432 -0.092296 |
| 275.6 | A | 0.3339 | 3.619947 3.100513 3.000091 -0.066919 0.020064 -0.095314 | 3.615623 3.099636 2.999439 -0.059667 0.018412 -0.092113 |
| 282.0 | A | 0.3446 | 3.622035 3.096766 3.001871 -0.067044 0.019077 -0.092104 | 3.614265 3.103589 2.997473 -0.059584 0.019389 -0.095479 |
| 288.0 | A | 0.3249 | 3.616755 3.104152 2.994835 -0.061976 0.023662 -0.096606 | 3.619089 3.096029 3.004684 -0.064943 0.014662 -0.090677 |
| 292.2 | A | 0.1977 | 3.620136 3.101442 3.000593 -0.064337 0.019625 -0.097208 | 3.616163 3.098362 2.998531 -0.062439 0.018904 -0.090281 |
| 295.2 | A | 0.2798 | 3.619218 3.103256 2.999933 -0.061347 0.016411 -0.093277 | 3.616969 3.096742 2.999328 -0.065447 0.021955 -0.094052 |
| 307.9 | A | 0.2989 | 3.612279 3.104718 2.996150 -0.066347 0.019090 -0.090782 | 3.621921 3.095244 3.002836 -0.060228 0.018693 -0.096803 |
| 316.4 | A | 0.2865 | 3.622769 3.104228 3.002986 -0.062758 0.022458 -0.099066 | 3.612954 3.095782 2.996191 -0.063984 0.015677 -0.088283 |
| 323.9 | A | 0.2488 | 3.624279 3.103229 3.001719 -0.067525 0.019711 -0.094890 | 3.612194 3.096815 2.997724 -0.059108 0.018831 -0.092607 |
| 336.8 | A | 0.3146 | 3.626422 3.099265 3.005060 -0.062892 0.016845 -0.101088 | 3.608980 3.101059 2.994549 -0.063547 0.021418 -0.086675 |
| 341.9 | A | 0.3596 | 3.628392 3.094871 3.005463 -0.065568 0.024901 -0.095154 | 3.608692 3.105755 2.994112 -0.061149 0.013326 -0.092600 |
| 344.6 | A | 0.2986 | 3.618355 3.101884 2.999279 -0.065207 0.021255 -0.091716 | 3.617578 3.098409 3.000286 -0.061183 0.017121 -0.096002 |
| 356.1 | A | 0.2685 | 3.613737 3.095029 2.993353 -0.064311 0.015641 -0.096435 | 3.622797 3.105135 3.006175 -0.062409 0.023040 -0.091138 |
| 365.1 | A | 0.3137 | 3.617782 3.099725 2.998088 -0.065145 0.021299 -0.093372 | 3.618838 3.100468 3.001710 -0.061630 0.017289 -0.094130 |
| 381.5 | A | 0.3474 | 3.623875 3.102201 3.002480 -0.062982 0.017725 -0.090040 | 3.613490 3.098379 2.996881 -0.063845 0.020318 -0.097391 |
| 387.1 | A | 0.2807 | 3.613575 3.099731 2.998781 -0.065659 0.014767 -0.091445 | 3.623518 3.100496 3.000852 -0.060991 0.023665 -0.096057 |
| 397.1 | A | 0.2295 | 3.615316 3.102342 2.998671 -0.064449 0.017123 -0.092957 | 3.621282 3.097729 3.000730 -0.062073 0.021432 -0.094556 |
| 416.6 | A | 0.3178 | 3.612539 3.100314 2.999011 -0.066895 0.014605 -0.087799 | 3.623323 3.100477 3.000579 -0.059863 0.023560 -0.099795 |
| 426.8 | A | 0.2572 | 3.624519 3.105927 2.996674 -0.063907 0.017098 -0.094429 | 3.612041 3.094348 3.002562 -0.062602 0.021273 -0.093282 |
| 429.8 | A | 0.2933 | 3.620605 3.101886 3.000492 -0.063925 0.012953 -0.092323 | 3.615187 3.098610 2.998768 -0.062661 0.025204 -0.095307 |
| 436.6 | A | 0.3845 | 3.623490 3.107029 3.007696 -0.060428 0.024738 -0.088851 | 3.613609 3.094784 2.992645 -0.065842 0.012795 -0.098349 |
| 443.7 | A | 0.2768 | 3.614762 3.096789 3.000882 -0.065233 0.020535 -0.090120 | 3.623248 3.103684 2.998906 -0.061604 0.017539 -0.097605 |
| 453.9 | A | 0.2556 | 3.619341 3.107013 3.000882 -0.062843 0.009970 -0.089411 | 3.616686 3.093522 2.998335 -0.063886 0.028167 -0.097976 |
| 467.2 | A | 0.2455 | 3.617904 3.099614 3.002981 -0.063897 0.012241 -0.094320 | 3.618647 3.100585 2.996525 -0.063017 0.026069 -0.093308 |
| 467.6 | A | 0.2576 | 3.607291 3.094398 2.999749 -0.064877 0.023161 -0.092267 | 3.628907 3.105937 2.999808 -0.061974 0.015187 -0.095531 |
| 472.5 | A | 0.1661 | 3.619014 3.099770 2.997279 -0.063809 0.015017 -0.094750 | 3.617170 3.099667 3.001933 -0.063057 0.022884 -0.092633 |
| 492.2 | A | 0.1887 | 3.614087 3.106372 2.999274 -0.064938 0.017089 -0.094622 | 3.622580 3.093805 2.999952 -0.061900 0.021281 -0.092971 |
| 537.0 | A | 0.3592 | 3.621125 3.092640 2.995935 -0.066842 0.009890 -0.091137 | 3.618050 3.109153 3.006238 -0.059421 0.028591 -0.096382 |
| 537.9 | A | 0.3550 | 3.616024 3.093826 2.999960 -0.064554 0.016710 -0.090983 | 3.623308 3.108171 3.001939 -0.062108 0.021790 -0.096779 |
| 569.0 | A | 0.1949 | 3.613394 3.089710 2.997081 -0.066287 0.020449 -0.092112 | 3.623819 3.110672 3.002484 -0.060297 0.018100 -0.095650 |
| 579.1 | A | 0.1778 | 3.619814 3.104246 3.000831 -0.064123 0.019185 -0.094737 | 3.616616 3.095799 2.998438 -0.062495 0.019389 -0.093005 |
| 591.0 | A | 0.2980 | 3.628709 3.094536 3.005386 -0.063496 0.013861 -0.090737 | 3.608708 3.106175 2.995206 -0.063326 0.024211 -0.096875 |
| 603.9 | A | 0.2170 | 3.618186 3.093009 2.996112 -0.067279 0.014890 -0.091744 | 3.618208 3.106616 3.003573 -0.059354 0.023284 -0.095819 |
| 612.6 | A | 0.2843 | 3.607614 3.090791 2.992924 -0.060372 0.025150 -0.095448 | 3.629486 3.109484 3.007587 -0.066234 0.012616 -0.092458 |
| 629.2 | A | 0.3353 | 3.629337 3.097034 3.000041 -0.062678 0.023938 -0.090596 | 3.609450 3.104088 3.001019 -0.063523 0.013684 -0.096859 |
| 636.5 | A | 0.3334 | 3.607023 3.088062 2.994846 -0.060696 0.020321 -0.090716 | 3.632841 3.113709 3.006402 -0.065529 0.017662 -0.097059 |
| 690.8 | A | 0.1812 | 3.617101 3.099813 2.997195 -0.063640 0.031195 -0.098814 | 3.617337 3.099574 3.001727 -0.062931 0.006304 -0.088448 |
| 724.2 | A | 0.1998 | 3.616279 3.102208 3.001262 -0.062322 0.018863 -0.093064 | 3.620159 3.097664 2.997739 -0.064352 0.019696 -0.094541 |
| 724.6 | A | 0.2004 | 3.621163 3.097102 2.999429 -0.063305 0.018434 -0.093619 | 3.615428 3.102759 2.999708 -0.063351 0.020028 -0.093884 |
| 754.3 | A | 0.1868 | 3.617301 3.099281 2.999976 -0.063647 0.017846 -0.095641 | 3.618919 3.100675 2.999173 -0.062964 0.020740 -0.091837 |
| 760.8 | A | 0.1869 | 3.618275 3.099511 2.999628 -0.063200 0.018053 -0.097729 | 3.618079 3.100778 2.999477 -0.063306 0.020496 -0.089715 |
| 768.9 | A | 0.1528 | 3.618690 3.108169 3.002469 -0.062498 0.021099 -0.097784 | 3.617366 3.091129 2.996626 -0.064281 0.017677 -0.089616 |
| 772.1 | A | 0.1634 | 3.626848 3.107242 2.997250 -0.061198 0.016312 -0.092964 | 3.609893 3.092632 3.001957 -0.065565 0.022255 -0.094366 |
| 787.3 | A | 0.1784 | 3.613167 3.102708 2.992454 -0.066805 0.016818 -0.093675 | 3.622820 3.097253 3.006849 -0.060019 0.021820 -0.093612 |
| 803.3 | A | 0.1312 | 3.617947 3.099463 3.000044 -0.063514 0.019371 -0.093378 | 3.618852 3.100798 2.999582 -0.063107 0.019440 -0.094123 |
| 804.5 | A | 0.1305 | 3.617227 3.100491 2.999253 -0.064422 0.019120 -0.093477 | 3.619202 3.100039 3.000533 -0.062636 0.019350 -0.093978 |
| 867.5 | A | 0.1900 | 3.617439 3.110270 3.006719 -0.070201 0.019901 -0.093050 | 3.619691 3.091019 2.992783 -0.056966 0.018701 -0.094769 |
| 883.7 | A | 0.2298 | 3.636819 3.119577 3.009613 -0.068498 0.016613 -0.094352 | 3.602565 3.081245 2.990471 -0.058786 0.022366 -0.093329 |
| 900.0 | A | 0.2035 | 3.620404 3.099242 3.003601 -0.064403 0.024469 -0.098752 | 3.611382 3.099874 2.994454 -0.061859 0.013772 -0.088756 |
| 906.1 | A | 0.1951 | 3.616253 3.098234 2.992235 -0.063521 0.025211 -0.099079 | 3.620089 3.101325 3.007000 -0.063381 0.013496 -0.088301 |
| 923.4 | A | 0.1677 | 3.620784 3.102384 2.991929 -0.055002 0.020815 -0.095738 | 3.615536 3.097952 3.007759 -0.071598 0.017594 -0.091911 |
| 943.6 | A | 0.2090 | 3.631579 3.115001 3.009143 -0.066543 0.013501 -0.093742 | 3.605091 3.085657 2.991222 -0.059675 0.025016 -0.093852 |
| 951.4 | A | 0.1798 | 3.611690 3.090986 2.997801 -0.060484 0.007987 -0.095343 | 3.620339 3.108536 3.000390 -0.066090 0.029881 -0.092137 |
| 964.6 | A | 0.1874 | 3.629320 3.114698 3.006806 -0.066825 0.015265 -0.098653 | 3.606138 3.086089 2.992321 -0.059818 0.023362 -0.089145 |
| 1026.8 | A | 0.2114 | 3.616790 3.093650 3.003523 -0.068851 0.019849 -0.092258 | 3.621266 3.107288 2.997353 -0.057989 0.018638 -0.095536 |
| 1043.0 | A | 0.1937 | 3.597349 3.087839 2.989135 -0.065406 0.017958 -0.091439 | 3.640299 3.112941 3.010974 -0.060882 0.020560 -0.096329 |
| 1056.9 | A | 0.2096 | 3.617464 3.094972 2.998011 -0.067133 0.022714 -0.094384 | 3.620797 3.105919 3.002564 -0.059350 0.015995 -0.093269 |
| 1070.9 | A | 0.1948 | 3.611219 3.093818 2.996248 -0.063264 0.018792 -0.093180 | 3.625222 3.106224 3.002846 -0.063393 0.019775 -0.094353 |
| 1076.3 | A | 0.1888 | 3.627645 3.111057 3.002809 -0.061207 0.018127 -0.093660 | 3.609014 3.089614 2.996339 -0.065189 0.020311 -0.093781 |
| 1108.4 | A | 0.1822 | 3.612978 3.090631 2.986480 -0.066552 0.020141 -0.094382 | 3.623070 3.109429 3.013081 -0.059850 0.018408 -0.093113 |
| 1142.3 | A | 0.2347 | 3.615427 3.086922 3.007653 -0.062980 0.014974 -0.096873 | 3.621132 3.113308 2.992424 -0.064107 0.023804 -0.090644 |
| 1178.1 | A | 0.1880 | 3.622794 3.111493 3.009264 -0.064100 0.019851 -0.095274 | 3.613785 3.089090 2.990583 -0.062784 0.018987 -0.092541 |
| 1368.9 | A | 0.1432 | 3.616963 3.097685 2.998804 -0.064093 0.019499 -0.092499 | 3.619412 3.102516 3.000479 -0.062665 0.019098 -0.095054 |
| 1383.4 | A | 0.1464 | 3.615338 3.100143 2.997937 -0.063812 0.019751 -0.094343 | 3.621154 3.100696 3.001417 -0.062907 0.018784 -0.093226 |
| 1480.9 | A | 0.1345 | 3.617502 3.097986 2.999452 -0.063566 0.019447 -0.093643 | 3.618793 3.102206 2.999783 -0.063236 0.019171 -0.093851 |
| 1493.4 | A | 0.1330 | 3.617814 3.100622 3.000117 -0.063674 0.020523 -0.092139 | 3.618227 3.099530 2.999175 -0.062815 0.017987 -0.095536 |

The mean of a mode's two senses misses the relaxed cell's ε∞ by up to 0.025, mostly because these runs sample the k-points differently. What the two senses share cancels in their difference.

So the Raman tensors, in Å²/√amu, are as follows, with one for each partner of a degenerate mode.

| cm⁻¹ | Symmetry | xx | yy | zz | yz | xz | xy |
| --- | --- | --- | --- | --- | --- | --- | --- |
| 46.8 | A | 0.174 | -0.125 | 0.003 | -0.235 | 0.052 | -0.025 |
| 50.2 | A | 0.069 | -0.070 | -0.005 | -0.061 | -0.069 | 0.129 |
| 52.2 | A | -0.140 | -0.023 | 0.160 | 0.048 | 0.022 | -0.006 |
| 63.0 | A | 0.277 | 0.356 | 0.030 | 0.125 | -0.027 | -0.152 |
| 68.2 | A | -0.114 | 0.393 | 0.109 | 0.095 | -0.001 | -0.037 |
| 79.9 | A | 0.195 | -0.250 | 0.136 | 0.236 | -0.091 | 0.060 |
| 80.8 | A | 0.069 | 0.432 | 0.104 | -0.062 | 0.073 | 0.043 |
| 84.5 | A | 0.003 | -0.055 | 0.009 | -0.125 | -0.130 | 0.258 |
| 92.1 | A | -0.375 | -0.398 | -0.056 | -0.150 | 0.052 | 0.167 |
| 98.6 | A | 0.076 | -0.636 | 0.327 | -0.029 | 0.015 | 0.141 |
| 103.2 | A | 0.207 | 0.034 | -0.230 | -0.263 | 0.166 | -0.187 |
| 115.7 | A | 0.377 | 0.480 | -0.096 | 0.030 | 0.040 | -0.379 |
| 122.1 | A | -0.452 | -0.048 | 0.064 | -0.067 | 0.052 | -0.303 |
| 122.6 | A | -0.506 | -0.161 | -0.035 | 0.128 | -0.053 | 0.040 |
| 127.1 | A | -0.106 | -0.447 | -0.181 | -0.120 | -0.016 | 0.182 |
| 132.6 | A | 0.159 | 0.855 | 0.213 | 0.066 | -0.157 | 0.046 |
| 136.7 | A | 0.114 | -0.377 | -0.222 | 0.026 | -0.160 | -0.017 |
| 139.5 | A | -0.199 | 0.479 | -0.301 | 0.224 | -0.248 | 0.014 |
| 144.0 | A | 0.020 | -0.143 | 0.064 | -0.040 | 0.042 | 0.058 |
| 145.9 | A | 0.121 | 0.236 | 0.206 | 0.380 | -0.390 | -0.156 |
| 149.3 | A | -0.390 | -0.869 | 0.034 | -0.428 | 0.159 | 0.064 |
| 152.2 | A | 0.176 | -0.035 | 0.204 | 0.002 | 0.229 | 0.195 |
| 155.3 | A | 0.028 | -0.209 | -0.020 | -0.092 | -0.127 | -0.200 |
| 161.3 | A | -0.004 | 0.502 | 0.166 | -0.200 | 0.116 | -0.099 |
| 162.0 | A | 0.017 | -0.072 | -0.105 | -0.171 | -0.313 | 0.177 |
| 172.7 | A | -0.445 | -0.133 | -0.233 | -0.353 | -0.128 | 0.072 |
| 176.5 | A | -0.142 | -0.054 | 0.026 | 0.226 | -0.061 | -0.197 |
| 177.6 | A | -0.261 | -0.002 | -0.011 | -0.181 | -0.122 | 0.085 |
| 180.9 | A | -0.098 | -0.336 | -0.071 | 0.251 | -0.139 | -0.076 |
| 184.2 | A | -0.150 | 0.657 | -0.112 | 0.064 | 0.365 | -0.211 |
| 196.3 | A | -0.106 | -0.127 | -0.099 | 0.260 | 0.320 | 0.158 |
| 199.6 | A | 0.045 | 0.540 | 0.032 | -0.150 | -0.167 | -0.457 |
| 200.3 | A | 0.145 | 0.444 | 0.384 | 0.187 | -0.315 | -0.070 |
| 204.7 | A | -0.260 | -0.362 | -0.292 | -0.212 | -0.270 | 0.049 |
| 211.8 | A | -0.018 | -0.315 | -0.118 | 0.004 | 0.055 | 0.067 |
| 214.8 | A | -0.040 | 0.148 | 0.376 | 0.196 | 0.204 | 0.047 |
| 223.4 | A | -0.579 | -0.339 | 0.176 | 0.215 | 0.295 | 0.138 |
| 225.2 | A | -0.336 | -0.057 | 0.158 | -0.099 | 0.187 | 0.124 |
| 228.5 | A | -0.182 | -0.399 | 0.111 | 0.057 | 0.064 | 0.294 |
| 229.6 | A | -0.059 | -0.392 | 0.043 | -0.077 | -0.020 | 0.578 |
| 238.4 | A | -0.234 | 0.173 | 0.521 | 0.222 | -0.297 | -0.030 |
| 245.1 | A | 0.089 | 0.245 | 0.380 | -0.143 | 0.540 | 0.028 |
| 251.1 | A | 0.014 | 0.370 | 0.060 | 0.100 | 0.141 | 0.067 |
| 254.4 | A | -0.270 | 0.695 | 0.267 | -0.116 | 0.679 | -0.396 |
| 260.7 | A | -0.067 | 0.277 | -0.251 | 0.289 | -0.112 | -0.252 |
| 270.8 | A | 1.051 | -0.326 | 0.301 | -0.502 | 0.075 | -0.159 |
| 275.6 | A | 0.265 | 0.054 | 0.040 | -0.445 | 0.101 | -0.196 |
| 282.0 | A | 0.462 | -0.405 | 0.261 | -0.443 | -0.018 | 0.201 |
| 288.0 | A | -0.147 | 0.512 | -0.621 | 0.187 | 0.567 | -0.374 |
| 292.2 | A | 0.411 | 0.319 | 0.214 | -0.197 | 0.075 | -0.717 |
| 295.2 | A | 0.165 | 0.477 | 0.044 | 0.300 | -0.406 | 0.057 |
| 307.9 | A | -0.661 | 0.649 | -0.458 | -0.419 | 0.027 | 0.412 |
| 316.4 | A | 0.702 | 0.604 | 0.486 | 0.088 | 0.485 | -0.771 |
| 323.9 | A | 0.995 | 0.528 | 0.329 | -0.693 | 0.072 | -0.188 |
| 336.8 | A | 1.135 | -0.117 | 0.684 | 0.043 | -0.298 | -0.938 |
| 341.9 | A | 1.122 | -0.620 | 0.647 | -0.252 | 0.659 | -0.146 |
| 344.6 | A | 0.053 | 0.238 | -0.069 | -0.276 | 0.283 | 0.294 |
| 356.1 | A | -0.691 | -0.771 | -0.978 | -0.145 | -0.564 | -0.404 |
| 365.1 | A | -0.069 | -0.049 | -0.236 | -0.230 | 0.262 | 0.049 |
| 381.5 | A | 0.612 | 0.225 | 0.330 | 0.051 | -0.153 | 0.433 |
| 387.1 | A | -0.725 | -0.056 | -0.151 | -0.341 | -0.649 | 0.337 |
| 397.1 | A | -0.532 | 0.412 | -0.184 | -0.212 | -0.385 | 0.143 |
| 416.6 | A | -0.695 | -0.011 | -0.101 | -0.453 | -0.577 | 0.773 |
| 426.8 | A | 0.994 | 0.922 | -0.469 | -0.104 | -0.332 | -0.091 |
| 429.8 | A | 0.378 | 0.229 | 0.120 | -0.088 | -0.855 | 0.208 |
| 436.6 | A | 0.526 | 0.652 | 0.802 | 0.288 | 0.636 | 0.506 |
| 443.7 | A | -0.628 | -0.510 | 0.146 | -0.269 | 0.222 | 0.554 |
| 453.9 | A | 0.213 | 1.081 | 0.204 | 0.084 | -1.458 | 0.686 |
| 467.2 | A | -0.062 | -0.081 | 0.538 | -0.074 | -1.153 | -0.085 |
| 467.6 | A | -1.719 | -0.917 | -0.005 | -0.231 | 0.634 | 0.259 |
| 472.5 | A | 0.227 | 0.013 | -0.574 | -0.093 | -0.970 | -0.261 |
| 492.2 | A | -0.922 | 1.364 | -0.074 | -0.330 | -0.455 | -0.179 |
| 537.0 | A | 0.175 | -0.942 | -0.587 | -0.423 | -1.066 | 0.299 |
| 537.9 | A | -0.420 | -0.828 | -0.114 | -0.141 | -0.293 | 0.334 |
| 569.0 | A | -1.095 | -2.202 | -0.568 | -0.629 | 0.247 | 0.372 |
| 579.1 | A | 0.368 | 0.973 | 0.276 | -0.188 | -0.023 | -0.200 |
| 591.0 | A | 1.375 | -0.800 | 0.700 | -0.012 | -0.711 | 0.422 |
| 603.9 | A | -0.002 | -1.284 | -0.704 | -0.748 | -0.792 | 0.385 |
| 612.6 | A | -1.575 | -1.346 | -1.056 | 0.422 | 0.903 | -0.215 |
| 629.2 | A | 1.215 | -0.431 | -0.060 | 0.052 | 0.626 | 0.383 |
| 636.5 | A | -1.586 | -1.575 | -0.710 | 0.297 | 0.163 | 0.390 |
| 690.8 | A | -0.027 | 0.027 | -0.512 | -0.080 | 2.813 | -1.172 |
| 724.2 | A | -0.398 | 0.466 | 0.361 | 0.208 | -0.086 | 0.151 |
| 724.6 | A | 0.586 | -0.578 | -0.029 | 0.005 | -0.163 | 0.027 |
| 754.3 | A | -0.177 | -0.153 | 0.088 | -0.075 | -0.317 | -0.417 |
| 760.8 | A | 0.021 | -0.139 | 0.017 | 0.012 | -0.268 | -0.878 |
| 768.9 | A | 0.177 | 2.284 | 0.783 | 0.239 | 0.459 | -1.095 |
| 772.1 | A | 2.125 | 1.832 | -0.590 | 0.548 | -0.745 | 0.176 |
| 787.3 | A | -1.108 | 0.626 | -1.652 | -0.779 | -0.574 | -0.007 |
| 803.3 | A | -0.141 | -0.208 | 0.072 | -0.063 | -0.011 | 0.116 |
| 804.5 | A | -0.310 | 0.071 | -0.201 | -0.280 | -0.036 | 0.079 |
| 867.5 | A | -0.243 | 2.075 | 1.502 | -1.427 | 0.129 | 0.185 |
| 883.7 | A | 3.052 | 3.416 | 1.706 | -0.865 | -0.513 | -0.091 |
| 900.0 | A | 0.908 | -0.064 | 0.920 | -0.256 | 1.076 | -1.006 |
| 906.1 | A | -0.403 | -0.325 | -1.550 | -0.015 | 1.230 | -1.131 |
| 923.4 | A | 0.641 | 0.541 | -1.933 | 2.026 | 0.393 | -0.467 |
| 943.6 | A | 2.596 | 2.875 | 1.756 | -0.673 | -1.128 | 0.011 |
| 951.4 | A | -0.985 | -1.999 | -0.295 | 0.639 | -2.494 | -0.365 |
| 964.6 | A | 2.533 | 3.127 | 1.583 | -0.766 | -0.885 | -1.039 |
| 1026.8 | A | -0.434 | -1.321 | 0.598 | -1.052 | 0.117 | 0.318 |
| 1043.0 | A | -4.541 | -2.654 | -2.309 | -0.478 | -0.275 | 0.517 |
| 1056.9 | A | -0.326 | -1.070 | -0.445 | -0.760 | 0.656 | -0.109 |
| 1070.9 | A | -1.472 | -1.304 | -0.694 | 0.014 | -0.103 | 0.123 |
| 1076.3 | A | 2.021 | 2.326 | 0.702 | 0.432 | -0.237 | 0.013 |
| 1108.4 | A | -1.135 | -2.113 | -2.991 | -0.754 | 0.195 | -0.143 |
| 1142.3 | A | -0.498 | -2.303 | 1.329 | 0.098 | -0.770 | -0.544 |
| 1178.1 | A | 0.981 | 2.440 | 2.035 | -0.143 | 0.094 | -0.298 |
| 1368.9 | A | -0.350 | -0.691 | -0.239 | -0.204 | 0.057 | 0.365 |
| 1383.4 | A | -0.814 | -0.077 | -0.487 | -0.127 | 0.135 | -0.156 |
| 1480.9 | A | -0.197 | -0.642 | -0.050 | -0.050 | 0.042 | 0.032 |
| 1493.4 | A | -0.064 | 0.168 | 0.145 | -0.132 | 0.391 | 0.523 |

### The lines of a powder

A powder sees only a tensor's mean a and its anisotropy γ, summed in squares over any partners. The activity, here for each primitive cell, is 45a² + 7γ², and the depolarisation ratio is 3γ²/(45a² + 4γ²), which is 0.75 unless the mode keeps the whole symmetry. For the strongest line, at 884 cm⁻¹ (A), a² = 7.4232 and γ² = 5.4951 Å⁴/amu, so 45a² + 7γ² = 372.51. A line's area is the activity times (ν₀ − ν)⁴ (n + 1)/ν, where ν₀ is the laser's 18,797 cm⁻¹ and n is the mode's occupation, here 0.015 at 300 K. These modes include polar ones. Light that is sent straight back makes a wave along its own path, whose field mixes those modes and moves some of their scattering to other frequencies. So the waves were found for 300 directions, and each one's scattering was shared among the modes that it is made of, with a weight of 1/(1 + (Δ/15 cm⁻¹)⁴) for its distance Δ from each. That usually lowers a polar line's activity, and mixing can raise it. The depolarisation ratios are those of the plain tensors. For this line the activity that is seen becomes 275.84. As the share of the light that is sent straight back, this line's is 37.0 × 10⁻⁹ per cm and steradian.

| cm⁻¹ | Symmetry | a² | γ² | Activity (Å⁴/amu) | Activity seen | Depolarisation | Area (strongest = 100) | Kinetic energy and motion |
| --- | --- | --- | --- | --- | --- | --- | --- | --- |
| 46.8 | A | 0.0003 | 0.243 | 1.71 | 1.72 | 0.74 | 69.3 | O 44%, Se 34% |
| 50.2 | A | 0 | 0.0900 | 0.630 | 0.603 | 0.75 | 21.3 | Se 34%, Yb 30%, O 28% |
| 52.2 | A | 0 | 0.0771 | 0.540 | 0.538 | 0.75 | 17.6 | O 33%, Se 30%, Yb 28% |
| 63.0 | A | 0.0488 | 0.205 | 3.63 | 3.10 | 0.20 | 71.1 | O 32%, Yb 28%, Se 25% |
| 68.2 | A | 0.0167 | 0.224 | 2.32 | 2.26 | 0.41 | 44.8 | O 35%, Se 30%, Yb 23% |
| 79.9 | A | 0.0007 | 0.379 | 2.68 | 2.66 | 0.73 | 39.3 | O 46%, Yb 28% |
| 80.8 | A | 0.0406 | 0.153 | 2.90 | 2.77 | 0.19 | 40.1 | Yb 38%, O 28%, Se 22% |
| 84.5 | A | 0.0002 | 0.301 | 2.12 | 2.13 | 0.74 | 28.4 | O 58% |
| 92.1 | A | 0.0764 | 0.268 | 5.32 | 5.13 | 0.18 | 58.6 | O 47%, Se 26% |
| 98.6 | A | 0.0060 | 0.811 | 5.95 | 5.79 | 0.69 | 58.4 | O 56%, Se 29% |
| 103.2 | A | 0 | 0.540 | 3.78 | 3.70 | 0.75 | 34.3 | O 37%, Se 29%, Yb 18% |
| 115.7 | A | 0.0643 | 0.721 | 7.94 | 7.71 | 0.37 | 58.4 | O 53%, Se 24% |
| 122.1 | A | 0.0211 | 0.518 | 4.58 | 4.38 | 0.51 | 30.2 | O 68%, Se 16% |
| 122.6 | A | 0.0548 | 0.241 | 4.15 | 4.26 | 0.21 | 29.2 | O 67%, Se 22% |
| 127.1 | A | 0.0601 | 0.240 | 4.39 | 3.93 | 0.20 | 25.3 | O 58%, Yb 17% |
| 132.6 | A | 0.167 | 0.543 | 11.3 | 12.3 | 0.17 | 73.5 | O 74% |
| 136.7 | A | 0.0261 | 0.269 | 3.06 | 2.76 | 0.36 | 15.6 | O 57%, Se 20% |
| 139.5 | A | 0 | 0.876 | 6.13 | 6.11 | 0.75 | 33.4 | O 70% |
| 144.0 | A | 0.0004 | 0.0559 | 0.409 | 1.32 | 0.70 | 6.8 | O 69%, Se 18% |
| 145.9 | A | 0.0351 | 0.973 | 8.39 | 5.42 | 0.53 | 27.4 | O 62%, Se 20% |
| 149.3 | A | 0.167 | 1.25 | 16.2 | 12.9 | 0.30 | 62.9 | O 57%, Se 19% |
| 152.2 | A | 0.0132 | 0.322 | 2.85 | 4.80 | 0.51 | 22.6 | O 71%, Se 15% |
| 155.3 | A | 0.0045 | 0.241 | 1.89 | 4.75 | 0.62 | 21.6 | O 45%, Se 30%, Yb 20% |
| 161.3 | A | 0.0491 | 0.388 | 4.93 | 4.78 | 0.31 | 20.3 | O 55%, Yb 23% |
| 162.0 | A | 0.0028 | 0.488 | 3.54 | 3.54 | 0.70 | 15.0 | O 76% |
| 172.7 | A | 0.0731 | 0.515 | 6.90 | 5.80 | 0.29 | 22.0 | O 62%, Yb 17% |
| 176.5 | A | 0.0032 | 0.302 | 2.25 | 2.79 | 0.67 | 10.2 | O 66% |
| 177.6 | A | 0.0083 | 0.229 | 1.98 | 2.32 | 0.53 | 8.4 | O 71% |
| 180.9 | A | 0.0284 | 0.327 | 3.57 | 3.73 | 0.38 | 13.1 | O 63%, Se 19% |
| 184.2 | A | 0.0174 | 1.17 | 8.95 | 7.92 | 0.64 | 27.0 | O 70% |
| 196.3 | A | 0.0122 | 0.586 | 4.65 | 6.18 | 0.61 | 19.0 | O 49%, Se 28%, Yb 19% |
| 199.6 | A | 0.0423 | 1.03 | 9.11 | 7.37 | 0.51 | 22.0 | O 82% |
| 200.3 | A | 0.105 | 0.492 | 8.17 | 8.78 | 0.22 | 26.0 | O 83% |
| 204.7 | A | 0.0928 | 0.370 | 6.77 | 5.99 | 0.20 | 17.2 | O 75%, Se 16% |
| 211.8 | A | 0.0227 | 0.0908 | 1.66 | 1.84 | 0.20 | 5.0 | O 63%, Se 20% |
| 214.8 | A | 0.0261 | 0.378 | 3.82 | 4.15 | 0.42 | 11.0 | O 65%, Se 17% |
| 223.4 | A | 0.0611 | 0.903 | 9.07 | 8.60 | 0.43 | 21.4 | O 80% |
| 225.2 | A | 0.0061 | 0.364 | 2.83 | 3.02 | 0.63 | 7.4 | O 68%, Se 23% |
| 228.5 | A | 0.0245 | 0.479 | 4.46 | 5.35 | 0.48 | 12.8 | O 83% |
| 229.6 | A | 0.0186 | 1.18 | 9.08 | 9.36 | 0.64 | 22.3 | O 87% |
| 238.4 | A | 0.0236 | 0.844 | 6.97 | 6.82 | 0.57 | 15.3 | O 70% |
| 245.1 | A | 0.0568 | 1.00 | 9.57 | 9.34 | 0.46 | 20.0 | O 84% |
| 251.1 | A | 0.0220 | 0.215 | 2.50 | 4.24 | 0.35 | 8.7 | O 85% |
| 254.4 | A | 0.0533 | 2.60 | 20.6 | 14.4 | 0.61 | 29.0 | O 65%, V 18% |
| 260.7 | A | 0.0002 | 0.695 | 4.87 | 7.33 | 0.75 | 14.3 | O 73% |
| 270.8 | A | 0.117 | 2.27 | 21.2 | 16.4 | 0.48 | 30.2 | O 72% |
| 275.6 | A | 0.0143 | 0.788 | 6.16 | 7.87 | 0.62 | 14.1 | O 79% |
| 282.0 | A | 0.0112 | 1.33 | 9.81 | 9.23 | 0.69 | 15.9 | O 80% |
| 288.0 | A | 0.0073 | 2.46 | 17.6 | 13.3 | 0.73 | 22.2 | O 83% |
| 292.2 | A | 0.0990 | 1.71 | 16.4 | 15.8 | 0.45 | 25.7 | O 83% |
| 295.2 | A | 0.0522 | 0.923 | 8.81 | 12.8 | 0.46 | 20.6 | O 79% |
| 307.9 | A | 0.0245 | 2.53 | 18.8 | 14.2 | 0.68 | 21.4 | O 72% |
| 316.4 | A | 0.356 | 2.54 | 33.8 | 32.2 | 0.29 | 46.6 | O 67%, Se 20% |
| 323.9 | A | 0.381 | 1.91 | 30.5 | 26.1 | 0.23 | 36.5 | O 75% |
| 336.8 | A | 0.322 | 4.12 | 43.3 | 33.2 | 0.40 | 43.8 | O 71%, V 22% |
| 341.9 | A | 0.147 | 3.99 | 34.5 | 30.5 | 0.53 | 39.4 | O 68%, V 20% |
| 344.6 | A | 0.0055 | 0.800 | 5.85 | 16.5 | 0.70 | 21.0 | O 75%, V 17% |
| 356.1 | A | 0.661 | 1.57 | 40.8 | 32.9 | 0.13 | 40.1 | O 82% |
| 365.1 | A | 0.0139 | 0.403 | 3.45 | 4.84 | 0.54 | 5.7 | O 88% |
| 381.5 | A | 0.151 | 0.762 | 12.1 | 13.2 | 0.23 | 14.5 | O 72%, V 17% |
| 387.1 | A | 0.0966 | 2.35 | 20.8 | 17.9 | 0.51 | 19.3 | O 83% |
| 397.1 | A | 0.0103 | 1.32 | 9.73 | 9.81 | 0.69 | 10.2 | O 87% |
| 416.6 | A | 0.0723 | 3.82 | 30.0 | 25.9 | 0.62 | 25.2 | O 88% |
| 426.8 | A | 0.233 | 2.43 | 27.5 | 27.5 | 0.36 | 25.9 | O 73%, V 17% |
| 429.8 | A | 0.0588 | 2.40 | 19.4 | 25.3 | 0.59 | 23.5 | O 91% |
| 436.6 | A | 0.436 | 2.29 | 35.6 | 32.6 | 0.24 | 29.7 | O 64%, V 27% |
| 443.7 | A | 0.109 | 1.81 | 17.6 | 22.0 | 0.45 | 19.5 | O 89% |
| 453.9 | A | 0.249 | 8.57 | 71.2 | 48.9 | 0.57 | 42.2 | O 68%, V 17% |
| 467.2 | A | 0.0174 | 4.40 | 31.6 | 39.3 | 0.72 | 32.6 | O 90% |
| 467.6 | A | 0.775 | 3.77 | 61.3 | 45.4 | 0.23 | 37.6 | O 94% |
| 472.5 | A | 0.0124 | 3.57 | 25.5 | 25.7 | 0.72 | 21.0 | O 94% |
| 492.2 | A | 0.0151 | 5.05 | 36.0 | 31.0 | 0.73 | 23.9 | O 79% |
| 537.0 | A | 0.204 | 5.19 | 45.5 | 35.9 | 0.52 | 24.7 | O 65%, P 33% |
| 537.9 | A | 0.206 | 1.04 | 16.5 | 24.1 | 0.23 | 16.5 | O 69%, P 26% |
| 569.0 | A | 1.66 | 3.87 | 102 | 106 | 0.13 | 67.7 | O 75% |
| 579.1 | A | 0.290 | 0.657 | 17.7 | 16.6 | 0.13 | 10.3 | O 80% |
| 591.0 | A | 0.180 | 5.77 | 48.5 | 44.3 | 0.55 | 26.8 | O 68%, P 26% |
| 603.9 | A | 0.440 | 5.24 | 56.5 | 57.1 | 0.39 | 33.6 | O 77% |
| 612.6 | A | 1.76 | 3.32 | 102 | 56.3 | 0.11 | 32.6 | O 74% |
| 629.2 | A | 0.0583 | 3.86 | 29.6 | 43.0 | 0.64 | 24.0 | O 64%, P 27% |
| 636.5 | A | 1.66 | 1.56 | 85.8 | 81.3 | 0.06 | 44.7 | O 65%, P 23% |
| 690.8 | A | 0.0291 | 28.2 | 198 | 178 | 0.74 | 88.1 | O 80%, Se 15% |
| 724.2 | A | 0.0205 | 0.887 | 7.13 | 8.44 | 0.60 | 3.9 | O 94%; bends NO₃ groups |
| 724.6 | A | 0 | 1.10 | 7.70 | 7.87 | 0.75 | 3.7 | O 95%; bends NO₃ groups |
| 754.3 | A | 0.0065 | 0.905 | 6.63 | 7.86 | 0.69 | 3.5 | O 92%; bends NO₃ groups |
| 760.8 | A | 0.0011 | 2.55 | 17.9 | 19.1 | 0.75 | 8.4 | O 90%; bends NO₃ groups |
| 768.9 | A | 1.17 | 7.92 | 108 | 90.9 | 0.28 | 39.3 | O 82%, Se 16% |
| 772.1 | A | 1.26 | 9.32 | 122 | 76.2 | 0.30 | 32.7 | O 85% |
| 787.3 | A | 0.506 | 7.06 | 72.2 | 89.6 | 0.42 | 37.6 | O 81%, Se 17% |
| 803.3 | A | 0.0086 | 0.117 | 1.21 | 5.66 | 0.41 | 2.3 | N 74%, O 26%; bends NO₃ groups |
| 804.5 | A | 0.0215 | 0.373 | 3.58 | 5.99 | 0.46 | 2.4 | N 74%, O 25%; bends NO₃ groups |
| 867.5 | A | 1.24 | 10.6 | 130 | 128 | 0.33 | 47.3 | O 89% |
| 883.7 | A | 7.42 | 5.50 | 373 | 276 | 0.05 | 100.0 | O 84% |
| 900.0 | A | 0.346 | 7.66 | 69.2 | 98.3 | 0.50 | 34.8 | O 71%, P 27%; stretches P–O |
| 906.1 | A | 0.576 | 9.79 | 94.5 | 98.8 | 0.45 | 34.7 | O 79% |
| 923.4 | A | 0.0626 | 19.8 | 142 | 156 | 0.72 | 53.4 | O 86% |
| 943.6 | A | 5.80 | 6.20 | 305 | 197 | 0.07 | 65.8 | O 79%; stretches P–O |
| 951.4 | A | 1.19 | 22.5 | 211 | 161 | 0.47 | 53.3 | O 64%, P 31%; stretches P–O |
| 964.6 | A | 5.83 | 9.17 | 326 | 257 | 0.09 | 83.4 | O 78%; stretches V–O |
| 1026.8 | A | 0.149 | 6.43 | 51.7 | 75.1 | 0.60 | 22.5 | O 81%; stretches V–O and P–O |
| 1043.0 | A | 10.0 | 6.05 | 494 | 336 | 0.04 | 99.0 | O 86%; stretches V–O |
| 1056.9 | A | 0.376 | 3.54 | 41.7 | 77.1 | 0.34 | 22.3 | O 85%; stretches P–O and V–O |
| 1070.9 | A | 1.34 | 0.582 | 64.3 | 70.9 | 0.03 | 20.2 | O 98%; stretches N–O symmetrically |
| 1076.3 | A | 2.83 | 2.96 | 148 | 171 | 0.06 | 48.2 | O 97%; stretches N–O symmetrically |
| 1108.4 | A | 4.32 | 4.46 | 226 | 199 | 0.06 | 54.1 | O 74%, P 24%; stretches P–O |
| 1142.3 | A | 0.241 | 12.6 | 98.9 | 77.7 | 0.62 | 20.4 | O 61%, P 38%; stretches P–O |
| 1178.1 | A | 3.31 | 2.05 | 163 | 146 | 0.04 | 36.6 | O 63%, P 35%; stretches P–O |
| 1368.9 | A | 0.182 | 0.701 | 13.1 | 12.1 | 0.19 | 2.5 | N 70%, O 30%; stretches N–O out of phase |
| 1383.4 | A | 0.211 | 0.585 | 13.6 | 15.2 | 0.15 | 3.1 | N 67%, O 32%; stretches N–O out of phase |
| 1480.9 | A | 0.0879 | 0.301 | 6.06 | 6.56 | 0.18 | 1.2 | N 70%, O 30%; stretches N–O out of phase |
| 1493.4 | A | 0.0069 | 1.38 | 9.98 | 8.51 | 0.71 | 1.6 | N 71%, O 29%; stretches N–O out of phase |

The Raman tensors are static ones, which hold for a laser well below the crystal's electronic transitions. On its k-mesh, r²SCAN+rVV10+U gives a gap of 1.91 eV and a smallest direct gap of 1.94 eV. The HSE06 run for the field gives a gap of 3.05 eV on its own mesh. The laser's 2.33 eV lies within the range of these gaps, so the light may be absorbed, and the scattering may be resonant or nearly so.

These gaps are only a guide to where absorption starts, since semilocal functionals tend to make gaps too small, a k-mesh can miss the band edges, and excitons are left out. The modes' frequencies and symmetries don't depend on the laser, but the strengths are those of scattering far from resonance, and a spectrum measured with this laser may have different ones.

A band gap doesn't give the energies of any transitions within the f shell of Yb, which can lie below it. One near the laser's energy could change the lines' strengths.

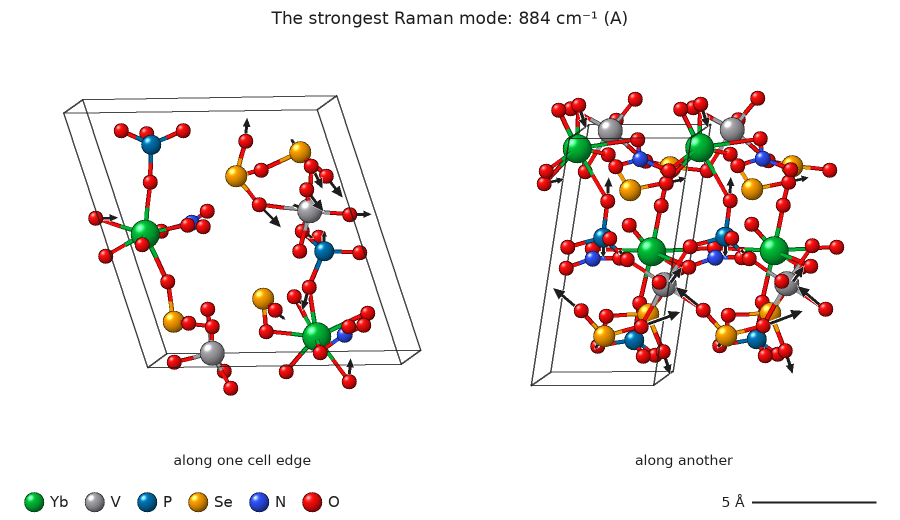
The strongest Raman mode of polymorph F3 of YbVPSe2NO13, at 884 cm⁻¹ (A). Its kinetic energy and motion: O 84%. The arrows give the atoms' displacements, much enlarged and seen along two edges of the cell. Those under 15% of the largest are left out.

With each line a Lorentzian of 6 cm⁻¹, an assumed width, the spectrum's peaks are as follows, in % of the tallest.

| cm⁻¹ | Height |
| --- | --- |
| 47 | 84.9 |
| 63 | 88.5 |
| 68 | 71.8 |
| 80 | 96.0 |
| 92 | 81.2 |
| 99 | 84.2 |
| 116 | 77.9 |
| 122 | 85.5 |
| 127 | 68.7 |
| 133 | 99.8 |
| 138 | 72.9 |
| 149 | 100.0 |
| 161 | 50.6 |
| 173 | 38.6 |
| 177 | 39.2 |
| 184 | 42.6 |
| 200 | 62.7 |
| 214 | 23.4 |
| 224 | 40.2 |
| 229 | 45.3 |
| 238 | 26.3 |
| 245 | 30.5 |
| 254 | 40.4 |
| 260 | 26.4 |
| 271 | 39.3 |
| 282 | 29.6 |
| 292 | 47.3 |
| 308 | 31.4 |
| 316 | 55.6 |
| 324 | 47.3 |
| 337 | 60.1 |
| 342 | 64.3 |
| 356 | 44.6 |
| 382 | 21.1 |
| 387 | 24.7 |
| 397 | 14.4 |
| 417 | 29.8 |
| 428 | 45.0 |
| 436 | 40.4 |
| 444 | 30.3 |
| 454 | 47.9 |
| 468 | 75.7 |
| 492 | 25.5 |
| 537 | 40.0 |
| 569 | 67.3 |
| 579 | 18.3 |
| 591 | 30.5 |
| 604 | 38.5 |
| 612 | 37.3 |
| 630 | 31.7 |
| 636 | 47.7 |
| 691 | 84.9 |
| 724 | 8.8 |
| 770 | 56.2 |
| 787 | 38.9 |
| 804 | 6.7 |
| 868 | 49.6 |
| 884 | 99.7 |
| 900 | 45.1 |
| 906 | 44.3 |
| 924 | 55.8 |
| 944 | 73.2 |
| 951 | 64.5 |
| 964 | 84.4 |
| 1027 | 25.8 |
| 1043 | 97.4 |
| 1057 | 28.1 |
| 1076 | 52.8 |
| 1108 | 52.9 |
| 1142 | 20.5 |
| 1178 | 35.5 |
| 1369 | 2.6 |
| 1384 | 3.1 |
| 1481 | 1.3 |
| 1494 | 1.6 |

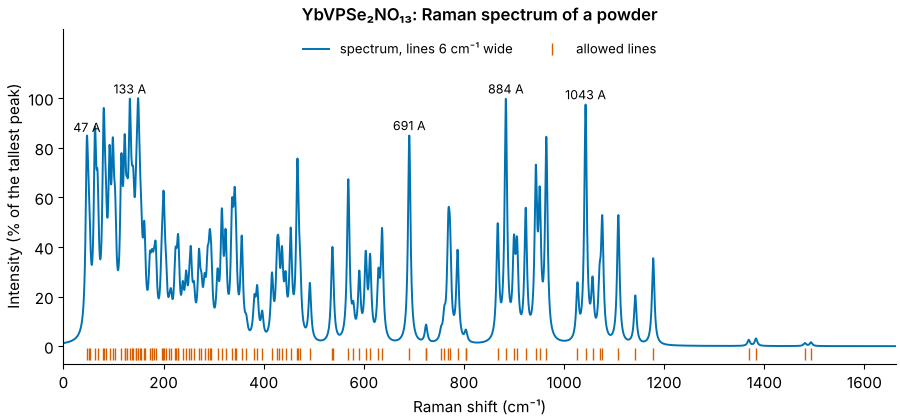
The Stokes Raman spectrum of a powder of polymorph F3 of YbVPSe2NO13, for a laser at 532 nm and 300 K, with resonance left out, with an assumed width of 6 cm⁻¹. The ticks mark every real line that symmetry allows.

### Error bars

Strong modes were repeated from a mesh of 5×3×2, which returned:

| cm⁻¹ | Symmetry | Q | At +Q | At −Q |
| --- | --- | --- | --- | --- |
| 1043.0 | A | 0.1937 | 3.625187 3.091388 2.991066 -0.065626 0.017221 -0.093264 | 3.669905 3.116723 3.013065 -0.061063 0.019789 -0.098302 |
| 690.8 | A | 0.1812 | 3.644382 3.103493 2.999162 -0.063814 0.030452 -0.100745 | 3.647599 3.103203 3.003784 -0.063164 0.005533 -0.090291 |

For the mode at 1043 cm⁻¹ (A), the tensor above, which is averaged over the symmetry, has a summed square of 34.14 Å⁴/amu. Times (8πQ/V)², with V = 514.71 Å³, that is 0.003054 for the change in ε∞. The repeat gives 0.003231, which differs by 6%, rounded up. For the mode at 691 cm⁻¹ (A), the tensor above, which is averaged over the symmetry, has a summed square of 18.85 Å⁴/amu. Times (8πQ/V)², with V = 514.71 Å³, that is 0.001476 for the change in ε∞. The repeat gives 0.001493, which differs by 2%, rounded up. The areas are uncertain by about as much.

The error bars are numerical, and rounded up. They leave out the functional's own error, which is usually the larger, and all effects of temperature.

```
Our DFT code, HSE06 with spin, ε∞ of a frozen mode: 38 atoms (P1 at rest), 3×2×2 k-points, 500 eV, 9.7 min (median of 223 runs) on one NVIDIA H100 GPU
Our DFT code, HSE06 with spin, ε∞ of a frozen mode, from a finer mesh: 38 atoms (P1 at rest), 5×3×2 k-points, 500 eV, 24.5 min (median of 4 runs) on one NVIDIA H100 GPU
```

### Limits

The polarisability is the static one. Widths are assumed, and overtones and longitudinal lines are left out.

## The vibrations under pressure: polymorph F3 of YbVPSe2NO13

The state of this polymorph that was run is F3-1.

The modes are from r²SCAN+rVV10 with a Hubbard U of 3.94 eV on Yb, in our DFT code. The log of the vibrations tells of the spins and the U.

Pressure shortens bonds and usually raises their frequencies, and a mode that falls instead may point to a coming distortion. The elastic constants and the atoms' shifts under strain, from strained cells, gave the cell and the atoms for a small pressure of each sign. Each of those cells then had its force constants calculated as the relaxed one had, by displacements of 0.015 Å in r²SCAN+rVV10 with a Hubbard U of 3.94 eV on Yb, in our DFT code.

### The squeezed cell

Its vectors, as rows in Å, are:

```
 4.9425  -0.0023  -0.0093
-1.2911  10.1082  -0.0012
-1.4228  -3.4666  10.1836
```

It returned this stress in GPa, positive in tension:

```
-0.4208   0.0050  -0.0045
 0.0050  -0.4216  -0.0004
-0.0045  -0.0004  -0.4120
```

So its pressure is +0.4182 GPa from the relaxed cell's -0.0001, at a volume -1.20% from it. The largest force left on an atom is 10.3 meV/Å. Its displaced cells returned these forces in eV/Å, with the shifts in Å:

```
at rest
N1 -0.00280 0.00097 0.00085
N2 0.00072 -0.00370 -0.00178
O1 -0.00036 -0.00075 -0.00069
O2 0.00632 -0.00449 -0.00279
O3 0.00071 0.00070 -0.00038
O4 0.00097 -0.00073 0.00068
O5 0.00013 -0.00074 -0.00002
O6 -0.00102 -0.00186 0.00001
O7 -0.00012 -0.00202 -0.00299
O8 -0.00185 0.00185 0.00008
O9 -0.00162 0.00172 0.01002
O10 -0.00066 0.00034 -0.00043
O11 0.00088 0.00228 -0.00760
O12 0.00002 0.00112 0.00161
O13 -0.00126 -0.00101 0.00123
O14 -0.00005 -0.00056 -0.00115
O15 0.00175 -0.00213 -0.00072
O16 0.00343 0.00284 0.00134
O17 -0.00030 -0.00336 -0.00162
O18 -0.00456 -0.00059 0.00038
O19 -0.00175 -0.00859 -0.00502
O20 -0.00146 0.00424 0.00238
O21 -0.00066 0.00365 0.00286
O22 0.00024 0.00332 0.00194
O23 0.00060 0.00284 -0.00035
O24 -0.00048 -0.00178 -0.00318
O25 0.00014 0.00729 0.00319
O26 -0.00290 -0.00025 0.00009
P1 0.00139 -0.00162 0.00217
P2 -0.00019 0.00157 -0.00369
V1 0.00007 0.00143 0.00180
V2 -0.00060 -0.00537 -0.00171
Se1 0.00126 -0.00138 0.00778
Se2 -0.00037 0.00294 0.00033
Se3 -0.00032 0.00186 -0.00022
Se4 0.00493 0.00130 -0.00349
Yb1 0.00095 0.00174 0.00081
Yb2 -0.00115 -0.00304 -0.00173

N1 moved by 0.01500 -0.00001 -0.00003
N1 -1.23770 -0.08165 0.13990
N2 0.00047 -0.00400 -0.00198
O1 -0.00087 -0.00058 -0.00092
O2 0.46349 -0.14541 -0.10676
O3 0.00042 0.00040 -0.00043
O4 0.00086 0.00138 0.00143
O5 0.00034 0.00225 -0.00297
O6 0.00006 -0.01016 -0.00339
O7 0.00010 -0.00136 -0.00303
O8 0.19394 -0.00208 -0.01105
O9 -0.01024 0.00503 0.00706
O10 -0.00081 -0.00109 -0.00071
O11 -0.00656 0.00111 -0.01365
O12 -0.00418 0.00286 0.00344
O13 0.50091 0.22203 -0.02312
O14 0.00183 -0.00005 0.00046
O15 0.00170 -0.00211 -0.00084
O16 0.00309 0.00120 0.00432
O17 -0.00007 -0.00299 -0.00061
O18 -0.00573 -0.00160 0.00150
O19 -0.00191 -0.00797 -0.00416
O20 -0.00095 0.00358 0.00435
O21 -0.00065 0.00378 0.00309
O22 0.00104 0.00076 0.00075
O23 0.00057 0.00283 -0.00064
O24 -0.00121 -0.00503 -0.00641
O25 0.00020 0.00705 0.00342
O26 -0.00266 -0.00013 0.00015
P1 0.00132 0.00281 0.00291
P2 -0.00064 0.00277 -0.00470
V1 0.00135 -0.00025 0.00346
V2 -0.00029 -0.00435 -0.00576
Se1 -0.00042 -0.00194 0.00917
Se2 0.01344 0.00754 0.00358
Se3 -0.00035 0.00126 -0.00135
Se4 0.00551 0.00517 -0.00767
Yb1 0.08576 0.00259 0.01394
Yb2 -0.00113 -0.00364 -0.00284

N1 moved by -0.01500 0.00001 0.00003
N1 1.23646 0.02737 -0.15542
N2 0.00098 -0.00339 -0.00158
O1 0.00016 -0.00094 -0.00043
O2 -0.50623 0.16136 0.12221
O3 0.00102 0.00099 -0.00035
O4 0.00107 -0.00285 -0.00009
O5 -0.00017 -0.00373 0.00292
O6 -0.00199 0.00653 0.00343
O7 -0.00036 -0.00271 -0.00293
O8 -0.19767 0.00512 0.01093
O9 0.00714 -0.00150 0.01289
O10 -0.00052 0.00175 -0.00017
O11 0.00818 0.00352 -0.00131
O12 0.00427 -0.00060 -0.00028
O13 -0.45243 -0.19018 0.02223
O14 -0.00196 -0.00107 -0.00277
O15 0.00180 -0.00214 -0.00060
O16 0.00380 0.00449 -0.00165
O17 -0.00050 -0.00375 -0.00260
O18 -0.00340 0.00040 -0.00074
O19 -0.00158 -0.00921 -0.00591
O20 -0.00197 0.00489 0.00042
O21 -0.00067 0.00351 0.00263
O22 -0.00057 0.00586 0.00312
O23 0.00062 0.00285 -0.00007
O24 0.00027 0.00150 0.00011
O25 0.00009 0.00753 0.00297
O26 -0.00315 -0.00037 0.00003
P1 0.00143 -0.00602 0.00149
P2 0.00023 0.00039 -0.00261
V1 -0.00118 0.00323 0.00010
V2 -0.00093 -0.00639 0.00231
Se1 0.00300 -0.00078 0.00630
Se2 -0.01415 -0.00191 -0.00295
Se3 -0.00030 0.00254 0.00091
Se4 0.00433 -0.00253 0.00067
Yb1 -0.08392 -0.00131 -0.01256
Yb2 -0.00117 -0.00243 -0.00063

N1 moved by -0.00190 0.01488 0.00000
N1 0.10054 -0.96454 -0.17312
N2 0.00165 0.00007 0.00120
O1 0.00363 -0.00436 0.00392
O2 -0.20191 0.28402 0.08342
O3 0.00018 -0.00348 0.00012
O4 0.00397 -0.01125 -0.00441
O5 -0.00002 -0.02180 0.00386
O6 0.00180 -0.01213 -0.00033
O7 -0.00387 -0.00574 0.00051
O8 -0.02778 0.39166 0.08020
O9 0.00593 0.01267 0.01915
O10 -0.00033 -0.00484 0.00038
O11 -0.00413 0.01420 -0.01555
O12 0.00073 -0.00925 0.00242
O13 0.13675 0.30114 0.01440
O14 0.00142 0.00323 -0.00265
O15 0.00213 -0.00324 -0.00177
O16 0.00390 0.00403 0.00256
O17 -0.00152 -0.00016 -0.00232
O18 -0.00437 -0.00179 0.00164
O19 -0.00117 -0.00406 -0.00421
O20 -0.00150 0.00447 0.00366
O21 -0.00107 0.00111 0.00070
O22 0.00122 -0.00150 -0.00105
O23 0.00015 0.00339 0.00018
O24 -0.00182 -0.00446 -0.00938
O25 0.00039 0.00707 0.00275
O26 -0.00392 -0.00148 -0.00156
P1 0.00166 0.01562 0.00437
P2 -0.00061 -0.00463 -0.00978
V1 -0.00244 0.02756 -0.00681
V2 -0.00096 -0.00673 -0.00085
Se1 0.00113 -0.00690 0.01901
Se2 0.00056 0.01658 0.01250
Se3 -0.00122 0.01464 0.00020
Se4 0.00405 0.00493 -0.00876
Yb1 -0.01194 -0.03123 -0.01737
Yb2 -0.00119 -0.00281 0.00277

N1 moved by 0.00190 -0.01488 0.00000
N1 -0.10319 1.01369 0.18570
N2 -0.00021 -0.00747 -0.00475
O1 -0.00437 0.00287 -0.00532
O2 0.19914 -0.28853 -0.08219
O3 0.00125 0.00487 -0.00088
O4 -0.00207 0.00981 0.00571
O5 0.00037 0.02074 -0.00398
O6 -0.00384 0.00845 0.00036
O7 0.00364 0.00169 -0.00652
O8 0.02518 -0.44411 -0.09816
O9 -0.00923 -0.00938 0.00084
O10 -0.00101 0.00551 -0.00124
O11 0.00596 -0.00971 0.00038
O12 -0.00060 0.01154 0.00067
O13 -0.12833 -0.29873 -0.01144
O14 -0.00151 -0.00433 0.00034
O15 0.00136 -0.00101 0.00034
O16 0.00296 0.00164 0.00012
O17 0.00092 -0.00654 -0.00089
O18 -0.00475 0.00061 -0.00086
O19 -0.00232 -0.01311 -0.00583
O20 -0.00142 0.00401 0.00114
O21 -0.00026 0.00618 0.00503
O22 -0.00075 0.00816 0.00496
O23 0.00106 0.00228 -0.00088
O24 0.00088 0.00097 0.00304
O25 -0.00010 0.00748 0.00363
O26 -0.00188 0.00099 0.00175
P1 0.00109 -0.01888 -0.00009
P2 0.00021 0.00783 0.00239
V1 0.00264 -0.02486 0.01048
V2 -0.00026 -0.00400 -0.00257
Se1 0.00141 0.00412 -0.00348
Se2 -0.00130 -0.01112 -0.01173
Se3 0.00056 -0.01088 -0.00060
Se4 0.00581 -0.00238 0.00173
Yb1 0.01408 0.03490 0.01908
Yb2 -0.00112 -0.00327 -0.00629

N1 moved by -0.00197 -0.00479 0.01408
N1 0.31331 0.17443 -0.39444
N2 0.00053 -0.00383 -0.00194
O1 -0.00045 -0.00039 -0.00083
O2 -0.12077 -0.00136 0.14904
O3 0.00094 0.00126 -0.00060
O4 0.00012 -0.00007 0.00082
O5 -0.00161 -0.00140 0.00112
O6 -0.00129 0.00243 0.00026
O7 -0.00001 -0.00207 -0.00316
O8 -0.03583 -0.05122 0.11522
O9 0.00029 -0.00090 0.01340
O10 -0.00081 0.00136 -0.00067
O11 0.00424 0.00150 -0.00061
O12 0.00141 0.00106 0.00027
O13 -0.13713 -0.12001 0.12867
O14 -0.00128 -0.00147 -0.00405
O15 0.00185 -0.00214 -0.00058
O16 0.00399 0.00473 -0.00192
O17 -0.00064 -0.00359 -0.00253
O18 -0.00423 0.00001 -0.00037
O19 -0.00211 -0.00962 -0.00608
O20 -0.00164 0.00449 0.00137
O21 -0.00057 0.00378 0.00294
O22 -0.00012 0.00460 0.00248
O23 0.00022 0.00331 -0.00090
O24 0.00045 0.00026 -0.00060
O25 0.00014 0.00762 0.00294
O26 -0.00286 -0.00024 0.00026
P1 0.00118 -0.00493 0.00196
P2 0.00209 -0.00032 -0.00054
V1 0.00018 0.00047 0.00187
V2 -0.00168 -0.00706 0.00275
Se1 0.00432 0.00089 0.00773
Se2 -0.00337 -0.00070 -0.00045
Se3 -0.00054 0.00110 0.00005
Se4 0.00466 -0.00066 -0.00128
Yb1 -0.02191 0.00102 -0.01012
Yb2 -0.00109 -0.00233 -0.00150

N1 moved by 0.00197 0.00479 -0.01408
N1 -0.32017 -0.17732 0.39491
N2 0.00092 -0.00356 -0.00161
O1 -0.00025 -0.00111 -0.00052
O2 0.12929 -0.00532 -0.15605
O3 0.00047 0.00011 -0.00016
O4 0.00181 -0.00137 0.00056
O5 0.00191 -0.00007 -0.00109
O6 -0.00072 -0.00632 -0.00033
O7 -0.00025 -0.00197 -0.00278
O8 0.03199 0.05511 -0.11536
O9 -0.00347 0.00434 0.00672
O10 -0.00050 -0.00070 -0.00019
O11 -0.00255 0.00315 -0.01468
O12 -0.00139 0.00121 0.00301
O13 0.14006 0.12002 -0.12299
O14 0.00120 0.00035 0.00179
O15 0.00165 -0.00211 -0.00086
O16 0.00287 0.00097 0.00456
O17 0.00005 -0.00316 -0.00070
O18 -0.00491 -0.00122 0.00113
O19 -0.00139 -0.00760 -0.00399
O20 -0.00128 0.00396 0.00339
O21 -0.00075 0.00350 0.00279
O22 0.00062 0.00193 0.00133
O23 0.00097 0.00238 0.00019
O24 -0.00139 -0.00380 -0.00566
O25 0.00014 0.00698 0.00346
O26 -0.00295 -0.00026 -0.00008
P1 0.00158 0.00186 0.00246
P2 -0.00248 0.00351 -0.00669
V1 -0.00004 0.00236 0.00166
V2 0.00049 -0.00369 -0.00619
Se1 -0.00183 -0.00367 0.00779
Se2 0.00263 0.00646 0.00079
Se3 -0.00008 0.00262 -0.00053
Se4 0.00518 0.00339 -0.00568
Yb1 0.02378 0.00276 0.01161
Yb2 -0.00121 -0.00370 -0.00198

N2 moved by 0.01500 -0.00001 -0.00003
N1 -0.00305 0.00187 0.00092
N2 -1.19791 0.07490 -0.07243
O1 -0.00122 -0.00074 -0.00238
O2 0.00666 -0.00463 -0.00283
O3 -0.00095 0.00116 -0.00267
O4 0.00164 -0.00208 -0.00043
O5 0.00018 -0.00018 -0.00072
O6 -0.00154 -0.00308 0.00546
O7 0.00199 -0.00162 -0.00525
O8 -0.00185 0.00134 -0.00018
O9 -0.00162 0.00170 0.00937
O10 0.00036 -0.00006 0.00045
O11 0.00316 0.00255 -0.00728
O12 0.00043 0.00115 0.00189
O13 -0.00149 -0.00130 0.00115
O14 0.00173 0.00204 0.00017
O15 0.47306 -0.18329 -0.07980
O16 0.00393 0.00350 0.00117
O17 0.00143 -0.00397 -0.00082
O18 0.00092 0.00947 -0.00064
O19 0.00122 -0.01042 -0.00607
O20 -0.00207 0.00829 0.00036
O21 0.19394 0.00985 0.01608
O22 0.00392 -0.00636 0.00549
O23 0.00040 0.00288 -0.00041
O24 -0.00497 -0.00097 0.00013
O25 -0.00210 0.01224 0.00256
O26 0.46530 0.09423 0.13870
P1 0.00565 0.00051 -0.00153
P2 0.00024 0.00126 -0.00356
V1 -0.00094 0.00118 0.00566
V2 -0.00127 -0.01080 -0.00357
Se1 -0.00573 -0.00003 0.00657
Se2 -0.00379 0.00195 -0.00189
Se3 -0.00491 0.00243 0.00320
Se4 -0.00483 0.00180 -0.00029
Yb1 -0.00117 0.00160 0.00108
Yb2 0.07531 -0.00836 -0.00769

N2 moved by -0.01500 0.00001 0.00003
N1 -0.00253 0.00008 0.00078
N2 1.19757 -0.12860 0.03369
O1 0.00045 -0.00074 0.00092
O2 0.00597 -0.00437 -0.00275
O3 0.00239 0.00026 0.00188
O4 0.00036 0.00065 0.00175
O5 0.00007 -0.00128 0.00067
O6 -0.00049 -0.00057 -0.00550
O7 -0.00219 -0.00242 -0.00075
O8 -0.00184 0.00234 0.00033
O9 -0.00162 0.00175 0.01065
O10 -0.00170 0.00077 -0.00134
O11 -0.00142 0.00198 -0.00785
O12 -0.00039 0.00107 0.00136
O13 -0.00105 -0.00072 0.00131
O14 -0.00181 -0.00319 -0.00244
O15 -0.52098 0.21139 0.09126
O16 0.00293 0.00216 0.00150
O17 -0.00204 -0.00277 -0.00240
O18 -0.00992 -0.01068 0.00148
O19 -0.00465 -0.00670 -0.00394
O20 -0.00097 0.00012 0.00440
O21 -0.19522 -0.00267 -0.01083
O22 -0.00358 0.01311 -0.00152
O23 0.00081 0.00279 -0.00029
O24 0.00408 -0.00252 -0.00621
O25 0.00241 0.00225 0.00383
O26 -0.41800 -0.07888 -0.11570
P1 -0.00289 -0.00392 0.00592
P2 -0.00065 0.00192 -0.00379
V1 0.00112 0.00169 -0.00200
V2 0.00004 0.00021 0.00012
Se1 0.00827 -0.00276 0.00885
Se2 0.00293 0.00393 0.00248
Se3 0.00424 0.00118 -0.00352
Se4 0.01475 0.00086 -0.00678
Yb1 0.00309 0.00189 0.00064
Yb2 -0.07748 0.00041 0.00378

N2 moved by -0.00190 0.01488 0.00000
N1 -0.00304 0.00456 0.00191
N2 0.26482 -0.85516 -0.29043
O1 -0.00136 0.00059 -0.00084
O2 0.00691 -0.00571 -0.00383
O3 0.00147 0.00337 -0.00068
O4 -0.00058 0.00752 -0.00251
O5 -0.00096 0.00258 -0.00131
O6 -0.00018 0.00410 -0.00680
O7 0.00078 -0.00019 -0.00268
O8 -0.00176 -0.00032 -0.00111
O9 -0.00153 -0.00050 0.00674
O10 -0.00186 0.00275 -0.00105
O11 -0.00010 -0.00133 -0.00913
O12 0.00059 0.00580 -0.00177
O13 -0.00176 -0.00228 0.00067
O14 -0.00444 -0.00639 -0.00076
O15 -0.26379 0.31987 0.10385
O16 0.00046 -0.00202 0.00357
O17 0.00431 -0.01275 -0.00198
O18 -0.00660 -0.01124 0.01103
O19 -0.00079 -0.01744 -0.00835
O20 -0.00095 -0.00814 0.00508
O21 -0.02103 0.33256 0.15367
O22 -0.00279 0.01959 0.00565
O23 0.00350 -0.00175 0.00207
O24 0.00090 0.00243 -0.01092
O25 0.00190 -0.00023 0.00432
O26 0.02474 0.19833 0.05897
P1 0.00133 -0.01802 0.00285
P2 0.00144 0.01550 0.00023
V1 0.00113 -0.00488 0.00532
V2 -0.00250 0.00943 -0.00844
Se1 0.00468 0.02115 0.00961
Se2 -0.00159 0.00455 0.01679
Se3 0.00168 -0.01196 -0.00810
Se4 0.01093 0.01788 -0.01522
Yb1 0.00143 0.00397 0.01041
Yb2 -0.01541 -0.01620 -0.02684

N2 moved by 0.00190 -0.01488 0.00000
N1 -0.00254 -0.00266 -0.00022
N2 -0.23809 0.87095 0.30517
O1 0.00061 -0.00208 -0.00057
O2 0.00570 -0.00328 -0.00175
O3 -0.00002 -0.00200 -0.00010
O4 0.00250 -0.00892 0.00385
O5 0.00120 -0.00404 0.00130
O6 -0.00183 -0.00783 0.00690
O7 -0.00101 -0.00385 -0.00329
O8 -0.00193 0.00404 0.00126
O9 -0.00173 0.00394 0.01334
O10 0.00053 -0.00209 0.00016
O11 0.00186 0.00589 -0.00616
O12 -0.00055 -0.00354 0.00499
O13 -0.00079 0.00028 0.00178
O14 0.00432 0.00524 -0.00155
O15 0.24228 -0.31441 -0.09687
O16 0.00637 0.00766 -0.00084
O17 -0.00487 0.00598 -0.00126
O18 -0.00257 0.01008 -0.01038
O19 -0.00274 0.00022 -0.00168
O20 -0.00188 0.01678 -0.00042
O21 0.01854 -0.35747 -0.17606
O22 0.00327 -0.01318 -0.00187
O23 -0.00227 0.00741 -0.00272
O24 -0.00177 -0.00604 0.00458
O25 -0.00157 0.01471 0.00212
O26 -0.02987 -0.19994 -0.05761
P1 0.00142 0.01501 0.00159
P2 -0.00183 -0.01226 -0.00771
V1 -0.00097 0.00774 -0.00173
V2 0.00127 -0.02011 0.00488
Se1 -0.00211 -0.02372 0.00609
Se2 0.00082 0.00130 -0.01611
Se3 -0.00231 0.01555 0.00774
Se4 -0.00112 -0.01538 0.00856
Yb1 0.00048 -0.00061 -0.00877
Yb2 0.01320 0.01064 0.02335

N2 moved by -0.00197 -0.00479 0.01408
N1 -0.00285 0.00243 0.00124
N2 0.07449 -0.02880 -0.47022
O1 -0.00234 0.00022 -0.00376
O2 0.00655 -0.00502 -0.00320
O3 0.00232 0.00178 -0.00291
O4 0.00121 0.00004 -0.00092
O5 -0.00048 0.00113 -0.00100
O6 0.00068 -0.00115 -0.00283
O7 0.00156 -0.00117 -0.00512
O8 -0.00182 0.00089 -0.00043
O9 -0.00161 0.00098 0.00874
O10 -0.00207 0.00133 -0.00252
O11 0.00063 0.00072 -0.00773
O12 0.00039 0.00285 -0.00002
O13 -0.00147 -0.00156 0.00098
O14 -0.00153 -0.00276 -0.00075
O15 -0.07423 0.01188 0.14064
O16 0.00236 0.00118 0.00218
O17 0.00144 -0.00626 -0.00124
O18 -0.00297 -0.00457 0.00604
O19 -0.00138 -0.01126 -0.00643
O20 -0.00323 -0.00351 0.00648
O21 -0.01611 0.05146 0.17576
O22 -0.00387 0.00330 0.01101
O23 0.00171 0.00147 0.00058
O24 -0.00005 -0.00146 -0.00472
O25 0.00033 0.00427 0.00464
O26 0.02148 -0.00964 0.14672
P1 -0.00201 -0.00854 0.00806
P2 0.00042 0.00604 -0.00232
V1 0.00174 -0.00062 0.00766
V2 -0.00150 0.00019 -0.00468
Se1 0.00177 0.00435 0.00671
Se2 -0.00168 0.00455 0.00614
Se3 -0.00074 -0.00694 0.00969
Se4 0.00660 -0.00012 -0.00935
Yb1 0.00114 0.00308 0.00522
Yb2 -0.00488 -0.01072 -0.01836

N2 moved by 0.00197 0.00479 -0.01408
N1 -0.00277 -0.00050 0.00046
N2 -0.07336 0.02552 0.47023
O1 0.00161 -0.00172 0.00236
O2 0.00610 -0.00396 -0.00237
O3 -0.00083 -0.00037 0.00206
O4 0.00068 -0.00147 0.00234
O5 0.00076 -0.00264 0.00094
O6 -0.00270 -0.00264 0.00273
O7 -0.00182 -0.00288 -0.00086
O8 -0.00188 0.00280 0.00059
O9 -0.00163 0.00243 0.01119
O10 0.00071 -0.00063 0.00160
O11 0.00113 0.00382 -0.00740
O12 -0.00034 -0.00057 0.00323
O13 -0.00105 -0.00047 0.00147
O14 0.00146 0.00168 -0.00153
O15 0.07853 -0.01537 -0.14379
O16 0.00450 0.00449 0.00048
O17 -0.00208 -0.00038 -0.00194
O18 -0.00620 0.00338 -0.00517
O19 -0.00210 -0.00604 -0.00375
O20 0.00036 0.01191 -0.00149
O21 0.01426 -0.04975 -0.17084
O22 0.00429 0.00336 -0.00707
O23 -0.00051 0.00419 -0.00129
O24 -0.00092 -0.00204 -0.00175
O25 -0.00003 0.01031 0.00172
O26 -0.02723 0.00974 -0.14757
P1 0.00470 0.00537 -0.00342
P2 -0.00080 -0.00278 -0.00493
V1 -0.00160 0.00349 -0.00397
V2 0.00028 -0.01096 0.00129
Se1 0.00077 -0.00736 0.00875
Se2 0.00099 0.00124 -0.00544
Se3 0.00012 0.01073 -0.01022
Se4 0.00331 0.00244 0.00212
Yb1 0.00076 0.00053 -0.00358
Yb2 0.00254 0.00509 0.01480

O1 moved by 0.01500 -0.00001 -0.00003
N1 -0.00332 0.00487 0.00201
N2 -0.00012 -0.00479 -0.00435
O1 -0.26878 0.07002 -0.16814
O2 0.00716 -0.00586 -0.00385
O3 0.00260 0.00087 0.01568
O4 0.02379 -0.03178 -0.01112
O5 0.01877 -0.01915 0.00792
O6 0.00014 -0.00634 0.00280
O7 0.13059 0.00970 -0.04042
O8 -0.00165 -0.00104 0.00006
O9 -0.00044 0.00163 0.00637
O10 0.03087 0.00653 0.01095
O11 0.00027 0.00132 -0.00425
O12 0.01197 0.02965 -0.00471
O13 -0.00175 -0.00271 0.00033
O14 -0.00062 -0.00058 0.00008
O15 0.00185 -0.00252 0.00020
O16 0.00350 0.00342 0.00104
O17 0.00004 -0.00189 0.00034
O18 -0.00471 -0.00003 0.00255
O19 -0.00182 -0.00916 -0.00457
O20 -0.00053 0.00496 0.00517
O21 -0.00062 0.00415 0.00502
O22 -0.00141 0.00632 0.01066
O23 0.00117 0.00372 -0.00013
O24 0.00025 -0.00318 -0.00222
O25 -0.00068 0.01025 0.00414
O26 -0.00234 -0.00032 0.00111
P1 0.00312 0.00912 -0.01257
P2 -0.00014 0.00010 -0.00143
V1 0.00945 -0.01700 0.07765
V2 -0.00136 -0.00939 -0.00506
Se1 0.00189 -0.00150 0.00473
Se2 -0.02226 -0.00073 0.01300
Se3 0.06254 -0.05614 0.10664
Se4 0.00591 -0.00490 -0.00837
Yb1 -0.00173 0.01180 0.00170
Yb2 -0.00160 0.00059 -0.00895

O1 moved by -0.01500 0.00001 0.00003
N1 -0.00229 -0.00306 -0.00034
N2 0.00155 -0.00259 0.00083
O1 0.26822 -0.06481 0.16337
O2 0.00548 -0.00307 -0.00169
O3 -0.00082 0.00057 -0.01637
O4 -0.02203 0.03058 0.01272
O5 -0.01914 0.01890 -0.00828
O6 -0.00227 0.00273 -0.00291
O7 -0.12974 -0.01393 0.03543
O8 -0.00205 0.00483 0.00009
O9 -0.00288 0.00180 0.01383
O10 -0.03299 -0.00611 -0.01241
O11 0.00153 0.00329 -0.01110
O12 -0.01188 -0.02788 0.00812
O13 -0.00074 0.00074 0.00215
O14 0.00057 -0.00053 -0.00243
O15 0.00164 -0.00171 -0.00166
O16 0.00333 0.00221 0.00164
O17 -0.00067 -0.00488 -0.00366
O18 -0.00441 -0.00116 -0.00186
O19 -0.00168 -0.00804 -0.00549
O20 -0.00241 0.00349 -0.00050
O21 -0.00071 0.00314 0.00068
O22 0.00191 0.00019 -0.00708
O23 0.00004 0.00190 -0.00055
O24 -0.00120 -0.00029 -0.00419
O25 0.00104 0.00412 0.00211
O26 -0.00347 -0.00018 -0.00094
P1 -0.00014 -0.01259 0.01737
P2 -0.00018 0.00318 -0.00605
V1 -0.01505 0.01968 -0.07928
V2 0.00013 -0.00107 0.00183
Se1 0.00060 -0.00131 0.01095
Se2 0.02176 0.00648 -0.01260
Se3 -0.05806 0.05320 -0.09892
Se4 0.00390 0.00773 0.00156
Yb1 0.00378 -0.00874 -0.00006
Yb2 -0.00068 -0.00677 0.00568

O1 moved by -0.00190 0.01488 0.00000
N1 -0.00256 -0.00311 -0.00011
N2 0.00083 -0.00224 0.00002
O1 0.09705 -0.15070 0.10460
O2 0.00562 -0.00308 -0.00193
O3 -0.00159 -0.00416 -0.00319
O4 -0.02030 0.01991 -0.00078
O5 -0.01448 -0.00119 -0.00965
O6 -0.00047 -0.00016 -0.00217
O7 -0.03343 -0.01984 0.02284
O8 -0.00207 0.00488 0.00031
O9 -0.00108 0.00516 0.01156
O10 -0.01642 -0.00375 -0.00938
O11 0.00102 0.00253 -0.00839
O12 0.01540 0.00998 0.01024
O13 -0.00055 0.00058 0.00189
O14 -0.00053 -0.00095 -0.00078
O15 0.00187 -0.00234 -0.00136
O16 0.00326 0.00436 0.00348
O17 0.00018 -0.00400 -0.00151
O18 -0.00400 -0.00030 -0.00091
O19 -0.00091 -0.00470 -0.00470
O20 -0.00207 0.00478 0.00154
O21 -0.00071 0.00315 0.00106
O22 0.00045 0.00223 -0.00283
O23 0.00094 0.00335 0.00050
O24 -0.00093 -0.00252 -0.01128
O25 0.00005 0.00639 0.00413
O26 -0.00314 -0.00046 -0.00068
P1 0.00260 -0.00571 0.01374
P2 -0.00217 -0.00488 -0.00786
V1 0.03772 0.04746 0.00071
V2 0.00012 -0.00457 -0.00458
Se1 0.00133 0.00016 0.00830
Se2 0.01057 0.00204 0.00353
Se3 -0.07544 0.11097 -0.12172
Se4 0.00422 0.00336 -0.00189
Yb1 0.00060 -0.00495 0.00281
Yb2 -0.00096 -0.00767 0.00444

O1 moved by 0.00190 -0.01488 0.00000
N1 -0.00306 0.00508 0.00182
N2 0.00061 -0.00518 -0.00361
O1 -0.10501 0.15242 -0.11367
O2 0.00704 -0.00590 -0.00365
O3 0.00308 0.00558 0.00267
O4 0.02317 -0.02215 0.00251
O5 0.01449 -0.00026 0.00936
O6 -0.00153 -0.00359 0.00221
O7 0.03402 0.01614 -0.02935
O8 -0.00163 -0.00121 -0.00016
O9 -0.00215 -0.00172 0.00845
O10 0.01507 0.00459 0.00853
O11 0.00073 0.00202 -0.00677
O12 -0.01562 -0.00779 -0.00727
O13 -0.00197 -0.00263 0.00056
O14 0.00043 -0.00017 -0.00151
O15 0.00162 -0.00191 -0.00007
O16 0.00358 0.00134 -0.00078
O17 -0.00077 -0.00272 -0.00171
O18 -0.00513 -0.00088 0.00168
O19 -0.00258 -0.01250 -0.00534
O20 -0.00084 0.00371 0.00325
O21 -0.00062 0.00415 0.00470
O22 0.00000 0.00443 0.00677
O23 0.00028 0.00232 -0.00119
O24 -0.00002 -0.00103 0.00498
O25 0.00025 0.00815 0.00222
O26 -0.00266 -0.00004 0.00088
P1 0.00024 0.00248 -0.00952
P2 0.00179 0.00804 0.00050
V1 -0.03702 -0.04426 0.00359
V2 -0.00134 -0.00613 0.00114
Se1 0.00120 -0.00293 0.00722
Se2 -0.01162 0.00364 -0.00274
Se3 0.08041 -0.11043 0.12855
Se4 0.00564 -0.00080 -0.00513
Yb1 0.00126 0.00854 -0.00114
Yb2 -0.00136 0.00161 -0.00800

O1 moved by -0.00197 -0.00479 0.01408
N1 -0.00302 0.00592 0.00224
N2 -0.00071 -0.00430 -0.00532
O1 -0.14715 0.12363 -0.23863
O2 0.00718 -0.00621 -0.00392
O3 0.01003 0.00408 0.03636
O4 0.01767 -0.02742 -0.02437
O5 0.01591 -0.01177 0.00532
O6 -0.00204 -0.00719 0.00475
O7 0.03785 0.01383 -0.05444
O8 -0.00164 -0.00186 0.00007
O9 -0.00080 -0.00047 0.00448
O10 0.01127 0.00824 0.01693
O11 0.00000 0.00104 -0.00256
O12 0.00241 0.01465 -0.01174
O13 -0.00216 -0.00320 0.00021
O14 -0.00085 -0.00034 0.00042
O15 0.00230 -0.00320 0.00062
O16 0.00458 0.00365 -0.00066
O17 -0.00010 -0.00096 0.00083
O18 -0.00456 0.00022 0.00344
O19 -0.00194 -0.01015 -0.00544
O20 -0.00021 0.00510 0.00593
O21 -0.00059 0.00411 0.00564
O22 -0.00213 0.00746 0.01259
O23 0.00003 0.00422 -0.00150
O24 -0.00033 -0.00471 -0.00172
O25 -0.00267 0.01388 0.00757
O26 -0.00233 -0.00068 0.00134
P1 0.01032 0.00752 -0.02165
P2 -0.00031 0.00136 0.00320
V1 -0.02670 -0.02565 0.04884
V2 -0.00060 -0.01381 -0.00409
Se1 0.00208 -0.00246 0.00334
Se2 -0.01826 0.00597 0.01031
Se3 0.09296 -0.11159 0.22271
Se4 0.00589 -0.00664 -0.00984
Yb1 0.00022 0.01495 -0.00060
Yb2 -0.00155 0.00278 -0.01069

O1 moved by 0.00197 0.00479 -0.01408
N1 -0.00259 -0.00402 -0.00055
N2 0.00217 -0.00308 0.00173
O1 0.13742 -0.11746 0.23076
O2 0.00546 -0.00276 -0.00165
O3 -0.00862 -0.00288 -0.03811
O4 -0.01567 0.02583 0.02544
O5 -0.01596 0.01068 -0.00558
O6 0.00004 0.00349 -0.00476
O7 -0.03711 -0.01732 0.04731
O8 -0.00206 0.00558 0.00009
O9 -0.00246 0.00390 0.01556
O10 -0.01258 -0.00766 -0.01815
O11 0.00177 0.00352 -0.01262
O12 -0.00207 -0.01195 0.01497
O13 -0.00035 0.00119 0.00225
O14 0.00075 -0.00078 -0.00272
O15 0.00119 -0.00106 -0.00206
O16 0.00230 0.00202 0.00330
O17 -0.00050 -0.00577 -0.00408
O18 -0.00456 -0.00142 -0.00270
O19 -0.00155 -0.00704 -0.00463
O20 -0.00273 0.00338 -0.00118
O21 -0.00073 0.00317 0.00011
O22 0.00262 -0.00084 -0.00877
O23 0.00116 0.00145 0.00078
O24 -0.00061 0.00110 -0.00477
O25 0.00291 0.00074 -0.00108
O26 -0.00348 0.00017 -0.00115
P1 -0.00766 -0.01085 0.02586
P2 -0.00006 0.00182 -0.01054
V1 0.02477 0.02839 -0.04527
V2 -0.00061 0.00306 0.00076
Se1 0.00045 -0.00035 0.01219
Se2 0.01740 -0.00026 -0.00938
Se3 -0.08333 0.10709 -0.21374
Se4 0.00396 0.00929 0.00288
Yb1 0.00170 -0.01153 0.00221
Yb2 -0.00076 -0.00884 0.00728

O2 moved by 0.01500 -0.00001 -0.00003
N1 0.50923 -0.15233 -0.12350
N2 0.00105 -0.00302 -0.00125
O1 0.00048 -0.00136 0.00015
O2 -0.69234 0.22789 0.19416
O3 0.00063 0.00030 -0.00020
O4 0.00179 -0.00297 -0.00002
O5 -0.00035 -0.00441 0.00120
O6 0.00241 0.00096 0.00249
O7 -0.00038 -0.00265 -0.00259
O8 0.01727 -0.07886 -0.03263
O9 0.00458 0.00466 0.00958
O10 -0.00026 -0.00004 0.00014
O11 0.00507 0.00532 -0.00124
O12 0.00222 -0.00383 0.00031
O13 0.17240 -0.00520 -0.03830
O14 -0.00074 -0.00030 -0.00215
O15 0.00181 -0.00227 -0.00083
O16 0.00421 0.00380 -0.00034
O17 -0.00062 -0.00317 -0.00229
O18 -0.00413 -0.00039 -0.00003
O19 -0.00177 -0.00886 -0.00592
O20 -0.00171 0.00445 0.00156
O21 -0.00075 0.00318 0.00246
O22 -0.00005 0.00360 0.00181
O23 0.00018 0.00317 -0.00074
O24 -0.00065 -0.00119 -0.00289
O25 0.00008 0.00760 0.00306
O26 -0.00320 -0.00048 -0.00023
P1 0.00205 -0.00004 0.00269
P2 -0.00028 0.00025 -0.00094
V1 -0.00103 0.00632 -0.00065
V2 -0.00050 -0.00619 0.00058
Se1 0.00256 -0.00181 0.00913
Se2 -0.00439 0.00260 -0.00042
Se3 -0.00027 0.00333 0.00020
Se4 0.00456 0.00049 -0.00211
Yb1 -0.01810 0.00394 -0.00986
Yb2 -0.00106 -0.00245 -0.00039

O2 moved by -0.01500 0.00001 0.00003
N1 -0.46050 0.12978 0.10491
N2 0.00038 -0.00437 -0.00231
O1 -0.00120 -0.00015 -0.00152
O2 0.64542 -0.20966 -0.17637
O3 0.00078 0.00108 -0.00054
O4 0.00011 0.00154 0.00137
O5 0.00064 0.00287 -0.00120
O6 -0.00449 -0.00476 -0.00251
O7 0.00012 -0.00142 -0.00338
O8 -0.02191 0.08144 0.03231
O9 -0.00790 -0.00130 0.01063
O10 -0.00106 0.00071 -0.00099
O11 -0.00323 -0.00077 -0.01415
O12 -0.00212 0.00611 0.00291
O13 -0.16801 0.00253 0.03847
O14 0.00065 -0.00081 -0.00014
O15 0.00169 -0.00199 -0.00060
O16 0.00264 0.00191 0.00299
O17 0.00000 -0.00354 -0.00096
O18 -0.00499 -0.00079 0.00078
O19 -0.00173 -0.00830 -0.00413
O20 -0.00122 0.00403 0.00320
O21 -0.00056 0.00410 0.00326
O22 0.00052 0.00304 0.00207
O23 0.00102 0.00251 0.00005
O24 -0.00028 -0.00234 -0.00346
O25 0.00021 0.00696 0.00332
O26 -0.00260 -0.00002 0.00041
P1 0.00071 -0.00316 0.00165
P2 -0.00007 0.00287 -0.00646
V1 0.00117 -0.00339 0.00421
V2 -0.00071 -0.00456 -0.00395
Se1 -0.00007 -0.00098 0.00642
Se2 0.00364 0.00309 0.00101
Se3 -0.00039 0.00044 -0.00064
Se4 0.00530 0.00208 -0.00486
Yb1 0.01929 -0.00119 0.01125
Yb2 -0.00124 -0.00361 -0.00305

O2 moved by -0.00190 0.01488 0.00000
N1 -0.20807 0.28377 0.08419
N2 0.00054 -0.00501 -0.00284
O1 -0.00186 0.00056 -0.00239
O2 0.29849 -0.35054 -0.14754
O3 0.00179 0.00271 -0.00139
O4 0.00002 0.00327 0.00285
O5 -0.00103 0.00650 -0.00205
O6 -0.00155 0.00898 0.00249
O7 0.00100 -0.00039 -0.00402
O8 -0.11485 0.08254 0.05723
O9 -0.00075 -0.00032 0.00467
O10 -0.00161 0.00251 -0.00173
O11 -0.00045 -0.00174 -0.00422
O12 -0.00351 0.00892 0.00361
O13 0.01410 -0.05307 -0.00540
O14 -0.00029 -0.00142 -0.00089
O15 0.00154 -0.00176 -0.00032
O16 0.00358 0.00242 0.00114
O17 0.00003 -0.00403 -0.00123
O18 -0.00492 -0.00037 0.00020
O19 -0.00190 -0.00991 -0.00532
O20 -0.00134 0.00431 0.00246
O21 -0.00057 0.00449 0.00361
O22 -0.00018 0.00582 0.00337
O23 0.00062 0.00274 -0.00061
O24 -0.00002 -0.00165 -0.00124
O25 0.00005 0.00740 0.00335
O26 -0.00259 0.00012 0.00064
P1 0.00040 -0.01114 0.00262
P2 -0.00049 0.00339 -0.00137
V1 0.00182 -0.00844 0.00626
V2 -0.00053 -0.00515 -0.00224
Se1 0.00143 0.00018 0.00547
Se2 -0.00089 0.00260 -0.00224
Se3 0.00019 -0.00257 -0.00068
Se4 0.00570 0.00006 -0.00260
Yb1 0.01730 0.02734 0.00974
Yb2 -0.00120 -0.00314 -0.00361

O2 moved by 0.00190 -0.01488 0.00000
N1 0.21739 -0.28568 -0.08828
N2 0.00089 -0.00238 -0.00072
O1 0.00113 -0.00206 0.00101
O2 -0.30309 0.34986 0.15067
O3 -0.00037 -0.00131 0.00063
O4 0.00190 -0.00464 -0.00145
O5 0.00128 -0.00795 0.00200
O6 -0.00046 -0.01273 -0.00249
O7 -0.00123 -0.00365 -0.00196
O8 0.11609 -0.08250 -0.06009
O9 -0.00248 0.00379 0.01530
O10 0.00030 -0.00183 0.00088
O11 0.00222 0.00633 -0.01082
O12 0.00349 -0.00659 -0.00037
O13 -0.01822 0.05139 0.00824
O14 0.00018 0.00029 -0.00141
O15 0.00197 -0.00248 -0.00112
O16 0.00329 0.00327 0.00151
O17 -0.00062 -0.00271 -0.00200
O18 -0.00421 -0.00082 0.00054
O19 -0.00159 -0.00729 -0.00475
O20 -0.00157 0.00418 0.00230
O21 -0.00077 0.00281 0.00211
O22 0.00066 0.00078 0.00050
O23 0.00057 0.00294 -0.00010
O24 -0.00093 -0.00192 -0.00512
O25 0.00024 0.00718 0.00304
O26 -0.00322 -0.00062 -0.00045
P1 0.00237 0.00793 0.00173
P2 0.00011 -0.00022 -0.00592
V1 -0.00167 0.01130 -0.00267
V2 -0.00068 -0.00559 -0.00117
Se1 0.00112 -0.00292 0.01005
Se2 0.00010 0.00319 0.00300
Se3 -0.00083 0.00626 0.00022
Se4 0.00415 0.00258 -0.00437
Yb1 -0.01639 -0.02519 -0.00861
Yb2 -0.00111 -0.00298 0.00013

O2 moved by -0.00197 -0.00479 0.01408
N1 -0.12369 -0.00212 0.15312
N2 0.00068 -0.00439 -0.00229
O1 -0.00105 -0.00037 -0.00134
O2 0.19709 -0.04783 -0.11575
O3 0.00103 0.00067 -0.00091
O4 0.00098 0.00175 0.00154
O5 0.00026 0.00057 -0.00088
O6 -0.00189 -0.00263 -0.00016
O7 0.00041 -0.00156 -0.00344
O8 -0.01016 0.03498 -0.03321
O9 -0.00843 -0.00139 0.01039
O10 -0.00112 0.00037 -0.00100
O11 0.00277 0.00488 0.00049
O12 0.00016 0.00269 0.00057
O13 -0.06535 0.01359 -0.01735
O14 -0.00108 -0.00109 -0.00024
O15 0.00163 -0.00185 -0.00053
O16 0.00231 0.00136 0.00389
O17 0.00070 -0.00413 -0.00048
O18 -0.00478 -0.00100 0.00093
O19 -0.00168 -0.00859 -0.00403
O20 -0.00113 0.00387 0.00328
O21 -0.00066 0.00400 0.00330
O22 0.00041 0.00305 0.00196
O23 0.00122 0.00216 0.00037
O24 -0.00037 -0.00175 -0.00328
O25 0.00016 0.00708 0.00348
O26 -0.00275 0.00000 0.00031
P1 0.00123 -0.00220 0.00256
P2 -0.00051 0.00350 -0.00722
V1 0.00057 0.00008 0.00398
V2 -0.00057 -0.00410 -0.00560
Se1 0.00219 0.00042 0.00499
Se2 -0.00102 0.00201 0.00212
Se3 -0.00017 0.00017 -0.00066
Se4 0.00477 0.00242 -0.00483
Yb1 0.00907 -0.00141 0.00954
Yb2 -0.00121 -0.00317 -0.00360

O2 moved by 0.00197 0.00479 -0.01408
N1 0.11903 0.00373 -0.14972
N2 0.00075 -0.00302 -0.00128
O1 0.00031 -0.00112 -0.00007
O2 -0.18500 0.03926 0.10678
O3 0.00040 0.00075 0.00014
O4 0.00094 -0.00315 -0.00016
O5 -0.00001 -0.00199 0.00080
O6 -0.00016 -0.00098 0.00019
O7 -0.00064 -0.00248 -0.00256
O8 0.00568 -0.03098 0.03415
O9 0.00505 0.00472 0.00963
O10 -0.00021 0.00034 0.00013
O11 -0.00112 -0.00043 -0.01577
O12 -0.00011 -0.00042 0.00264
O13 0.06321 -0.01602 0.02073
O14 0.00098 -0.00005 -0.00202
O15 0.00186 -0.00239 -0.00090
O16 0.00454 0.00429 -0.00117
O17 -0.00128 -0.00261 -0.00272
O18 -0.00435 -0.00019 -0.00018
O19 -0.00180 -0.00858 -0.00601
O20 -0.00179 0.00462 0.00150
O21 -0.00067 0.00331 0.00244
O22 0.00006 0.00360 0.00194
O23 -0.00001 0.00351 -0.00106
O24 -0.00058 -0.00180 -0.00306
O25 0.00013 0.00749 0.00291
O26 -0.00304 -0.00049 -0.00011
P1 0.00153 -0.00115 0.00179
P2 0.00011 -0.00032 -0.00018
V1 -0.00041 0.00273 -0.00032
V2 -0.00063 -0.00660 0.00211
Se1 0.00032 -0.00316 0.01048
Se2 0.00031 0.00379 -0.00152
Se3 -0.00046 0.00351 0.00021
Se4 0.00509 0.00019 -0.00216
Yb1 -0.00689 0.00506 -0.00771
Yb2 -0.00110 -0.00295 0.00010

O3 moved by 0.01500 -0.00001 -0.00003
N1 -0.00310 0.00036 0.00086
N2 -0.00098 -0.00318 -0.00016
O1 0.00130 -0.00290 0.00841
O2 0.00625 -0.00340 -0.00209
O3 -0.62721 -0.12628 0.20591
O4 -0.00052 0.00351 0.00149
O5 0.01551 -0.02940 -0.01152
O6 0.03489 0.03424 -0.00033
O7 0.02324 0.00725 -0.02137
O8 -0.00207 0.00231 0.00086
O9 -0.00069 0.00035 0.00940
O10 0.15214 0.00379 0.03592
O11 0.00138 0.00349 -0.00772
O12 0.00348 0.01363 -0.00465
O13 -0.00137 -0.00100 0.00156
O14 0.00046 -0.00060 -0.00232
O15 0.00271 -0.00195 -0.00228
O16 0.00405 0.00286 -0.00067
O17 -0.00043 -0.00607 -0.00462
O18 -0.00001 0.00053 0.00167
O19 -0.00224 -0.00914 -0.00812
O20 -0.00242 0.00062 -0.00250
O21 -0.00011 0.00393 0.00073
O22 0.04207 -0.00910 -0.03783
O23 -0.00052 0.00263 -0.00215
O24 -0.00130 0.00042 -0.01052
O25 0.00085 0.00458 0.00174
O26 -0.00270 -0.00031 -0.00030
P1 0.39063 0.12980 -0.13681
P2 -0.00086 0.00244 0.00006
V1 -0.01398 -0.02788 -0.02889
V2 0.00097 -0.00112 0.00500
Se1 0.00032 -0.00196 0.00891
Se2 0.00092 -0.00151 0.00471
Se3 -0.00811 -0.00261 -0.00282
Se4 -0.00664 0.01969 0.00218
Yb1 -0.00796 -0.00170 -0.01312
Yb2 0.00207 -0.00628 0.01137

O3 moved by -0.01500 0.00001 0.00003
N1 -0.00251 0.00152 0.00083
N2 0.00235 -0.00424 -0.00342
O1 -0.00209 0.00135 -0.01033
O2 0.00640 -0.00556 -0.00348
O3 0.58482 0.11145 -0.19436
O4 0.00248 -0.00495 -0.00014
O5 -0.01530 0.02878 0.01156
O6 -0.03690 -0.03751 0.00008
O7 -0.02395 -0.01139 0.01553
O8 -0.00163 0.00143 -0.00071
O9 -0.00259 0.00312 0.01069
O10 -0.15212 -0.00348 -0.03635
O11 0.00039 0.00108 -0.00752
O12 -0.00337 -0.01152 0.00793
O13 -0.00115 -0.00101 0.00090
O14 -0.00056 -0.00052 0.00003
O15 0.00081 -0.00230 0.00085
O16 0.00281 0.00282 0.00338
O17 -0.00017 -0.00065 0.00140
O18 -0.00900 -0.00165 -0.00089
O19 -0.00124 -0.00801 -0.00190
O20 -0.00048 0.00786 0.00727
O21 -0.00120 0.00339 0.00500
O22 -0.04099 0.01563 0.04058
O23 0.00174 0.00305 0.00148
O24 0.00034 -0.00399 0.00418
O25 -0.00056 0.00998 0.00464
O26 -0.00307 -0.00020 0.00052
P1 -0.34410 -0.11775 0.12607
P2 0.00049 0.00069 -0.00750
V1 0.01246 0.03114 0.03632
V2 -0.00219 -0.00960 -0.00847
Se1 0.00220 -0.00081 0.00665
Se2 -0.00163 0.00737 -0.00408
Se3 0.00761 0.00632 0.00246
Se4 0.01634 -0.01706 -0.00918
Yb1 0.00992 0.00506 0.01487
Yb2 -0.00434 0.00016 -0.01490

O3 moved by -0.00190 0.01488 0.00000
N1 -0.00306 -0.00318 -0.00002
N2 0.00139 -0.00102 0.00014
O1 -0.00040 -0.00535 0.00012
O2 0.00594 -0.00266 -0.00230
O3 -0.03941 -0.12680 -0.01669
O4 0.00307 -0.00313 -0.00124
O5 -0.01821 0.00327 0.02108
O6 0.04111 0.02431 -0.00740
O7 -0.00457 -0.00393 0.00093
O8 -0.00201 0.00443 0.00075
O9 -0.00236 0.00272 0.01347
O10 -0.03391 -0.01345 -0.01178
O11 0.00166 0.00446 -0.01078
O12 0.00610 0.00937 -0.00835
O13 -0.00056 0.00084 0.00132
O14 0.00057 0.00031 -0.00124
O15 0.00187 -0.00292 -0.00130
O16 0.00317 0.00306 0.00220
O17 -0.00091 -0.00118 -0.00100
O18 -0.00226 0.00066 0.00535
O19 -0.00139 -0.00698 -0.00366
O20 -0.00067 0.00507 0.00429
O21 -0.00102 0.00158 0.00231
O22 -0.01187 -0.00724 0.01682
O23 0.00093 0.00305 0.00040
O24 -0.00078 -0.00166 -0.00556
O25 0.00012 0.00787 0.00337
O26 -0.00342 -0.00079 -0.00104
P1 0.07227 0.08567 -0.01538
P2 0.00002 -0.00011 -0.00722
V1 -0.01263 0.04225 0.02484
V2 -0.00117 -0.00693 -0.00301
Se1 0.00094 -0.00334 0.01050
Se2 -0.00178 0.00031 0.00257
Se3 0.00166 0.00584 0.00329
Se4 0.00397 -0.00393 -0.00747
Yb1 -0.00061 -0.00937 -0.00423
Yb2 -0.00177 -0.00108 -0.00412

O3 moved by 0.00190 -0.01488 0.00000
N1 -0.00256 0.00511 0.00172
N2 0.00005 -0.00637 -0.00371
O1 -0.00026 0.00380 -0.00158
O2 0.00672 -0.00631 -0.00327
O3 0.04267 0.13005 0.01548
O4 -0.00115 0.00169 0.00262
O5 0.01781 -0.00435 -0.02067
O6 -0.04229 -0.02740 0.00714
O7 0.00441 -0.00014 -0.00697
O8 -0.00170 -0.00074 -0.00061
O9 -0.00090 0.00073 0.00659
O10 0.03231 0.01424 0.01077
O11 0.00010 0.00010 -0.00444
O12 -0.00615 -0.00723 0.01172
O13 -0.00195 -0.00287 0.00113
O14 -0.00066 -0.00143 -0.00105
O15 0.00162 -0.00133 -0.00013
O16 0.00368 0.00263 0.00049
O17 0.00031 -0.00553 -0.00222
O18 -0.00691 -0.00181 -0.00464
O19 -0.00209 -0.01018 -0.00636
O20 -0.00224 0.00344 0.00050
O21 -0.00031 0.00572 0.00343
O22 0.01213 0.01403 -0.01290
O23 0.00028 0.00263 -0.00109
O24 -0.00017 -0.00190 -0.00077
O25 0.00017 0.00670 0.00301
O26 -0.00238 0.00028 0.00124
P1 -0.07150 -0.09132 0.02032
P2 -0.00040 0.00324 -0.00019
V1 0.01321 -0.03982 -0.02146
V2 -0.00004 -0.00382 -0.00044
Se1 0.00159 0.00058 0.00506
Se2 0.00100 0.00555 -0.00193
Se3 -0.00233 -0.00214 -0.00378
Se4 0.00594 0.00639 0.00048
Yb1 0.00255 0.01283 0.00594
Yb2 -0.00055 -0.00504 0.00056

O3 moved by -0.00197 -0.00479 0.01408
N1 -0.00271 0.00287 0.00106
N2 -0.00136 -0.00521 -0.00567
O1 0.01483 0.00033 0.03710
O2 0.00663 -0.00620 -0.00390
O3 0.30200 0.06922 -0.27094
O4 0.00416 -0.00927 -0.00117
O5 -0.00914 0.02773 -0.00557
O6 -0.04658 -0.03986 -0.01430
O7 -0.01307 -0.00812 0.01302
O8 -0.00149 0.00079 -0.00107
O9 -0.00237 0.00335 0.01094
O10 -0.04500 0.00296 -0.03380
O11 0.00057 0.00115 -0.00804
O12 -0.00848 -0.01957 0.01407
O13 -0.00122 -0.00157 0.00060
O14 -0.00082 -0.00029 0.00072
O15 0.00203 -0.00261 0.00100
O16 0.00264 0.00320 0.00441
O17 0.00001 0.00204 0.00337
O18 -0.00532 0.00621 0.00854
O19 -0.00096 -0.00757 0.00041
O20 0.00165 0.00926 0.01046
O21 -0.00073 0.00382 0.00667
O22 -0.06023 0.02631 0.04617
O23 0.00229 0.00338 0.00230
O24 0.00121 -0.00546 0.00922
O25 -0.00118 0.01267 0.00633
O26 -0.00110 -0.00043 0.00270
P1 -0.11983 -0.07640 0.12654
P2 0.00046 -0.00072 -0.00927
V1 -0.02512 0.01470 0.08624
V2 -0.00295 -0.01369 -0.01283
Se1 0.00263 -0.00083 0.00669
Se2 -0.00447 0.01073 -0.00744
Se3 -0.00338 0.01622 -0.00569
Se4 0.01088 -0.02813 -0.01115
Yb1 0.00890 0.00614 0.01736
Yb2 -0.00337 0.00289 -0.02505

O3 moved by 0.00197 0.00479 -0.01408
N1 -0.00291 -0.00094 0.00064
N2 0.00277 -0.00220 0.00207
O1 -0.01487 -0.00167 -0.03723
O2 0.00605 -0.00277 -0.00168
O3 -0.30688 -0.07156 0.26473
O4 -0.00211 0.00763 0.00242
O5 0.00941 -0.02865 0.00497
O6 0.04453 0.03615 0.01469
O7 0.01262 0.00397 -0.01868
O8 -0.00221 0.00292 0.00121
O9 -0.00088 0.00011 0.00906
O10 0.04127 -0.00224 0.03186
O11 0.00118 0.00338 -0.00711
O12 0.00830 0.02141 -0.01058
O13 -0.00129 -0.00046 0.00184
O14 0.00071 -0.00083 -0.00298
O15 0.00146 -0.00164 -0.00240
O16 0.00423 0.00250 -0.00171
O17 -0.00059 -0.00872 -0.00655
O18 -0.00374 -0.00740 -0.00780
O19 -0.00251 -0.00959 -0.01041
O20 -0.00455 -0.00074 -0.00563
O21 -0.00060 0.00349 -0.00091
O22 0.06181 -0.02015 -0.04321
O23 -0.00107 0.00231 -0.00297
O24 -0.00215 0.00186 -0.01549
O25 0.00144 0.00198 0.00009
O26 -0.00470 -0.00007 -0.00248
P1 0.13433 0.07543 -0.12256
P2 -0.00084 0.00381 0.00188
V1 0.02097 -0.01026 -0.07655
V2 0.00172 0.00287 0.00928
Se1 -0.00009 -0.00193 0.00880
Se2 0.00357 -0.00490 0.00816
Se3 0.00253 -0.01212 0.00528
Se4 -0.00108 0.03061 0.00403
Yb1 -0.00688 -0.00257 -0.01546
Yb2 0.00105 -0.00896 0.02138

O4 moved by 0.01500 -0.00001 -0.00003
N1 -0.00290 0.00404 0.00098
N2 0.00136 -0.00519 -0.00192
O1 0.02280 -0.01958 0.01410
O2 0.00716 -0.00535 -0.00295
O3 -0.00078 0.00267 0.00344
O4 -0.18771 0.00367 -0.00671
O5 0.00101 0.00123 0.00054
O6 -0.00089 -0.00241 0.00075
O7 -0.01468 0.01898 0.01846
O8 -0.00167 -0.00086 -0.00029
O9 -0.00201 -0.00092 0.01027
O10 -0.00056 0.00202 0.00131
O11 0.00107 0.00217 -0.00945
O12 0.04543 0.02795 -0.02046
O13 -0.00216 -0.00232 0.00023
O14 0.00016 -0.00079 -0.00183
O15 0.00151 -0.00100 -0.00022
O16 0.00178 0.00080 0.00187
O17 -0.00038 -0.00429 -0.00235
O18 -0.00589 -0.00136 0.00147
O19 -0.00311 -0.01377 -0.00399
O20 -0.00072 0.00299 0.00261
O21 0.00016 0.00396 0.00318
O22 0.00007 0.00393 0.00446
O23 0.00127 0.00060 0.00026
O24 0.02569 -0.00189 0.02478
O25 0.00269 0.00356 0.00129
O26 -0.00314 0.00059 0.00084
P1 0.00245 0.00031 -0.00290
P2 0.00147 0.00904 -0.00383
V1 -0.01257 -0.02800 -0.01095
V2 -0.00117 -0.00054 -0.00049
Se1 0.00119 -0.00092 0.00963
Se2 0.07321 -0.03069 -0.00168
Se3 0.04387 0.02138 -0.01696
Se4 0.00541 0.00126 -0.00339
Yb1 0.00074 0.00574 0.00161
Yb2 -0.00015 0.00302 -0.01172

O4 moved by -0.01500 0.00001 0.00003
N1 -0.00270 -0.00205 0.00073
N2 0.00008 -0.00225 -0.00166
O1 -0.02313 0.01838 -0.01505
O2 0.00549 -0.00365 -0.00264
O3 0.00221 -0.00121 -0.00415
O4 0.18066 -0.00090 0.00888
O5 -0.00078 -0.00261 -0.00056
O6 -0.00114 -0.00133 -0.00073
O7 0.01421 -0.02276 -0.02433
O8 -0.00202 0.00452 0.00044
O9 -0.00124 0.00433 0.00979
O10 -0.00077 -0.00133 -0.00209
O11 0.00070 0.00238 -0.00579
O12 -0.04459 -0.02501 0.02263
O13 -0.00035 0.00027 0.00222
O14 -0.00024 -0.00033 -0.00048
O15 0.00198 -0.00323 -0.00121
O16 0.00505 0.00484 0.00082
O17 -0.00023 -0.00245 -0.00090
O18 -0.00327 0.00016 -0.00069
O19 -0.00042 -0.00348 -0.00608
O20 -0.00219 0.00546 0.00215
O21 -0.00146 0.00333 0.00255
O22 0.00041 0.00270 -0.00054
O23 -0.00005 0.00504 -0.00095
O24 -0.02609 -0.00185 -0.03017
O25 -0.00234 0.01088 0.00503
O26 -0.00265 -0.00107 -0.00064
P1 0.00029 -0.00351 0.00715
P2 -0.00184 -0.00577 -0.00357
V1 0.01278 0.03030 0.01416
V2 -0.00004 -0.01005 -0.00289
Se1 0.00133 -0.00185 0.00595
Se2 -0.06600 0.03249 0.00234
Se3 -0.04512 -0.01858 0.01574
Se4 0.00444 0.00136 -0.00357
Yb1 0.00116 -0.00221 0.00003
Yb2 -0.00212 -0.00895 0.00811

O4 moved by -0.00190 0.01488 0.00000
N1 -0.00071 -0.00970 -0.00168
N2 -0.00072 0.00463 0.00166
O1 -0.03463 0.01921 -0.02933
O2 0.00400 -0.00069 0.00074
O3 0.00512 -0.00145 -0.00991
O4 0.02629 -0.24131 -0.08288
O5 -0.00042 0.00087 -0.00653
O6 -0.00071 0.00154 -0.00181
O7 0.04298 0.02491 -0.02189
O8 -0.00279 0.00991 0.00095
O9 -0.00121 0.00822 0.00951
O10 -0.00262 -0.00172 -0.00825
O11 0.00054 0.00249 -0.00396
O12 -0.01231 -0.06057 0.02214
O13 -0.00079 0.00338 0.00383
O14 -0.00080 -0.00057 0.00031
O15 0.00384 -0.00546 -0.00156
O16 0.00691 0.00758 -0.00027
O17 0.00042 -0.00250 -0.00026
O18 -0.00292 0.00033 -0.00182
O19 0.00019 0.00114 -0.00767
O20 -0.00279 0.00638 0.00116
O21 -0.00082 0.00110 -0.00293
O22 0.00107 0.00156 -0.00469
O23 -0.00117 0.00810 -0.00099
O24 -0.00594 -0.02179 -0.03478
O25 -0.00361 0.01473 0.00694
O26 -0.00402 -0.00240 -0.00179
P1 -0.00078 -0.00682 0.01530
P2 -0.00271 -0.01608 -0.00270
V1 0.00514 0.04262 0.04620
V2 -0.00032 -0.01525 -0.00454
Se1 0.00152 -0.00088 0.00418
Se2 -0.00317 0.08604 0.00687
Se3 -0.01737 0.16173 0.09927
Se4 0.00403 0.00289 -0.00223
Yb1 0.00219 -0.01116 -0.00087
Yb2 -0.00090 -0.01101 0.01428

O4 moved by 0.00190 -0.01488 0.00000
N1 -0.00490 0.01158 0.00337
N2 0.00213 -0.01186 -0.00509
O1 0.03312 -0.01974 0.02766
O2 0.00865 -0.00825 -0.00634
O3 -0.00361 0.00280 0.00902
O4 -0.02430 0.22324 0.07585
O5 0.00061 -0.00217 0.00631
O6 -0.00133 -0.00528 0.00176
O7 -0.04219 -0.02825 0.01571
O8 -0.00092 -0.00618 -0.00079
O9 -0.00204 -0.00472 0.01054
O10 0.00124 0.00231 0.00728
O11 0.00122 0.00208 -0.01122
O12 0.01175 0.06270 -0.01870
O13 -0.00165 -0.00543 -0.00141
O14 0.00070 -0.00055 -0.00259
O15 -0.00031 0.00118 0.00010
O16 -0.00001 -0.00185 0.00295
O17 -0.00101 -0.00421 -0.00295
O18 -0.00615 -0.00147 0.00251
O19 -0.00363 -0.01814 -0.00237
O20 -0.00015 0.00218 0.00359
O21 -0.00052 0.00618 0.00851
O22 -0.00059 0.00504 0.00847
O23 0.00237 -0.00236 0.00030
O24 0.00463 0.01862 0.02813
O25 0.00386 -0.00013 -0.00053
O26 -0.00181 0.00185 0.00195
P1 0.00351 0.00358 -0.01077
P2 0.00231 0.01901 -0.00472
V1 -0.00476 -0.03898 -0.04190
V2 -0.00090 0.00444 0.00107
Se1 0.00101 -0.00188 0.01134
Se2 0.00545 -0.08283 -0.00654
Se3 0.01417 -0.14135 -0.09086
Se4 0.00580 -0.00029 -0.00473
Yb1 -0.00029 0.01454 0.00254
Yb2 -0.00145 0.00462 -0.01746

O4 moved by -0.00197 -0.00479 0.01408
N1 -0.00278 -0.00081 0.00028
N2 0.00003 -0.00931 -0.00571
O1 -0.00467 -0.00669 -0.02152
O2 0.00631 -0.00361 -0.00248
O3 0.00031 -0.00067 -0.00025
O4 0.01720 -0.00159 -0.06528
O5 0.00091 -0.00277 0.00032
O6 -0.00077 -0.00311 0.00131
O7 0.00187 -0.01553 -0.01980
O8 -0.00185 0.00285 0.00054
O9 -0.00129 0.00171 0.00805
O10 -0.00310 -0.00472 0.00390
O11 0.00059 0.00220 -0.00538
O12 -0.01725 0.00222 0.00309
O13 -0.00168 0.00003 0.00128
O14 -0.00024 -0.00043 -0.00056
O15 0.00039 -0.00107 0.00002
O16 0.00400 0.00311 0.00042
O17 -0.00028 -0.00289 -0.00102
O18 -0.00494 -0.00127 0.00142
O19 -0.00194 -0.00911 -0.00678
O20 -0.00112 0.00386 0.00346
O21 -0.00082 0.00453 0.01050
O22 0.00004 0.00405 0.00463
O23 0.00028 0.00318 -0.00111
O24 0.00924 -0.00805 -0.00808
O25 -0.00189 0.00999 0.00430
O26 -0.00095 0.00080 0.00086
P1 -0.00034 0.00003 -0.00370
P2 -0.00051 0.00146 -0.00097
V1 0.00564 0.01191 0.00495
V2 -0.00019 -0.00780 -0.00181
Se1 0.00141 -0.00234 0.00578
Se2 0.00839 -0.00993 0.03019
Se3 -0.01529 0.03592 0.06987
Se4 0.00528 0.00077 -0.00593
Yb1 0.00077 0.00227 -0.00013
Yb2 -0.00075 0.00082 -0.00465

O4 moved by 0.00197 0.00479 -0.01408
N1 -0.00287 0.00276 0.00143
N2 0.00139 0.00177 0.00210
O1 0.00388 0.00531 0.02010
O2 0.00638 -0.00537 -0.00310
O3 0.00110 0.00208 -0.00049
O4 -0.01475 0.00144 0.06815
O5 -0.00065 0.00131 -0.00034
O6 -0.00127 -0.00060 -0.00131
O7 -0.00217 0.01131 0.01402
O8 -0.00185 0.00084 -0.00039
O9 -0.00196 0.00172 0.01198
O10 0.00187 0.00557 -0.00492
O11 0.00118 0.00237 -0.00982
O12 0.01760 0.00018 0.00007
O13 -0.00082 -0.00207 0.00117
O14 0.00015 -0.00069 -0.00173
O15 0.00308 -0.00314 -0.00147
O16 0.00286 0.00256 0.00226
O17 -0.00032 -0.00384 -0.00222
O18 -0.00418 0.00008 -0.00068
O19 -0.00155 -0.00807 -0.00326
O20 -0.00180 0.00464 0.00130
O21 -0.00054 0.00275 -0.00451
O22 0.00043 0.00257 -0.00076
O23 0.00093 0.00249 0.00041
O24 -0.01016 0.00462 0.00171
O25 0.00219 0.00455 0.00207
O26 -0.00482 -0.00129 -0.00067
P1 0.00317 -0.00327 0.00806
P2 0.00014 0.00170 -0.00639
V1 -0.00549 -0.00905 -0.00162
V2 -0.00102 -0.00291 -0.00159
Se1 0.00112 -0.00044 0.00978
Se2 -0.00974 0.01543 -0.02976
Se3 0.01441 -0.03340 -0.07151
Se4 0.00457 0.00186 -0.00104
Yb1 0.00111 0.00121 0.00176
Yb2 -0.00157 -0.00697 0.00122

O5 moved by 0.01500 -0.00001 -0.00003
N1 -0.00253 0.00074 -0.00110
N2 0.00077 -0.00476 -0.00279
O1 0.01878 -0.01308 0.01496
O2 0.00581 -0.00570 -0.00311
O3 0.01605 -0.01567 -0.01369
O4 0.00191 -0.00117 0.00149
O5 -0.10232 0.09394 -0.01704
O6 0.01434 0.00762 0.01282
O7 0.00161 0.01142 -0.01514
O8 0.00124 0.01020 -0.00347
O9 0.00366 -0.00522 -0.00005
O10 0.00120 0.02213 0.00543
O11 -0.00080 0.00023 -0.00028
O12 0.00156 -0.01598 0.00805
O13 0.00143 -0.00228 0.00158
O14 -0.00102 -0.00119 -0.00057
O15 0.00161 -0.00183 -0.00034
O16 0.00442 0.00317 0.00019
O17 0.00039 -0.00449 -0.00123
O18 -0.00527 -0.00136 0.00020
O19 -0.00227 -0.01161 -0.00687
O20 -0.00134 0.00344 0.00225
O21 -0.00061 0.00417 0.00367
O22 0.00135 0.00408 0.00082
O23 -0.00003 0.00330 -0.00164
O24 -0.00011 -0.00181 0.00058
O25 -0.00029 0.00872 0.00378
O26 -0.00284 0.00002 0.00044
P1 -0.01477 -0.01324 0.00365
P2 -0.00132 0.00288 0.00488
V1 0.04591 -0.06845 0.01164
V2 0.00011 -0.00640 -0.00202
Se1 0.00169 -0.00054 0.00460
Se2 0.00256 0.00660 -0.00642
Se3 -0.01077 -0.00153 -0.00229
Se4 0.00523 0.00345 -0.00304
Yb1 0.01571 -0.00875 0.00302
Yb2 -0.00104 -0.00105 -0.00296

O5 moved by -0.01500 0.00001 0.00003
N1 -0.00305 0.00106 0.00270
N2 0.00066 -0.00261 -0.00075
O1 -0.01917 0.01123 -0.01601
O2 0.00681 -0.00325 -0.00243
O3 -0.01477 0.01678 0.01283
O4 0.00012 -0.00037 -0.00015
O5 0.10544 -0.09906 0.01847
O6 -0.01675 -0.01150 -0.01332
O7 -0.00159 -0.01548 0.00905
O8 -0.00492 -0.00616 0.00354
O9 -0.00694 0.00882 0.02024
O10 -0.00256 -0.02187 -0.00647
O11 0.00259 0.00434 -0.01500
O12 -0.00127 0.01864 -0.00501
O13 -0.00389 0.00032 0.00092
O14 0.00093 0.00007 -0.00173
O15 0.00189 -0.00243 -0.00110
O16 0.00244 0.00252 0.00251
O17 -0.00100 -0.00223 -0.00200
O18 -0.00385 0.00020 0.00053
O19 -0.00120 -0.00549 -0.00316
O20 -0.00158 0.00508 0.00252
O21 -0.00072 0.00312 0.00204
O22 -0.00090 0.00256 0.00307
O23 0.00124 0.00238 0.00096
O24 -0.00088 -0.00177 -0.00702
O25 0.00058 0.00584 0.00260
O26 -0.00296 -0.00053 -0.00025
P1 0.01767 0.01011 0.00062
P2 0.00093 0.00020 -0.01238
V1 -0.04854 0.07455 -0.00857
V2 -0.00132 -0.00433 -0.00141
Se1 0.00083 -0.00224 0.01097
Se2 -0.00340 -0.00076 0.00729
Se3 0.01000 0.00529 0.00193
Se4 0.00462 -0.00088 -0.00394
Yb1 -0.01421 0.01295 -0.00162
Yb2 -0.00127 -0.00511 -0.00047

O5 moved by -0.00190 0.01488 0.00000
N1 0.00008 -0.01985 -0.00629
N2 0.00125 -0.00019 0.00155
O1 -0.02155 -0.00187 -0.01807
O2 0.00280 0.00243 0.00042
O3 -0.02987 0.00310 0.02686
O4 0.00271 0.00119 -0.00067
O5 0.10574 -0.60719 0.07139
O6 -0.01735 -0.03344 -0.01108
O7 0.01463 0.00188 -0.02410
O8 0.00234 0.02767 -0.00537
O9 -0.01384 0.01322 0.03576
O10 0.02153 0.00992 0.02046
O11 0.00441 0.00741 -0.02734
O12 0.00650 0.05439 -0.01850
O13 0.00194 0.01153 0.00502
O14 0.00264 0.00144 -0.00315
O15 0.00190 -0.00318 -0.00180
O16 0.00111 0.00189 0.00825
O17 -0.00254 0.00113 -0.00191
O18 -0.00295 0.00193 0.00102
O19 0.00034 0.00211 0.00082
O20 -0.00166 0.00728 0.00425
O21 -0.00098 0.00188 0.00026
O22 -0.00229 0.00264 0.00907
O23 0.00252 0.00111 0.00403
O24 -0.00235 0.00113 -0.01446
O25 0.00170 0.00177 0.00108
O26 -0.00338 -0.00135 -0.00128
P1 0.01710 0.04353 -0.01967
P2 0.00088 -0.00458 -0.03073
V1 -0.08205 0.49547 -0.05136
V2 -0.00227 -0.00113 -0.00422
Se1 0.00020 -0.00384 0.01937
Se2 -0.00785 -0.01279 0.01895
Se3 -0.00303 -0.00113 0.01109
Se4 0.00533 -0.00865 -0.00848
Yb1 -0.00169 0.01292 0.00749
Yb2 -0.00200 -0.00980 0.00131

O5 moved by 0.00190 -0.01488 0.00000
N1 -0.00573 0.02191 0.00804
N2 0.00016 -0.00723 -0.00513
O1 0.02104 0.00080 0.01682
O2 0.00988 -0.01141 -0.00599
O3 0.03164 -0.00126 -0.02813
O4 -0.00086 -0.00245 0.00209
O5 -0.11203 0.64912 -0.07676
O6 0.01552 0.02973 0.01128
O7 -0.01498 -0.00552 0.01821
O8 -0.00586 -0.02386 0.00528
O9 0.01041 -0.00976 -0.01553
O10 -0.02336 -0.00899 -0.02171
O11 -0.00260 -0.00283 0.01198
O12 -0.00654 -0.05364 0.02211
O13 -0.00448 -0.01351 -0.00254
O14 -0.00270 -0.00254 0.00083
O15 0.00160 -0.00106 0.00038
O16 0.00574 0.00379 -0.00562
O17 0.00193 -0.00783 -0.00134
O18 -0.00617 -0.00311 -0.00027
O19 -0.00382 -0.01932 -0.01086
O20 -0.00126 0.00123 0.00052
O21 -0.00034 0.00544 0.00549
O22 0.00277 0.00403 -0.00520
O23 -0.00133 0.00456 -0.00476
O24 0.00141 -0.00468 0.00826
O25 -0.00141 0.01277 0.00528
O26 -0.00242 0.00085 0.00149
P1 -0.01451 -0.04738 0.02378
P2 -0.00125 0.00780 0.02341
V1 0.09077 -0.53927 0.06218
V2 0.00106 -0.00959 0.00092
Se1 0.00232 0.00103 -0.00378
Se2 0.00732 0.01867 -0.01867
Se3 0.00225 0.00483 -0.01150
Se4 0.00453 0.01122 0.00149
Yb1 0.00161 -0.00623 -0.00723
Yb2 -0.00031 0.00369 -0.00486

O5 moved by -0.00197 -0.00479 0.01408
N1 -0.00649 0.01107 0.00535
N2 -0.00010 -0.00597 -0.00419
O1 0.01096 -0.00630 0.00608
O2 0.00866 -0.00827 -0.00504
O3 -0.00285 0.02113 -0.00746
O4 0.00079 -0.00732 -0.00068
O5 -0.03412 0.25431 -0.10043
O6 0.01396 0.01278 0.00911
O7 -0.02232 -0.02417 0.02796
O8 -0.00436 -0.01586 0.00171
O9 -0.00209 0.00375 0.00136
O10 -0.00788 0.00642 -0.01546
O11 -0.00073 -0.00082 0.00281
O12 -0.00259 -0.01609 0.01132
O13 -0.00259 -0.00865 -0.00101
O14 -0.00189 -0.00188 0.00094
O15 0.00171 -0.00164 0.00012
O16 0.00412 0.00306 0.00027
O17 0.00149 -0.00513 0.00015
O18 -0.00526 -0.00139 0.00076
O19 -0.00211 -0.01155 -0.00596
O20 -0.00097 0.00346 0.00298
O21 -0.00040 0.00489 0.00458
O22 0.00034 0.00541 0.00152
O23 0.00059 0.00366 -0.00081
O24 0.00075 -0.00403 0.00171
O25 -0.00068 0.01019 0.00474
O26 -0.00231 0.00035 0.00130
P1 0.00293 -0.02205 0.00914
P2 -0.00035 0.00251 0.00282
V1 0.03498 -0.20824 0.05786
V2 -0.00095 -0.00790 -0.00573
Se1 0.00229 0.00127 0.00024
Se2 -0.00082 0.00922 -0.00325
Se3 0.01191 0.00655 -0.00757
Se4 0.00521 0.00320 -0.00356
Yb1 0.00227 -0.00554 0.01225
Yb2 -0.00107 -0.00039 -0.00595

O5 moved by 0.00197 0.00479 -0.01408
N1 0.00097 -0.00914 -0.00366
N2 0.00155 -0.00141 0.00065
O1 -0.01145 0.00471 -0.00739
O2 0.00396 -0.00068 -0.00051
O3 0.00426 -0.01974 0.00675
O4 0.00123 0.00572 0.00200
O5 0.03379 -0.25238 0.10291
O6 -0.01627 -0.01665 -0.00919
O7 0.02170 0.01949 -0.03322
O8 0.00077 0.01984 -0.00154
O9 -0.00123 -0.00024 0.01878
O10 0.00656 -0.00555 0.01462
O11 0.00249 0.00539 -0.01801
O12 0.00268 0.01870 -0.00816
O13 0.00006 0.00673 0.00348
O14 0.00180 0.00076 -0.00324
O15 0.00178 -0.00262 -0.00156
O16 0.00274 0.00263 0.00241
O17 -0.00209 -0.00159 -0.00339
O18 -0.00386 0.00022 -0.00002
O19 -0.00137 -0.00558 -0.00408
O20 -0.00196 0.00504 0.00179
O21 -0.00093 0.00239 0.00113
O22 0.00012 0.00122 0.00236
O23 0.00062 0.00202 0.00012
O24 -0.00174 0.00045 -0.00813
O25 0.00096 0.00437 0.00164
O26 -0.00350 -0.00085 -0.00113
P1 -0.00011 0.01887 -0.00486
P2 -0.00003 0.00063 -0.01031
V1 -0.03350 0.20700 -0.05751
V2 -0.00025 -0.00282 0.00233
Se1 0.00024 -0.00404 0.01534
Se2 -0.00007 -0.00340 0.00410
Se3 -0.01254 -0.00279 0.00718
Se4 0.00464 -0.00060 -0.00343
Yb1 -0.00080 0.00966 -0.01080
Yb2 -0.00124 -0.00573 0.00252

O6 moved by 0.01500 -0.00001 -0.00003
N1 -0.00176 0.00394 0.00170
N2 0.00022 -0.00290 0.00023
O1 0.00085 -0.00006 -0.00140
O2 0.00977 -0.00459 -0.00326
O3 0.03630 0.04689 -0.02782
O4 0.00110 -0.00041 0.00107
O5 0.01579 -0.01536 0.01345
O6 -0.11516 -0.11390 -0.02334
O7 0.00091 -0.00195 -0.00439
O8 -0.00086 -0.00678 -0.00256
O9 -0.00303 0.00130 0.01495
O10 0.00344 -0.01971 0.01368
O11 0.00216 0.00657 -0.01292
O12 0.00184 0.00145 0.00131
O13 -0.00257 -0.00100 0.00081
O14 0.00098 0.00007 -0.00157
O15 0.00163 -0.00243 -0.00193
O16 0.00296 0.00280 0.00193
O17 -0.00120 -0.00159 -0.00167
O18 -0.00513 -0.00023 0.00127
O19 -0.00152 -0.00761 -0.00400
O20 -0.00094 0.00501 0.00344
O21 -0.00058 0.00333 0.00291
O22 -0.01288 0.00640 0.00274
O23 0.00092 0.00269 0.00020
O24 -0.00057 -0.00154 -0.00332
O25 0.00022 0.00703 0.00302
O26 -0.00239 -0.00051 -0.00062
P1 0.07426 0.06118 -0.00202
P2 0.00006 0.00101 -0.00647
V1 -0.02650 0.01227 0.02119
V2 -0.00094 -0.00572 -0.00170
Se1 0.00036 -0.00296 0.01162
Se2 0.00000 0.00221 -0.00033
Se3 -0.00021 0.00152 -0.00076
Se4 0.00545 -0.00267 -0.00552
Yb1 0.01809 0.02978 0.01367
Yb2 -0.00105 -0.00350 -0.00357

O6 moved by -0.01500 0.00001 0.00003
N1 -0.00385 -0.00201 0.00001
N2 0.00127 -0.00445 -0.00376
O1 -0.00154 -0.00143 0.00003
O2 0.00289 -0.00436 -0.00230
O3 -0.03541 -0.04635 0.02742
O4 0.00085 -0.00106 0.00029
O5 -0.01528 0.01374 -0.01314
O6 0.11177 0.10604 0.02232
O7 -0.00119 -0.00211 -0.00158
O8 -0.00288 0.01059 0.00275
O9 -0.00023 0.00213 0.00513
O10 -0.00509 0.02050 -0.01461
O11 -0.00039 -0.00195 -0.00233
O12 -0.00181 0.00078 0.00191
O13 0.00005 -0.00101 0.00164
O14 -0.00106 -0.00118 -0.00072
O15 0.00184 -0.00182 0.00052
O16 0.00390 0.00290 0.00076
O17 0.00059 -0.00509 -0.00154
O18 -0.00401 -0.00096 -0.00051
O19 -0.00196 -0.00956 -0.00603
O20 -0.00197 0.00354 0.00139
O21 -0.00076 0.00395 0.00282
O22 0.01329 0.00062 0.00130
O23 0.00029 0.00299 -0.00088
O24 -0.00038 -0.00203 -0.00301
O25 0.00006 0.00757 0.00337
O26 -0.00344 0.00000 0.00078
P1 -0.06958 -0.06056 0.00604
P2 -0.00043 0.00211 -0.00093
V1 0.02694 -0.00938 -0.01738
V2 -0.00028 -0.00506 -0.00174
Se1 0.00216 0.00015 0.00399
Se2 -0.00075 0.00365 0.00098
Se3 -0.00043 0.00224 0.00031
Se4 0.00453 0.00510 -0.00155
Yb1 -0.01638 -0.02561 -0.01175
Yb2 -0.00129 -0.00258 0.00002

O6 moved by -0.00190 0.01488 0.00000
N1 -0.01127 -0.01075 0.00036
N2 -0.00043 0.00193 0.00050
O1 -0.00503 0.00031 -0.00653
O2 0.00875 0.00682 0.00064
O3 0.03154 0.02514 -0.02169
O4 0.00041 0.00260 0.00038
O5 0.00750 -0.02913 0.00469
O6 -0.09172 -0.78144 -0.02042
O7 0.00093 -0.00159 -0.00916
O8 -0.00527 0.02007 0.00655
O9 -0.00494 0.00152 0.03070
O10 -0.02605 0.04167 -0.03090
O11 0.00758 0.01486 -0.02994
O12 -0.00102 0.00967 -0.00308
O13 0.00216 0.00532 0.00138
O14 0.00432 0.00339 -0.00464
O15 0.00299 -0.00419 -0.00295
O16 0.00121 0.00276 0.00492
O17 -0.00496 0.00640 -0.00093
O18 -0.00663 0.00034 0.00354
O19 -0.00038 -0.00293 0.00105
O20 -0.00065 0.01155 0.01115
O21 -0.00093 -0.00069 0.00154
O22 -0.00793 0.05985 0.03441
O23 0.00202 0.00212 0.00219
O24 -0.00013 -0.00034 -0.00402
O25 0.00054 0.00634 0.00192
O26 -0.00240 -0.00179 -0.00079
P1 0.05774 0.57906 -0.01439
P2 0.00111 -0.00096 -0.02008
V1 0.01305 0.03034 0.04270
V2 -0.00268 -0.00909 -0.00126
Se1 -0.00089 -0.00949 0.02662
Se2 -0.00101 -0.00707 0.00129
Se3 -0.00114 -0.00117 0.00425
Se4 0.01942 -0.02693 -0.01652
Yb1 0.01859 0.05567 0.01899
Yb2 -0.00436 -0.00019 -0.01248

O6 moved by 0.00190 -0.01488 0.00000
N1 0.00554 0.01270 0.00137
N2 0.00191 -0.00947 -0.00417
O1 0.00429 -0.00179 0.00508
O2 0.00394 -0.01563 -0.00617
O3 -0.03047 -0.02382 0.02101
O4 0.00151 -0.00401 0.00101
O5 -0.00752 0.02794 -0.00502
O6 0.09905 0.84098 0.01643
O7 -0.00115 -0.00245 0.00317
O8 0.00136 -0.01604 -0.00623
O9 0.00162 0.00188 -0.01044
O10 0.02530 -0.04224 0.03090
O11 -0.00570 -0.01014 0.01450
O12 0.00108 -0.00738 0.00630
O13 -0.00468 -0.00729 0.00107
O14 -0.00437 -0.00450 0.00233
O15 0.00044 -0.00004 0.00164
O16 0.00564 0.00292 -0.00222
O17 0.00434 -0.01310 -0.00232
O18 -0.00244 -0.00146 -0.00281
O19 -0.00310 -0.01418 -0.01105
O20 -0.00228 -0.00308 -0.00645
O21 -0.00039 0.00808 0.00423
O22 0.00839 -0.05427 -0.03131
O23 -0.00080 0.00355 -0.00286
O24 -0.00082 -0.00320 -0.00231
O25 -0.00024 0.00818 0.00445
O26 -0.00339 0.00130 0.00103
P1 -0.06598 -0.64745 0.02019
P2 -0.00149 0.00407 0.01258
V1 -0.01314 -0.02790 -0.03905
V2 0.00145 -0.00161 -0.00214
Se1 0.00339 0.00674 -0.01095
Se2 0.00027 0.01285 -0.00069
Se3 0.00053 0.00485 -0.00468
Se4 -0.00969 0.02953 0.00953
Yb1 -0.01446 -0.04844 -0.01495
Yb2 0.00206 -0.00607 0.00899

O6 moved by -0.00197 -0.00479 0.01408
N1 -0.00345 0.00349 0.00046
N2 0.00628 -0.01146 -0.00694
O1 0.00362 -0.00295 0.00586
O2 0.00729 -0.00544 -0.00275
O3 -0.01586 -0.02229 -0.00578
O4 0.00183 -0.00345 0.00158
O5 0.00736 0.00197 0.00392
O6 0.02758 0.26042 -0.09331
O7 -0.00158 -0.00278 0.00172
O8 -0.00170 0.00170 -0.00218
O9 -0.00134 0.00348 0.01110
O10 0.01705 -0.03012 0.00260
O11 -0.00153 -0.00401 -0.00595
O12 0.00020 -0.00642 0.00646
O13 -0.00125 -0.00162 0.00104
O14 -0.00157 -0.00178 0.00049
O15 -0.00286 -0.00038 0.00838
O16 0.00254 0.00243 0.00345
O17 0.00100 -0.00344 0.00080
O18 -0.00641 -0.00119 -0.00044
O19 -0.00158 -0.00802 -0.00247
O20 -0.00102 0.00609 0.00446
O21 -0.00100 0.00896 0.00607
O22 -0.00285 0.03737 0.00638
O23 0.00188 0.00251 0.00148
O24 0.00019 -0.00288 0.00358
O25 -0.00027 0.00866 0.00461
O26 -0.00404 0.00040 0.00160
P1 -0.03675 -0.24004 0.08064
P2 0.00052 0.00143 -0.00816
V1 -0.00766 -0.00239 -0.01975
V2 -0.00176 -0.00667 -0.00813
Se1 0.00272 0.00295 0.00261
Se2 -0.00031 0.00759 -0.00676
Se3 -0.00080 0.00650 -0.00671
Se4 0.01118 -0.00262 -0.00376
Yb1 0.00653 0.00893 0.02239
Yb2 -0.00215 -0.00494 -0.00864

O6 moved by 0.00197 0.00479 -0.01408
N1 -0.00213 -0.00157 0.00123
N2 -0.00492 0.00416 0.00336
O1 -0.00434 0.00142 -0.00720
O2 0.00534 -0.00354 -0.00283
O3 0.01690 0.02334 0.00470
O4 0.00012 0.00199 -0.00022
O5 -0.00699 -0.00339 -0.00398
O6 -0.02949 -0.25893 0.09761
O7 0.00133 -0.00126 -0.00769
O8 -0.00200 0.00197 0.00232
O9 -0.00190 -0.00003 0.00892
O10 -0.01785 0.03006 -0.00350
O11 0.00330 0.00861 -0.00925
O12 -0.00015 0.00864 -0.00324
O13 -0.00127 -0.00040 0.00142
O14 0.00147 0.00066 -0.00278
O15 0.00644 -0.00388 -0.01011
O16 0.00432 0.00326 -0.00077
O17 -0.00161 -0.00327 -0.00401
O18 -0.00273 -0.00001 0.00122
O19 -0.00191 -0.00916 -0.00758
O20 -0.00190 0.00242 0.00036
O21 -0.00032 -0.00176 -0.00036
O22 0.00328 -0.03052 -0.00236
O23 -0.00067 0.00317 -0.00218
O24 -0.00114 -0.00069 -0.00994
O25 0.00056 0.00593 0.00178
O26 -0.00173 -0.00089 -0.00141
P1 0.03923 0.23293 -0.07970
P2 -0.00089 0.00172 0.00079
V1 0.00781 0.00514 0.02340
V2 0.00054 -0.00410 0.00468
Se1 -0.00019 -0.00573 0.01293
Se2 -0.00044 -0.00172 0.00741
Se3 0.00014 -0.00275 0.00625
Se4 -0.00122 0.00506 -0.00326
Yb1 -0.00480 -0.00575 -0.02114
Yb2 -0.00018 -0.00107 0.00509

O7 moved by 0.01500 -0.00001 -0.00003
N1 -0.00257 -0.00282 -0.00028
N2 0.00281 -0.00253 0.00072
O1 0.12945 -0.01818 0.05148
O2 0.00607 -0.00338 -0.00189
O3 0.02447 -0.00077 -0.01133
O4 -0.01329 0.04028 0.01484
O5 0.00152 0.01472 -0.01827
O6 0.00002 -0.00069 -0.00103
O7 -0.37946 -0.13834 0.09784
O8 -0.00202 0.00456 0.00025
O9 -0.00263 0.00293 0.01256
O10 0.00241 0.00172 0.00670
O11 0.00119 0.00275 -0.00947
O12 -0.00057 -0.02965 -0.00097
O13 -0.00068 0.00077 0.00200
O14 0.00012 -0.00063 -0.00162
O15 0.00135 -0.00153 -0.00182
O16 0.00348 0.00303 0.00173
O17 0.00005 -0.00395 -0.00205
O18 -0.00398 -0.00031 -0.00074
O19 -0.00145 -0.00672 -0.00472
O20 -0.00199 0.00429 0.00099
O21 -0.00080 0.00315 0.00074
O22 0.00337 0.00151 -0.00348
O23 -0.00072 0.00134 -0.00099
O24 0.00165 -0.00487 -0.00260
O25 0.00449 0.00711 0.00627
O26 -0.00392 -0.00060 -0.00062
P1 -0.00930 -0.00419 0.00534
P2 -0.00033 -0.00016 -0.00630
V1 -0.05031 0.00813 -0.00706
V2 0.00014 -0.00440 -0.00066
Se1 0.00091 -0.00037 0.00951
Se2 0.02601 0.00552 -0.00971
Se3 0.25739 0.13039 -0.12872
Se4 0.00407 0.00378 -0.00138
Yb1 0.00406 -0.00535 0.00163
Yb2 -0.00098 -0.00654 0.00307

O7 moved by -0.01500 0.00001 0.00003
N1 -0.00303 0.00470 0.00197
N2 -0.00139 -0.00487 -0.00428
O1 -0.13120 0.01661 -0.05314
O2 0.00657 -0.00557 -0.00368
O3 -0.02273 0.00227 0.01053
O4 0.01562 -0.04194 -0.01349
O5 -0.00164 -0.01561 0.01796
O6 -0.00208 -0.00307 0.00099
O7 0.40806 0.14882 -0.11155
O8 -0.00169 -0.00082 -0.00010
O9 -0.00065 0.00050 0.00760
O10 -0.00388 -0.00112 -0.00736
O11 0.00059 0.00183 -0.00584
O12 0.00039 0.03168 0.00421
O13 -0.00182 -0.00277 0.00046
O14 -0.00020 -0.00048 -0.00070
O15 0.00215 -0.00271 0.00038
O16 0.00336 0.00263 0.00099
O17 -0.00065 -0.00279 -0.00122
O18 -0.00514 -0.00089 0.00149
O19 -0.00204 -0.01049 -0.00532
O20 -0.00094 0.00418 0.00375
O21 -0.00053 0.00414 0.00499
O22 -0.00287 0.00506 0.00730
O23 0.00191 0.00423 0.00024
O24 -0.00270 0.00142 -0.00367
O25 -0.00415 0.00738 0.00019
O26 -0.00188 0.00011 0.00079
P1 0.01202 0.00103 -0.00090
P2 -0.00007 0.00342 -0.00121
V1 0.05075 -0.00508 0.00920
V2 -0.00128 -0.00620 -0.00267
Se1 0.00159 -0.00241 0.00613
Se2 -0.02678 0.00001 0.01019
Se3 -0.28604 -0.14113 0.13777
Se4 0.00577 -0.00112 -0.00555
Yb1 -0.00207 0.00864 0.00004
Yb2 -0.00132 0.00043 -0.00652

O7 moved by -0.00190 0.01488 0.00000
N1 -0.00218 -0.00217 -0.00020
N2 0.00086 -0.00197 -0.00050
O1 -0.00492 -0.01512 0.00526
O2 0.00575 -0.00308 -0.00198
O3 0.00691 0.00018 -0.00429
O4 0.02315 0.02291 -0.00249
O5 0.01335 0.00277 -0.01720
O6 -0.00108 -0.00159 -0.00051
O7 -0.09173 -0.13848 0.01534
O8 -0.00216 0.00415 0.00045
O9 -0.00173 0.00380 0.00943
O10 -0.00037 -0.00297 0.00037
O11 0.00078 0.00222 -0.00674
O12 -0.01173 0.01504 0.01785
O13 -0.00096 0.00017 0.00181
O14 -0.00032 -0.00087 -0.00036
O15 0.00201 -0.00270 -0.00119
O16 0.00388 0.00406 0.00125
O17 0.00038 -0.00321 -0.00066
O18 -0.00379 -0.00004 -0.00022
O19 -0.00120 -0.00389 -0.00486
O20 -0.00177 0.00514 0.00235
O21 -0.00074 0.00313 0.00146
O22 0.00110 0.00287 -0.00012
O23 0.00165 0.00956 0.00442
O24 -0.00514 0.00785 -0.01002
O25 0.00192 0.00683 0.00445
O26 -0.00331 -0.00079 -0.00046
P1 -0.00110 -0.00247 0.00446
P2 0.00107 -0.00628 -0.00361
V1 -0.01709 0.03549 0.00817
V2 -0.00371 -0.00542 -0.00438
Se1 0.00154 0.00001 0.00656
Se2 0.00414 -0.00928 0.00034
Se3 0.08198 0.08189 -0.02595
Se4 0.00454 0.00127 -0.00377
Yb1 0.00139 -0.00212 0.00227
Yb2 -0.00136 -0.00688 0.00325

O7 moved by 0.00190 -0.01488 0.00000
N1 -0.00344 0.00413 0.00191
N2 0.00058 -0.00544 -0.00307
O1 0.00458 0.01347 -0.00650
O2 0.00690 -0.00591 -0.00360
O3 -0.00559 0.00123 0.00364
O4 -0.02193 -0.02513 0.00378
O5 -0.01287 -0.00420 0.01697
O6 -0.00097 -0.00216 0.00053
O7 0.09304 0.13456 -0.02247
O8 -0.00154 -0.00047 -0.00030
O9 -0.00151 -0.00036 0.01058
O10 -0.00096 0.00367 -0.00119
O11 0.00098 0.00233 -0.00845
O12 0.01208 -0.01317 -0.01496
O13 -0.00156 -0.00222 0.00064
O14 0.00022 -0.00026 -0.00192
O15 0.00148 -0.00154 -0.00024
O16 0.00297 0.00162 0.00143
O17 -0.00097 -0.00352 -0.00256
O18 -0.00535 -0.00114 0.00098
O19 -0.00230 -0.01328 -0.00518
O20 -0.00115 0.00335 0.00243
O21 -0.00058 0.00417 0.00428
O22 -0.00065 0.00378 0.00405
O23 -0.00043 -0.00372 -0.00497
O24 0.00430 -0.01170 0.00376
O25 -0.00165 0.00769 0.00191
O26 -0.00248 0.00030 0.00065
P1 0.00399 -0.00072 -0.00019
P2 -0.00143 0.00941 -0.00374
V1 0.01673 -0.03258 -0.00384
V2 0.00248 -0.00525 0.00097
Se1 0.00099 -0.00276 0.00898
Se2 -0.00490 0.01503 0.00034
Se3 -0.08389 -0.07695 0.02600
Se4 0.00532 0.00130 -0.00323
Yb1 0.00048 0.00566 -0.00063
Yb2 -0.00094 0.00080 -0.00678

O7 moved by -0.00197 -0.00479 0.01408
N1 -0.00309 0.00587 0.00229
N2 -0.00179 -0.00442 -0.00501
O1 -0.05530 0.02685 -0.05995
O2 0.00691 -0.00603 -0.00389
O3 -0.02243 0.00263 0.01642
O4 0.01630 -0.03042 -0.02003
O5 -0.01543 -0.02517 0.02973
O6 -0.00248 -0.00807 0.00278
O7 0.19696 0.09840 -0.18459
O8 -0.00159 -0.00206 -0.00004
O9 -0.00001 0.00013 0.00378
O10 0.00567 0.00152 0.02226
O11 -0.00007 0.00071 -0.00225
O12 0.00034 0.03178 -0.00685
O13 -0.00230 -0.00339 0.00011
O14 -0.00114 -0.00076 0.00065
O15 0.00226 -0.00318 0.00101
O16 0.00472 0.00390 -0.00079
O17 0.00073 -0.00151 0.00158
O18 -0.00530 -0.00017 0.00325
O19 -0.00222 -0.01020 -0.00548
O20 -0.00012 0.00546 0.00647
O21 -0.00051 0.00384 0.00543
O22 -0.00341 0.00822 0.01667
O23 0.00008 0.00557 -0.00158
O24 -0.00045 -0.01577 -0.00451
O25 0.00116 0.01883 0.01032
O26 -0.00166 -0.00019 0.00144
P1 0.00593 0.01132 -0.01729
P2 -0.00016 0.00111 0.00405
V1 0.04191 -0.02487 0.05256
V2 -0.00074 -0.01409 -0.00460
Se1 0.00226 -0.00110 0.00269
Se2 -0.02039 0.00286 0.02191
Se3 -0.14747 -0.08741 0.13549
Se4 0.00698 -0.00807 -0.01080
Yb1 -0.00246 0.01493 -0.00048
Yb2 -0.00169 0.00298 -0.01276

O7 moved by 0.00197 0.00479 -0.01408
N1 -0.00251 -0.00409 -0.00064
N2 0.00326 -0.00294 0.00152
O1 0.05780 -0.02859 0.05983
O2 0.00572 -0.00289 -0.00164
O3 0.02429 -0.00128 -0.01779
O4 -0.01421 0.02965 0.02141
O5 0.01621 0.02522 -0.03088
O6 0.00047 0.00453 -0.00286
O7 -0.19359 -0.09957 0.18414
O8 -0.00212 0.00589 0.00021
O9 -0.00328 0.00331 0.01644
O10 -0.00754 -0.00097 -0.02414
O11 0.00186 0.00390 -0.01309
O12 -0.00045 -0.02979 0.01048
O13 -0.00018 0.00143 0.00238
O14 0.00108 -0.00035 -0.00301
O15 0.00122 -0.00105 -0.00248
O16 0.00212 0.00174 0.00350
O17 -0.00137 -0.00528 -0.00492
O18 -0.00381 -0.00104 -0.00259
O19 -0.00127 -0.00699 -0.00458
O20 -0.00285 0.00298 -0.00183
O21 -0.00082 0.00343 0.00024
O22 0.00391 -0.00174 -0.01324
O23 0.00112 -0.00001 0.00083
O24 -0.00052 0.01226 -0.00189
O25 -0.00076 -0.00442 -0.00400
O26 -0.00416 -0.00031 -0.00128
P1 -0.00302 -0.01493 0.02225
P2 -0.00026 0.00218 -0.01158
V1 -0.03928 0.02815 -0.05436
V2 -0.00037 0.00363 0.00141
Se1 0.00024 -0.00173 0.01300
Se2 0.02005 0.00254 -0.02152
Se3 0.13629 0.08720 -0.13502
Se4 0.00281 0.01097 0.00404
Yb1 0.00449 -0.01188 0.00211
Yb2 -0.00059 -0.00919 0.00957

O8 moved by 0.01500 -0.00001 -0.00003
N1 0.19302 -0.00216 -0.00906
N2 0.00072 -0.00359 -0.00170
O1 -0.00015 -0.00097 -0.00048
O2 0.02612 -0.11743 -0.04677
O3 0.00048 0.00048 -0.00008
O4 0.00117 -0.00169 0.00037
O5 0.00326 0.00366 -0.00078
O6 0.00002 -0.00518 -0.00082
O7 -0.00030 -0.00237 -0.00283
O8 -0.24547 0.00447 0.02352
O9 0.00278 0.00238 0.01617
O10 -0.00023 0.00026 -0.00001
O11 0.00907 0.00047 -0.00155
O12 0.00122 -0.00022 0.00149
O13 0.00358 0.11417 0.02601
O14 -0.00046 -0.00090 -0.00114
O15 0.00178 -0.00211 -0.00073
O16 0.00297 0.00275 0.00173
O17 0.00021 -0.00424 -0.00103
O18 -0.00441 -0.00052 0.00024
O19 -0.00178 -0.00800 -0.00448
O20 -0.00147 0.00422 0.00213
O21 -0.00067 0.00361 0.00278
O22 0.00022 0.00327 0.00187
O23 0.00097 0.00238 0.00039
O24 -0.00051 -0.00146 -0.00305
O25 0.00019 0.00718 0.00321
O26 -0.00296 -0.00024 0.00004
P1 0.00155 -0.00078 0.00212
P2 0.00074 0.00153 -0.00687
V1 -0.00083 0.00215 0.00072
V2 -0.00114 -0.00516 -0.00237
Se1 0.00229 -0.00027 0.00541
Se2 -0.00321 0.00312 -0.00003
Se3 -0.00032 0.00263 -0.00003
Se4 0.00471 0.00124 -0.00280
Yb1 0.00807 0.00058 -0.00016
Yb2 -0.00122 -0.00325 -0.00145

O8 moved by -0.01500 0.00001 0.00003
N1 -0.19855 0.00196 0.01028
N2 0.00072 -0.00376 -0.00182
O1 -0.00055 -0.00057 -0.00086
O2 -0.01303 0.11062 0.04218
O3 0.00092 0.00087 -0.00066
O4 0.00081 0.00015 0.00095
O5 -0.00291 -0.00540 0.00076
O6 -0.00202 0.00130 0.00077
O7 0.00003 -0.00171 -0.00313
O8 0.24085 -0.00240 -0.02435
O9 -0.00595 0.00116 0.00416
O10 -0.00106 0.00037 -0.00083
O11 -0.00742 0.00427 -0.01389
O12 -0.00117 0.00233 0.00173
O13 -0.00676 -0.11455 -0.02346
O14 0.00039 -0.00019 -0.00115
O15 0.00172 -0.00214 -0.00072
O16 0.00388 0.00294 0.00096
O17 -0.00082 -0.00246 -0.00221
O18 -0.00471 -0.00068 0.00051
O19 -0.00169 -0.00912 -0.00556
O20 -0.00145 0.00428 0.00265
O21 -0.00067 0.00368 0.00292
O22 0.00027 0.00330 0.00198
O23 0.00024 0.00329 -0.00107
O24 -0.00046 -0.00214 -0.00336
O25 0.00010 0.00739 0.00317
O26 -0.00287 -0.00027 0.00013
P1 0.00119 -0.00222 0.00225
P2 -0.00110 0.00156 -0.00059
V1 0.00093 0.00099 0.00278
V2 -0.00008 -0.00558 -0.00106
Se1 0.00022 -0.00254 0.01020
Se2 0.00245 0.00287 0.00079
Se3 -0.00033 0.00121 -0.00042
Se4 0.00513 0.00142 -0.00422
Yb1 -0.00518 0.00268 0.00214
Yb2 -0.00110 -0.00289 -0.00197

O8 moved by -0.00190 0.01488 0.00000
N1 -0.03158 0.44652 0.09593
N2 0.00022 -0.00598 -0.00365
O1 -0.00332 0.00197 -0.00416
O2 -0.07691 0.08417 0.05262
O3 0.00119 0.00340 -0.00060
O4 -0.00173 0.00715 0.00406
O5 0.00774 0.02558 -0.00851
O6 -0.00965 0.01546 0.00447
O7 0.00258 0.00069 -0.00594
O8 0.03252 -0.67620 -0.16955
O9 -0.00768 -0.00389 0.00054
O10 -0.00126 0.00422 -0.00141
O11 0.00231 -0.00338 -0.00582
O12 -0.00039 0.01152 0.00166
O13 0.07919 0.09423 0.02602
O14 -0.00053 -0.00192 -0.00036
O15 0.00154 -0.00148 0.00000
O16 0.00343 0.00224 0.00031
O17 0.00004 -0.00454 -0.00155
O18 -0.00473 0.00003 -0.00009
O19 -0.00214 -0.01202 -0.00571
O20 -0.00139 0.00429 0.00184
O21 -0.00043 0.00508 0.00423
O22 -0.00043 0.00727 0.00472
O23 0.00054 0.00273 -0.00129
O24 0.00077 0.00084 0.00203
O25 -0.00005 0.00758 0.00339
O26 -0.00233 0.00041 0.00110
P1 -0.00002 -0.01457 0.00080
P2 -0.00058 0.00562 0.00251
V1 0.00231 -0.01969 0.00910
V2 -0.00001 -0.00486 -0.00143
Se1 0.00073 0.00059 0.00347
Se2 0.00123 -0.00794 -0.00998
Se3 -0.00018 -0.00734 -0.00032
Se4 0.00590 -0.00152 -0.00095
Yb1 0.00427 0.03614 0.00804
Yb2 -0.00117 -0.00239 -0.00551

O8 moved by 0.00190 -0.01488 0.00000
N1 0.02447 -0.38887 -0.07738
N2 0.00121 -0.00146 0.00006
O1 0.00256 -0.00342 0.00274
O2 0.08683 -0.08943 -0.05550
O3 0.00027 -0.00191 -0.00020
O4 0.00363 -0.00850 -0.00265
O5 -0.00771 -0.02687 0.00851
O6 0.00780 -0.01926 -0.00459
O7 -0.00280 -0.00470 -0.00006
O8 -0.03467 0.61735 0.14886
O9 0.00433 0.00727 0.01936
O10 -0.00009 -0.00347 0.00051
O11 -0.00044 0.00784 -0.00919
O12 0.00043 -0.00912 0.00156
O13 -0.07912 -0.09287 -0.02224
O14 0.00041 0.00076 -0.00187
O15 0.00195 -0.00275 -0.00143
O16 0.00342 0.00343 0.00237
O17 -0.00061 -0.00224 -0.00166
O18 -0.00441 -0.00122 0.00084
O19 -0.00136 -0.00522 -0.00435
O20 -0.00153 0.00418 0.00292
O21 -0.00089 0.00224 0.00153
O22 0.00090 -0.00060 -0.00082
O23 0.00067 0.00293 0.00060
O24 -0.00170 -0.00436 -0.00828
O25 0.00033 0.00702 0.00301
O26 -0.00346 -0.00090 -0.00090
P1 0.00277 0.01102 0.00357
P2 0.00021 -0.00239 -0.00980
V1 -0.00207 0.02214 -0.00537
V2 -0.00119 -0.00585 -0.00205
Se1 0.00179 -0.00330 0.01188
Se2 -0.00196 0.01356 0.01040
Se3 -0.00046 0.01096 -0.00015
Se4 0.00396 0.00414 -0.00598
Yb1 -0.00233 -0.03240 -0.00623
Yb2 -0.00114 -0.00368 0.00199

O8 moved by -0.00197 -0.00479 0.01408
N1 -0.03734 -0.05211 0.11626
N2 0.00063 -0.00413 -0.00213
O1 0.00054 -0.00138 0.00045
O2 -0.00103 0.03855 -0.03323
O3 0.00133 0.00061 -0.00114
O4 0.00148 -0.00235 0.00032
O5 -0.00624 -0.01556 0.00214
O6 -0.00086 -0.00118 -0.00197
O7 -0.00080 -0.00247 -0.00204
O8 0.05119 0.06429 -0.06205
O9 0.00363 0.00301 0.01872
O10 -0.00147 0.00015 -0.00136
O11 0.00420 -0.00003 -0.00056
O12 -0.00078 -0.00089 0.00271
O13 -0.01694 -0.03587 -0.04713
O14 -0.00103 -0.00208 0.00112
O15 0.00172 -0.00192 -0.00068
O16 0.00226 0.00186 0.00379
O17 0.00119 -0.00516 -0.00011
O18 -0.00465 -0.00075 0.00030
O19 -0.00174 -0.00727 -0.00352
O20 -0.00138 0.00385 0.00243
O21 -0.00064 0.00403 0.00311
O22 0.00052 0.00263 0.00100
O23 0.00184 0.00166 0.00180
O24 -0.00071 -0.00269 -0.00375
O25 0.00019 0.00702 0.00363
O26 -0.00287 -0.00003 0.00018
P1 0.00114 -0.00158 0.00382
P2 0.00091 0.00182 -0.01108
V1 0.00024 0.00749 0.00111
V2 -0.00108 -0.00382 -0.00667
Se1 0.00158 0.00146 0.00142
Se2 0.00025 0.00568 0.00006
Se3 -0.00037 0.00386 -0.00111
Se4 0.00467 0.00281 -0.00300
Yb1 0.00171 -0.00555 0.01894
Yb2 -0.00129 -0.00391 -0.00175

O8 moved by 0.00197 0.00479 -0.01408
N1 0.03191 0.05022 -0.11553
N2 0.00079 -0.00324 -0.00141
O1 -0.00125 -0.00015 -0.00182
O2 0.01394 -0.04786 0.02705
O3 0.00008 0.00078 0.00039
O4 0.00049 0.00083 0.00102
O5 0.00638 0.01380 -0.00221
O6 -0.00115 -0.00255 0.00197
O7 0.00054 -0.00160 -0.00393
O8 -0.05511 -0.05582 0.06316
O9 -0.00668 0.00046 0.00146
O10 0.00017 0.00052 0.00052
O11 -0.00256 0.00466 -0.01476
O12 0.00083 0.00304 0.00051
O13 0.01440 0.03347 0.05027
O14 0.00094 0.00099 -0.00345
O15 0.00178 -0.00233 -0.00076
O16 0.00461 0.00383 -0.00111
O17 -0.00180 -0.00153 -0.00312
O18 -0.00447 -0.00042 0.00044
O19 -0.00174 -0.00985 -0.00651
O20 -0.00154 0.00467 0.00235
O21 -0.00069 0.00327 0.00260
O22 -0.00005 0.00398 0.00288
O23 -0.00064 0.00402 -0.00249
O24 -0.00026 -0.00089 -0.00265
O25 0.00010 0.00754 0.00275
O26 -0.00293 -0.00048 0.00001
P1 0.00163 -0.00157 0.00051
P2 -0.00129 0.00126 0.00365
V1 -0.00010 -0.00450 0.00245
V2 -0.00014 -0.00692 0.00327
Se1 0.00095 -0.00425 0.01422
Se2 -0.00102 0.00025 0.00068
Se3 -0.00027 -0.00006 0.00068
Se4 0.00518 -0.00021 -0.00402
Yb1 -0.00001 0.00891 -0.01738
Yb2 -0.00102 -0.00226 -0.00170

O9 moved by 0.01500 -0.00001 -0.00003
N1 -0.01156 0.00750 0.00385
N2 0.00071 -0.00357 -0.00171
O1 0.00087 -0.00006 0.00062
O2 0.01261 -0.00279 -0.00857
O3 0.00167 0.00008 -0.00127
O4 0.00059 -0.00036 0.00111
O5 0.00547 -0.01242 -0.00372
O6 -0.00243 -0.00541 -0.00111
O7 -0.00111 -0.00226 -0.00145
O8 0.00248 -0.00362 0.00424
O9 -0.10898 0.00458 0.14486
O10 -0.00106 -0.00021 -0.00102
O11 0.00292 0.00596 -0.01623
O12 -0.00006 -0.00084 0.00239
O13 0.00270 -0.00097 0.00297
O14 0.00344 0.00014 -0.00336
O15 0.00177 -0.00210 -0.00084
O16 0.04669 0.02293 -0.06163
O17 -0.00289 -0.00190 -0.00512
O18 -0.00489 -0.00118 0.00024
O19 -0.01653 -0.00867 -0.00419
O20 -0.00157 0.00308 0.00006
O21 -0.00071 0.00357 0.00305
O22 0.00088 0.00152 -0.00011
O23 0.00571 -0.01019 0.02456
O24 -0.00022 -0.00204 -0.00189
O25 -0.00070 0.01132 0.00323
O26 -0.00291 -0.00030 -0.00009
P1 0.00082 0.00042 0.00474
P2 0.07235 0.00391 -0.08129
V1 -0.00268 0.00822 0.00005
V2 -0.01913 -0.01584 0.01235
Se1 0.00075 -0.00475 0.01150
Se2 0.00037 0.00347 -0.00176
Se3 0.00074 0.00146 -0.00146
Se4 0.00503 0.00357 -0.00125
Yb1 0.01047 -0.00085 -0.02002
Yb2 -0.00160 -0.00137 -0.00172

O9 moved by -0.01500 0.00001 0.00003
N1 0.00582 -0.00555 -0.00217
N2 0.00072 -0.00381 -0.00183
O1 -0.00159 -0.00145 -0.00198
O2 0.00013 -0.00615 0.00290
O3 -0.00024 0.00132 0.00049
O4 0.00135 -0.00110 0.00026
O5 -0.00516 0.01077 0.00359
O6 0.00039 0.00166 0.00111
O7 0.00086 -0.00179 -0.00452
O8 -0.00621 0.00734 -0.00419
O9 0.10468 -0.00072 -0.12250
O10 -0.00026 0.00090 0.00015
O11 -0.00115 -0.00142 0.00106
O12 0.00010 0.00303 0.00087
O13 -0.00517 -0.00105 -0.00049
O14 -0.00355 -0.00125 0.00108
O15 0.00173 -0.00218 -0.00060
O16 -0.04048 -0.01759 0.06548
O17 0.00233 -0.00482 0.00190
O18 -0.00422 0.00001 0.00048
O19 0.01300 -0.00868 -0.00625
O20 -0.00137 0.00542 0.00468
O21 -0.00062 0.00371 0.00267
O22 -0.00040 0.00510 0.00395
O23 -0.00486 0.01594 -0.02556
O24 -0.00073 -0.00155 -0.00442
O25 0.00100 0.00323 0.00314
O26 -0.00288 -0.00021 0.00027
P1 0.00194 -0.00364 -0.00035
P2 -0.07053 -0.00079 0.07123
V1 0.00281 -0.00527 0.00354
V2 0.01807 0.00508 -0.01573
Se1 0.00178 0.00199 0.00406
Se2 -0.00112 0.00243 0.00232
Se3 -0.00138 0.00227 0.00100
Se4 0.00481 -0.00098 -0.00569
Yb1 -0.00895 0.00440 0.02171
Yb2 -0.00065 -0.00461 -0.00165

O9 moved by -0.00190 0.01488 0.00000
N1 0.00155 0.01162 0.00202
N2 0.00069 -0.00594 -0.00332
O1 -0.00061 0.00258 -0.00201
O2 0.00849 -0.00639 -0.00545
O3 -0.00076 0.00161 0.00151
O4 -0.00159 0.00538 0.00236
O5 -0.00742 0.01126 0.00512
O6 -0.00124 -0.00165 0.00185
O7 0.00121 0.00024 -0.00393
O8 -0.00179 -0.00297 -0.00090
O9 0.01393 -0.08746 -0.01456
O10 -0.00001 0.00125 0.00081
O11 0.00040 0.00128 -0.00640
O12 0.00084 0.00888 -0.00019
O13 -0.00722 -0.00102 -0.00509
O14 -0.00035 0.00032 -0.00385
O15 0.00135 -0.00063 -0.00013
O16 0.00597 -0.01230 -0.00270
O17 -0.00140 -0.00487 -0.00373
O18 -0.00618 -0.00157 0.00268
O19 0.00209 0.00698 0.04771
O20 -0.00029 0.00181 0.00300
O21 -0.00064 0.00518 0.00400
O22 0.00014 0.00400 0.00446
O23 -0.01728 0.00744 -0.04036
O24 -0.00007 0.00165 -0.00393
O25 -0.00009 0.00918 0.00301
O26 -0.00278 0.00083 0.00076
P1 0.00213 -0.00347 -0.00182
P2 -0.00353 0.07753 0.00243
V1 0.00246 -0.01245 0.00021
V2 0.01250 -0.00599 0.00547
Se1 0.00039 -0.00397 0.00957
Se2 0.00021 -0.00789 0.00371
Se3 -0.00068 -0.00663 0.00065
Se4 0.00603 0.00316 -0.00396
Yb1 -0.00150 0.01306 0.01144
Yb2 -0.00497 -0.01001 -0.01045

O9 moved by 0.00190 -0.01488 0.00000
N1 -0.00715 -0.00959 -0.00037
N2 0.00074 -0.00145 -0.00024
O1 -0.00013 -0.00410 0.00064
O2 0.00419 -0.00259 -0.00012
O3 0.00222 -0.00020 -0.00231
O4 0.00351 -0.00680 -0.00098
O5 0.00783 -0.01287 -0.00529
O6 -0.00078 -0.00205 -0.00186
O7 -0.00145 -0.00428 -0.00204
O8 -0.00190 0.00664 0.00107
O9 -0.01821 0.09059 0.03827
O10 -0.00132 -0.00056 -0.00169
O11 0.00137 0.00328 -0.00879
O12 -0.00079 -0.00663 0.00343
O13 0.00463 -0.00097 0.00743
O14 0.00026 -0.00144 0.00153
O15 0.00214 -0.00361 -0.00130
O16 0.00113 0.01818 0.00499
O17 0.00079 -0.00185 0.00046
O18 -0.00295 0.00038 -0.00195
O19 -0.00544 -0.02406 -0.05703
O20 -0.00264 0.00668 0.00173
O21 -0.00069 0.00212 0.00173
O22 0.00035 0.00260 -0.00062
O23 0.01863 -0.00171 0.03999
O24 -0.00087 -0.00521 -0.00237
O25 0.00035 0.00543 0.00338
O26 -0.00302 -0.00133 -0.00056
P1 0.00062 0.00023 0.00624
P2 0.00377 -0.07465 -0.01468
V1 -0.00233 0.01535 0.00343
V2 -0.01370 -0.00485 -0.00870
Se1 0.00214 0.00116 0.00601
Se2 -0.00096 0.01378 -0.00312
Se3 0.00003 0.01036 -0.00114
Se4 0.00382 -0.00051 -0.00297
Yb1 0.00315 -0.00938 -0.00919
Yb2 0.00268 0.00394 0.00701

O9 moved by -0.00197 -0.00479 0.01408
N1 -0.00541 0.00471 0.00562
N2 0.00012 -0.00617 -0.00368
O1 -0.00398 -0.00091 -0.00617
O2 0.00407 -0.00919 -0.00235
O3 0.00038 0.00367 0.00113
O4 0.00209 -0.00323 -0.00202
O5 -0.00785 0.02041 -0.00319
O6 0.00387 0.01856 0.00814
O7 0.00193 -0.00295 -0.00903
O8 0.00299 -0.00380 0.00629
O9 0.13993 0.01955 -0.80751
O10 -0.00056 0.00323 0.00086
O11 -0.00600 -0.01258 0.03519
O12 0.00119 0.00458 -0.00246
O13 0.00284 -0.00857 0.00814
O14 -0.00861 -0.00813 0.01427
O15 0.00119 -0.00096 0.00052
O16 -0.04563 -0.01179 0.05747
O17 0.00984 -0.00789 0.01247
O18 -0.00486 0.00076 0.00392
O19 0.00286 0.02742 0.03433
O20 0.00080 0.00681 0.01092
O21 -0.00049 0.00627 0.00343
O22 -0.00237 0.01211 0.01191
O23 0.03625 -0.02658 0.06771
O24 -0.00201 -0.00047 -0.01257
O25 0.00349 -0.00444 0.00334
O26 -0.00249 0.00070 0.00158
P1 0.00199 -0.01901 -0.00919
P2 -0.09218 -0.01025 0.56051
V1 0.00395 -0.01257 0.01193
V2 -0.02205 0.01421 -0.04761
Se1 0.00837 0.01695 -0.01892
Se2 -0.00080 0.00426 0.01642
Se3 -0.00051 0.00502 0.00654
Se4 0.00662 -0.00611 -0.01474
Yb1 -0.02282 0.00476 0.06788
Yb2 -0.00613 -0.01834 -0.01107

O9 moved by 0.00197 0.00479 -0.01408
N1 -0.00017 -0.00282 -0.00414
N2 0.00132 -0.00116 0.00017
O1 0.00330 -0.00055 0.00481
O2 0.00858 0.00036 -0.00318
O3 0.00096 -0.00232 -0.00181
O4 -0.00013 0.00174 0.00337
O5 0.00810 -0.02188 0.00330
O6 -0.00603 -0.02261 -0.00816
O7 -0.00219 -0.00108 0.00307
O8 -0.00677 0.00757 -0.00615
O9 -0.13476 -0.01818 0.77562
O10 -0.00071 -0.00259 -0.00166
O11 0.00780 0.01731 -0.05072
O12 -0.00115 -0.00240 0.00573
O13 -0.00549 0.00680 -0.00582
O14 0.00858 0.00706 -0.01660
O15 0.00231 -0.00333 -0.00197
O16 0.05153 0.01759 -0.05413
O17 -0.01049 0.00126 -0.01576
O18 -0.00424 -0.00192 -0.00320
O19 -0.00635 -0.04429 -0.04451
O20 -0.00375 0.00170 -0.00620
O21 -0.00083 0.00098 0.00226
O22 0.00285 -0.00552 -0.00805
O23 -0.03442 0.03162 -0.06691
O24 0.00105 -0.00312 0.00619
O25 -0.00317 0.01889 0.00300
O26 -0.00331 -0.00123 -0.00141
P1 0.00081 0.01599 0.01347
P2 0.08179 0.01648 -0.50957
V1 -0.00384 0.01538 -0.00852
V2 0.02071 -0.02496 0.04437
Se1 -0.00586 -0.01979 0.03456
Se2 0.00006 0.00174 -0.01582
Se3 -0.00014 -0.00129 -0.00691
Se4 0.00322 0.00866 0.00780
Yb1 0.02697 -0.00246 -0.07428
Yb2 0.00388 0.01236 0.00775

O10 moved by 0.01500 -0.00001 -0.00003
N1 -0.00296 0.00128 0.00076
N2 0.00173 -0.00479 -0.00350
O1 0.03190 -0.01261 0.01264
O2 0.00673 -0.00541 -0.00353
O3 0.15188 -0.01315 -0.03011
O4 0.00110 -0.00270 -0.00267
O5 0.00184 0.02257 0.00036
O6 0.00349 -0.02746 0.01058
O7 0.00288 -0.00139 0.00467
O8 -0.00143 0.00132 -0.00094
O9 -0.00203 0.00235 0.01025
O10 -0.38632 0.08790 -0.24644
O11 0.00043 0.00139 -0.00737
O12 0.01097 -0.02459 0.01864
O13 -0.00129 -0.00079 0.00076
O14 -0.00056 -0.00055 0.00004
O15 0.00093 -0.00232 0.00071
O16 0.00306 0.00301 0.00304
O17 -0.00008 -0.00091 0.00113
O18 -0.00642 -0.00061 0.00211
O19 -0.00126 -0.00790 -0.00229
O20 -0.00075 0.00690 0.00655
O21 -0.00095 0.00386 0.00474
O22 0.00696 0.00282 0.03723
O23 0.00144 0.00311 0.00101
O24 -0.00059 -0.00376 0.00486
O25 -0.00039 0.01014 0.00487
O26 -0.00288 -0.00030 0.00084
P1 0.14388 -0.09011 0.12567
P2 0.00007 0.00039 -0.00625
V1 0.01579 0.04835 0.07874
V2 -0.00176 -0.00955 -0.00774
Se1 0.00201 -0.00079 0.00655
Se2 0.00581 0.00943 -0.00854
Se3 -0.00029 0.01240 -0.00362
Se4 0.01308 -0.01197 -0.01136
Yb1 0.00803 0.00471 0.01143
Yb2 -0.00404 -0.00028 -0.01384

O10 moved by -0.01500 0.00001 0.00003
N1 -0.00268 0.00063 0.00093
N2 -0.00032 -0.00263 -0.00011
O1 -0.03194 0.01094 -0.01360
O2 0.00595 -0.00358 -0.00206
O3 -0.15211 0.01474 0.02872
O4 0.00091 0.00114 0.00392
O5 -0.00189 -0.02308 -0.00037
O6 -0.00502 0.02313 -0.01059
O7 -0.00340 -0.00279 -0.01066
O8 -0.00226 0.00240 0.00106
O9 -0.00124 0.00112 0.00979
O10 0.39019 -0.10054 0.25517
O11 0.00133 0.00316 -0.00783
O12 -0.01071 0.02617 -0.01504
O13 -0.00121 -0.00122 0.00168
O14 0.00045 -0.00057 -0.00230
O15 0.00256 -0.00193 -0.00212
O16 0.00379 0.00268 -0.00030
O17 -0.00051 -0.00575 -0.00428
O18 -0.00271 -0.00055 -0.00131
O19 -0.00221 -0.00924 -0.00767
O20 -0.00213 0.00163 -0.00164
O21 -0.00037 0.00346 0.00102
O22 -0.00607 0.00401 -0.03319
O23 -0.00021 0.00257 -0.00166
O24 -0.00036 0.00015 -0.01105
O25 0.00066 0.00449 0.00156
O26 -0.00290 -0.00020 -0.00062
P1 -0.15211 0.09766 -0.13603
P2 -0.00045 0.00270 -0.00122
V1 -0.00970 -0.04282 -0.07022
V2 0.00051 -0.00129 0.00413
Se1 0.00054 -0.00197 0.00898
Se2 -0.00648 -0.00355 0.00912
Se3 -0.00047 -0.00836 0.00311
Se4 -0.00318 0.01428 0.00410
Yb1 -0.00594 -0.00123 -0.00947
Yb2 0.00170 -0.00577 0.01006

O10 moved by -0.00190 0.01488 0.00000
N1 -0.00419 -0.00445 -0.00007
N2 0.00018 -0.00119 0.00022
O1 0.00174 -0.00260 0.00566
O2 0.00589 -0.00224 -0.00200
O3 -0.01510 -0.01103 0.00213
O4 0.00260 -0.00226 -0.00469
O5 0.02203 0.00898 0.01368
O6 -0.02190 0.04166 -0.02304
O7 0.00084 -0.00525 -0.00360
O8 -0.00195 0.00577 0.00131
O9 -0.00212 0.00248 0.01330
O10 0.14651 -0.24906 0.13935
O11 0.00204 0.00464 -0.01107
O12 -0.01278 0.01478 -0.01372
O13 -0.00017 0.00145 0.00137
O14 0.00075 0.00029 -0.00160
O15 0.00246 -0.00289 -0.00174
O16 0.00325 0.00307 0.00198
O17 -0.00115 -0.00172 -0.00147
O18 -0.00470 -0.00142 0.00116
O19 -0.00137 -0.00713 -0.00433
O20 -0.00113 0.00324 0.00402
O21 -0.00071 0.00196 0.00167
O22 0.00140 -0.00680 0.00546
O23 0.00072 0.00292 0.00005
O24 -0.00024 -0.00152 -0.00772
O25 0.00028 0.00703 0.00294
O26 -0.00306 -0.00075 -0.00079
P1 -0.14318 0.16555 -0.12922
P2 -0.00020 0.00013 -0.00666
V1 0.03219 0.05184 0.01456
V2 -0.00089 -0.00584 -0.00172
Se1 0.00083 -0.00341 0.01102
Se2 -0.00455 -0.00348 0.00822
Se3 -0.00343 0.00940 0.00124
Se4 0.00434 0.00205 -0.00925
Yb1 -0.00406 -0.01166 -0.00687
Yb2 -0.00112 -0.00253 0.00025

O10 moved by 0.00190 -0.01488 0.00000
N1 -0.00142 0.00635 0.00177
N2 0.00125 -0.00619 -0.00377
O1 -0.00271 0.00114 -0.00728
O2 0.00675 -0.00672 -0.00356
O3 0.01624 0.01221 -0.00274
O4 -0.00069 0.00085 0.00612
O5 -0.02120 -0.00974 -0.01335
O6 0.01913 -0.04359 0.02200
O7 -0.00118 0.00121 -0.00252
O8 -0.00175 -0.00205 -0.00115
O9 -0.00113 0.00096 0.00678
O10 -0.13906 0.24661 -0.13128
O11 -0.00026 -0.00006 -0.00417
O12 0.01313 -0.01271 0.01717
O13 -0.00233 -0.00346 0.00109
O14 -0.00084 -0.00141 -0.00070
O15 0.00104 -0.00137 0.00030
O16 0.00361 0.00261 0.00071
O17 0.00055 -0.00501 -0.00178
O18 -0.00440 0.00027 -0.00042
O19 -0.00212 -0.01002 -0.00571
O20 -0.00180 0.00528 0.00071
O21 -0.00061 0.00532 0.00405
O22 -0.00081 0.01336 -0.00140
O23 0.00048 0.00275 -0.00074
O24 -0.00073 -0.00202 0.00136
O25 0.00001 0.00752 0.00344
O26 -0.00274 0.00025 0.00098
P1 0.13734 -0.16651 0.12497
P2 -0.00019 0.00301 -0.00075
V1 -0.03183 -0.04993 -0.01091
V2 -0.00031 -0.00487 -0.00168
Se1 0.00169 0.00063 0.00458
Se2 0.00384 0.00927 -0.00755
Se3 0.00279 -0.00584 -0.00157
Se4 0.00553 0.00044 0.00230
Yb1 0.00593 0.01505 0.00845
Yb2 -0.00120 -0.00359 -0.00374

O10 moved by -0.00197 -0.00479 0.01408
N1 -0.00259 0.00338 0.00114
N2 0.00155 -0.00479 -0.00423
O1 0.00426 -0.00513 0.01161
O2 0.00693 -0.00621 -0.00380
O3 0.01345 0.00042 -0.02614
O4 0.00201 -0.00708 0.00526
O5 -0.00166 0.01303 -0.01179
O6 0.01785 -0.03841 0.00103
O7 0.00567 0.00055 0.02080
O8 -0.00151 -0.00017 -0.00133
O9 -0.00194 0.00248 0.01047
O10 -0.20831 0.15754 -0.30624
O11 0.00048 0.00143 -0.00780
O12 0.01266 -0.01991 0.01398
O13 -0.00140 -0.00183 0.00066
O14 -0.00058 -0.00040 0.00021
O15 0.00092 -0.00246 0.00086
O16 0.00295 0.00319 0.00345
O17 -0.00028 0.00059 0.00217
O18 -0.00676 -0.00011 0.00242
O19 -0.00098 -0.00745 -0.00093
O20 -0.00061 0.00831 0.00863
O21 -0.00097 0.00354 0.00548
O22 0.03081 0.00541 0.06373
O23 0.00171 0.00337 0.00145
O24 0.00014 -0.00452 0.00743
O25 -0.00065 0.01149 0.00550
O26 -0.00261 -0.00040 0.00108
P1 0.11579 -0.11904 0.20172
P2 0.00028 -0.00021 -0.00721
V1 -0.01119 0.00602 0.04572
V2 -0.00233 -0.01185 -0.00966
Se1 0.00228 -0.00100 0.00691
Se2 0.00046 0.01266 -0.01133
Se3 0.00602 0.00903 -0.01018
Se4 0.01535 -0.02019 -0.01362
Yb1 0.00822 0.00702 0.01293
Yb2 -0.00540 0.00170 -0.02041

O10 moved by 0.00197 0.00479 -0.01408
N1 -0.00303 -0.00146 0.00056
N2 -0.00013 -0.00262 0.00066
O1 -0.00529 0.00375 -0.01303
O2 0.00573 -0.00275 -0.00177
O3 -0.01206 0.00083 0.02581
O4 -0.00010 0.00554 -0.00375
O5 0.00176 -0.01441 0.01150
O6 -0.02040 0.03540 -0.00089
O7 -0.00588 -0.00447 -0.02623
O8 -0.00219 0.00388 0.00148
O9 -0.00130 0.00095 0.00953
O10 0.22175 -0.16545 0.31482
O11 0.00128 0.00312 -0.00738
O12 -0.01235 0.02195 -0.01069
O13 -0.00111 -0.00020 0.00179
O14 0.00048 -0.00073 -0.00250
O15 0.00258 -0.00178 -0.00229
O16 0.00392 0.00249 -0.00079
O17 -0.00031 -0.00735 -0.00541
O18 -0.00234 -0.00107 -0.00167
O19 -0.00251 -0.00974 -0.00914
O20 -0.00231 0.00013 -0.00388
O21 -0.00035 0.00378 0.00024
O22 -0.03146 0.00111 -0.06197
O23 -0.00052 0.00230 -0.00216
O24 -0.00111 0.00098 -0.01384
O25 0.00094 0.00305 0.00087
O26 -0.00318 -0.00009 -0.00088
P1 -0.12682 0.12392 -0.20608
P2 -0.00066 0.00337 -0.00012
V1 0.01217 -0.00311 -0.04213
V2 0.00113 0.00115 0.00626
Se1 0.00025 -0.00176 0.00862
Se2 -0.00118 -0.00687 0.01207
Se3 -0.00654 -0.00541 0.01002
Se4 -0.00562 0.02295 0.00663
Yb1 -0.00633 -0.00353 -0.01129
Yb2 0.00314 -0.00784 0.01704

O11 moved by 0.01500 -0.00001 -0.00003
N1 -0.01010 -0.00509 0.00139
N2 0.00300 -0.00439 -0.00196
O1 -0.00099 -0.00069 -0.00170
O2 0.01043 -0.00530 -0.00044
O3 0.00120 0.00155 -0.00034
O4 0.00116 -0.00105 0.00028
O5 -0.00158 0.00262 -0.00085
O6 0.00028 0.00502 -0.00004
O7 0.00017 -0.00209 -0.00400
O8 0.00643 0.00429 0.00575
O9 0.00041 0.00149 0.00278
O10 -0.00111 0.00145 -0.00054
O11 -0.07835 -0.02632 0.11163
O12 0.00014 0.00176 0.00098
O13 0.00479 -0.00027 -0.00510
O14 0.02409 0.01049 -0.04043
O15 0.00064 -0.00160 0.00015
O16 0.00706 0.00551 -0.00066
O17 -0.00516 -0.00099 0.01543
O18 -0.00408 0.00032 0.00054
O19 -0.00150 -0.00760 -0.00596
O20 -0.00150 0.00738 0.00314
O21 -0.00123 0.00436 0.00290
O22 -0.00050 0.00565 0.00389
O23 -0.00135 0.00426 -0.00280
O24 -0.00064 -0.00177 -0.00418
O25 0.00045 0.00611 0.00209
O26 -0.00358 -0.00036 -0.00034
P1 0.00100 -0.00679 -0.00029
P2 -0.00094 -0.00134 0.00178
V1 0.00091 -0.00032 0.00391
V2 -0.00908 -0.00839 0.00636
Se1 0.05428 0.00751 -0.08231
Se2 -0.00047 0.00310 0.00199
Se3 -0.00044 0.00224 0.00111
Se4 0.00491 -0.00172 -0.00715
Yb1 0.00234 0.00580 -0.00562
Yb2 -0.00108 -0.00483 -0.00137

O11 moved by -0.01500 0.00001 0.00003
N1 0.00462 0.00694 0.00033
N2 -0.00157 -0.00301 -0.00160
O1 0.00028 -0.00082 0.00033
O2 0.00214 -0.00366 -0.00515
O3 0.00022 -0.00016 -0.00041
O4 0.00078 -0.00040 0.00109
O5 0.00184 -0.00409 0.00081
O6 -0.00230 -0.00877 0.00006
O7 -0.00042 -0.00195 -0.00197
O8 -0.01007 -0.00058 -0.00539
O9 -0.00365 0.00195 0.01723
O10 -0.00020 -0.00077 -0.00031
O11 0.08112 0.03030 -0.12697
O12 -0.00010 0.00047 0.00225
O13 -0.00737 -0.00173 0.00765
O14 -0.02382 -0.01114 0.03720
O15 0.00286 -0.00267 -0.00159
O16 -0.00018 0.00019 0.00334
O17 0.00477 -0.00574 -0.01860
O18 -0.00505 -0.00151 0.00022
O19 -0.00199 -0.00958 -0.00408
O20 -0.00140 0.00108 0.00163
O21 -0.00009 0.00291 0.00282
O22 0.00098 0.00096 -0.00002
O23 0.00254 0.00142 0.00209
O24 -0.00032 -0.00179 -0.00218
O25 -0.00013 0.00842 0.00429
O26 -0.00221 -0.00014 0.00051
P1 0.00177 0.00358 0.00465
P2 0.00056 0.00449 -0.00915
V1 -0.00077 0.00320 -0.00033
V2 0.00776 -0.00235 -0.00982
Se1 -0.05356 -0.01030 0.09902
Se2 -0.00028 0.00276 -0.00135
Se3 -0.00020 0.00148 -0.00156
Se4 0.00492 0.00437 0.00019
Yb1 -0.00022 -0.00213 0.00688
Yb2 -0.00122 -0.00122 -0.00211

O11 moved by -0.00190 0.01488 0.00000
N1 -0.00305 0.01351 0.00376
N2 0.00070 -0.00716 -0.00455
O1 -0.00125 -0.00063 -0.00196
O2 0.00881 -0.00803 -0.00111
O3 0.00183 0.00292 -0.00059
O4 0.00084 -0.00050 0.00070
O5 -0.00168 0.00367 -0.00183
O6 0.00300 0.01022 -0.00160
O7 0.00029 -0.00202 -0.00447
O8 -0.00479 -0.00429 -0.00537
O9 0.00174 0.00122 -0.00451
O10 -0.00146 0.00243 -0.00065
O11 -0.01647 -0.07867 0.10136
O12 0.00005 0.00257 0.00128
O13 -0.00547 -0.00513 0.00423
O14 0.01219 -0.00054 -0.02661
O15 0.00127 -0.00065 0.00126
O16 0.00738 0.00684 -0.00604
O17 -0.00858 0.00120 -0.04184
O18 -0.00405 0.00180 -0.00035
O19 -0.00086 -0.00643 -0.00625
O20 -0.00160 0.00693 0.00298
O21 -0.00044 0.00633 0.00382
O22 -0.00141 0.00866 0.00515
O23 -0.00363 0.00588 -0.00419
O24 -0.00056 -0.00140 -0.00352
O25 0.00141 0.00338 0.00126
O26 -0.00283 0.00100 0.00225
P1 0.00102 -0.01298 -0.00181
P2 -0.00426 -0.00399 0.00594
V1 0.00112 -0.00237 0.00550
V2 0.00735 -0.00660 0.01427
Se1 0.00227 0.04797 -0.00291
Se2 -0.00034 0.00229 0.00072
Se3 -0.00034 0.00195 0.00056
Se4 0.00738 -0.00807 -0.00479
Yb1 0.00569 0.02685 -0.02838
Yb2 -0.00126 -0.00816 -0.00172

O11 moved by 0.00190 -0.01488 0.00000
N1 -0.00254 -0.01164 -0.00206
N2 0.00074 -0.00020 0.00102
O1 0.00055 -0.00088 0.00060
O2 0.00380 -0.00094 -0.00448
O3 -0.00043 -0.00155 -0.00015
O4 0.00109 -0.00095 0.00068
O5 0.00197 -0.00520 0.00180
O6 -0.00513 -0.01413 0.00166
O7 -0.00054 -0.00203 -0.00148
O8 0.00110 0.00804 0.00553
O9 -0.00501 0.00224 0.02464
O10 0.00016 -0.00177 -0.00020
O11 0.01916 0.08426 -0.11973
O12 -0.00001 -0.00036 0.00197
O13 0.00297 0.00311 -0.00177
O14 -0.01235 -0.00084 0.02427
O15 0.00220 -0.00364 -0.00274
O16 -0.00054 -0.00118 0.00875
O17 0.00783 -0.00779 0.03786
O18 -0.00510 -0.00301 0.00110
O19 -0.00263 -0.01076 -0.00379
O20 -0.00131 0.00149 0.00178
O21 -0.00088 0.00094 0.00190
O22 0.00190 -0.00208 -0.00131
O23 0.00485 -0.00022 0.00352
O24 -0.00039 -0.00217 -0.00283
O25 -0.00110 0.01116 0.00514
O26 -0.00295 -0.00153 -0.00210
P1 0.00174 0.00986 0.00621
P2 0.00389 0.00717 -0.01339
V1 -0.00099 0.00527 -0.00196
V2 -0.00850 -0.00409 -0.01788
Se1 -0.00019 -0.05154 0.02140
Se2 -0.00040 0.00359 -0.00009
Se3 -0.00029 0.00177 -0.00104
Se4 0.00247 0.01079 -0.00208
Yb1 -0.00406 -0.02328 0.03103
Yb2 -0.00105 0.00211 -0.00177

O11 moved by -0.00197 -0.00479 0.01408
N1 -0.00725 -0.01034 0.00330
N2 0.00060 -0.00390 -0.00150
O1 0.00327 -0.00116 0.00528
O2 0.01093 0.00077 0.00665
O3 0.00018 -0.00318 -0.00184
O4 -0.00073 0.00247 0.00383
O5 0.00800 -0.02060 0.00606
O6 -0.00758 -0.02871 -0.00598
O7 -0.00201 -0.00143 0.00306
O8 0.00349 0.00577 0.00956
O9 -0.01117 0.00207 0.05807
O10 -0.00012 -0.00377 -0.00164
O11 0.12604 0.15028 -0.61883
O12 -0.00109 -0.00135 0.00541
O13 -0.00116 0.00748 0.00538
O14 -0.04529 -0.02709 0.02125
O15 0.00200 -0.00112 -0.00194
O16 -0.00871 -0.00857 0.02099
O17 0.03131 -0.04220 0.02894
O18 -0.00726 -0.00609 -0.00024
O19 -0.00301 -0.01314 0.00272
O20 0.00106 -0.00729 -0.00057
O21 -0.00088 0.00246 0.00441
O22 0.00512 -0.01048 -0.00917
O23 0.01167 -0.00843 0.01469
O24 0.00084 -0.00122 0.00441
O25 0.00058 0.00969 0.00867
O26 -0.00279 0.00094 -0.00168
P1 0.00148 0.02252 0.01679
P2 0.00765 0.02044 -0.04283
V1 -0.00365 0.01327 -0.00873
V2 -0.01101 0.00459 -0.04919
Se1 -0.09003 -0.04210 0.46985
Se2 0.00067 -0.00035 -0.01152
Se3 0.00045 -0.00123 -0.00968
Se4 0.00063 0.02639 0.01271
Yb1 -0.01061 -0.03027 0.05915
Yb2 -0.00165 0.00488 -0.00585

O11 moved by 0.00197 0.00479 -0.01408
N1 0.00165 0.01221 -0.00148
N2 0.00086 -0.00368 -0.00219
O1 -0.00396 -0.00036 -0.00662
O2 0.00182 -0.00960 -0.01207
O3 0.00128 0.00456 0.00102
O4 0.00268 -0.00394 -0.00245
O5 -0.00759 0.01884 -0.00607
O6 0.00548 0.02480 0.00579
O7 0.00174 -0.00263 -0.00900
O8 -0.00717 -0.00204 -0.00943
O9 0.00778 0.00146 -0.03751
O10 -0.00123 0.00443 0.00073
O11 -0.13506 -0.14948 0.64455
O12 0.00113 0.00352 -0.00215
O13 -0.00143 -0.00932 -0.00286
O14 0.04579 0.02608 -0.02391
O15 0.00149 -0.00298 0.00058
O16 0.01551 0.01421 -0.01823
O17 -0.03212 0.03597 -0.03300
O18 -0.00183 0.00494 0.00099
O19 -0.00047 -0.00395 -0.01265
O20 -0.00404 0.01584 0.00534
O21 -0.00045 0.00495 0.00140
O22 -0.00463 0.01707 0.01296
O23 -0.01040 0.01411 -0.01533
O24 -0.00179 -0.00234 -0.01066
O25 -0.00024 0.00471 -0.00227
O26 -0.00302 -0.00133 0.00194
P1 0.00127 -0.02568 -0.01227
P2 -0.00798 -0.01730 0.03524
V1 0.00374 -0.01017 0.01232
V2 0.00980 -0.01508 0.04567
Se1 0.10411 0.04588 -0.50213
Se2 -0.00142 0.00618 0.01207
Se3 -0.00109 0.00502 0.00921
Se4 0.00919 -0.02375 -0.01976
Yb1 0.01127 0.02998 -0.05003
Yb2 -0.00066 -0.01110 0.00229

O12 moved by 0.01500 -0.00001 -0.00003
N1 -0.00705 0.00111 0.00181
N2 0.00113 -0.00306 -0.00112
O1 0.01163 0.01652 0.00926
O2 0.00851 -0.00777 -0.00346
O3 0.00413 0.00736 -0.00662
O4 0.04572 -0.00725 -0.01340
O5 0.00160 0.00595 -0.00035
O6 0.00081 -0.00268 0.00016
O7 -0.00050 -0.01409 -0.00674
O8 -0.00065 0.00158 -0.00071
O9 -0.00170 0.00253 0.01152
O10 0.01011 -0.01117 0.01030
O11 0.00100 0.00232 -0.00875
O12 -0.16651 -0.10435 0.12968
O13 0.00058 -0.00031 0.00098
O14 0.00015 -0.00048 -0.00158
O15 0.00159 -0.00230 -0.00115
O16 0.00376 0.00337 0.00160
O17 -0.00053 -0.00331 -0.00203
O18 -0.00426 -0.00025 -0.00055
O19 -0.00143 -0.00629 -0.00590
O20 -0.00189 0.00458 0.00163
O21 -0.00086 0.00342 0.00217
O22 0.00104 0.00303 0.00123
O23 0.00033 0.00330 -0.00036
O24 -0.00830 -0.01085 -0.00694
O25 0.00020 0.00693 0.00307
O26 -0.00321 -0.00051 -0.00032
P1 -0.00615 -0.00316 0.00414
P2 -0.00094 -0.00144 -0.00575
V1 0.01406 -0.02254 0.00075
V2 -0.00024 -0.00530 -0.00097
Se1 0.00116 -0.00138 0.00888
Se2 0.10272 0.12996 -0.11657
Se3 -0.01169 0.01815 -0.00467
Se4 0.00516 0.00148 -0.00228
Yb1 0.00203 0.00167 0.00085
Yb2 -0.00149 -0.00475 0.00221

O12 moved by -0.01500 0.00001 0.00003
N1 0.00141 0.00084 -0.00010
N2 0.00030 -0.00434 -0.00245
O1 -0.01228 -0.01777 -0.01056
O2 0.00415 -0.00126 -0.00213
O3 -0.00271 -0.00589 0.00581
O4 -0.04429 0.00554 0.01553
O5 -0.00122 -0.00758 0.00029
O6 -0.00284 -0.00104 -0.00015
O7 0.00046 0.01010 0.00079
O8 -0.00304 0.00211 0.00086
O9 -0.00154 0.00091 0.00849
O10 -0.01158 0.01215 -0.01142
O11 0.00076 0.00223 -0.00644
O12 0.16644 0.11096 -0.13138
O13 -0.00310 -0.00173 0.00150
O14 -0.00025 -0.00064 -0.00071
O15 0.00191 -0.00195 -0.00028
O16 0.00311 0.00231 0.00107
O17 -0.00006 -0.00342 -0.00119
O18 -0.00486 -0.00092 0.00129
O19 -0.00205 -0.01087 -0.00415
O20 -0.00103 0.00392 0.00315
O21 -0.00046 0.00388 0.00356
O22 -0.00057 0.00359 0.00263
O23 0.00087 0.00239 -0.00033
O24 0.00735 0.00738 0.00048
O25 0.00008 0.00765 0.00333
O26 -0.00258 0.00002 0.00051
P1 0.00893 -0.00007 0.00018
P2 0.00054 0.00456 -0.00162
V1 -0.01386 0.02513 0.00288
V2 -0.00097 -0.00545 -0.00246
Se1 0.00137 -0.00138 0.00666
Se2 -0.10305 -0.12836 0.12169
Se3 0.01095 -0.01457 0.00429
Se4 0.00469 0.00112 -0.00470
Yb1 -0.00016 0.00184 0.00077
Yb2 -0.00081 -0.00137 -0.00567

O12 moved by -0.00190 0.01488 0.00000
N1 -0.00058 -0.00940 -0.00262
N2 0.00071 0.00095 0.00159
O1 0.02710 0.00983 0.02070
O2 0.00116 0.00304 0.00068
O3 0.01296 0.00988 -0.01645
O4 0.02183 -0.05847 -0.01293
O5 -0.01747 0.05111 -0.00316
O6 -0.00092 0.00688 -0.00508
O7 -0.03078 0.00981 0.02972
O8 -0.00326 0.01215 0.00139
O9 -0.00354 0.00920 0.01588
O10 -0.02763 0.01240 -0.02419
O11 0.00152 0.00385 -0.00944
O12 -0.08160 -0.29462 0.17420
O13 0.00127 0.00363 0.00424
O14 0.00023 -0.00039 -0.00143
O15 0.00239 -0.00393 -0.00249
O16 0.00580 0.00618 0.00139
O17 -0.00024 -0.00382 -0.00259
O18 -0.00264 -0.00002 -0.00322
O19 -0.00102 0.00508 -0.01095
O20 -0.00360 0.00530 -0.00133
O21 -0.00077 0.00211 -0.00061
O22 0.00222 -0.00200 -0.01084
O23 -0.00083 0.00744 0.00012
O24 -0.01142 -0.02400 -0.03497
O25 -0.00009 0.00812 0.00374
O26 -0.00366 -0.00142 -0.00218
P1 -0.00129 -0.00317 0.02390
P2 -0.00253 -0.01621 -0.01064
V1 0.01031 -0.01780 -0.00421
V2 -0.00018 -0.00773 -0.00078
Se1 0.00082 -0.00127 0.00875
Se2 0.08712 0.24925 -0.13714
Se3 0.00963 0.05166 -0.01171
Se4 0.00290 0.00777 0.00258
Yb1 0.00521 -0.01982 0.00136
Yb2 0.00090 -0.01155 0.01873

O12 moved by 0.00190 -0.01488 0.00000
N1 -0.00506 0.01098 0.00423
N2 0.00072 -0.00824 -0.00506
O1 -0.02704 -0.01089 -0.02143
O2 0.01156 -0.01205 -0.00626
O3 -0.01108 -0.00822 0.01508
O4 -0.01921 0.05651 0.01362
O5 0.01721 -0.05085 0.00306
O6 -0.00111 -0.01047 0.00496
O7 0.02981 -0.01371 -0.03480
O8 -0.00043 -0.00824 -0.00121
O9 0.00026 -0.00562 0.00430
O10 0.02555 -0.01160 0.02269
O11 0.00026 0.00076 -0.00582
O12 0.08953 0.29683 -0.18018
O13 -0.00371 -0.00551 -0.00170
O14 -0.00032 -0.00073 -0.00085
O15 0.00113 -0.00037 0.00102
O16 0.00109 -0.00044 0.00132
O17 -0.00036 -0.00290 -0.00064
O18 -0.00643 -0.00115 0.00391
O19 -0.00241 -0.02204 0.00092
O20 0.00063 0.00321 0.00604
O21 -0.00055 0.00515 0.00625
O22 -0.00169 0.00848 0.01443
O23 0.00202 -0.00169 -0.00079
O24 0.01069 0.02092 0.02769
O25 0.00038 0.00645 0.00265
O26 -0.00215 0.00089 0.00231
P1 0.00386 0.00004 -0.01914
P2 0.00210 0.01905 0.00306
V1 -0.00984 0.02433 0.00658
V2 -0.00103 -0.00304 -0.00267
Se1 0.00170 -0.00150 0.00683
Se2 -0.09626 -0.25096 0.14928
Se3 -0.01030 -0.04638 0.01129
Se4 0.00689 -0.00501 -0.00951
Yb1 -0.00319 0.02275 0.00036
Yb2 -0.00318 0.00526 -0.02178

O12 moved by -0.00197 -0.00479 0.01408
N1 -0.00103 0.00522 0.00100
N2 0.00090 -0.00847 -0.00564
O1 -0.01719 0.00041 -0.02074
O2 0.00636 -0.00457 -0.00437
O3 -0.00955 -0.01342 0.01358
O4 -0.03371 0.03576 0.01178
O5 0.01158 -0.03654 0.00518
O6 -0.00164 -0.00895 0.00487
O7 0.00746 0.01130 -0.01674
O8 -0.00172 -0.00129 0.00091
O9 -0.00029 -0.00243 0.00332
O10 0.02162 -0.01401 0.01544
O11 0.00007 0.00137 -0.00323
O12 0.18721 0.31006 -0.35894
O13 -0.00334 -0.00328 -0.00159
O14 -0.00082 -0.00085 0.00033
O15 0.00115 -0.00024 0.00109
O16 0.00186 0.00057 0.00101
O17 0.00036 -0.00313 0.00031
O18 -0.00721 -0.00265 0.00502
O19 -0.00319 -0.01968 -0.00359
O20 0.00134 0.00195 0.00694
O21 -0.00052 0.00504 0.00689
O22 -0.00109 0.00729 0.01303
O23 0.00174 0.00011 -0.00050
O24 0.00062 -0.01351 0.05489
O25 -0.00002 0.00831 0.00346
O26 -0.00229 0.00098 0.00260
P1 0.00556 -0.00119 -0.01650
P2 0.00164 0.01380 0.00402
V1 -0.01015 0.03932 0.02137
V2 -0.00139 -0.00519 -0.00475
Se1 0.00189 -0.00162 0.00395
Se2 -0.15855 -0.28218 0.28224
Se3 0.00096 -0.03986 0.00726
Se4 0.00569 -0.00211 -0.01236
Yb1 -0.00204 0.01269 0.00155
Yb2 -0.00224 0.01102 -0.02307

O12 moved by 0.00197 0.00479 -0.01408
N1 -0.00452 -0.00339 0.00066
N2 0.00055 0.00105 0.00207
O1 0.01643 -0.00205 0.01951
O2 0.00620 -0.00430 -0.00114
O3 0.01114 0.01516 -0.01474
O4 0.03536 -0.03693 -0.01051
O5 -0.01135 0.03547 -0.00559
O6 -0.00040 0.00529 -0.00489
O7 -0.00736 -0.01568 0.01040
O8 -0.00200 0.00512 -0.00072
O9 -0.00294 0.00586 0.01667
O10 -0.02340 0.01488 -0.01643
O11 0.00169 0.00319 -0.01193
O12 -0.16964 -0.28423 0.33912
O13 0.00086 0.00132 0.00408
O14 0.00072 -0.00027 -0.00261
O15 0.00235 -0.00399 -0.00252
O16 0.00500 0.00511 0.00165
O17 -0.00095 -0.00361 -0.00354
O18 -0.00194 0.00144 -0.00424
O19 -0.00031 0.00238 -0.00648
O20 -0.00424 0.00649 -0.00217
O21 -0.00080 0.00226 -0.00114
O22 0.00157 -0.00068 -0.00912
O23 -0.00054 0.00555 -0.00022
O24 -0.00185 0.00919 -0.05959
O25 0.00032 0.00625 0.00292
O26 -0.00351 -0.00147 -0.00240
P1 -0.00281 -0.00194 0.02083
P2 -0.00204 -0.01059 -0.01132
V1 0.01038 -0.03565 -0.01746
V2 0.00020 -0.00552 0.00135
Se1 0.00064 -0.00116 0.01157
Se2 0.14105 0.26354 -0.25948
Se3 -0.00188 0.04345 -0.00752
Se4 0.00415 0.00476 0.00536
Yb1 0.00395 -0.00936 0.00004
Yb2 -0.00005 -0.01692 0.01952

O13 moved by 0.01500 -0.00001 -0.00003
N1 0.44896 0.17935 -0.01317
N2 0.00050 -0.00421 -0.00220
O1 -0.00086 -0.00010 -0.00149
O2 0.17303 0.03240 -0.03372
O3 0.00060 0.00138 -0.00012
O4 0.00006 -0.00043 0.00018
O5 0.00282 0.00279 0.00019
O6 -0.00235 0.00136 0.00093
O7 0.00043 -0.00166 -0.00391
O8 0.00386 0.08180 0.01150
O9 0.00226 -0.00376 0.01321
O10 -0.00070 0.00141 -0.00021
O11 0.00700 -0.00122 -0.00791
O12 0.00187 0.00386 0.00058
O13 -0.61707 -0.29178 0.03228
O14 -0.00056 -0.00110 -0.00176
O15 0.00176 -0.00197 -0.00045
O16 0.00348 0.00323 0.00003
O17 -0.00051 -0.00343 -0.00172
O18 -0.00417 -0.00004 0.00003
O19 -0.00176 -0.00952 -0.00524
O20 -0.00161 0.00459 0.00165
O21 -0.00056 0.00402 0.00314
O22 -0.00035 0.00520 0.00327
O23 0.00094 0.00254 0.00010
O24 0.00049 0.00149 0.00049
O25 0.00016 0.00719 0.00307
O26 -0.00274 -0.00010 0.00045
P1 0.00186 -0.00528 0.00065
P2 0.00019 0.00187 -0.00314
V1 -0.00006 -0.00403 0.00315
V2 -0.00088 -0.00543 -0.00025
Se1 0.00216 -0.00107 0.00640
Se2 -0.00252 -0.00106 0.00184
Se3 -0.00044 0.00022 0.00030
Se4 0.00500 -0.00119 -0.00187
Yb1 -0.01908 0.00532 -0.00348
Yb2 -0.00118 -0.00264 -0.00279

O13 moved by -0.01500 0.00001 0.00003
N1 -0.50439 -0.21040 0.01752
N2 0.00094 -0.00320 -0.00137
O1 0.00015 -0.00140 0.00013
O2 -0.16746 -0.04378 0.02978
O3 0.00082 0.00000 -0.00064
O4 0.00186 -0.00105 0.00114
O5 -0.00251 -0.00435 -0.00018
O6 0.00027 -0.00519 -0.00096
O7 -0.00069 -0.00240 -0.00206
O8 -0.00637 -0.07889 -0.01146
O9 -0.00561 0.00716 0.00698
O10 -0.00063 -0.00076 -0.00065
O11 -0.00518 0.00574 -0.00750
O12 -0.00181 -0.00161 0.00266
O13 0.66948 0.32650 -0.03406
O14 0.00049 -0.00001 -0.00048
O15 0.00173 -0.00230 -0.00099
O16 0.00336 0.00245 0.00268
O17 -0.00009 -0.00328 -0.00150
O18 -0.00496 -0.00115 0.00076
O19 -0.00174 -0.00764 -0.00478
O20 -0.00131 0.00387 0.00314
O21 -0.00075 0.00326 0.00258
O22 0.00083 0.00141 0.00060
O23 0.00028 0.00313 -0.00077
O24 -0.00142 -0.00501 -0.00680
O25 0.00013 0.00737 0.00332
O26 -0.00305 -0.00040 -0.00026
P1 0.00090 0.00213 0.00370
P2 -0.00054 0.00128 -0.00433
V1 0.00021 0.00695 0.00044
V2 -0.00032 -0.00527 -0.00323
Se1 0.00033 -0.00173 0.00912
Se2 0.00191 0.00682 -0.00118
Se3 -0.00022 0.00356 -0.00076
Se4 0.00486 0.00382 -0.00517
Yb1 0.02167 -0.00223 0.00527
Yb2 -0.00112 -0.00340 -0.00071

O13 moved by -0.00190 0.01488 0.00000
N1 0.13591 0.30061 0.01526
N2 0.00046 -0.00496 -0.00281
O1 -0.00201 0.00055 -0.00268
O2 -0.01835 -0.06181 -0.00161
O3 0.00073 0.00247 -0.00037
O4 -0.00020 0.00351 0.00314
O5 -0.00149 0.01115 -0.00413
O6 -0.00084 0.00405 0.00139
O7 0.00156 -0.00065 -0.00469
O8 0.10875 0.09779 0.01411
O9 -0.00207 0.00240 0.00149
O10 -0.00044 0.00269 -0.00045
O11 0.00082 -0.00129 0.00010
O12 0.00050 0.00542 0.00099
O13 -0.21991 -0.35794 -0.03372
O14 -0.00120 -0.00179 -0.00150
O15 0.00162 -0.00175 -0.00030
O16 0.00382 0.00270 0.00040
O17 0.00021 -0.00477 -0.00158
O18 -0.00426 0.00017 -0.00038
O19 -0.00207 -0.01050 -0.00578
O20 -0.00158 0.00433 0.00140
O21 -0.00052 0.00445 0.00355
O22 -0.00042 0.00580 0.00351
O23 0.00018 0.00294 -0.00135
O24 0.00026 0.00007 -0.00011
O25 0.00005 0.00746 0.00327
O26 -0.00260 0.00015 0.00069
P1 0.00156 -0.00952 0.00094
P2 -0.00064 0.00382 0.00061
V1 0.00118 -0.01021 0.00539
V2 -0.00036 -0.00516 -0.00091
Se1 0.00216 0.00121 0.00402
Se2 -0.00139 -0.00078 -0.00118
Se3 -0.00009 -0.00325 0.00025
Se4 0.00510 -0.00089 -0.00078
Yb1 -0.00331 0.01440 0.00693
Yb2 -0.00110 -0.00287 -0.00311

O13 moved by 0.00190 -0.01488 0.00000
N1 -0.15146 -0.30214 -0.01373
N2 0.00097 -0.00244 -0.00076
O1 0.00129 -0.00206 0.00130
O2 0.03247 0.05329 -0.00398
O3 0.00069 -0.00107 -0.00040
O4 0.00213 -0.00491 -0.00173
O5 0.00176 -0.01265 0.00412
O6 -0.00119 -0.00774 -0.00137
O7 -0.00180 -0.00340 -0.00129
O8 -0.11702 -0.09793 -0.01501
O9 -0.00113 0.00104 0.01854
O10 -0.00088 -0.00200 -0.00042
O11 0.00089 0.00587 -0.01518
O12 -0.00045 -0.00320 0.00222
O13 0.22985 0.36428 0.03744
O14 0.00108 0.00065 -0.00079
O15 0.00187 -0.00250 -0.00113
O16 0.00305 0.00300 0.00224
O17 -0.00080 -0.00199 -0.00166
O18 -0.00486 -0.00135 0.00112
O19 -0.00143 -0.00672 -0.00430
O20 -0.00135 0.00414 0.00334
O21 -0.00081 0.00285 0.00218
O22 0.00090 0.00083 0.00037
O23 0.00101 0.00275 0.00063
O24 -0.00119 -0.00359 -0.00619
O25 0.00023 0.00713 0.00313
O26 -0.00320 -0.00065 -0.00050
P1 0.00121 0.00626 0.00342
P2 0.00025 -0.00066 -0.00785
V1 -0.00103 0.01308 -0.00181
V2 -0.00083 -0.00558 -0.00249
Se1 0.00038 -0.00393 0.01149
Se2 0.00057 0.00654 0.00178
Se3 -0.00055 0.00697 -0.00068
Se4 0.00475 0.00350 -0.00614
Yb1 0.00583 -0.01250 -0.00554
Yb2 -0.00120 -0.00320 -0.00036

O13 moved by -0.00197 -0.00479 0.01408
N1 -0.15320 -0.12007 0.12366
N2 0.00076 -0.00375 -0.00182
O1 -0.00060 -0.00077 -0.00089
O2 -0.05094 -0.00343 -0.02600
O3 0.00103 0.00015 -0.00096
O4 0.00056 0.00024 0.00071
O5 0.00050 -0.00148 0.00028
O6 -0.00123 -0.00419 -0.00080
O7 -0.00004 -0.00188 -0.00310
O8 -0.01567 -0.01745 -0.04364
O9 -0.00046 -0.00336 0.01753
O10 -0.00115 -0.00051 -0.00105
O11 -0.00606 0.00605 -0.00603
O12 -0.00069 0.00206 0.00006
O13 0.21359 0.13833 -0.07325
O14 0.00012 -0.00031 0.00048
O15 0.00179 -0.00204 -0.00067
O16 0.00239 0.00213 0.00284
O17 0.00051 -0.00363 -0.00081
O18 -0.00543 -0.00174 0.00152
O19 -0.00171 -0.00852 -0.00379
O20 -0.00094 0.00349 0.00381
O21 -0.00070 0.00351 0.00310
O22 0.00090 0.00154 0.00111
O23 0.00184 0.00186 0.00150
O24 -0.00016 -0.00053 -0.00157
O25 0.00010 0.00746 0.00354
O26 -0.00294 -0.00020 0.00010
P1 0.00107 0.00134 0.00357
P2 0.00069 0.00239 -0.00865
V1 0.00051 0.00271 0.00280
V2 -0.00131 -0.00504 -0.00524
Se1 0.00027 -0.00116 0.00696
Se2 0.00463 0.00380 0.00851
Se3 -0.00014 0.00100 -0.00037
Se4 0.00498 0.00420 -0.00588
Yb1 0.00848 -0.00046 0.00623
Yb2 -0.00134 -0.00171 -0.00381

O13 moved by 0.00197 0.00479 -0.01408
N1 0.14491 0.12179 -0.12451
N2 0.00067 -0.00365 -0.00174
O1 -0.00013 -0.00074 -0.00051
O2 0.06330 -0.00531 0.01952
O3 0.00038 0.00127 0.00021
O4 0.00136 -0.00166 0.00066
O5 -0.00024 0.00016 -0.00037
O6 -0.00079 0.00054 0.00084
O7 -0.00020 -0.00216 -0.00289
O8 0.01250 0.02169 0.04304
O9 -0.00267 0.00661 0.00257
O10 -0.00015 0.00122 0.00021
O11 0.00795 -0.00161 -0.00917
O12 0.00074 0.00023 0.00316
O13 -0.21390 -0.14094 0.07983
O14 -0.00024 -0.00083 -0.00283
O15 0.00170 -0.00221 -0.00076
O16 0.00450 0.00357 -0.00020
O17 -0.00112 -0.00309 -0.00242
O18 -0.00369 0.00058 -0.00079
O19 -0.00178 -0.00867 -0.00629
O20 -0.00199 0.00501 0.00094
O21 -0.00062 0.00379 0.00263
O22 -0.00044 0.00513 0.00280
O23 -0.00065 0.00383 -0.00221
O24 -0.00080 -0.00300 -0.00477
O25 0.00019 0.00711 0.00284
O26 -0.00285 -0.00029 0.00009
P1 0.00170 -0.00465 0.00072
P2 -0.00108 0.00075 0.00139
V1 -0.00036 0.00003 0.00080
V2 0.00010 -0.00571 0.00189
Se1 0.00231 -0.00160 0.00857
Se2 -0.00525 0.00216 -0.00774
Se3 -0.00050 0.00269 -0.00007
Se4 0.00487 -0.00164 -0.00108
Yb1 -0.00675 0.00399 -0.00469
Yb2 -0.00097 -0.00441 0.00031

O14 moved by 0.01500 -0.00001 -0.00003
N1 -0.00091 0.00269 0.00040
N2 0.00245 -0.00789 -0.00455
O1 -0.00097 -0.00132 -0.00183
O2 0.00563 -0.00480 -0.00409
O3 0.00123 0.00139 -0.00090
O4 0.00118 -0.00147 0.00025
O5 -0.00084 0.00183 -0.00127
O6 0.00000 0.00266 0.00005
O7 0.00003 -0.00228 -0.00425
O8 -0.00228 0.00132 -0.00123
O9 0.00185 0.00186 0.00138
O10 -0.00117 0.00108 -0.00082
O11 0.02447 0.01742 -0.04709
O12 0.00022 0.00142 0.00093
O13 -0.00178 -0.00223 0.00093
O14 -0.34824 -0.13964 0.01723
O15 0.00139 0.00167 0.00006
O16 0.02445 0.01458 -0.00595
O17 0.10988 -0.01608 0.02068
O18 -0.00273 -0.00010 -0.00019
O19 0.00110 -0.00504 -0.00456
O20 0.00467 0.01418 0.00353
O21 -0.00089 0.00611 0.00447
O22 -0.00030 0.00558 0.00375
O23 -0.00034 0.00025 0.00588
O24 -0.00065 -0.00165 -0.00378
O25 0.01240 -0.00656 -0.01593
O26 -0.00318 0.00171 0.00084
P1 0.00119 -0.00613 0.00114
P2 -0.01159 -0.00087 0.00142
V1 0.00090 0.00048 0.00515
V2 -0.02420 -0.03001 -0.01732
Se1 0.21129 0.15543 0.03306
Se2 -0.00065 0.00295 0.00222
Se3 -0.00086 0.00351 0.00040
Se4 -0.00106 0.00143 -0.00581
Yb1 -0.00106 -0.00591 0.01905
Yb2 -0.00062 -0.00753 -0.00327

O14 moved by -0.01500 0.00001 0.00003
N1 -0.00469 -0.00075 0.00133
N2 -0.00106 0.00049 0.00098
O1 0.00024 -0.00019 0.00043
O2 0.00700 -0.00416 -0.00148
O3 0.00020 0.00001 0.00013
O4 0.00077 -0.00001 0.00111
O5 0.00111 -0.00332 0.00121
O6 -0.00204 -0.00638 -0.00006
O7 -0.00028 -0.00177 -0.00174
O8 -0.00142 0.00237 0.00136
O9 -0.00511 0.00158 0.01869
O10 -0.00015 -0.00039 -0.00005
O11 -0.02344 -0.01354 0.03278
O12 -0.00018 0.00081 0.00230
O13 -0.00074 0.00021 0.00153
O14 0.37158 0.15357 -0.01653
O15 0.00212 -0.00593 -0.00150
O16 -0.01742 -0.00899 0.00867
O17 -0.11084 0.00971 -0.02425
O18 -0.00636 -0.00108 0.00092
O19 -0.00457 -0.01212 -0.00550
O20 -0.00772 -0.00553 0.00119
O21 -0.00042 0.00119 0.00127
O22 0.00076 0.00107 0.00013
O23 0.00148 0.00540 -0.00631
O24 -0.00031 -0.00192 -0.00258
O25 -0.01208 0.02057 0.02192
O26 -0.00259 -0.00219 -0.00065
P1 0.00159 0.00289 0.00321
P2 0.01121 0.00406 -0.00879
V1 -0.00075 0.00241 -0.00151
V2 0.02349 0.01997 0.01248
Se1 -0.23159 -0.17316 -0.01947
Se2 -0.00010 0.00294 -0.00157
Se3 0.00020 0.00024 -0.00083
Se4 0.01086 0.00114 -0.00117
Yb1 0.00294 0.00938 -0.01745
Yb2 -0.00166 0.00144 -0.00021

O14 moved by -0.00190 0.01488 0.00000
N1 -0.00253 0.00459 0.00133
N2 0.00308 -0.00866 -0.00528
O1 -0.00031 -0.00108 -0.00046
O2 0.00666 -0.00527 -0.00342
O3 0.00060 0.00149 0.00027
O4 0.00072 -0.00067 0.00083
O5 -0.00037 0.00085 -0.00071
O6 -0.00052 0.00160 0.00017
O7 -0.00022 -0.00231 -0.00317
O8 -0.00215 0.00053 -0.00191
O9 -0.00140 0.00267 0.00350
O10 -0.00058 0.00111 0.00009
O11 0.00843 0.00181 -0.02855
O12 0.00007 0.00126 0.00147
O13 -0.00173 -0.00215 0.00102
O14 -0.09800 -0.13002 -0.01569
O15 0.00083 0.00198 0.00008
O16 0.00516 0.00438 -0.00101
O17 0.00407 -0.03475 -0.00519
O18 -0.00379 0.00120 -0.00037
O19 -0.00134 -0.00650 -0.00582
O20 0.01134 0.02137 0.00079
O21 -0.00083 0.00732 0.00479
O22 -0.00061 0.00623 0.00455
O23 -0.00363 0.00417 -0.01242
O24 -0.00060 -0.00127 -0.00364
O25 -0.00629 -0.00685 0.01763
O26 -0.00297 0.00123 0.00099
P1 0.00131 -0.00593 -0.00032
P2 0.00220 -0.00380 0.00323
V1 0.00006 0.00036 0.00196
V2 -0.02351 0.02285 0.01046
Se1 0.10761 0.12771 0.03075
Se2 -0.00019 0.00285 0.00122
Se3 0.00001 0.00223 -0.00144
Se4 -0.00004 0.00306 -0.00763
Yb1 -0.00018 -0.00315 0.01270
Yb2 -0.00035 -0.01041 -0.00082

O14 moved by 0.00190 -0.01488 0.00000
N1 -0.00307 -0.00267 0.00037
N2 -0.00164 0.00125 0.00172
O1 -0.00042 -0.00043 -0.00093
O2 0.00599 -0.00370 -0.00215
O3 0.00081 -0.00007 -0.00102
O4 0.00122 -0.00078 0.00054
O5 0.00063 -0.00232 0.00064
O6 -0.00151 -0.00531 -0.00016
O7 -0.00002 -0.00174 -0.00281
O8 -0.00155 0.00317 0.00206
O9 -0.00187 0.00077 0.01653
O10 -0.00073 -0.00041 -0.00094
O11 -0.00688 0.00269 0.01351
O12 -0.00003 0.00098 0.00176
O13 -0.00078 0.00012 0.00143
O14 0.10145 0.12823 0.01272
O15 0.00267 -0.00621 -0.00151
O16 0.00157 0.00123 0.00374
O17 -0.00461 0.02823 0.00200
O18 -0.00532 -0.00234 0.00110
O19 -0.00216 -0.01069 -0.00425
O20 -0.01406 -0.01247 0.00380
O21 -0.00050 -0.00002 0.00094
O22 0.00106 0.00043 -0.00065
O23 0.00477 0.00142 0.01170
O24 -0.00036 -0.00230 -0.00272
O25 0.00669 0.02141 -0.01124
O26 -0.00284 -0.00171 -0.00080
P1 0.00146 0.00268 0.00463
P2 -0.00251 0.00692 -0.01055
V1 0.00008 0.00249 0.00162
V2 0.02220 -0.03316 -0.01333
Se1 -0.10863 -0.13067 -0.01522
Se2 -0.00055 0.00303 -0.00057
Se3 -0.00065 0.00149 0.00099
Se4 0.01003 -0.00042 0.00070
Yb1 0.00206 0.00662 -0.01106
Yb2 -0.00197 0.00427 -0.00260

O14 moved by -0.00197 -0.00479 0.01408
N1 -0.00173 -0.00171 -0.00233
N2 0.00090 -0.00091 0.00053
O1 0.00089 -0.00007 0.00131
O2 0.00541 -0.00405 -0.00158
O3 -0.00043 0.00010 0.00109
O4 0.00039 0.00067 0.00164
O5 0.00102 -0.00351 0.00193
O6 -0.00175 -0.00708 0.00035
O7 -0.00055 -0.00122 -0.00074
O8 -0.00168 0.00308 0.00344
O9 -0.00434 -0.00136 0.02754
O10 0.00050 -0.00032 0.00086
O11 -0.04274 -0.02924 0.01381
O12 -0.00044 0.00069 0.00308
O13 -0.00161 -0.00086 0.00276
O14 0.10773 0.05452 -0.16141
O15 0.00207 -0.00352 -0.00173
O16 -0.01278 -0.01093 0.01172
O17 -0.04319 0.01300 -0.02107
O18 -0.00539 0.00013 -0.00179
O19 -0.00438 -0.01674 -0.00665
O20 -0.01014 -0.00816 -0.00276
O21 -0.00085 0.00126 0.00151
O22 0.00028 0.00196 -0.00014
O23 0.01168 -0.00797 0.02713
O24 -0.00027 -0.00194 -0.00202
O25 -0.01195 0.02311 0.01638
O26 -0.00352 -0.00124 -0.00115
P1 0.00179 0.00348 0.00190
P2 0.00230 0.01909 -0.01515
V1 -0.00104 0.00148 -0.00453
V2 0.00709 0.00300 0.06582
Se1 -0.00388 -0.03814 0.06213
Se2 0.00028 0.00321 -0.00348
Se3 0.00002 -0.00103 -0.00202
Se4 0.00893 -0.00270 0.00515
Yb1 0.00258 0.01193 -0.02387
Yb2 -0.00120 0.00195 0.00232

O14 moved by 0.00197 0.00479 -0.01408
N1 -0.00391 0.00365 0.00407
N2 0.00058 -0.00661 -0.00417
O1 -0.00164 -0.00146 -0.00273
O2 0.00727 -0.00491 -0.00403
O3 0.00189 0.00131 -0.00191
O4 0.00155 -0.00214 -0.00029
O5 -0.00074 0.00202 -0.00203
O6 -0.00028 0.00340 -0.00040
O7 0.00030 -0.00286 -0.00529
O8 -0.00204 0.00062 -0.00333
O9 0.00113 0.00492 -0.00801
O10 -0.00184 0.00100 -0.00177
O11 0.04327 0.03322 -0.02891
O12 0.00048 0.00155 0.00014
O13 -0.00089 -0.00118 -0.00034
O14 -0.11131 -0.05607 0.16521
O15 0.00142 -0.00058 0.00031
O16 0.02005 0.01708 -0.00940
O17 0.04467 -0.02034 0.01866
O18 -0.00374 -0.00138 0.00257
O19 0.00098 -0.00014 -0.00328
O20 0.00743 0.01694 0.00771
O21 -0.00050 0.00612 0.00429
O22 0.00023 0.00461 0.00399
O23 -0.01120 0.01422 -0.02908
O24 -0.00069 -0.00162 -0.00430
O25 0.01270 -0.00952 -0.01021
O26 -0.00229 0.00079 0.00137
P1 0.00096 -0.00675 0.00256
P2 -0.00256 -0.01667 0.00801
V1 0.00120 0.00144 0.00830
V2 -0.00556 -0.01313 -0.07465
Se1 0.00591 0.03625 -0.04659
Se2 -0.00105 0.00262 0.00416
Se3 -0.00066 0.00485 0.00159
Se4 0.00083 0.00555 -0.01221
Yb1 -0.00080 -0.00858 0.02604
Yb2 -0.00115 -0.00822 -0.00603

O15 moved by 0.01500 -0.00001 -0.00003
N1 -0.00282 0.00134 0.00107
N2 0.52308 -0.21202 -0.08632
O1 -0.00025 -0.00062 -0.00001
O2 0.00635 -0.00471 -0.00298
O3 0.00167 0.00096 0.00016
O4 0.00072 0.00136 -0.00007
O5 -0.00001 -0.00061 -0.00001
O6 -0.00109 -0.00055 -0.00456
O7 -0.00054 -0.00180 -0.00241
O8 -0.00182 0.00165 -0.00003
O9 -0.00161 0.00131 0.00926
O10 -0.00147 0.00096 -0.00121
O11 -0.00024 0.00162 -0.00771
O12 -0.00014 0.00175 0.00115
O13 -0.00127 -0.00113 0.00124
O14 -0.00047 -0.00158 -0.00118
O15 -0.68336 0.31323 0.12436
O16 0.00273 0.00165 0.00163
O17 -0.00079 -0.00359 -0.00159
O18 -0.00556 -0.00672 0.00406
O19 -0.00065 -0.00971 -0.00485
O20 -0.00223 0.00010 0.00408
O21 -0.00075 -0.06148 -0.03652
O22 -0.00172 0.01513 -0.00152
O23 0.00125 0.00181 -0.00001
O24 0.00300 -0.00050 -0.00216
O25 0.00168 0.00235 0.00449
O26 0.17097 -0.04215 0.00423
P1 -0.00065 -0.00485 0.00449
P2 0.00020 0.00489 -0.00202
V1 0.00056 0.00065 0.00144
V2 -0.00098 0.00013 -0.00147
Se1 0.00523 0.00176 0.00736
Se2 0.00003 0.00364 0.00405
Se3 0.00156 -0.00126 -0.00261
Se4 0.01044 0.00195 -0.00907
Yb1 0.00192 0.00281 0.00223
Yb2 -0.02297 -0.00777 -0.00698

O15 moved by -0.01500 0.00001 0.00003
N1 -0.00274 0.00058 0.00062
N2 -0.47099 0.17282 0.06955
O1 -0.00046 -0.00089 -0.00132
O2 0.00625 -0.00429 -0.00261
O3 -0.00024 0.00045 -0.00089
O4 0.00119 -0.00276 0.00146
O5 0.00027 -0.00087 0.00000
O6 -0.00087 -0.00311 0.00454
O7 0.00027 -0.00224 -0.00354
O8 -0.00188 0.00205 0.00018
O9 -0.00163 0.00211 0.01074
O10 0.00016 -0.00027 0.00036
O11 0.00198 0.00286 -0.00753
O12 0.00018 0.00052 0.00206
O13 -0.00129 -0.00089 0.00123
O14 0.00028 0.00037 -0.00111
O15 0.63055 -0.28252 -0.11215
O16 0.00411 0.00400 0.00106
O17 0.00025 -0.00325 -0.00164
O18 -0.00362 0.00545 -0.00321
O19 -0.00293 -0.00757 -0.00534
O20 -0.00067 0.00828 0.00073
O21 -0.00181 0.06822 0.04186
O22 0.00227 -0.00838 0.00539
O23 -0.00004 0.00384 -0.00067
O24 -0.00393 -0.00306 -0.00433
O25 -0.00137 0.01222 0.00187
O26 -0.16949 0.03905 -0.00394
P1 0.00335 0.00156 -0.00017
P2 -0.00058 -0.00160 -0.00534
V1 -0.00042 0.00219 0.00211
V2 -0.00023 -0.01080 -0.00202
Se1 -0.00264 -0.00423 0.00820
Se2 -0.00074 0.00219 -0.00338
Se3 -0.00217 0.00496 0.00206
Se4 -0.00053 0.00068 0.00209
Yb1 0.00000 0.00066 -0.00051
Yb2 0.02017 0.00167 0.00361

O15 moved by -0.00190 0.01488 0.00000
N1 -0.00279 -0.00019 0.00043
N2 -0.24524 0.30811 0.09115
O1 -0.00079 -0.00103 -0.00207
O2 0.00618 -0.00412 -0.00238
O3 0.00077 -0.00010 -0.00122
O4 0.00212 -0.00417 0.00093
O5 0.00045 -0.00178 0.00018
O6 -0.00130 -0.00415 0.00166
O7 0.00053 -0.00256 -0.00429
O8 -0.00184 0.00251 0.00053
O9 -0.00159 0.00327 0.01187
O10 -0.00075 -0.00052 -0.00101
O11 0.00156 0.00393 -0.00597
O12 -0.00014 -0.00076 0.00303
O13 -0.00110 -0.00060 0.00147
O14 0.00383 0.00419 -0.00059
O15 0.36610 -0.37698 -0.15152
O16 0.00572 0.00590 -0.00021
O17 -0.00319 0.00271 -0.00051
O18 -0.00211 0.00368 -0.00386
O19 -0.00180 -0.00003 0.00026
O20 -0.00257 0.01039 0.00063
O21 -0.09447 0.08337 0.06661
O22 -0.00080 0.00776 -0.00423
O23 -0.00125 0.00593 -0.00202
O24 -0.00204 -0.00361 0.00224
O25 -0.00192 0.01440 0.00083
O26 -0.03143 -0.04011 -0.00692
P1 0.00169 0.00353 0.00305
P2 -0.00183 -0.00824 -0.00578
V1 0.00006 0.00402 0.00273
V2 -0.00028 -0.01403 0.00273
Se1 0.00256 -0.00755 0.00531
Se2 -0.00129 0.00288 -0.00640
Se3 -0.00187 0.00696 0.00365
Se4 0.00393 -0.00461 -0.00139
Yb1 0.00087 0.00202 -0.00330
Yb2 0.00602 -0.00039 0.00439

O15 moved by 0.00190 -0.01488 0.00000
N1 -0.00283 0.00212 0.00128
N2 0.27057 -0.32498 -0.10199
O1 0.00004 -0.00047 0.00065
O2 0.00647 -0.00485 -0.00319
O3 0.00067 0.00150 0.00042
O4 -0.00015 0.00272 0.00041
O5 -0.00018 0.00030 -0.00024
O6 -0.00073 0.00039 -0.00167
O7 -0.00075 -0.00149 -0.00171
O8 -0.00186 0.00119 -0.00038
O9 -0.00166 0.00017 0.00814
O10 -0.00058 0.00120 0.00011
O11 0.00020 0.00065 -0.00917
O12 0.00018 0.00299 0.00021
O13 -0.00142 -0.00143 0.00098
O14 -0.00381 -0.00522 -0.00166
O15 -0.38939 0.38458 0.16072
O16 0.00115 -0.00021 0.00287
O17 0.00254 -0.00934 -0.00268
O18 -0.00699 -0.00481 0.00461
O19 -0.00165 -0.01715 -0.01030
O20 -0.00037 -0.00187 0.00415
O21 0.09712 -0.07880 -0.06438
O22 0.00124 -0.00125 0.00821
O23 0.00245 -0.00025 0.00131
O24 0.00116 0.00009 -0.00847
O25 0.00216 0.00026 0.00548
O26 0.02482 0.04060 0.00737
P1 0.00107 -0.00672 0.00145
P2 0.00144 0.01137 -0.00156
V1 0.00009 -0.00113 0.00094
V2 -0.00096 0.00329 -0.00611
Se1 0.00008 0.00483 0.01014
Se2 0.00050 0.00299 0.00705
Se3 0.00122 -0.00325 -0.00405
Se4 0.00595 0.00706 -0.00564
Yb1 0.00102 0.00149 0.00493
Yb2 -0.00879 -0.00655 -0.00824

O15 moved by -0.00197 -0.00479 0.01408
N1 -0.00292 0.00025 0.00073
N2 -0.08303 0.01280 0.14151
O1 0.00062 -0.00118 0.00091
O2 0.00625 -0.00420 -0.00259
O3 -0.00094 0.00017 0.00103
O4 0.00112 -0.00073 0.00130
O5 0.00041 -0.00142 0.00046
O6 -0.00207 -0.00368 0.00870
O7 -0.00127 -0.00247 -0.00128
O8 -0.00187 0.00235 0.00022
O9 -0.00174 0.00184 0.01097
O10 0.00085 -0.00029 0.00138
O11 0.00167 0.00386 -0.00855
O12 -0.00031 -0.00011 0.00241
O13 -0.00106 -0.00070 0.00137
O14 -0.00047 -0.00105 -0.00194
O15 0.10569 -0.06447 -0.12141
O16 0.00329 0.00289 0.00150
O17 0.00004 -0.00464 -0.00292
O18 -0.00457 0.00262 -0.00239
O19 -0.00265 -0.00884 -0.00540
O20 -0.00060 0.00503 0.00116
O21 -0.03081 0.05357 -0.01126
O22 0.00262 -0.01267 0.00784
O23 0.00063 0.00287 -0.00019
O24 0.00207 -0.00093 0.00035
O25 0.00103 0.00470 0.00407
O26 0.00261 0.00665 -0.03337
P1 0.00287 0.00204 -0.00087
P2 -0.00021 0.00116 -0.00486
V1 -0.00084 0.00227 -0.00184
V2 -0.00016 -0.00484 -0.00132
Se1 -0.00082 -0.00390 0.01101
Se2 0.00040 0.00369 -0.00121
Se3 -0.00013 0.00268 -0.00162
Se4 0.00062 0.00309 0.00116
Yb1 0.00041 -0.00012 -0.00135
Yb2 0.00328 0.00171 0.00630

O15 moved by 0.00197 0.00479 -0.01408
N1 -0.00269 0.00167 0.00097
N2 0.08085 -0.01853 -0.14281
O1 -0.00136 -0.00032 -0.00232
O2 0.00640 -0.00477 -0.00298
O3 0.00235 0.00123 -0.00180
O4 0.00083 -0.00079 0.00007
O5 -0.00015 -0.00006 -0.00051
O6 -0.00003 -0.00008 -0.00839
O7 0.00106 -0.00158 -0.00473
O8 -0.00184 0.00135 -0.00007
O9 -0.00150 0.00162 0.00908
O10 -0.00215 0.00097 -0.00222
O11 0.00010 0.00071 -0.00660
O12 0.00035 0.00232 0.00084
O13 -0.00146 -0.00132 0.00108
O14 0.00040 -0.00004 -0.00035
O15 -0.09740 0.05928 0.11618
O16 0.00360 0.00283 0.00116
O17 -0.00065 -0.00206 -0.00031
O18 -0.00452 -0.00370 0.00307
O19 -0.00084 -0.00825 -0.00460
O20 -0.00234 0.00352 0.00358
O21 0.02915 -0.04678 0.01784
O22 -0.00214 0.01877 -0.00374
O23 0.00056 0.00283 -0.00051
O24 -0.00311 -0.00268 -0.00671
O25 -0.00079 0.01000 0.00228
O26 -0.00920 -0.00694 0.03367
P1 -0.00007 -0.00527 0.00527
P2 -0.00019 0.00187 -0.00253
V1 0.00098 0.00062 0.00545
V2 -0.00104 -0.00598 -0.00207
Se1 0.00333 0.00110 0.00451
Se2 -0.00118 0.00219 0.00177
Se3 -0.00052 0.00114 0.00117
Se4 0.00915 -0.00052 -0.00805
Yb1 0.00147 0.00358 0.00297
Yb2 -0.00539 -0.00789 -0.00967

O16 moved by 0.01500 -0.00001 -0.00003
N1 -0.00315 0.00140 0.00154
N2 0.00120 -0.00660 -0.00384
O1 -0.00028 -0.00089 0.00048
O2 0.00710 -0.00424 -0.00377
O3 0.00134 0.00052 -0.00121
O4 -0.00066 0.00255 0.00218
O5 0.00113 -0.00294 0.00010
O6 -0.00150 -0.00417 -0.00180
O7 -0.00006 -0.00156 -0.00145
O8 -0.00231 0.00180 -0.00126
O9 0.04238 0.00990 -0.03362
O10 -0.00103 0.00012 -0.00109
O11 0.00447 0.00674 -0.01851
O12 0.00034 0.00353 0.00080
O13 -0.00121 -0.00061 0.00024
O14 0.02067 0.00386 -0.01417
O15 0.00107 0.00009 -0.00023
O16 -0.57996 -0.17378 0.13297
O17 -0.00171 -0.00665 0.00173
O18 -0.00746 -0.00354 0.00297
O19 0.04130 0.03045 0.00765
O20 0.00060 -0.00500 -0.00809
O21 -0.00075 0.00550 0.00483
O22 0.00153 0.00008 -0.00011
O23 0.14015 -0.02139 0.02615
O24 -0.00025 0.00208 -0.00347
O25 -0.00583 0.02900 0.00202
O26 -0.00317 0.00136 0.00060
P1 0.00104 0.00019 0.00520
P2 0.34908 0.12930 -0.08006
V1 0.00003 0.00149 0.00079
V2 0.00338 0.01551 -0.03198
Se1 -0.00920 -0.00912 0.01015
Se2 0.00080 -0.00355 0.00362
Se3 0.00051 -0.00125 -0.00421
Se4 0.00879 0.00785 0.00039
Yb1 -0.00208 0.00244 0.02125
Yb2 -0.00631 -0.01043 -0.01683

O16 moved by -0.01500 0.00001 0.00003
N1 -0.00244 0.00055 0.00014
N2 0.00021 -0.00076 0.00030
O1 -0.00046 -0.00058 -0.00188
O2 0.00554 -0.00473 -0.00179
O3 0.00009 0.00088 0.00044
O4 0.00260 -0.00401 -0.00082
O5 -0.00086 0.00150 -0.00015
O6 -0.00055 0.00042 0.00180
O7 -0.00018 -0.00249 -0.00456
O8 -0.00139 0.00189 0.00141
O9 -0.04485 -0.00615 0.05247
O10 -0.00029 0.00057 0.00022
O11 -0.00275 -0.00217 0.00333
O12 -0.00030 -0.00128 0.00242
O13 -0.00132 -0.00142 0.00220
O14 -0.02116 -0.00510 0.01193
O15 0.00245 -0.00435 -0.00121
O16 0.54354 0.16697 -0.12387
O17 0.00102 0.00018 -0.00533
O18 -0.00168 0.00234 -0.00221
O19 -0.04434 -0.04670 -0.01757
O20 -0.00341 0.01348 0.01277
O21 -0.00057 0.00178 0.00089
O22 -0.00105 0.00652 0.00397
O23 -0.13743 0.02636 -0.02647
O24 -0.00070 -0.00563 -0.00289
O25 0.00661 -0.01482 0.00406
O26 -0.00263 -0.00187 -0.00042
P1 0.00173 -0.00341 -0.00083
P2 -0.30728 -0.11225 0.06402
V1 0.00010 0.00135 0.00283
V2 -0.00648 -0.02794 0.03205
Se1 0.01191 0.00629 0.00541
Se2 -0.00155 0.00941 -0.00294
Se3 -0.00114 0.00497 0.00382
Se4 0.00110 -0.00519 -0.00727
Yb1 0.00395 0.00106 -0.01958
Yb2 0.00396 0.00434 0.01332

O16 moved by -0.00190 0.01488 0.00000
N1 -0.00439 0.00190 0.00286
N2 0.00131 -0.00808 -0.00479
O1 0.00023 0.00085 0.00064
O2 0.00715 -0.00482 -0.00417
O3 0.00064 0.00094 0.00018
O4 -0.00082 0.00331 0.00202
O5 0.00033 -0.00136 -0.00007
O6 -0.00100 -0.00165 -0.00024
O7 0.00007 -0.00083 -0.00160
O8 -0.00189 0.00125 -0.00102
O9 0.01281 -0.01207 -0.00151
O10 -0.00044 0.00062 0.00013
O11 0.00304 0.00605 -0.01639
O12 0.00051 0.00419 0.00054
O13 -0.00088 -0.00117 0.00061
O14 0.00892 0.00194 -0.01156
O15 0.00067 0.00050 0.00008
O16 -0.09287 -0.15123 0.06656
O17 -0.00397 -0.00897 -0.01535
O18 -0.00582 -0.00222 0.00247
O19 0.04796 0.02051 0.00658
O20 -0.00273 0.00281 0.01588
O21 -0.00077 0.00630 0.00496
O22 0.00130 0.00246 0.00379
O23 -0.00919 -0.01253 -0.00100
O24 -0.00085 0.00171 -0.00503
O25 0.01401 0.02601 -0.01132
O26 -0.00275 0.00195 0.00105
P1 0.00154 -0.00195 0.00137
P2 0.01623 0.08987 -0.01500
V1 -0.00068 -0.00070 -0.00108
V2 0.01705 0.05654 -0.02481
Se1 -0.00420 -0.01169 0.01201
Se2 0.00098 -0.00326 0.00533
Se3 0.00076 -0.00480 -0.00306
Se4 0.00090 0.00991 -0.00560
Yb1 0.00005 0.00094 0.01110
Yb2 -0.00318 -0.01324 -0.01457

O16 moved by 0.00190 -0.01488 0.00000
N1 -0.00123 0.00004 -0.00115
N2 0.00012 0.00069 0.00124
O1 -0.00096 -0.00237 -0.00204
O2 0.00549 -0.00415 -0.00139
O3 0.00077 0.00047 -0.00093
O4 0.00277 -0.00477 -0.00066
O5 -0.00007 -0.00007 0.00002
O6 -0.00103 -0.00206 0.00026
O7 -0.00032 -0.00321 -0.00439
O8 -0.00181 0.00245 0.00118
O9 -0.01629 0.01532 0.02169
O10 -0.00087 0.00007 -0.00099
O11 -0.00130 -0.00152 0.00126
O12 -0.00046 -0.00195 0.00269
O13 -0.00164 -0.00087 0.00185
O14 -0.00913 -0.00307 0.00939
O15 0.00283 -0.00475 -0.00151
O16 0.10234 0.15825 -0.06584
O17 0.00340 0.00239 0.01215
O18 -0.00330 0.00104 -0.00173
O19 -0.05059 -0.03721 -0.01639
O20 -0.00025 0.00568 -0.01105
O21 -0.00056 0.00099 0.00075
O22 -0.00083 0.00419 0.00011
O23 0.00977 0.01862 0.00014
O24 -0.00011 -0.00528 -0.00134
O25 -0.01433 -0.01206 0.01822
O26 -0.00305 -0.00245 -0.00087
P1 0.00124 -0.00130 0.00294
P2 -0.01808 -0.08806 0.00773
V1 0.00083 0.00353 0.00468
V2 -0.01870 -0.06748 0.02234
Se1 0.00678 0.00895 0.00351
Se2 -0.00173 0.00914 -0.00466
Se3 -0.00140 0.00853 0.00264
Se4 0.00896 -0.00736 -0.00135
Yb1 0.00186 0.00253 -0.00962
Yb2 0.00090 0.00715 0.01112

O16 moved by -0.00197 -0.00479 0.01408
N1 0.00057 0.00208 -0.00227
N2 0.00028 0.00034 0.00112
O1 -0.00085 0.00075 -0.00268
O2 0.00435 -0.00479 0.00003
O3 -0.00128 0.00122 0.00259
O4 0.00233 -0.00409 -0.00137
O5 -0.00119 0.00630 0.00094
O6 -0.00038 0.00191 0.00377
O7 0.00014 -0.00253 -0.00583
O8 -0.00139 0.00113 0.00287
O9 -0.07270 -0.00640 0.06430
O10 0.00092 0.00110 0.00213
O11 -0.00230 -0.00703 0.01419
O12 0.00005 -0.00025 0.00186
O13 -0.00263 -0.00206 0.00260
O14 -0.01354 -0.00529 0.01322
O15 0.00250 -0.00481 -0.00135
O16 0.25181 0.16226 -0.24010
O17 0.01328 -0.01229 0.03506
O18 -0.00134 0.00380 -0.00191
O19 -0.02882 -0.02650 -0.03017
O20 -0.00686 0.01660 0.01094
O21 -0.00052 0.00153 0.00007
O22 -0.00263 0.00994 0.00671
O23 -0.04824 0.02278 -0.02935
O24 -0.00091 -0.00462 -0.00571
O25 -0.00157 -0.01860 0.00387
O26 -0.00293 -0.00241 -0.00058
P1 0.00243 -0.00499 -0.00674
P2 -0.05558 -0.06745 0.09484
V1 -0.00042 -0.00495 0.00082
V2 -0.04490 -0.07538 0.09232
Se1 0.00206 0.01969 -0.00137
Se2 -0.00092 0.01035 0.00031
Se3 -0.00059 0.00453 0.00685
Se4 0.00522 -0.01453 -0.01040
Yb1 0.00445 0.00152 -0.03498
Yb2 0.00210 0.00113 0.01338

O16 moved by 0.00197 0.00479 -0.01408
N1 -0.00616 -0.00017 0.00394
N2 0.00113 -0.00761 -0.00459
O1 0.00013 -0.00222 0.00128
O2 0.00828 -0.00417 -0.00557
O3 0.00268 0.00018 -0.00331
O4 -0.00036 0.00256 0.00270
O5 0.00145 -0.00772 -0.00097
O6 -0.00166 -0.00565 -0.00373
O7 -0.00039 -0.00152 -0.00019
O8 -0.00230 0.00258 -0.00267
O9 0.07078 0.01000 -0.04527
O10 -0.00221 -0.00041 -0.00296
O11 0.00403 0.01140 -0.02900
O12 -0.00002 0.00243 0.00141
O13 0.00012 0.00003 -0.00012
O14 0.01316 0.00411 -0.01509
O15 0.00103 0.00049 -0.00011
O16 -0.24414 -0.15186 0.23480
O17 -0.01326 0.00539 -0.03701
O18 -0.00772 -0.00491 0.00258
O19 0.02461 0.00865 0.02016
O20 0.00380 -0.00783 -0.00619
O21 -0.00080 0.00570 0.00559
O22 0.00305 -0.00322 -0.00281
O23 0.04689 -0.01631 0.02758
O24 -0.00005 0.00096 -0.00064
O25 0.00199 0.03225 0.00216
O26 -0.00287 0.00185 0.00074
P1 0.00035 0.00176 0.01099
P2 0.06235 0.07160 -0.10142
V1 0.00054 0.00777 0.00273
V2 0.03726 0.05928 -0.08812
Se1 0.00042 -0.02206 0.01685
Se2 0.00014 -0.00433 0.00023
Se3 -0.00007 -0.00077 -0.00716
Se4 0.00470 0.01677 0.00344
Yb1 -0.00252 0.00204 0.03619
Yb2 -0.00432 -0.00700 -0.01645

O17 moved by 0.01500 -0.00001 -0.00003
N1 -0.00261 -0.00024 0.00011
N2 0.00244 0.00116 0.00199
O1 -0.00004 -0.00023 -0.00029
O2 0.00602 -0.00420 -0.00169
O3 0.00062 0.00005 -0.00036
O4 0.00091 -0.00003 0.00093
O5 0.00082 -0.00291 0.00123
O6 -0.00192 -0.00669 -0.00040
O7 0.00023 -0.00131 -0.00163
O8 -0.00134 0.00225 0.00186
O9 -0.00419 0.00033 0.01986
O10 -0.00048 -0.00050 -0.00073
O11 -0.00417 -0.00657 0.02248
O12 -0.00021 0.00115 0.00227
O13 -0.00146 -0.00052 0.00222
O14 0.11053 0.01756 -0.02605
O15 0.00123 -0.00509 -0.00142
O16 0.00227 -0.00091 0.01391
O17 -0.21813 0.06098 -0.08964
O18 -0.00957 0.00447 0.00295
O19 -0.00275 -0.01269 -0.00565
O20 0.01754 -0.01975 0.00353
O21 -0.00118 0.00062 0.00060
O22 0.00209 -0.00215 0.00002
O23 0.03030 -0.00766 0.00137
O24 -0.00035 -0.00204 -0.00231
O25 -0.00226 0.02242 0.00857
O26 -0.00357 -0.00418 -0.00112
P1 0.00088 0.00396 0.00607
P2 0.00662 0.01262 -0.01017
V1 0.00008 0.00201 -0.00072
V2 0.01450 -0.00174 0.06448
Se1 0.04285 -0.07253 0.00663
Se2 -0.00028 0.00279 -0.00164
Se3 -0.00037 0.00015 0.00016
Se4 0.01532 0.00736 0.00072
Yb1 0.00339 0.00907 -0.01676
Yb2 -0.00376 0.00301 -0.00140

O17 moved by -0.01500 0.00001 0.00003
N1 -0.00304 0.00217 0.00161
N2 -0.00106 -0.00855 -0.00556
O1 -0.00073 -0.00128 -0.00116
O2 0.00665 -0.00477 -0.00389
O3 0.00086 0.00134 -0.00051
O4 0.00105 -0.00146 0.00042
O5 -0.00056 0.00143 -0.00131
O6 -0.00012 0.00293 0.00035
O7 -0.00047 -0.00276 -0.00444
O8 -0.00238 0.00145 -0.00174
O9 0.00098 0.00318 -0.00007
O10 -0.00089 0.00117 -0.00022
O11 0.00573 0.01108 -0.03759
O12 0.00026 0.00109 0.00094
O13 -0.00104 -0.00149 0.00020
O14 -0.11003 -0.01938 0.02409
O15 0.00229 0.00083 0.00000
O16 0.00497 0.00681 -0.01123
O17 0.21840 -0.06093 0.08925
O18 0.00036 -0.00595 -0.00223
O19 -0.00068 -0.00426 -0.00430
O20 -0.02085 0.02904 0.00129
O21 -0.00014 0.00667 0.00515
O22 -0.00152 0.00860 0.00378
O23 -0.02954 0.01346 -0.00230
O24 -0.00060 -0.00153 -0.00402
O25 0.00284 -0.00850 -0.00234
O26 -0.00220 0.00370 0.00133
P1 0.00186 -0.00715 -0.00146
P2 -0.00702 -0.00991 0.00296
V1 0.00009 0.00092 0.00455
V2 -0.01978 -0.00950 -0.07229
Se1 -0.03687 0.06374 0.01037
Se2 -0.00049 0.00306 0.00232
Se3 -0.00027 0.00365 -0.00056
Se4 -0.00601 -0.00413 -0.00770
Yb1 -0.00153 -0.00564 0.01867
Yb2 0.00150 -0.00908 -0.00232

O17 moved by -0.00190 0.01488 0.00000
N1 -0.00245 0.00434 0.00187
N2 -0.00005 -0.01374 -0.00864
O1 0.00110 -0.00126 0.00187
O2 0.00653 -0.00515 -0.00391
O3 -0.00198 0.00262 0.00560
O4 0.00007 -0.00007 0.00128
O5 -0.00108 0.00389 -0.00072
O6 0.00085 0.00876 0.00364
O7 -0.00075 -0.00203 -0.00121
O8 -0.00280 0.00054 -0.00262
O9 0.00011 0.00055 0.00379
O10 0.00175 0.00241 0.00485
O11 0.00382 0.00802 -0.05032
O12 0.00011 0.00065 0.00164
O13 -0.00131 -0.00247 0.00033
O14 -0.02618 -0.03559 0.00636
O15 0.00163 0.00428 0.00003
O16 0.00022 -0.00295 -0.01200
O17 0.08309 -0.23057 0.00739
O18 0.00341 0.01873 0.00071
O19 -0.00249 -0.01229 -0.01128
O20 -0.03303 0.03072 -0.00886
O21 0.00002 0.01016 0.00635
O22 -0.00738 0.02125 0.01007
O23 0.00266 -0.00420 0.00299
O24 -0.00099 -0.00066 -0.00627
O25 0.01818 0.00310 0.02207
O26 -0.00255 0.00758 0.00119
P1 0.00333 -0.01422 -0.01805
P2 -0.00681 0.01095 0.00477
V1 -0.00121 -0.00280 -0.00572
V2 0.01868 0.06402 -0.00338
Se1 -0.06916 0.17700 0.02234
Se2 0.00077 0.00429 0.00276
Se3 -0.00003 0.00103 -0.00397
Se4 0.01671 -0.02715 -0.00635
Yb1 -0.00240 -0.01058 0.01974
Yb2 -0.00038 -0.01914 0.01164

O17 moved by 0.00190 -0.01488 0.00000
N1 -0.00315 -0.00244 -0.00017
N2 0.00161 0.00637 0.00513
O1 -0.00179 -0.00023 -0.00321
O2 0.00610 -0.00381 -0.00165
O3 0.00334 -0.00122 -0.00625
O4 0.00187 -0.00137 0.00010
O5 0.00134 -0.00533 0.00070
O6 -0.00287 -0.01240 -0.00356
O7 0.00049 -0.00200 -0.00472
O8 -0.00089 0.00317 0.00279
O9 -0.00341 0.00284 0.01651
O10 -0.00302 -0.00171 -0.00562
O11 -0.00199 -0.00381 0.03603
O12 -0.00007 0.00156 0.00160
O13 -0.00121 0.00046 0.00213
O14 0.02738 0.03533 -0.00911
O15 0.00182 -0.00849 -0.00148
O16 0.00671 0.00829 0.01500
O17 -0.09319 0.23424 -0.01436
O18 -0.01218 -0.01935 0.00011
O19 -0.00108 -0.00515 0.00110
O20 0.02900 -0.02132 0.01313
O21 -0.00136 -0.00289 -0.00066
O22 0.00767 -0.01424 -0.00607
O23 -0.00094 0.00948 -0.00334
O24 0.00003 -0.00292 -0.00014
O25 -0.01831 0.01131 -0.01616
O26 -0.00329 -0.00813 -0.00103
P1 -0.00052 0.01091 0.02205
P2 0.00661 -0.00719 -0.01244
V1 0.00132 0.00561 0.00912
V2 -0.02091 -0.07384 0.00030
Se1 0.08145 -0.19241 -0.00375
Se2 -0.00150 0.00164 -0.00212
Se3 -0.00060 0.00265 0.00351
Se4 -0.00684 0.02925 -0.00031
Yb1 0.00433 0.01404 -0.01836
Yb2 -0.00193 0.01309 -0.01483

O17 moved by -0.00197 -0.00479 0.01408
N1 -0.00204 -0.00048 -0.00032
N2 0.00142 -0.00155 0.00015
O1 0.00099 -0.00034 0.00124
O2 0.00570 -0.00404 -0.00148
O3 -0.00122 0.00041 0.00231
O4 0.00059 0.00013 0.00136
O5 0.00077 -0.00209 0.00172
O6 -0.00152 -0.00382 0.00151
O7 -0.00037 -0.00130 -0.00032
O8 -0.00108 0.00233 0.00226
O9 -0.00500 -0.00005 0.02314
O10 0.00108 0.00029 0.00221
O11 0.01712 -0.03436 0.02265
O12 -0.00036 0.00029 0.00304
O13 -0.00131 -0.00060 0.00214
O14 0.01068 0.00697 -0.01656
O15 0.00189 -0.00263 -0.00178
O16 0.00801 -0.00707 0.03518
O17 -0.07511 0.06125 -0.15520
O18 -0.00281 -0.00155 -0.00616
O19 -0.00437 -0.01635 -0.00649
O20 0.01019 -0.01127 -0.00491
O21 -0.00087 0.00229 0.00168
O22 -0.00291 0.00928 0.00175
O23 0.00869 -0.00707 0.01214
O24 -0.00037 -0.00205 -0.00234
O25 0.00434 0.02299 0.00282
O26 -0.00328 -0.00153 -0.00102
P1 0.00259 0.00008 -0.00458
P2 0.01271 0.01757 -0.01634
V1 -0.00125 0.00077 -0.00561
V2 0.00361 -0.00228 0.05449
Se1 0.00722 -0.03746 0.04794
Se2 0.00013 0.00395 -0.00280
Se3 -0.00024 -0.00021 -0.00168
Se4 0.00334 0.00079 0.02275
Yb1 0.00387 0.00732 -0.01928
Yb2 -0.00086 0.00140 0.00439

O17 moved by 0.00197 0.00479 -0.01408
N1 -0.00359 0.00239 0.00203
N2 0.00000 -0.00587 -0.00373
O1 -0.00172 -0.00117 -0.00263
O2 0.00696 -0.00494 -0.00410
O3 0.00267 0.00099 -0.00312
O4 0.00135 -0.00158 0.00001
O5 -0.00050 0.00059 -0.00178
O6 -0.00053 0.00004 -0.00154
O7 0.00012 -0.00276 -0.00568
O8 -0.00262 0.00138 -0.00211
O9 0.00179 0.00352 -0.00319
O10 -0.00242 0.00039 -0.00312
O11 -0.01469 0.03771 -0.03696
O12 0.00040 0.00195 0.00020
O13 -0.00121 -0.00142 0.00030
O14 -0.01074 -0.00809 0.01411
O15 0.00161 -0.00160 0.00035
O16 -0.00129 0.01313 -0.03363
O17 0.07490 -0.06638 0.15334
O18 -0.00634 0.00026 0.00696
O19 0.00092 -0.00072 -0.00350
O20 -0.01327 0.01992 0.00985
O21 -0.00045 0.00500 0.00407
O22 0.00343 -0.00274 0.00207
O23 -0.00740 0.01279 -0.01308
O24 -0.00058 -0.00151 -0.00399
O25 -0.00413 -0.00882 0.00370
O26 -0.00250 0.00105 0.00122
P1 0.00016 -0.00325 0.00909
P2 -0.01333 -0.01449 0.00885
V1 0.00139 0.00215 0.00928
V2 -0.00641 -0.00884 -0.05851
Se1 -0.00370 0.03415 -0.03254
Se2 -0.00088 0.00189 0.00344
Se3 -0.00040 0.00397 0.00124
Se4 0.00642 0.00226 -0.02989
Yb1 -0.00198 -0.00381 0.02098
Yb2 -0.00144 -0.00749 -0.00802

O18 moved by 0.01500 -0.00001 -0.00003
N1 -0.00397 0.00101 0.00106
N2 0.00610 -0.00498 0.00027
O1 -0.00052 -0.00020 -0.00054
O2 0.00676 -0.00478 -0.00305
O3 0.00515 0.00359 0.00039
O4 -0.00035 0.00074 0.00059
O5 -0.00058 0.00080 -0.00036
O6 -0.00158 -0.00403 -0.00276
O7 0.00047 -0.00116 -0.00342
O8 -0.00171 0.00171 -0.00005
O9 -0.00196 0.00004 0.00905
O10 -0.00251 -0.00006 -0.00318
O11 0.00136 0.00287 -0.01022
O12 0.00032 0.00309 -0.00051
O13 -0.00087 -0.00066 0.00047
O14 0.00175 0.00042 -0.00143
O15 0.00080 0.00022 -0.00010
O16 0.00054 0.00120 0.00379
O17 -0.00521 0.00398 0.00210
O18 -0.47369 -0.20350 0.09871
O19 -0.00167 -0.01662 -0.01307
O20 0.04485 0.00332 0.03530
O21 0.00135 -0.00034 0.00606
O22 0.04163 -0.01342 -0.01058
O23 0.00294 0.00108 0.00187
O24 -0.00349 0.00097 -0.01379
O25 -0.00022 0.01060 0.00374
O26 -0.00632 0.00377 -0.00192
P1 -0.00051 -0.00023 0.01930
P2 0.00206 0.01136 -0.00282
V1 0.00286 -0.00117 0.00172
V2 -0.00184 -0.01483 -0.00906
Se1 0.00268 -0.00272 0.01170
Se2 0.00142 0.00414 0.00639
Se3 -0.00052 -0.00096 -0.00036
Se4 0.38208 0.19925 -0.11551
Yb1 0.00135 0.00096 0.00262
Yb2 0.00104 0.01459 -0.01238

O18 moved by -0.01500 0.00001 0.00003
N1 -0.00164 0.00093 0.00064
N2 -0.00475 -0.00225 -0.00374
O1 -0.00021 -0.00130 -0.00085
O2 0.00590 -0.00418 -0.00251
O3 -0.00384 -0.00223 -0.00113
O4 0.00227 -0.00219 0.00077
O5 0.00084 -0.00226 0.00029
O6 -0.00045 0.00035 0.00280
O7 -0.00070 -0.00288 -0.00257
O8 -0.00200 0.00199 0.00020
O9 -0.00129 0.00339 0.01096
O10 0.00121 0.00072 0.00232
O11 0.00041 0.00170 -0.00497
O12 -0.00027 -0.00082 0.00370
O13 -0.00165 -0.00137 0.00197
O14 -0.00188 -0.00159 -0.00086
O15 0.00278 -0.00445 -0.00138
O16 0.00632 0.00447 -0.00110
O17 0.00471 -0.01045 -0.00520
O18 0.49917 0.22219 -0.10569
O19 -0.00195 -0.00063 0.00298
O20 -0.04826 0.00462 -0.03091
O21 -0.00258 0.00749 -0.00030
O22 -0.04138 0.02044 0.01511
O23 -0.00172 0.00456 -0.00256
O24 0.00249 -0.00446 0.00724
O25 0.00052 0.00397 0.00267
O26 0.00049 -0.00426 0.00214
P1 0.00324 -0.00301 -0.01526
P2 -0.00242 -0.00818 -0.00454
V1 -0.00270 0.00403 0.00195
V2 0.00049 0.00425 0.00558
Se1 -0.00007 -0.00009 0.00386
Se2 -0.00215 0.00174 -0.00566
Se3 -0.00011 0.00466 -0.00010
Se4 -0.40687 -0.21757 0.11722
Yb1 0.00052 0.00250 -0.00097
Yb2 -0.00246 -0.01982 0.00791

O18 moved by -0.00190 0.01488 0.00000
N1 -0.00365 -0.00037 0.00088
N2 0.01008 -0.01289 -0.00809
O1 0.00022 -0.00045 0.00036
O2 0.00646 -0.00420 -0.00306
O3 0.00124 0.00169 0.00734
O4 0.00038 -0.00011 0.00015
O5 -0.00055 0.00149 -0.00012
O6 -0.00059 -0.00065 0.00010
O7 0.00010 -0.00154 -0.00224
O8 -0.00179 0.00251 0.00015
O9 -0.00217 0.00088 0.01112
O10 -0.00046 -0.00046 0.00012
O11 0.00172 0.00473 -0.01211
O12 0.00031 0.00148 -0.00004
O13 -0.00076 -0.00023 0.00045
O14 0.00023 0.00116 0.00038
O15 -0.00419 0.00106 0.00291
O16 0.00088 0.00106 0.00455
O17 0.00541 0.01515 0.00430
O18 -0.15229 -0.14653 0.04968
O19 -0.00311 -0.01643 -0.00643
O20 0.00551 -0.01081 0.02062
O21 -0.00548 0.01684 -0.00390
O22 -0.00476 -0.01055 0.01019
O23 0.00327 0.00059 0.00214
O24 -0.00232 -0.00070 -0.01038
O25 0.00003 0.01082 0.00527
O26 -0.00610 0.00583 -0.00404
P1 -0.00169 -0.00315 0.00012
P2 0.00179 0.00837 -0.00648
V1 0.00191 -0.00051 -0.00261
V2 -0.00639 -0.00783 -0.01219
Se1 0.00432 -0.00915 0.01222
Se2 0.00059 0.00495 0.00584
Se3 -0.00056 -0.00037 -0.00010
Se4 0.14835 0.13182 -0.06267
Yb1 0.00098 -0.00283 0.00185
Yb2 0.00309 0.01933 -0.00628

O18 moved by 0.00190 -0.01488 0.00000
N1 -0.00195 0.00229 0.00081
N2 -0.00849 0.00554 0.00443
O1 -0.00094 -0.00105 -0.00174
O2 0.00616 -0.00479 -0.00251
O3 0.00019 -0.00032 -0.00808
O4 0.00156 -0.00135 0.00121
O5 0.00081 -0.00297 0.00008
O6 -0.00145 -0.00310 -0.00009
O7 -0.00034 -0.00250 -0.00375
O8 -0.00190 0.00120 0.00001
O9 -0.00108 0.00256 0.00893
O10 -0.00087 0.00114 -0.00100
O11 0.00004 -0.00017 -0.00309
O12 -0.00027 0.00076 0.00325
O13 -0.00177 -0.00178 0.00200
O14 -0.00029 -0.00224 -0.00267
O15 0.00760 -0.00531 -0.00430
O16 0.00597 0.00464 -0.00187
O17 -0.00622 -0.02243 -0.00772
O18 0.14614 0.14395 -0.04892
O19 -0.00041 -0.00076 -0.00357
O20 -0.00816 0.01934 -0.01570
O21 0.00403 -0.00941 0.00943
O22 0.00510 0.01721 -0.00632
O23 -0.00209 0.00512 -0.00284
O24 0.00138 -0.00286 0.00398
O25 0.00024 0.00377 0.00109
O26 0.00021 -0.00616 0.00409
P1 0.00448 -0.00005 0.00433
P2 -0.00218 -0.00525 -0.00094
V1 -0.00176 0.00337 0.00622
V2 0.00530 -0.00310 0.00878
Se1 -0.00187 0.00635 0.00330
Se2 -0.00134 0.00094 -0.00517
Se3 -0.00008 0.00408 -0.00033
Se4 -0.14158 -0.12769 0.05639
Yb1 0.00094 0.00631 -0.00024
Yb2 -0.00509 -0.02527 0.00251

O18 moved by -0.00197 -0.00479 0.01408
N1 -0.00124 0.00270 0.00064
N2 -0.00418 0.00948 0.00869
O1 0.00154 -0.00190 0.00195
O2 0.00579 -0.00476 -0.00224
O3 0.00103 0.00476 0.00697
O4 0.00240 -0.00309 0.00141
O5 0.00031 -0.00114 0.00065
O6 -0.00022 0.00122 0.00081
O7 -0.00132 -0.00302 -0.00063
O8 -0.00202 0.00120 -0.00017
O9 -0.00149 0.00444 0.01410
O10 0.00119 0.00162 0.00245
O11 0.00069 0.00073 -0.00656
O12 -0.00098 -0.00278 0.00581
O13 -0.00186 -0.00206 0.00246
O14 -0.00097 -0.00204 -0.00409
O15 0.00721 -0.00708 -0.00544
O16 0.00714 0.00598 -0.00121
O17 0.00112 -0.00995 -0.01017
O18 0.22519 0.14192 -0.13618
O19 -0.00316 0.00238 0.01124
O20 -0.00286 0.02974 -0.03652
O21 0.00404 -0.01449 0.00888
O22 -0.01625 0.02110 -0.00071
O23 -0.00215 0.00665 -0.00235
O24 0.00282 -0.00451 0.01035
O25 0.00005 0.00549 0.00238
O26 -0.00250 -0.00553 0.00017
P1 0.00170 -0.00735 -0.00647
P2 -0.00373 -0.01444 -0.00945
V1 -0.00148 0.00229 -0.00683
V2 0.00344 -0.00498 0.00823
Se1 0.00025 0.00311 0.00685
Se2 -0.00204 0.00379 -0.01088
Se3 -0.00015 0.00650 -0.00249
Se4 -0.20557 -0.14280 0.12711
Yb1 0.00099 0.00273 -0.00158
Yb2 -0.01267 -0.02591 0.02285

O18 moved by 0.00197 0.00479 -0.01408
N1 -0.00432 -0.00077 0.00104
N2 0.00562 -0.01695 -0.01243
O1 -0.00229 0.00041 -0.00338
O2 0.00680 -0.00425 -0.00335
O3 0.00048 -0.00334 -0.00780
O4 -0.00047 0.00167 -0.00004
O5 -0.00006 -0.00035 -0.00067
O6 -0.00182 -0.00497 -0.00078
O7 0.00111 -0.00101 -0.00537
O8 -0.00167 0.00250 0.00033
O9 -0.00177 -0.00104 0.00589
O10 -0.00253 -0.00093 -0.00334
O11 0.00109 0.00383 -0.00872
O12 0.00103 0.00508 -0.00264
O13 -0.00070 0.00006 0.00000
O14 0.00086 0.00093 0.00181
O15 -0.00375 0.00291 0.00408
O16 -0.00035 -0.00034 0.00394
O17 -0.00166 0.00346 0.00700
O18 -0.22931 -0.14239 0.14082
O19 -0.00031 -0.01979 -0.02172
O20 0.00044 -0.02120 0.04116
O21 -0.00550 0.02208 -0.00331
O22 0.01706 -0.01458 0.00450
O23 0.00340 -0.00103 0.00170
O24 -0.00370 0.00100 -0.01686
O25 0.00024 0.00913 0.00402
O26 -0.00327 0.00519 0.00004
P1 0.00114 0.00418 0.01098
P2 0.00342 0.01792 0.00206
V1 0.00161 0.00055 0.01055
V2 -0.00471 -0.00584 -0.01182
Se1 0.00233 -0.00595 0.00875
Se2 0.00132 0.00203 0.01165
Se3 -0.00049 -0.00285 0.00207
Se4 0.20754 0.14216 -0.13512
Yb1 0.00095 0.00072 0.00325
Yb2 0.01227 0.02176 -0.02827

O19 moved by 0.01500 -0.00001 -0.00003
N1 -0.00298 0.00154 0.00064
N2 0.00366 -0.00232 -0.00051
O1 -0.00044 0.00008 -0.00063
O2 0.00631 -0.00465 -0.00278
O3 0.00021 0.00100 0.00047
O4 -0.00037 0.00104 0.00089
O5 -0.00040 0.00130 0.00020
O6 -0.00079 -0.00046 0.00069
O7 0.00018 -0.00142 -0.00326
O8 -0.00190 0.00145 -0.00006
O9 -0.01636 0.00365 0.01353
O10 -0.00017 0.00079 0.00061
O11 0.00112 0.00319 -0.00860
O12 0.00033 0.00187 0.00038
O13 -0.00127 -0.00134 0.00115
O14 0.00276 0.00021 -0.00334
O15 0.00289 -0.00206 -0.00150
O16 0.04586 0.05736 -0.00237
O17 -0.00133 -0.00421 -0.00487
O18 -0.00437 -0.00192 -0.00165
O19 -0.11948 -0.13538 -0.08219
O20 0.01042 -0.00091 0.01171
O21 -0.00027 -0.00064 -0.00058
O22 0.00136 0.00290 0.00453
O23 0.00071 -0.02267 0.00253
O24 -0.00256 0.00587 -0.00928
O25 0.00055 0.01114 0.00163
O26 -0.00544 0.00114 0.00007
P1 0.00185 -0.00330 -0.00044
P2 0.07947 0.08139 0.03274
V1 -0.00017 -0.00156 0.00080
V2 -0.02099 -0.01140 0.01900
Se1 0.00097 -0.00505 0.00769
Se2 0.00322 0.00408 0.00703
Se3 0.00000 -0.00059 -0.00019
Se4 0.00178 0.00343 -0.00056
Yb1 0.00099 0.00080 -0.00120
Yb2 0.01465 0.01568 0.01770

O19 moved by -0.01500 0.00001 0.00003
N1 -0.00265 0.00043 0.00107
N2 -0.00222 -0.00508 -0.00306
O1 -0.00030 -0.00157 -0.00076
O2 0.00635 -0.00433 -0.00279
O3 0.00119 0.00041 -0.00121
O4 0.00231 -0.00246 0.00048
O5 0.00065 -0.00274 -0.00025
O6 -0.00124 -0.00323 -0.00066
O7 -0.00041 -0.00260 -0.00272
O8 -0.00180 0.00223 0.00022
O9 0.01318 0.00004 0.00681
O10 -0.00113 -0.00009 -0.00144
O11 0.00063 0.00135 -0.00656
O12 -0.00028 0.00038 0.00284
O13 -0.00125 -0.00070 0.00130
O14 -0.00289 -0.00134 0.00104
O15 0.00060 -0.00218 0.00007
O16 -0.03975 -0.05286 0.00497
O17 0.00074 -0.00254 0.00162
O18 -0.00469 0.00075 0.00235
O19 0.11468 0.11667 0.07058
O20 -0.01315 0.00929 -0.00665
O21 -0.00107 0.00802 0.00636
O22 -0.00088 0.00374 -0.00060
O23 0.00013 0.02859 -0.00325
O24 0.00155 -0.00934 0.00287
O25 -0.00027 0.00340 0.00475
O26 -0.00037 -0.00162 0.00013
P1 0.00093 0.00003 0.00472
P2 -0.07761 -0.07639 -0.03940
V1 0.00032 0.00436 0.00277
V2 0.02008 0.00078 -0.02235
Se1 0.00156 0.00227 0.00787
Se2 -0.00397 0.00172 -0.00622
Se3 -0.00064 0.00426 -0.00025
Se4 0.00803 -0.00083 -0.00637
Yb1 0.00094 0.00268 0.00267
Yb2 -0.01726 -0.02146 -0.02093

O19 moved by -0.00190 0.01488 0.00000
N1 -0.00215 0.00548 0.00144
N2 -0.00153 -0.01294 -0.00804
O1 -0.00091 0.00298 -0.00113
O2 0.00603 -0.00582 -0.00328
O3 0.00022 0.00219 0.00101
O4 -0.00395 0.00802 0.00244
O5 -0.00285 0.00937 -0.00010
O6 -0.00007 0.00372 0.00262
O7 0.00171 0.00284 -0.00273
O8 -0.00129 -0.00142 0.00041
O9 0.00028 0.01713 0.05265
O10 -0.00005 0.00182 0.00125
O11 0.00182 0.00444 -0.01139
O12 0.00226 0.01491 -0.00488
O13 -0.00220 -0.00297 0.00051
O14 0.00309 0.00188 -0.00826
O15 0.00054 0.00631 0.00179
O16 0.03605 0.02960 -0.00008
O17 -0.00435 -0.00732 -0.01142
O18 -0.01249 -0.00930 0.00814
O19 -0.10793 -0.61707 -0.26394
O20 -0.00026 -0.00807 -0.00095
O21 -0.00277 0.01474 0.01156
O22 0.00381 0.00005 0.00930
O23 -0.02836 0.07243 -0.00844
O24 0.00277 0.02197 -0.01819
O25 -0.00525 0.01868 0.00222
O26 -0.00334 0.00528 0.00283
P1 0.00205 -0.00726 -0.00319
P2 0.06673 0.43276 0.16278
V1 0.00236 -0.01516 0.00021
V2 0.02332 -0.01416 0.04153
Se1 -0.00164 -0.01379 0.01324
Se2 0.00600 -0.00365 0.02076
Se3 -0.00143 -0.01408 -0.00133
Se4 0.00626 0.01694 -0.00013
Yb1 0.00411 -0.00311 -0.01296
Yb2 0.01344 0.04263 0.02375

O19 moved by 0.00190 -0.01488 0.00000
N1 -0.00343 -0.00358 0.00022
N2 0.00292 0.00556 0.00450
O1 0.00019 -0.00447 -0.00027
O2 0.00659 -0.00315 -0.00227
O3 0.00121 -0.00079 -0.00179
O4 0.00590 -0.00952 -0.00110
O5 0.00309 -0.01076 0.00006
O6 -0.00196 -0.00743 -0.00260
O7 -0.00195 -0.00688 -0.00328
O8 -0.00241 0.00513 -0.00025
O9 -0.00364 -0.01344 -0.03285
O10 -0.00128 -0.00113 -0.00213
O11 -0.00007 0.00011 -0.00376
O12 -0.00219 -0.01260 0.00806
O13 -0.00033 0.00096 0.00195
O14 -0.00319 -0.00300 0.00602
O15 0.00296 -0.01051 -0.00322
O16 -0.02963 -0.02390 0.00245
O17 0.00379 0.00068 0.00825
O18 0.00338 0.00804 -0.00752
O19 0.11447 0.63958 0.27414
O20 -0.00278 0.01656 0.00549
O21 0.00132 -0.00732 -0.00571
O22 -0.00326 0.00651 -0.00538
O23 0.03048 -0.06930 0.00785
O24 -0.00349 -0.02485 0.01166
O25 0.00564 -0.00421 0.00416
O26 -0.00246 -0.00576 -0.00264
P1 0.00073 0.00401 0.00756
P2 -0.07853 -0.46971 -0.19216
V1 -0.00221 0.01797 0.00344
V2 -0.02499 0.00331 -0.04513
Se1 0.00420 0.01101 0.00225
Se2 -0.00673 0.00966 -0.02012
Se3 0.00077 0.01783 0.00096
Se4 0.00354 -0.01436 -0.00672
Yb1 -0.00218 0.00656 0.01448
Yb2 -0.01443 -0.04677 -0.02460

O19 moved by -0.00197 -0.00479 0.01408
N1 -0.00214 0.00028 0.00005
N2 -0.00006 -0.00424 -0.00259
O1 0.00026 -0.00172 -0.00078
O2 0.00555 -0.00442 -0.00188
O3 -0.00195 0.00109 0.00434
O4 0.00373 -0.00619 -0.00233
O5 -0.00057 0.00102 0.00060
O6 -0.00039 0.00198 0.00374
O7 -0.00048 -0.00349 -0.00337
O8 -0.00151 0.00239 0.00137
O9 0.00135 0.04576 0.05184
O10 0.00160 0.00077 0.00364
O11 -0.00033 0.00015 0.00089
O12 -0.00154 -0.00903 0.00326
O13 -0.00118 -0.00105 0.00245
O14 -0.00109 -0.00216 -0.00036
O15 0.00218 0.00019 -0.00004
O16 -0.00259 -0.00270 -0.01701
O17 0.00052 -0.00791 -0.00154
O18 -0.00960 0.00013 0.01300
O19 -0.01877 -0.05025 -0.15384
O20 0.00578 0.00148 0.01036
O21 -0.00110 0.00712 0.00264
O22 -0.00129 0.00757 0.00959
O23 0.00922 -0.01793 -0.01489
O24 -0.00217 -0.00838 -0.01222
O25 0.00182 0.00433 0.00310
O26 -0.00377 0.00114 0.00072
P1 0.00276 -0.00569 -0.00944
P2 -0.00355 0.00937 0.09215
V1 -0.00151 0.00317 -0.00302
V2 -0.00415 0.00128 -0.00217
Se1 0.00135 0.00192 0.00168
Se2 -0.00188 0.01268 0.00930
Se3 0.00007 0.00618 0.00315
Se4 0.01151 0.00295 -0.01107
Yb1 0.00397 0.00035 -0.01800
Yb2 0.00997 0.01186 0.03667

O19 moved by 0.00197 0.00479 -0.01408
N1 -0.00344 0.00166 0.00165
N2 0.00152 -0.00318 -0.00100
O1 -0.00098 0.00025 -0.00059
O2 0.00706 -0.00457 -0.00369
O3 0.00337 0.00033 -0.00509
O4 -0.00186 0.00484 0.00376
O5 0.00081 -0.00241 -0.00063
O6 -0.00163 -0.00566 -0.00371
O7 0.00024 -0.00053 -0.00259
O8 -0.00218 0.00129 -0.00121
O9 -0.00465 -0.04313 -0.03243
O10 -0.00291 -0.00008 -0.00449
O11 0.00210 0.00441 -0.01615
O12 0.00166 0.01152 -0.00010
O13 -0.00136 -0.00098 0.00001
O14 0.00103 0.00105 -0.00200
O15 0.00131 -0.00443 -0.00139
O16 0.00969 0.00876 0.01951
O17 -0.00117 0.00110 -0.00178
O18 0.00036 -0.00130 -0.01193
O19 0.01397 0.02862 0.14213
O20 -0.00857 0.00689 -0.00555
O21 -0.00021 0.00018 0.00307
O22 0.00177 -0.00094 -0.00569
O23 -0.00805 0.02384 0.01393
O24 0.00121 0.00478 0.00593
O25 -0.00156 0.01030 0.00327
O26 -0.00203 -0.00161 -0.00053
P1 0.00000 0.00241 0.01376
P2 0.00370 -0.00282 -0.09725
V1 0.00168 -0.00046 0.00658
V2 0.00308 -0.01209 -0.00078
Se1 0.00114 -0.00474 0.01391
Se2 0.00115 -0.00667 -0.00906
Se3 -0.00072 -0.00254 -0.00363
Se4 -0.00155 -0.00023 0.00414
Yb1 -0.00204 0.00308 0.01957
Yb2 -0.01189 -0.01693 -0.03996

O20 moved by 0.01500 -0.00001 -0.00003
N1 -0.00230 0.00099 0.00074
N2 0.00017 -0.00326 -0.00360
O1 0.00057 -0.00125 0.00061
O2 0.00608 -0.00440 -0.00244
O3 -0.00024 0.00137 0.00300
O4 0.00170 -0.00196 0.00073
O5 0.00025 -0.00093 0.00045
O6 -0.00050 -0.00099 0.00083
O7 -0.00064 -0.00240 -0.00175
O8 -0.00186 0.00192 0.00019
O9 -0.00172 0.00289 0.01282
O10 0.00003 0.00077 0.00070
O11 0.00083 0.00213 -0.00493
O12 -0.00041 -0.00105 0.00376
O13 -0.00141 -0.00114 0.00171
O14 0.00621 0.01307 -0.00500
O15 0.00097 -0.00334 -0.00031
O16 0.00540 0.00184 -0.00441
O17 0.01904 -0.03248 0.00382
O18 0.04219 0.01235 0.01013
O19 0.00996 -0.00581 0.00507
O20 -0.19583 0.03247 -0.15916
O21 0.00053 0.00888 0.00175
O22 -0.00489 0.00591 -0.00218
O23 0.00097 0.00763 0.00197
O24 -0.00011 -0.00302 0.00382
O25 -0.00017 0.01055 0.00269
O26 -0.00004 -0.00338 -0.00162
P1 -0.00038 -0.00312 -0.00251
P2 -0.00537 -0.00529 -0.00775
V1 -0.00017 0.00230 -0.00309
V2 0.01331 -0.01761 0.00404
Se1 -0.00840 -0.00248 0.00287
Se2 -0.00180 0.00380 -0.00476
Se3 -0.00036 0.00363 -0.00074
Se4 0.11546 -0.00397 0.13775
Yb1 0.00114 0.00178 -0.00197
Yb2 0.00180 -0.01635 0.00678

O20 moved by -0.01500 0.00001 0.00003
N1 -0.00330 0.00093 0.00096
N2 0.00129 -0.00409 0.00010
O1 -0.00130 -0.00025 -0.00198
O2 0.00655 -0.00458 -0.00313
O3 0.00166 0.00003 -0.00375
O4 0.00023 0.00051 0.00064
O5 0.00001 -0.00054 -0.00049
O6 -0.00153 -0.00273 -0.00082
O7 0.00040 -0.00164 -0.00423
O8 -0.00183 0.00178 -0.00004
O9 -0.00154 0.00054 0.00722
O10 -0.00134 -0.00009 -0.00156
O11 0.00093 0.00243 -0.01026
O12 0.00045 0.00330 -0.00056
O13 -0.00112 -0.00087 0.00074
O14 -0.00617 -0.01411 0.00270
O15 0.00253 -0.00093 -0.00113
O16 0.00136 0.00386 0.00712
O17 -0.01937 0.02511 -0.00699
O18 -0.05084 -0.01327 -0.00826
O19 -0.01363 -0.01139 -0.01538
O20 0.19045 -0.02530 0.15558
O21 -0.00186 -0.00167 0.00396
O22 0.00532 0.00075 0.00593
O23 0.00020 -0.00203 -0.00273
O24 -0.00084 -0.00054 -0.01029
O25 0.00040 0.00413 0.00369
O26 -0.00583 0.00292 0.00180
P1 0.00313 -0.00013 0.00682
P2 0.00509 0.00851 0.00038
V1 0.00033 0.00054 0.00668
V2 -0.01457 0.00665 -0.00752
Se1 0.01089 -0.00037 0.01264
Se2 0.00107 0.00209 0.00545
Se3 -0.00027 0.00008 0.00028
Se4 -0.10294 0.00711 -0.13681
Yb1 0.00077 0.00169 0.00359
Yb2 -0.00474 0.01158 -0.01036

O20 moved by -0.00190 0.01488 0.00000
N1 -0.00350 0.00108 0.00108
N2 0.00484 -0.01573 -0.01326
O1 0.00023 -0.00005 0.00034
O2 0.00653 -0.00443 -0.00317
O3 -0.00273 0.00097 0.00406
O4 -0.00035 0.00137 0.00074
O5 -0.00069 0.00219 -0.00002
O6 -0.00034 0.00543 0.00448
O7 0.00001 -0.00107 -0.00156
O8 -0.00187 0.00192 -0.00035
O9 -0.00278 -0.00100 0.01131
O10 0.00187 -0.00041 0.00385
O11 0.00396 0.00540 -0.01861
O12 0.00040 0.00251 -0.00068
O13 -0.00089 -0.00083 0.00046
O14 0.00881 0.01568 -0.00626
O15 -0.00223 0.00364 0.00139
O16 -0.00591 0.00038 0.01275
O17 -0.02647 0.02285 -0.01420
O18 -0.01138 -0.01766 0.02099
O19 -0.00837 -0.02192 -0.01431
O20 0.05303 -0.16478 0.00868
O21 0.00356 0.02542 0.00369
O22 0.00550 0.01683 0.04861
O23 0.00597 -0.00095 0.00552
O24 -0.00129 -0.00024 -0.01425
O25 -0.00495 0.02378 0.00402
O26 -0.00239 0.00671 0.00592
P1 0.00341 -0.00269 -0.01130
P2 0.00633 0.02067 -0.00522
V1 -0.00004 -0.00243 -0.00281
V2 0.00232 -0.02060 -0.01475
Se1 -0.00242 -0.00613 0.01715
Se2 0.00209 0.00452 0.00809
Se3 -0.00012 -0.00275 -0.00161
Se4 -0.01598 0.07382 -0.04833
Yb1 -0.00001 -0.00521 0.00381
Yb2 -0.01411 0.03371 0.00371

O20 moved by 0.00190 -0.01488 0.00000
N1 -0.00211 0.00079 0.00060
N2 -0.00335 0.00825 0.00957
O1 -0.00100 -0.00144 -0.00178
O2 0.00609 -0.00456 -0.00242
O3 0.00418 0.00040 -0.00491
O4 0.00228 -0.00281 0.00061
O5 0.00095 -0.00370 -0.00003
O6 -0.00170 -0.00920 -0.00448
O7 -0.00023 -0.00297 -0.00448
O8 -0.00182 0.00181 0.00052
O9 -0.00045 0.00445 0.00869
O10 -0.00321 0.00105 -0.00478
O11 -0.00226 -0.00085 0.00357
O12 -0.00035 -0.00022 0.00384
O13 -0.00164 -0.00116 0.00198
O14 -0.00915 -0.01722 0.00420
O15 0.00566 -0.00787 -0.00280
O16 0.01287 0.00533 -0.01020
O17 0.02680 -0.03031 0.01130
O18 0.00167 0.01591 -0.02006
O19 0.00479 0.00471 0.00425
O20 -0.05312 0.17228 -0.00124
O21 -0.00468 -0.01769 0.00191
O22 -0.00513 -0.00976 -0.04411
O23 -0.00481 0.00665 -0.00624
O24 0.00034 -0.00331 0.00771
O25 0.00543 -0.00968 0.00243
O26 -0.00336 -0.00715 -0.00562
P1 -0.00068 -0.00037 0.01597
P2 -0.00675 -0.01757 -0.00216
V1 0.00022 0.00532 0.00660
V2 -0.00365 0.00875 0.01054
Se1 0.00509 0.00311 -0.00176
Se2 -0.00282 0.00135 -0.00731
Se3 -0.00052 0.00646 0.00124
Se4 0.02477 -0.07085 0.03903
Yb1 0.00193 0.00872 -0.00222
Yb2 0.00972 -0.03664 -0.00797

O20 moved by -0.00197 -0.00479 0.01408
N1 -0.00081 0.00235 0.00053
N2 -0.00237 0.00249 0.00674
O1 0.00195 -0.00136 0.00252
O2 0.00552 -0.00455 -0.00195
O3 -0.00259 0.00170 0.00542
O4 0.00148 -0.00231 0.00139
O5 0.00025 0.00010 0.00106
O6 -0.00034 0.00413 0.00351
O7 -0.00136 -0.00247 0.00024
O8 -0.00209 0.00127 0.00001
O9 -0.00339 0.00272 0.01751
O10 0.00228 0.00259 0.00551
O11 0.00060 0.00197 -0.00717
O12 -0.00074 -0.00253 0.00522
O13 -0.00206 -0.00206 0.00239
O14 -0.00292 -0.00950 -0.00435
O15 0.00471 -0.00524 -0.00295
O16 -0.00361 0.01523 0.00968
O17 0.00600 -0.01725 -0.00927
O18 0.02084 0.02398 -0.03556
O19 0.00690 -0.00674 0.00464
O20 -0.13974 0.03822 -0.31389
O21 -0.00335 -0.01088 -0.00021
O22 -0.00390 0.02311 0.01893
O23 -0.00066 0.00891 -0.00028
O24 0.00029 -0.00315 0.00301
O25 -0.00342 0.01620 0.00311
O26 -0.00400 -0.00492 -0.00553
P1 0.00432 -0.00688 -0.01427
P2 0.00412 -0.00662 -0.01371
V1 -0.00304 0.00043 -0.00965
V2 0.00847 -0.03632 0.01767
Se1 0.00069 -0.00192 0.00646
Se2 -0.00095 0.00637 -0.00824
Se3 0.00000 0.00416 -0.00290
Se4 0.12190 -0.02749 0.30081
Yb1 0.00084 0.00060 -0.00461
Yb2 -0.00981 -0.00435 0.01812

O20 moved by 0.00197 0.00479 -0.01408
N1 -0.00478 -0.00039 0.00117
N2 0.00385 -0.00980 -0.01029
O1 -0.00266 -0.00015 -0.00388
O2 0.00712 -0.00443 -0.00362
O3 0.00399 -0.00030 -0.00614
O4 0.00045 0.00086 -0.00001
O5 0.00001 -0.00155 -0.00111
O6 -0.00167 -0.00776 -0.00344
O7 0.00111 -0.00158 -0.00619
O8 -0.00162 0.00241 0.00013
O9 0.00013 0.00072 0.00258
O10 -0.00356 -0.00186 -0.00630
O11 0.00119 0.00262 -0.00814
O12 0.00078 0.00475 -0.00196
O13 -0.00047 0.00002 0.00007
O14 0.00283 0.00835 0.00199
O15 -0.00122 0.00099 0.00152
O16 0.01055 -0.00970 -0.00713
O17 -0.00660 0.01050 0.00583
O18 -0.02938 -0.02470 0.03543
O19 -0.01053 -0.01047 -0.01481
O20 0.12475 -0.03178 0.30361
O21 0.00207 0.01826 0.00595
O22 0.00429 -0.01601 -0.01483
O23 0.00185 -0.00327 -0.00039
O24 -0.00126 -0.00041 -0.00932
O25 0.00367 -0.00150 0.00323
O26 -0.00181 0.00445 0.00574
P1 -0.00151 0.00360 0.01840
P2 -0.00447 0.00981 0.00624
V1 0.00314 0.00239 0.01313
V2 -0.00960 0.02510 -0.02129
Se1 0.00174 -0.00091 0.00913
Se2 0.00021 -0.00047 0.00884
Se3 -0.00063 -0.00045 0.00242
Se4 -0.10021 0.03128 -0.29122
Yb1 0.00105 0.00283 0.00625
Yb2 0.00723 -0.00139 -0.02158

O21 moved by 0.01500 -0.00001 -0.00003
N1 -0.00280 0.00058 0.00082
N2 0.19525 -0.00045 0.00966
O1 -0.00033 -0.00078 -0.00063
O2 0.00623 -0.00440 -0.00277
O3 0.00125 0.00042 -0.00048
O4 0.00176 -0.00072 0.00062
O5 0.00018 -0.00104 0.00014
O6 -0.00093 -0.00210 -0.00047
O7 -0.00025 -0.00211 -0.00287
O8 -0.00185 0.00207 0.00018
O9 -0.00166 0.00173 0.01017
O10 -0.00095 0.00026 -0.00083
O11 0.00030 0.00242 -0.00785
O12 -0.00017 0.00101 0.00167
O13 -0.00116 -0.00087 0.00125
O14 -0.00030 -0.00079 -0.00143
O15 0.00255 -0.09805 -0.06511
O16 0.00332 0.00269 0.00145
O17 -0.00080 -0.00279 -0.00169
O18 -0.00263 -0.00517 0.00426
O19 -0.00135 -0.01065 -0.00615
O20 -0.00025 0.00841 0.00118
O21 -0.23513 0.00308 -0.02542
O22 0.00106 0.00334 -0.00210
O23 0.00067 0.00269 -0.00027
O24 0.01150 -0.00200 -0.00168
O25 0.00037 0.00688 0.00331
O26 0.01882 0.09329 0.08053
P1 0.00083 -0.00026 0.00332
P2 0.00008 0.00180 -0.00377
V1 0.00024 0.00188 0.00149
V2 -0.00047 -0.00518 -0.00175
Se1 0.00285 -0.00229 0.00836
Se2 0.00014 0.00258 0.00013
Se3 0.00016 0.00186 -0.00016
Se4 0.00791 0.00036 -0.00275
Yb1 0.00131 0.00156 0.00049
Yb2 -0.00575 0.00078 -0.00086

O21 moved by -0.01500 0.00001 0.00003
N1 -0.00282 0.00139 0.00089
N2 -0.19391 -0.00919 -0.01455
O1 -0.00041 -0.00071 -0.00076
O2 0.00643 -0.00458 -0.00281
O3 0.00017 0.00101 -0.00028
O4 0.00016 -0.00066 0.00073
O5 0.00008 -0.00041 -0.00021
O6 -0.00111 -0.00158 0.00042
O7 0.00001 -0.00193 -0.00310
O8 -0.00186 0.00161 -0.00004
O9 -0.00158 0.00169 0.00981
O10 -0.00036 0.00045 -0.00002
O11 0.00144 0.00211 -0.00733
O12 0.00022 0.00126 0.00154
O13 -0.00136 -0.00118 0.00120
O14 0.00017 -0.00038 -0.00085
O15 0.00161 0.09525 0.06445
O16 0.00352 0.00294 0.00124
O17 0.00024 -0.00403 -0.00154
O18 -0.00656 0.00389 -0.00335
O19 -0.00216 -0.00658 -0.00395
O20 -0.00266 -0.00017 0.00368
O21 0.23413 0.00362 0.02943
O22 -0.00062 0.00340 0.00616
O23 0.00055 0.00296 -0.00041
O24 -0.01244 -0.00143 -0.00491
O25 -0.00007 0.00759 0.00309
O26 -0.02482 -0.09192 -0.07863
P1 0.00195 -0.00314 0.00100
P2 -0.00049 0.00148 -0.00354
V1 -0.00010 0.00094 0.00213
V2 -0.00075 -0.00536 -0.00171
Se1 -0.00031 -0.00035 0.00717
Se2 -0.00091 0.00329 0.00058
Se3 -0.00079 0.00178 -0.00036
Se4 0.00190 0.00232 -0.00439
Yb1 0.00058 0.00195 0.00123
Yb2 0.00291 -0.00732 -0.00201

O21 moved by -0.00190 0.01488 0.00000
N1 -0.00265 -0.00152 0.00015
N2 -0.01644 0.35744 0.18189
O1 0.00014 -0.00119 -0.00026
O2 0.00584 -0.00373 -0.00223
O3 0.00090 -0.00131 -0.00084
O4 0.00119 -0.00323 0.00084
O5 0.00064 -0.00243 0.00079
O6 -0.00133 -0.00627 0.00423
O7 -0.00061 -0.00260 -0.00305
O8 -0.00187 0.00325 0.00095
O9 -0.00169 0.00326 0.01333
O10 -0.00042 -0.00131 -0.00103
O11 0.00167 0.00505 -0.00786
O12 -0.00018 -0.00043 0.00253
O13 -0.00091 -0.00017 0.00142
O14 0.00243 0.00347 -0.00199
O15 -0.06361 0.08449 0.07836
O16 0.00530 0.00576 0.00036
O17 -0.00324 0.00272 -0.00137
O18 -0.00866 0.01253 -0.01551
O19 -0.00603 0.00214 0.00175
O20 0.00351 0.02574 -0.00455
O21 0.02767 -0.51783 -0.30199
O22 0.00479 -0.00322 -0.00821
O23 -0.00110 0.00605 -0.00162
O24 -0.00180 -0.00535 -0.00370
O25 -0.00090 0.01287 0.00236
O26 0.05732 0.02382 0.05282
P1 0.00105 0.01088 0.00525
P2 -0.00232 -0.00828 -0.00777
V1 -0.00020 0.00398 0.00038
V2 0.00068 -0.01637 0.00146
Se1 0.00024 -0.01332 0.00978
Se2 0.00034 0.00360 -0.00480
Se3 -0.00079 0.00600 0.00148
Se4 0.00144 -0.00658 0.00423
Yb1 0.00082 -0.00007 -0.00548
Yb2 -0.00120 0.02214 0.00790

O21 moved by 0.00190 -0.01488 0.00000
N1 -0.00291 0.00339 0.00152
N2 0.01929 -0.33306 -0.15983
O1 -0.00084 -0.00034 -0.00108
O2 0.00674 -0.00525 -0.00335
O3 0.00050 0.00268 0.00011
O4 0.00079 0.00174 0.00057
O5 -0.00038 0.00091 -0.00079
O6 -0.00069 0.00252 -0.00411
O7 0.00034 -0.00147 -0.00290
O8 -0.00182 0.00048 -0.00078
O9 -0.00157 0.00021 0.00676
O10 -0.00088 0.00197 0.00021
O11 0.00010 -0.00048 -0.00738
O12 0.00021 0.00263 0.00074
O13 -0.00165 -0.00182 0.00105
O14 -0.00250 -0.00456 -0.00032
O15 0.06490 -0.08572 -0.07592
O16 0.00159 -0.00003 0.00231
O17 0.00261 -0.00940 -0.00187
O18 -0.00031 -0.01393 0.01661
O19 0.00264 -0.01929 -0.01184
O20 -0.00669 -0.01762 0.00934
O21 -0.02961 0.49117 0.27611
O22 -0.00426 0.00979 0.01202
O23 0.00228 -0.00033 0.00091
O24 0.00103 0.00176 -0.00245
O25 0.00118 0.00173 0.00401
O26 -0.06192 -0.02446 -0.05102
P1 0.00173 -0.01398 -0.00095
P2 0.00193 0.01133 0.00027
V1 0.00033 -0.00106 0.00313
V2 -0.00188 0.00555 -0.00483
Se1 0.00227 0.01043 0.00580
Se2 -0.00111 0.00219 0.00528
Se3 0.00015 -0.00214 -0.00198
Se4 0.00851 0.00909 -0.01097
Yb1 0.00111 0.00349 0.00702
Yb2 -0.00120 -0.02812 -0.01143

O21 moved by -0.00197 -0.00479 0.01408
N1 -0.00262 -0.00019 0.00049
N2 -0.01375 0.04253 0.16944
O1 0.00149 -0.00206 0.00168
O2 0.00609 -0.00410 -0.00237
O3 -0.00144 0.00062 0.00302
O4 0.00109 -0.00526 0.00626
O5 0.00071 -0.00250 0.00072
O6 -0.00088 -0.00164 0.00150
O7 -0.00192 -0.00341 -0.00123
O8 -0.00190 0.00263 0.00045
O9 -0.00142 0.00232 0.00990
O10 0.00106 -0.00001 0.00239
O11 0.00076 0.00225 -0.00566
O12 -0.00053 -0.00168 0.00409
O13 -0.00115 -0.00062 0.00167
O14 0.00068 0.00018 -0.00131
O15 -0.01432 0.04440 -0.01503
O16 0.00470 0.00415 -0.00010
O17 -0.00138 -0.00241 -0.00214
O18 -0.00046 -0.01014 0.00950
O19 -0.00367 -0.00394 -0.00505
O20 -0.00438 -0.00286 0.00187
O21 0.00387 -0.11100 -0.18125
O22 -0.00246 0.00512 0.01050
O23 -0.00072 0.00433 -0.00177
O24 -0.00114 -0.00239 0.00471
O25 0.00026 0.00797 0.00214
O26 0.02642 0.03989 -0.01459
P1 0.00173 -0.00202 -0.00463
P2 -0.00134 -0.00255 -0.00326
V1 -0.00145 0.00417 -0.00402
V2 0.00014 -0.00630 0.00287
Se1 0.00130 -0.00422 0.00580
Se2 0.00091 0.00055 -0.00921
Se3 -0.00009 0.01079 -0.00154
Se4 0.00717 0.00241 -0.00339
Yb1 0.00075 0.00219 -0.00181
Yb2 -0.00208 -0.00719 0.01938

O21 moved by 0.00197 0.00479 -0.01408
N1 -0.00297 0.00213 0.00121
N2 0.01534 -0.04805 -0.17378
O1 -0.00226 0.00058 -0.00314
O2 0.00653 -0.00489 -0.00321
O3 0.00287 0.00080 -0.00380
O4 0.00088 0.00387 -0.00512
O5 -0.00047 0.00106 -0.00077
O6 -0.00115 -0.00203 -0.00154
O7 0.00172 -0.00062 -0.00478
O8 -0.00180 0.00106 -0.00031
O9 -0.00183 0.00112 0.01013
O10 -0.00239 0.00071 -0.00327
O11 0.00100 0.00226 -0.00955
O12 0.00057 0.00394 -0.00089
O13 -0.00140 -0.00140 0.00079
O14 -0.00081 -0.00134 -0.00097
O15 0.01798 -0.04844 0.01278
O16 0.00216 0.00152 0.00279
O17 0.00082 -0.00437 -0.00109
O18 -0.00846 0.00865 -0.00847
O19 0.00019 -0.01324 -0.00499
O20 0.00140 0.01118 0.00292
O21 -0.00555 0.11659 0.18910
O22 0.00275 0.00153 -0.00623
O23 0.00194 0.00134 0.00108
O24 0.00033 -0.00117 -0.01115
O25 0.00003 0.00659 0.00427
O26 -0.03211 -0.04021 0.01400
P1 0.00103 -0.00138 0.00903
P2 0.00096 0.00573 -0.00413
V1 0.00163 -0.00134 0.00771
V2 -0.00136 -0.00439 -0.00634
Se1 0.00123 0.00156 0.00973
Se2 -0.00166 0.00536 0.00991
Se3 -0.00057 -0.00715 0.00118
Se4 0.00269 0.00015 -0.00350
Yb1 0.00117 0.00129 0.00351
Yb2 -0.00042 0.00099 -0.02311

O22 moved by 0.01500 -0.00001 -0.00003
N1 -0.00199 0.00208 0.00094
N2 0.00453 -0.00629 -0.00655
O1 -0.00205 -0.00073 -0.00349
O2 0.00604 -0.00496 -0.00280
O3 0.04195 -0.00613 -0.06149
O4 0.00079 0.00011 0.00072
O5 0.00125 -0.00314 -0.00059
O6 -0.01405 -0.01204 -0.00870
O7 0.00300 -0.00074 -0.00604
O8 -0.00188 0.00115 0.00014
O9 -0.00098 0.00169 0.00726
O10 0.00569 0.00224 0.03414
O11 0.00013 0.00050 -0.00305
O12 0.00083 0.00324 0.00098
O13 -0.00186 -0.00176 0.00161
O14 -0.00059 -0.00149 -0.00150
O15 -0.00028 -0.00342 0.00114
O16 0.00472 0.00408 -0.00111
O17 0.00151 -0.01078 -0.00726
O18 0.03722 -0.00062 -0.01170
O19 -0.00064 -0.00492 -0.00529
O20 -0.00661 0.00882 -0.00122
O21 0.00020 0.00838 0.00176
O22 -0.13255 0.05291 0.04778
O23 -0.00106 0.00395 -0.00241
O24 -0.00068 -0.00237 -0.00305
O25 0.00036 0.00505 0.00224
O26 -0.00320 -0.00033 -0.00003
P1 0.06234 -0.02363 -0.01755
P2 -0.00122 -0.00074 0.00055
V1 -0.02041 -0.00053 0.01577
V2 0.00316 -0.00289 0.00549
Se1 -0.00036 0.00257 0.00338
Se2 -0.00062 0.00136 0.00078
Se3 -0.00004 0.00077 0.00099
Se4 0.01675 -0.00571 0.01589
Yb1 0.00157 0.00790 0.00026
Yb2 -0.00096 -0.01358 0.00202

O22 moved by -0.01500 0.00001 0.00003
N1 -0.00361 -0.00013 0.00076
N2 -0.00295 -0.00110 0.00289
O1 0.00132 -0.00077 0.00208
O2 0.00662 -0.00403 -0.00278
O3 -0.04103 0.00752 0.06179
O4 0.00114 -0.00155 0.00063
O5 -0.00101 0.00171 0.00050
O6 0.01217 0.00795 0.00836
O7 -0.00325 -0.00332 0.00008
O8 -0.00183 0.00252 0.00000
O9 -0.00226 0.00174 0.01271
O10 -0.00735 -0.00165 -0.03509
O11 0.00161 0.00404 -0.01209
O12 -0.00079 -0.00096 0.00221
O13 -0.00067 -0.00028 0.00085
O14 0.00048 0.00035 -0.00078
O15 0.00371 -0.00087 -0.00250
O16 0.00214 0.00160 0.00377
O17 -0.00209 0.00398 0.00403
O18 -0.04581 -0.00126 0.01201
O19 -0.00287 -0.01231 -0.00483
O20 0.00360 -0.00041 0.00587
O21 -0.00150 -0.00102 0.00391
O22 0.13227 -0.04394 -0.04142
O23 0.00225 0.00172 0.00170
O24 -0.00029 -0.00117 -0.00339
O25 -0.00007 0.00950 0.00414
O26 -0.00266 -0.00013 0.00016
P1 -0.05889 0.01976 0.01994
P2 0.00084 0.00393 -0.00783
V1 0.02069 0.00338 -0.01204
V2 -0.00438 -0.00781 -0.00890
Se1 0.00290 -0.00532 0.01212
Se2 -0.00012 0.00450 -0.00004
Se3 -0.00060 0.00294 -0.00140
Se4 -0.00670 0.00778 -0.02308
Yb1 0.00040 -0.00429 0.00143
Yb2 -0.00142 0.00743 -0.00577

O22 moved by -0.00190 0.01488 0.00000
N1 -0.00542 -0.00431 0.00014
N2 -0.00934 0.01186 0.00251
O1 0.00287 -0.00146 0.00418
O2 0.00663 -0.00188 -0.00216
O3 -0.01648 -0.01076 0.02572
O4 0.00159 -0.00247 0.00098
O5 0.00075 -0.00108 0.00216
O6 0.00369 0.05749 0.05758
O7 -0.00224 -0.00285 0.00210
O8 -0.00186 0.00586 0.00069
O9 -0.00345 0.00220 0.01954
O10 -0.00221 -0.01005 -0.00634
O11 0.00326 0.00813 -0.02041
O12 -0.00036 -0.00437 0.00405
O13 0.00068 0.00180 0.00048
O14 0.00225 0.00273 -0.00111
O15 0.01366 0.00415 -0.01403
O16 0.00011 0.00143 0.00768
O17 -0.00574 0.01440 0.01037
O18 -0.02618 -0.01628 0.01279
O19 -0.00230 -0.01229 -0.00168
O20 0.00179 0.01697 0.02808
O21 -0.00082 -0.00347 0.00269
O22 0.06323 -0.21031 -0.14412
O23 0.00407 0.00113 0.00430
O24 0.00018 -0.00336 0.00114
O25 -0.00090 0.01420 0.00502
O26 -0.00218 -0.00273 -0.00134
P1 -0.02611 0.11235 0.07422
P2 0.00269 0.00499 -0.01619
V1 0.00270 0.00234 -0.01596
V2 -0.00834 -0.01810 -0.01642
Se1 0.00404 -0.01306 0.01970
Se2 -0.00079 0.00602 -0.00373
Se3 -0.00028 0.00389 -0.00425
Se4 0.00305 0.04244 -0.03054
Yb1 -0.00580 -0.02011 -0.00473
Yb2 0.00353 0.02458 -0.00313

O22 moved by 0.00190 -0.01488 0.00000
N1 -0.00016 0.00627 0.00156
N2 0.01087 -0.01907 -0.00621
O1 -0.00365 -0.00003 -0.00566
O2 0.00600 -0.00710 -0.00340
O3 0.01850 0.01190 -0.02724
O4 0.00033 0.00106 0.00039
O5 -0.00048 -0.00049 -0.00222
O6 -0.00563 -0.05992 -0.05629
O7 0.00205 -0.00117 -0.00823
O8 -0.00184 -0.00219 -0.00053
O9 0.00022 0.00124 0.00040
O10 0.00066 0.01076 0.00501
O11 -0.00153 -0.00364 0.00534
O12 0.00040 0.00671 -0.00086
O13 -0.00322 -0.00384 0.00199
O14 -0.00236 -0.00387 -0.00119
O15 -0.01010 -0.00814 0.01235
O16 0.00680 0.00428 -0.00509
O17 0.00532 -0.02158 -0.01391
O18 0.01789 0.01584 -0.01231
O19 -0.00118 -0.00479 -0.00839
O20 -0.00473 -0.00907 -0.02417
O21 -0.00054 0.01070 0.00306
O22 -0.06571 0.21994 0.14425
O23 -0.00293 0.00458 -0.00507
O24 -0.00115 -0.00019 -0.00755
O25 0.00120 0.00024 0.00132
O26 -0.00361 0.00223 0.00154
P1 0.02842 -0.11563 -0.06469
P2 -0.00311 -0.00192 0.00895
V1 -0.00246 0.00058 0.02006
V2 0.00724 0.00754 0.01323
Se1 -0.00157 0.01042 -0.00431
Se2 0.00005 -0.00026 0.00444
Se3 -0.00038 -0.00021 0.00390
Se4 0.00855 -0.04395 0.02343
Yb1 0.00770 0.02378 0.00633
Yb2 -0.00582 -0.03099 -0.00021

O22 moved by -0.00197 -0.00479 0.01408
N1 -0.00321 -0.00052 0.00046
N2 0.00671 -0.00419 0.00828
O1 0.00728 -0.00402 0.00892
O2 0.00615 -0.00391 -0.00254
O3 -0.03806 0.01510 0.04493
O4 0.00315 -0.00625 0.00158
O5 -0.00133 0.00647 0.00105
O6 0.00052 0.01218 -0.00184
O7 -0.00503 -0.00459 0.00931
O8 -0.00189 0.00330 -0.00019
O9 -0.00304 0.00374 0.01789
O10 0.03237 0.01097 0.06649
O11 0.00207 0.00400 -0.01398
O12 -0.00064 -0.00954 0.00783
O13 -0.00053 -0.00014 0.00129
O14 0.00100 0.00122 -0.00200
O15 -0.00494 -0.01006 0.00634
O16 0.00236 0.00457 0.00474
O17 -0.00062 -0.00035 -0.00233
O18 -0.01666 0.01072 -0.00366
O19 0.00066 -0.00081 0.00439
O20 -0.00537 0.04231 0.02556
O21 -0.00455 -0.00483 0.00740
O22 0.04524 -0.07361 -0.44893
O23 0.00165 0.00460 0.00204
O24 0.00087 -0.00585 0.01248
O25 -0.00153 0.01238 0.00475
O26 -0.00465 -0.00065 -0.00311
P1 -0.03502 0.06700 0.29803
P2 0.00031 -0.00443 -0.01457
V1 -0.01625 -0.00137 -0.03546
V2 0.00044 -0.01946 -0.00688
Se1 0.00039 -0.00197 0.01239
Se2 -0.00270 0.00900 -0.01442
Se3 0.00185 0.01106 -0.00868
Se4 0.03203 -0.05217 0.01842
Yb1 0.00085 -0.00895 0.00164
Yb2 0.00012 -0.00095 -0.00763

O22 moved by 0.00197 0.00479 -0.01408
N1 -0.00242 0.00242 0.00123
N2 -0.00514 -0.00304 -0.01223
O1 -0.00788 0.00248 -0.01019
O2 0.00651 -0.00506 -0.00304
O3 0.03834 -0.01329 -0.04469
O4 -0.00119 0.00474 -0.00022
O5 0.00154 -0.00777 -0.00112
O6 -0.00242 -0.01576 0.00174
O7 0.00473 0.00052 -0.01513
O8 -0.00181 0.00042 0.00034
O9 -0.00023 -0.00030 0.00220
O10 -0.03267 -0.01004 -0.06530
O11 -0.00029 0.00061 -0.00133
O12 0.00068 0.01168 -0.00457
O13 -0.00197 -0.00187 0.00115
O14 -0.00109 -0.00232 -0.00026
O15 0.00852 0.00607 -0.00792
O16 0.00446 0.00109 -0.00199
O17 -0.00005 -0.00611 -0.00069
O18 0.00752 -0.01205 0.00469
O19 -0.00417 -0.01647 -0.01443
O20 0.00243 -0.03443 -0.02106
O21 0.00339 0.01231 -0.00190
O22 -0.04062 0.06714 0.43343
O23 -0.00039 0.00105 -0.00267
O24 -0.00180 0.00229 -0.01879
O25 0.00182 0.00224 0.00167
O26 -0.00115 0.00015 0.00335
P1 0.03412 -0.05827 -0.27382
P2 -0.00065 0.00762 0.00708
V1 0.01620 0.00417 0.03865
V2 -0.00180 0.00869 0.00320
Se1 0.00220 -0.00090 0.00327
Se2 0.00194 -0.00307 0.01503
Se3 -0.00248 -0.00726 0.00818
Se4 -0.02190 0.05503 -0.02655
Yb1 0.00107 0.01227 0.00007
Yb2 -0.00332 -0.00494 0.00261

O23 moved by 0.01500 -0.00001 -0.00003
N1 -0.00282 0.00050 0.00028
N2 0.00051 -0.00076 0.00039
O1 0.00019 -0.00035 -0.00109
O2 0.00590 -0.00451 -0.00219
O3 -0.00043 0.00088 0.00133
O4 0.00164 -0.00245 -0.00017
O5 -0.00050 0.00113 0.00052
O6 -0.00069 -0.00040 0.00192
O7 -0.00144 -0.00109 -0.00342
O8 -0.00148 0.00183 0.00146
O9 0.00393 -0.01562 0.04258
O10 0.00018 0.00057 0.00097
O11 -0.00106 -0.00229 0.00246
O12 -0.00026 -0.00037 0.00230
O13 -0.00093 -0.00139 0.00248
O14 -0.00113 -0.00485 0.00929
O15 0.00241 -0.00393 -0.00120
O16 0.14147 0.01142 -0.02743
O17 0.03002 0.00237 0.01340
O18 -0.00222 0.00243 -0.00126
O19 -0.00117 -0.03859 -0.00589
O20 -0.00112 0.00978 0.00292
O21 -0.00061 0.00191 0.00084
O22 -0.00143 0.00667 0.00394
O23 -0.35539 0.18866 -0.18021
O24 -0.00122 -0.00446 -0.00418
O25 0.01864 -0.01603 0.00548
O26 -0.00293 -0.00170 -0.00045
P1 0.00193 -0.00288 -0.00248
P2 0.08487 -0.08427 0.05945
V1 -0.00012 0.00028 0.00005
V2 0.07126 -0.05652 0.08365
Se1 0.00312 0.01045 0.00686
Se2 -0.00050 0.00773 -0.00118
Se3 -0.00147 0.00071 0.00251
Se4 0.00641 -0.00831 -0.00636
Yb1 0.00392 0.00187 -0.01704
Yb2 0.00252 0.00157 0.00949

O23 moved by -0.01500 0.00001 0.00003
N1 -0.00277 0.00143 0.00140
N2 0.00090 -0.00652 -0.00387
O1 -0.00092 -0.00116 -0.00032
O2 0.00674 -0.00445 -0.00336
O3 0.00182 0.00052 -0.00205
O4 0.00033 0.00096 0.00150
O5 0.00075 -0.00256 -0.00054
O6 -0.00134 -0.00332 -0.00187
O7 0.00118 -0.00282 -0.00253
O8 -0.00222 0.00186 -0.00127
O9 -0.00666 0.01906 -0.02214
O10 -0.00147 0.00012 -0.00179
O11 0.00278 0.00673 -0.01739
O12 0.00029 0.00257 0.00095
O13 -0.00160 -0.00064 0.00000
O14 0.00068 0.00380 -0.01176
O15 0.00112 -0.00038 -0.00025
O16 -0.13592 -0.00489 0.02952
O17 -0.02988 -0.00891 -0.01593
O18 -0.00687 -0.00354 0.00196
O19 -0.00173 0.02068 -0.00427
O20 -0.00189 -0.00116 0.00177
O21 -0.00072 0.00531 0.00482
O22 0.00186 0.00004 -0.00002
O23 0.35351 -0.19179 0.18036
O24 0.00024 0.00084 -0.00220
O25 -0.01775 0.02948 0.00079
O26 -0.00287 0.00115 0.00062
P1 0.00086 -0.00036 0.00671
P2 -0.09226 0.09861 -0.07446
V1 0.00031 0.00254 0.00347
V2 -0.06294 0.04380 -0.08048
Se1 -0.00081 -0.01296 0.00867
Se2 -0.00025 -0.00175 0.00178
Se3 0.00069 0.00301 -0.00283
Se4 0.00353 0.01059 -0.00066
Yb1 -0.00198 0.00166 0.01829
Yb2 -0.00472 -0.00750 -0.01265

O23 moved by -0.00190 0.01488 0.00000
N1 -0.00281 0.00159 0.00160
N2 0.00077 -0.00866 -0.00505
O1 0.00047 -0.00017 0.00117
O2 0.00671 -0.00454 -0.00354
O3 0.00065 0.00087 0.00000
O4 -0.00132 0.00446 0.00253
O5 0.00066 -0.00262 0.00026
O6 -0.00121 -0.00279 -0.00086
O7 -0.00133 0.00427 0.00197
O8 -0.00236 0.00169 -0.00147
O9 -0.01542 0.00676 -0.02594
O10 -0.00049 0.00044 0.00004
O11 0.00252 0.00608 -0.01947
O12 0.00051 0.00595 0.00028
O13 -0.00160 -0.00091 0.00000
O14 -0.00253 0.00111 -0.01426
O15 0.00066 0.00108 0.00024
O16 -0.03823 -0.01702 0.01607
O17 -0.01448 -0.01230 -0.01817
O18 -0.00659 -0.00347 0.00356
O19 -0.02764 0.06430 -0.00757
O20 0.00329 0.00035 0.00832
O21 -0.00080 0.00705 0.00577
O22 0.00156 0.00130 0.00318
O23 0.24271 -0.34247 0.17549
O24 0.00034 0.00323 -0.00526
O25 -0.01937 0.01095 -0.00686
O26 -0.00268 0.00215 0.00116
P1 0.00139 -0.00080 0.00240
P2 -0.12287 0.24196 -0.11557
V1 0.00102 -0.00020 -0.00304
V2 0.00897 0.05679 -0.00948
Se1 -0.00084 -0.01227 0.01624
Se2 0.00109 -0.00653 0.00699
Se3 -0.00253 -0.00682 -0.00468
Se4 0.00251 0.01251 -0.00450
Yb1 -0.00258 0.00190 0.01832
Yb2 -0.00813 -0.01521 -0.01987

O23 moved by 0.00190 -0.01488 0.00000
N1 -0.00281 0.00036 0.00010
N2 0.00065 0.00122 0.00147
O1 -0.00119 -0.00133 -0.00254
O2 0.00596 -0.00444 -0.00203
O3 0.00077 0.00054 -0.00076
O4 0.00324 -0.00587 -0.00116
O5 -0.00040 0.00118 -0.00032
O6 -0.00082 -0.00094 0.00086
O7 0.00117 -0.00842 -0.00804
O8 -0.00135 0.00200 0.00161
O9 0.01198 -0.00347 0.04545
O10 -0.00081 0.00025 -0.00089
O11 -0.00075 -0.00152 0.00429
O12 -0.00046 -0.00367 0.00293
O13 -0.00092 -0.00113 0.00245
O14 0.00240 -0.00208 0.01187
O15 0.00282 -0.00529 -0.00166
O16 0.04426 0.02222 -0.01320
O17 0.01411 0.00549 0.01506
O18 -0.00256 0.00226 -0.00279
O19 0.02324 -0.07845 -0.00257
O20 -0.00620 0.00811 -0.00357
O21 -0.00053 0.00027 -0.00002
O22 -0.00108 0.00531 0.00070
O23 -0.22501 0.33098 -0.16325
O24 -0.00127 -0.00673 -0.00112
O25 0.02022 0.00361 0.01358
O26 -0.00311 -0.00263 -0.00096
P1 0.00138 -0.00243 0.00195
P2 0.10716 -0.22371 0.09595
V1 -0.00088 0.00299 0.00662
V2 -0.01001 -0.06765 0.00554
Se1 0.00327 0.00945 -0.00063
Se2 -0.00184 0.01228 -0.00623
Se3 0.00186 0.01047 0.00424
Se4 0.00739 -0.00986 -0.00242
Yb1 0.00445 0.00158 -0.01664
Yb2 0.00571 0.00898 0.01615

O23 moved by -0.00197 -0.00479 0.01408
N1 -0.00307 0.00131 0.00026
N2 0.00067 -0.00032 0.00062
O1 -0.00053 -0.00018 -0.00205
O2 0.00591 -0.00475 -0.00207
O3 -0.00078 0.00110 0.00178
O4 0.00216 -0.00264 -0.00064
O5 -0.00114 0.00354 0.00052
O6 -0.00050 0.00062 0.00269
O7 -0.00007 0.00016 -0.00431
O8 -0.00106 0.00111 0.00231
O9 0.02502 -0.03137 0.07357
O10 0.00041 0.00081 0.00135
O11 -0.00160 -0.00211 0.00792
O12 -0.00011 0.00023 0.00195
O13 -0.00079 -0.00187 0.00302
O14 0.00677 -0.01111 0.02696
O15 0.00230 -0.00439 -0.00126
O16 0.01764 0.01028 -0.02247
O17 0.00076 0.00180 0.01535
O18 -0.00222 0.00244 -0.00123
O19 0.00905 -0.03397 -0.02047
O20 -0.00086 0.01042 0.00268
O21 -0.00057 0.00165 0.00044
O22 -0.00183 0.00758 0.00469
O23 -0.17980 0.21267 -0.24510
O24 -0.00119 -0.00394 -0.00496
O25 0.01052 -0.00357 0.00175
O26 -0.00303 -0.00201 -0.00045
P1 0.00210 -0.00389 -0.00392
P2 0.06383 -0.12808 0.12981
V1 0.00077 -0.00278 0.00009
V2 0.02951 -0.03283 0.05288
Se1 0.00897 0.01058 -0.00186
Se2 -0.00064 0.00806 0.00002
Se3 -0.00153 0.00315 0.00521
Se4 0.00627 -0.00985 -0.00717
Yb1 0.00611 0.00173 -0.02762
Yb2 0.00258 0.00040 0.00969

O23 moved by 0.00197 0.00479 -0.01408
N1 -0.00254 0.00061 0.00140
N2 0.00076 -0.00703 -0.00414
O1 -0.00019 -0.00132 0.00068
O2 0.00673 -0.00421 -0.00348
O3 0.00219 0.00029 -0.00252
O4 -0.00021 0.00118 0.00200
O5 0.00142 -0.00505 -0.00055
O6 -0.00154 -0.00439 -0.00269
O7 -0.00019 -0.00419 -0.00164
O8 -0.00264 0.00261 -0.00215
O9 -0.02921 0.03592 -0.05566
O10 -0.00171 -0.00013 -0.00220
O11 0.00334 0.00665 -0.02303
O12 0.00014 0.00196 0.00131
O13 -0.00173 -0.00015 -0.00056
O14 -0.00665 0.00977 -0.02836
O15 0.00120 0.00011 -0.00018
O16 -0.01053 -0.00477 0.02542
O17 -0.00165 -0.00843 -0.01820
O18 -0.00688 -0.00361 0.00195
O19 -0.01259 0.01653 0.01071
O20 -0.00209 -0.00189 0.00200
O21 -0.00076 0.00561 0.00526
O22 0.00229 -0.00094 -0.00084
O23 0.18777 -0.21565 0.24757
O24 0.00023 0.00034 -0.00138
O25 -0.01009 0.01794 0.00455
O26 -0.00277 0.00149 0.00063
P1 0.00068 0.00071 0.00825
P2 -0.07227 0.13947 -0.14013
V1 -0.00064 0.00568 0.00345
V2 -0.02877 0.02216 -0.05644
Se1 -0.00635 -0.01345 0.01753
Se2 -0.00011 -0.00215 0.00055
Se3 0.00087 0.00058 -0.00562
Se4 0.00360 0.01235 0.00025
Yb1 -0.00426 0.00182 0.02926
Yb2 -0.00484 -0.00640 -0.01302

O24 moved by 0.01500 -0.00001 -0.00003
N1 -0.00352 -0.00050 0.00123
N2 -0.00394 -0.00280 -0.00155
O1 0.00034 -0.00111 -0.00059
O2 0.00609 -0.00407 -0.00258
O3 -0.00010 0.00029 0.00115
O4 0.02673 -0.00278 0.01356
O5 0.00051 -0.00257 0.00076
O6 -0.00109 -0.00148 0.00086
O7 0.00212 -0.00647 -0.00421
O8 -0.00188 0.00310 0.00026
O9 -0.00139 0.00216 0.00858
O10 -0.00077 0.00057 0.00031
O11 0.00073 0.00216 -0.00630
O12 -0.00785 -0.01097 -0.00231
O13 -0.00033 -0.00013 0.00201
O14 -0.00022 -0.00070 -0.00100
O15 0.00539 -0.00326 0.00205
O16 0.00369 0.00254 0.00080
O17 -0.00018 -0.00385 -0.00166
O18 -0.00743 -0.00297 0.00284
O19 -0.00374 -0.00549 -0.00615
O20 -0.00124 0.00345 0.00300
O21 0.01134 0.00353 0.00407
O22 0.00008 0.00405 0.00362
O23 -0.00013 0.00357 -0.00096
O24 -0.10844 -0.05077 -0.12299
O25 0.00026 0.00766 0.00306
O26 0.00027 0.00216 -0.00088
P1 0.00212 -0.00155 -0.00103
P2 -0.00100 0.00226 -0.00212
V1 -0.00045 0.00444 -0.00067
V2 0.00012 -0.00514 -0.00092
Se1 0.00126 -0.00155 0.00678
Se2 0.07983 0.05318 0.10352
Se3 -0.01125 0.00885 0.00898
Se4 0.00562 0.00162 -0.00398
Yb1 0.00077 0.00102 -0.00032
Yb2 0.00773 0.00159 -0.00722

O24 moved by -0.01500 0.00001 0.00003
N1 -0.00206 0.00238 0.00046
N2 0.00531 -0.00464 -0.00198
O1 -0.00113 -0.00040 -0.00087
O2 0.00647 -0.00493 -0.00304
O3 0.00154 0.00110 -0.00193
O4 -0.02509 0.00120 -0.01305
O5 -0.00026 0.00111 -0.00076
O6 -0.00090 -0.00219 -0.00077
O7 -0.00222 0.00249 -0.00190
O8 -0.00182 0.00063 -0.00010
O9 -0.00189 0.00133 0.01149
O10 -0.00054 0.00010 -0.00117
O11 0.00104 0.00236 -0.00896
O12 0.00783 0.01319 0.00561
O13 -0.00222 -0.00182 0.00050
O14 0.00012 -0.00042 -0.00129
O15 -0.00182 -0.00096 -0.00348
O16 0.00320 0.00317 0.00188
O17 -0.00042 -0.00286 -0.00157
O18 -0.00163 0.00172 -0.00195
O19 0.00031 -0.01152 -0.00388
O20 -0.00178 0.00502 0.00178
O21 -0.01262 0.00356 0.00203
O22 0.00039 0.00262 0.00027
O23 0.00133 0.00212 0.00027
O24 0.10679 0.04743 0.11985
O25 0.00002 0.00693 0.00333
O26 -0.00599 -0.00258 0.00106
P1 0.00065 -0.00176 0.00539
P2 0.00065 0.00086 -0.00539
V1 0.00059 -0.00136 0.00437
V2 -0.00133 -0.00561 -0.00249
Se1 0.00126 -0.00118 0.00875
Se2 -0.07959 -0.04776 -0.10514
Se3 0.01055 -0.00530 -0.00933
Se4 0.00427 0.00100 -0.00298
Yb1 0.00122 0.00233 0.00192
Yb2 -0.01022 -0.00733 0.00309

O24 moved by -0.00190 0.01488 0.00000
N1 -0.00594 -0.00200 0.00142
N2 0.00207 0.00058 0.00013
O1 -0.00189 -0.00166 -0.00431
O2 0.00691 -0.00433 -0.00264
O3 0.00299 0.00114 -0.00400
O4 -0.00234 -0.02084 -0.01458
O5 0.00008 0.00239 -0.00151
O6 -0.00076 -0.00045 -0.00072
O7 -0.00359 0.00806 -0.01508
O8 -0.00151 0.00435 0.00005
O9 -0.00189 0.00507 0.01269
O10 -0.00258 0.00030 -0.00369
O11 0.00091 0.00267 -0.00703
O12 -0.00795 -0.02105 -0.01916
O13 0.00185 0.00113 0.00365
O14 0.00010 -0.00002 -0.00113
O15 0.00259 -0.00367 -0.00055
O16 0.00720 0.00685 0.00034
O17 -0.00056 -0.00220 -0.00155
O18 -0.00149 0.00111 -0.00195
O19 0.00593 0.01504 -0.00246
O20 -0.00274 0.00573 0.00116
O21 -0.00244 0.00003 0.00081
O22 -0.00034 0.00157 -0.00320
O23 -0.00192 0.00737 -0.00132
O24 -0.03524 -0.13640 -0.04552
O25 -0.00074 0.01267 0.00426
O26 -0.00478 -0.00328 0.00118
P1 -0.00006 -0.00257 0.00889
P2 -0.00245 -0.01273 -0.00970
V1 -0.00198 0.00021 0.01385
V2 0.00035 -0.01268 0.00002
Se1 0.00134 -0.00304 0.00716
Se2 0.04080 0.12183 0.10964
Se3 0.00550 -0.00259 0.00737
Se4 0.00446 0.00196 -0.00188
Yb1 0.00180 -0.00292 -0.00094
Yb2 -0.00170 0.03238 -0.02970

O24 moved by 0.00190 -0.01488 0.00000
N1 0.00034 0.00389 0.00027
N2 -0.00065 -0.00790 -0.00363
O1 0.00117 0.00011 0.00289
O2 0.00572 -0.00463 -0.00292
O3 -0.00158 0.00024 0.00324
O4 0.00433 0.01908 0.01596
O5 0.00022 -0.00389 0.00144
O6 -0.00127 -0.00328 0.00074
O7 0.00323 -0.01182 0.00874
O8 -0.00220 -0.00063 0.00011
O9 -0.00135 -0.00162 0.00727
O10 0.00129 0.00036 0.00285
O11 0.00085 0.00188 -0.00812
O12 0.00826 0.02312 0.02247
O13 -0.00437 -0.00315 -0.00120
O14 -0.00021 -0.00111 -0.00115
O15 0.00093 -0.00060 -0.00088
O16 -0.00039 -0.00120 0.00232
O17 -0.00003 -0.00453 -0.00166
O18 -0.00764 -0.00230 0.00271
O19 -0.00972 -0.03299 -0.00755
O20 -0.00018 0.00277 0.00362
O21 0.00117 0.00726 0.00486
O22 0.00082 0.00507 0.00712
O23 0.00315 -0.00174 0.00062
O24 0.03517 0.13233 0.03809
O25 0.00103 0.00191 0.00213
O26 -0.00103 0.00276 -0.00100
P1 0.00283 -0.00068 -0.00460
P2 0.00208 0.01598 0.00253
V1 0.00202 0.00297 -0.01016
V2 -0.00157 0.00197 -0.00349
Se1 0.00119 0.00029 0.00835
Se2 -0.04228 -0.11442 -0.10991
Se3 -0.00616 0.00656 -0.00750
Se4 0.00539 0.00064 -0.00513
Yb1 0.00009 0.00639 0.00257
Yb2 -0.00065 -0.03906 0.02800

O24 moved by -0.00197 -0.00479 0.01408
N1 -0.00472 -0.00417 0.00056
N2 0.00403 -0.01217 -0.00580
O1 0.00098 -0.00800 -0.00041
O2 0.00640 -0.00273 -0.00229
O3 -0.00679 -0.00250 0.01090
O4 0.02340 -0.02054 -0.00694
O5 0.00365 -0.01173 0.00227
O6 -0.00121 -0.00316 0.00661
O7 0.00104 -0.01094 -0.00230
O8 -0.00181 0.00578 0.00120
O9 -0.00041 -0.00001 -0.00006
O10 0.00749 -0.00302 0.01110
O11 -0.00003 0.00171 -0.00072
O12 0.00046 -0.01976 0.05460
O13 0.00101 0.00151 0.00357
O14 -0.00063 -0.00123 -0.00029
O15 0.00195 0.00383 0.00423
O16 0.00190 -0.00017 -0.00145
O17 0.00058 -0.00649 -0.00166
O18 -0.01496 -0.00889 0.01032
O19 -0.00967 -0.03167 -0.02075
O20 0.00558 -0.00579 0.00653
O21 -0.00059 0.00439 0.01140
O22 0.00068 0.00795 0.02054
O23 0.00059 -0.00082 -0.00258
O24 -0.08181 0.00089 -0.36756
O25 0.00159 0.00529 0.00149
O26 -0.00557 0.00319 0.00707
P1 0.00571 -0.00036 -0.02517
P2 0.00129 0.01558 0.01287
V1 -0.00688 0.03728 -0.01426
V2 -0.00013 0.00071 0.00194
Se1 0.00147 -0.00281 0.00246
Se2 0.06029 0.06329 0.23694
Se3 0.00168 0.02051 0.01911
Se4 0.00593 0.00369 -0.01269
Yb1 -0.00072 0.00354 -0.00392
Yb2 -0.00172 -0.02213 0.04316

O24 moved by 0.00197 0.00479 -0.01408
N1 -0.00088 0.00597 0.00112
N2 -0.00255 0.00473 0.00230
O1 -0.00158 0.00645 -0.00085
O2 0.00620 -0.00623 -0.00325
O3 0.00816 0.00393 -0.01155
O4 -0.02136 0.01886 0.00841
O5 -0.00340 0.01025 -0.00227
O6 -0.00082 -0.00049 -0.00652
O7 -0.00140 0.00684 -0.00351
O8 -0.00189 -0.00198 -0.00103
O9 -0.00283 0.00348 0.02003
O10 -0.00877 0.00372 -0.01185
O11 0.00178 0.00282 -0.01441
O12 -0.00063 0.02197 -0.05323
O13 -0.00350 -0.00346 -0.00104
O14 0.00053 0.00009 -0.00200
O15 0.00163 -0.00797 -0.00556
O16 0.00498 0.00586 0.00407
O17 -0.00116 -0.00032 -0.00160
O18 0.00566 0.00755 -0.00936
O19 0.00614 0.01448 0.01039
O20 -0.00837 0.01399 -0.00175
O21 -0.00072 0.00283 -0.00563
O22 -0.00016 -0.00125 -0.01640
O23 0.00058 0.00651 0.00184
O24 0.08835 0.00608 0.37270
O25 -0.00127 0.00920 0.00486
O26 -0.00033 -0.00360 -0.00674
P1 -0.00290 -0.00292 0.02920
P2 -0.00170 -0.01244 -0.02016
V1 0.00698 -0.03458 0.01744
V2 -0.00106 -0.01130 -0.00522
Se1 0.00105 0.00004 0.01303
Se2 -0.06840 -0.06443 -0.25121
Se3 -0.00234 -0.01643 -0.01960
Se4 0.00391 -0.00099 0.00566
Yb1 0.00263 -0.00015 0.00545
Yb2 -0.00053 0.01288 -0.04178

O25 moved by 0.01500 -0.00001 -0.00003
N1 -0.00275 0.00122 0.00095
N2 -0.00153 -0.00221 -0.00140
O1 -0.00125 -0.00097 -0.00391
O2 0.00626 -0.00459 -0.00281
O3 0.00143 0.00076 -0.00169
O4 0.00352 -0.00424 -0.00237
O5 -0.00031 0.00080 -0.00046
O6 -0.00093 -0.00146 -0.00031
O7 0.00419 0.00033 -0.00069
O8 -0.00181 0.00166 0.00007
O9 -0.00248 0.00139 0.01337
O10 -0.00120 0.00041 -0.00136
O11 0.00117 0.00362 -0.00666
O12 0.00009 0.00089 0.00136
O13 -0.00124 -0.00111 0.00115
O14 0.01236 -0.00538 -0.01425
O15 0.00327 -0.00399 -0.00017
O16 -0.00290 0.01633 0.00316
O17 -0.00286 0.01481 0.00879
O18 -0.00495 -0.00076 0.00017
O19 -0.00135 -0.01403 -0.00501
O20 -0.00180 -0.00117 -0.00338
O21 -0.00045 0.00261 0.00267
O22 0.00046 0.00225 -0.00022
O23 0.01863 -0.01449 0.00710
O24 -0.00036 -0.00267 -0.00192
O25 -0.08788 0.13217 0.02374
O26 -0.00194 -0.00060 -0.00003
P1 0.00095 -0.00218 0.00436
P2 -0.00605 0.00408 -0.00930
V1 0.00202 0.00097 0.00503
V2 0.07269 -0.12491 -0.02394
Se1 -0.00719 -0.00570 0.00571
Se2 -0.00252 0.00482 -0.00049
Se3 -0.00190 0.00042 0.00400
Se4 0.00854 -0.00059 0.00029
Yb1 0.00130 0.00058 -0.00023
Yb2 -0.00120 0.00094 -0.00133

O25 moved by -0.01500 0.00001 0.00003
N1 -0.00286 0.00071 0.00075
N2 0.00298 -0.00514 -0.00214
O1 0.00048 -0.00053 0.00245
O2 0.00638 -0.00438 -0.00276
O3 0.00002 0.00063 0.00088
O4 -0.00151 0.00268 0.00364
O5 0.00057 -0.00224 0.00039
O6 -0.00110 -0.00227 0.00029
O7 -0.00444 -0.00437 -0.00550
O8 -0.00190 0.00203 0.00008
O9 -0.00079 0.00204 0.00672
O10 -0.00014 0.00027 0.00045
O11 0.00058 0.00099 -0.00849
O12 -0.00004 0.00134 0.00186
O13 -0.00127 -0.00092 0.00130
O14 -0.01216 0.00461 0.01206
O15 0.00022 -0.00027 -0.00127
O16 0.00953 -0.01068 -0.00051
O17 0.00222 -0.02126 -0.01179
O18 -0.00421 -0.00045 0.00058
O19 -0.00218 -0.00315 -0.00503
O20 -0.00120 0.00939 0.00786
O21 -0.00088 0.00465 0.00306
O22 0.00003 0.00432 0.00401
O23 -0.01778 0.02073 -0.00798
O24 -0.00059 -0.00091 -0.00441
O25 0.08560 -0.11548 -0.01685
O26 -0.00388 0.00007 0.00021
P1 0.00181 -0.00105 0.00008
P2 0.00585 -0.00086 0.00191
V1 -0.00185 0.00189 -0.00131
V2 -0.07096 0.11147 0.02024
Se1 0.00962 0.00269 0.00982
Se2 0.00171 0.00109 0.00112
Se3 0.00125 0.00326 -0.00434
Se4 0.00145 0.00314 -0.00707
Yb1 0.00059 0.00288 0.00185
Yb2 -0.00114 -0.00692 -0.00220

O25 moved by -0.00190 0.01488 0.00000
N1 -0.00306 0.00070 0.00106
N2 0.00591 -0.01074 -0.00665
O1 0.00281 -0.00119 0.00694
O2 0.00667 -0.00431 -0.00290
O3 -0.00205 0.00094 0.00516
O4 -0.00296 0.00667 0.00579
O5 0.00162 -0.00624 0.00149
O6 -0.00130 -0.00286 0.00113
O7 -0.00070 -0.00271 0.00884
O8 -0.00196 0.00214 -0.00013
O9 0.00250 0.00416 -0.00145
O10 0.00223 0.00045 0.00459
O11 -0.00032 -0.00195 -0.00662
O12 -0.00034 0.00195 0.00296
O13 -0.00134 -0.00085 0.00145
O14 -0.01499 -0.01606 0.01043
O15 -0.00332 0.00451 -0.00203
O16 0.02622 0.02303 -0.01557
O17 0.01559 -0.00810 0.01537
O18 -0.00119 0.00337 0.00028
O19 0.00206 0.00405 -0.00359
O20 0.00184 0.02233 0.01894
O21 -0.00103 0.00932 0.00545
O22 -0.00198 0.01018 0.00960
O23 -0.02460 0.00573 -0.01578
O24 -0.00013 0.00376 -0.00352
O25 0.13947 -0.70605 -0.14300
O26 -0.00447 0.00202 0.00043
P1 0.00273 -0.00061 -0.00827
P2 -0.01213 -0.01731 0.00901
V1 -0.00303 0.00265 -0.01383
V2 -0.14240 0.67113 0.12327
Se1 0.01043 0.02405 0.01762
Se2 0.00283 -0.00318 -0.00067
Se3 0.00250 -0.00235 -0.01402
Se4 -0.00084 -0.00491 -0.01652
Yb1 -0.00045 0.00645 0.00517
Yb2 -0.00078 -0.02013 -0.00043

O25 moved by 0.00190 -0.01488 0.00000
N1 -0.00255 0.00123 0.00064
N2 -0.00453 0.00330 0.00310
O1 -0.00352 -0.00028 -0.00828
O2 0.00600 -0.00465 -0.00268
O3 0.00346 0.00046 -0.00589
O4 0.00490 -0.00814 -0.00446
O5 -0.00136 0.00476 -0.00154
O6 -0.00073 -0.00085 -0.00111
O7 0.00061 -0.00122 -0.01477
O8 -0.00174 0.00156 0.00028
O9 -0.00568 -0.00068 0.02133
O10 -0.00353 0.00024 -0.00542
O11 0.00204 0.00646 -0.00859
O12 0.00039 0.00031 0.00027
O13 -0.00117 -0.00118 0.00100
O14 0.01500 0.01437 -0.01281
O15 0.00685 -0.00885 0.00069
O16 -0.01880 -0.01717 0.01771
O17 -0.01579 0.00077 -0.01847
O18 -0.00787 -0.00455 0.00048
O19 -0.00553 -0.02119 -0.00648
O20 -0.00469 -0.01330 -0.01378
O21 -0.00030 -0.00201 0.00026
O22 0.00243 -0.00348 -0.00562
O23 0.02519 -0.00028 0.01465
O24 -0.00083 -0.00733 -0.00287
O25 -0.12738 0.66883 0.13630
O26 -0.00129 -0.00248 -0.00022
P1 0.00006 -0.00263 0.01253
P2 0.01167 0.02021 -0.01631
V1 0.00315 0.00018 0.01727
V2 0.12899 -0.62915 -0.11325
Se1 -0.00797 -0.02673 -0.00184
Se2 -0.00357 0.00900 0.00133
Se3 -0.00323 0.00594 0.01366
Se4 0.01051 0.00760 0.00934
Yb1 0.00231 -0.00297 -0.00346
Yb2 -0.00150 0.01392 -0.00302

O25 moved by -0.00197 -0.00479 0.01408
N1 -0.00253 0.00062 0.00040
N2 -0.00119 -0.00070 0.00147
O1 -0.00027 0.00044 0.00211
O2 0.00612 -0.00439 -0.00243
O3 0.00013 0.00061 0.00096
O4 0.00007 0.00078 0.00154
O5 0.00028 -0.00113 0.00053
O6 -0.00111 -0.00284 0.00066
O7 0.00218 -0.00064 0.00084
O8 -0.00180 0.00197 0.00065
O9 -0.00276 0.00082 0.01324
O10 0.00006 0.00026 0.00061
O11 0.00018 0.00145 -0.00339
O12 0.00000 0.00139 0.00165
O13 -0.00135 -0.00101 0.00151
O14 -0.01518 0.01678 0.01223
O15 0.00440 -0.00606 0.00001
O16 -0.00360 -0.01974 0.00225
O17 0.00022 0.01381 -0.00224
O18 -0.00510 0.00019 0.00038
O19 -0.00447 -0.01284 -0.00615
O20 -0.00296 -0.00004 -0.00196
O21 -0.00048 0.00120 0.00073
O22 0.00003 0.00289 0.00178
O23 0.00771 -0.00444 -0.00092
O24 -0.00073 -0.00244 -0.00464
O25 -0.00949 0.08023 -0.05129
O26 -0.00231 -0.00148 -0.00029
P1 0.00169 -0.00035 0.00032
P2 0.00860 0.00603 -0.00800
V1 -0.00121 0.00047 -0.00158
V2 0.00861 -0.07623 0.03500
Se1 0.00774 -0.00169 0.00741
Se2 0.00059 0.00305 0.00089
Se3 -0.00063 0.00192 0.00131
Se4 0.00867 -0.00293 -0.00196
Yb1 0.00128 0.00338 -0.00422
Yb2 -0.00140 0.00065 0.00058

O25 moved by 0.00197 0.00479 -0.01408
N1 -0.00309 0.00131 0.00130
N2 0.00258 -0.00665 -0.00495
O1 -0.00045 -0.00199 -0.00369
O2 0.00654 -0.00458 -0.00314
O3 0.00130 0.00079 -0.00177
O4 0.00190 -0.00226 -0.00019
O5 -0.00003 -0.00033 -0.00059
O6 -0.00093 -0.00091 -0.00068
O7 -0.00249 -0.00344 -0.00691
O8 -0.00190 0.00173 -0.00050
O9 -0.00049 0.00261 0.00681
O10 -0.00139 0.00043 -0.00151
O11 0.00157 0.00312 -0.01177
O12 0.00003 0.00084 0.00159
O13 -0.00116 -0.00103 0.00094
O14 0.01481 -0.01752 -0.01420
O15 -0.00082 0.00169 -0.00142
O16 0.01071 0.02604 0.00031
O17 -0.00083 -0.02031 -0.00111
O18 -0.00408 -0.00139 0.00036
O19 0.00104 -0.00436 -0.00388
O20 -0.00003 0.00824 0.00641
O21 -0.00085 0.00603 0.00496
O22 0.00046 0.00366 0.00200
O23 -0.00644 0.01022 0.00045
O24 -0.00022 -0.00114 -0.00169
O25 0.00891 -0.06066 0.05787
O26 -0.00348 0.00094 0.00048
P1 0.00107 -0.00288 0.00413
P2 -0.00918 -0.00281 0.00060
V1 0.00142 0.00240 0.00525
V2 -0.00889 0.05983 -0.03848
Se1 -0.00518 -0.00123 0.00807
Se2 -0.00135 0.00285 -0.00025
Se3 -0.00005 0.00180 -0.00169
Se4 0.00134 0.00551 -0.00483
Yb1 0.00060 0.00010 0.00583
Yb2 -0.00095 -0.00664 -0.00407

O26 moved by 0.01500 -0.00001 -0.00003
N1 -0.00256 -0.00002 0.00060
N2 0.41649 0.07239 0.10346
O1 0.00021 -0.00092 -0.00005
O2 0.00603 -0.00422 -0.00259
O3 0.00090 0.00021 0.00138
O4 0.00072 -0.00184 0.00232
O5 0.00019 -0.00120 0.00045
O6 -0.00047 -0.00129 -0.00096
O7 -0.00113 -0.00257 -0.00199
O8 -0.00189 0.00241 0.00030
O9 -0.00163 0.00183 0.01046
O10 -0.00065 0.00019 -0.00019
O11 0.00020 0.00222 -0.00758
O12 -0.00029 0.00034 0.00194
O13 -0.00112 -0.00070 0.00131
O14 -0.00037 -0.00068 -0.00187
O15 0.16848 -0.00873 0.02624
O16 0.00315 0.00294 0.00132
O17 -0.00093 -0.00315 -0.00202
O18 -0.00797 -0.00419 -0.00089
O19 -0.00432 -0.00942 -0.00662
O20 0.00148 0.00505 0.00195
O21 0.02146 0.06597 0.05795
O22 0.00002 0.00398 0.00029
O23 0.00058 0.00304 -0.00041
O24 0.00260 -0.00327 -0.00615
O25 0.00112 0.00583 0.00345
O26 -0.60254 -0.12144 -0.18491
P1 -0.00064 -0.00118 0.00134
P2 -0.00019 0.00144 -0.00408
V1 0.00050 0.00235 -0.00104
V2 -0.00056 -0.00523 -0.00064
Se1 0.00471 -0.00268 0.00812
Se2 0.00231 0.00285 -0.00133
Se3 0.00085 0.00507 -0.00110
Se4 0.00799 0.00088 -0.00122
Yb1 0.00151 0.00111 0.00015
Yb2 -0.01421 -0.00736 0.00260

O26 moved by -0.01500 0.00001 0.00003
N1 -0.00304 0.00197 0.00110
N2 -0.46679 -0.09565 -0.12900
O1 -0.00093 -0.00058 -0.00133
O2 0.00662 -0.00477 -0.00299
O3 0.00053 0.00121 -0.00216
O4 0.00120 0.00042 -0.00095
O5 0.00007 -0.00025 -0.00051
O6 -0.00151 -0.00242 0.00098
O7 0.00090 -0.00147 -0.00400
O8 -0.00181 0.00128 -0.00015
O9 -0.00161 0.00159 0.00952
O10 -0.00067 0.00051 -0.00068
O11 0.00157 0.00228 -0.00762
O12 0.00034 0.00193 0.00127
O13 -0.00143 -0.00133 0.00114
O14 0.00023 -0.00046 -0.00041
O15 -0.17207 0.00444 -0.02958
O16 0.00369 0.00272 0.00137
O17 0.00043 -0.00371 -0.00120
O18 -0.00115 0.00303 0.00170
O19 0.00076 -0.00786 -0.00354
O20 -0.00433 0.00336 0.00287
O21 -0.02206 -0.05959 -0.05325
O22 0.00057 0.00260 0.00363
O23 0.00064 0.00261 -0.00027
O24 -0.00357 -0.00029 -0.00034
O25 -0.00083 0.00881 0.00294
O26 0.65403 0.13838 0.21035
P1 0.00336 -0.00209 0.00300
P2 -0.00020 0.00180 -0.00326
V1 -0.00035 0.00047 0.00468
V2 -0.00067 -0.00552 -0.00288
Se1 -0.00217 0.00014 0.00742
Se2 -0.00303 0.00299 0.00203
Se3 -0.00151 -0.00139 0.00063
Se4 0.00180 0.00174 -0.00575
Yb1 0.00035 0.00239 0.00158
Yb2 0.01266 0.00071 -0.00634

O26 moved by -0.00190 0.01488 0.00000
N1 -0.00270 -0.00014 0.00049
N2 0.03145 0.19669 0.05686
O1 -0.00051 -0.00095 -0.00131
O2 0.00612 -0.00419 -0.00247
O3 0.00063 0.00021 -0.00098
O4 0.00183 -0.00261 0.00101
O5 0.00040 -0.00176 0.00023
O6 -0.00133 -0.00350 0.00024
O7 -0.00035 -0.00255 -0.00330
O8 -0.00182 0.00244 0.00051
O9 -0.00166 0.00280 0.01135
O10 -0.00071 -0.00015 -0.00081
O11 0.00086 0.00353 -0.00597
O12 -0.00020 0.00002 0.00243
O13 -0.00114 -0.00063 0.00143
O14 0.00194 0.00116 -0.00126
O15 -0.05993 -0.04716 -0.01795
O16 0.00506 0.00524 0.00013
O17 -0.00416 0.00403 -0.00096
O18 -0.00019 0.00631 -0.00237
O19 -0.00005 -0.00279 -0.00124
O20 -0.00495 0.01067 -0.00072
O21 0.08764 0.03150 0.06229
O22 0.00016 0.00076 0.00084
O23 -0.00081 0.00503 -0.00164
O24 0.00143 -0.00431 0.00020
O25 -0.00031 0.00966 0.00258
O26 -0.05274 -0.20993 -0.11288
P1 0.00153 0.00128 0.00308
P2 -0.00103 -0.00572 -0.00526
V1 0.00001 0.00328 0.00243
V2 0.00081 -0.01114 0.00247
Se1 -0.00079 -0.00933 0.00541
Se2 -0.00059 0.00279 -0.00368
Se3 -0.00019 0.00471 0.00244
Se4 0.00321 -0.00356 -0.00153
Yb1 0.00142 0.00239 -0.00274
Yb2 -0.00829 0.01595 0.01066

O26 moved by 0.00190 -0.01488 0.00000
N1 -0.00288 0.00205 0.00121
N2 -0.02818 -0.20224 -0.06017
O1 -0.00022 -0.00056 -0.00008
O2 0.00650 -0.00479 -0.00310
O3 0.00079 0.00118 0.00023
O4 0.00012 0.00113 0.00036
O5 -0.00014 0.00026 -0.00026
O6 -0.00069 -0.00021 -0.00023
O7 0.00009 -0.00151 -0.00267
O8 -0.00187 0.00127 -0.00035
O9 -0.00159 0.00066 0.00870
O10 -0.00060 0.00083 -0.00006
O11 0.00090 0.00102 -0.00920
O12 0.00024 0.00219 0.00082
O13 -0.00139 -0.00139 0.00103
O14 -0.00200 -0.00229 -0.00102
O15 0.06380 0.04218 0.01696
O16 0.00180 0.00046 0.00254
O17 0.00347 -0.01061 -0.00226
O18 -0.00900 -0.00762 0.00313
O19 -0.00346 -0.01437 -0.00880
O20 0.00204 -0.00216 0.00549
O21 -0.09078 -0.02439 -0.05844
O22 0.00029 0.00592 0.00298
O23 0.00200 0.00067 0.00093
O24 -0.00238 0.00077 -0.00649
O25 0.00060 0.00488 0.00380
O26 0.04584 0.20994 0.11502
P1 0.00121 -0.00449 0.00129
P2 0.00064 0.00883 -0.00211
V1 0.00015 -0.00037 0.00115
V2 -0.00197 0.00042 -0.00583
Se1 0.00322 0.00661 0.01003
Se2 -0.00016 0.00309 0.00427
Se3 -0.00043 -0.00093 -0.00288
Se4 0.00669 0.00605 -0.00544
Yb1 0.00050 0.00109 0.00434
Yb2 0.00687 -0.02353 -0.01490

O26 moved by -0.00197 -0.00479 0.01408
N1 -0.00282 -0.00007 0.00066
N2 0.03602 -0.01153 0.14837
O1 0.00055 -0.00127 0.00057
O2 0.00614 -0.00415 -0.00259
O3 0.00033 -0.00018 0.00168
O4 0.00144 -0.00163 0.00060
O5 0.00036 -0.00160 0.00064
O6 -0.00168 -0.00237 0.00119
O7 -0.00054 -0.00238 -0.00200
O8 -0.00189 0.00251 0.00029
O9 -0.00178 0.00196 0.01119
O10 0.00005 -0.00022 0.00047
O11 0.00060 0.00389 -0.00929
O12 -0.00025 -0.00057 0.00301
O13 -0.00099 -0.00058 0.00141
O14 0.00007 -0.00016 -0.00183
O15 -0.00342 0.00714 -0.03495
O16 0.00344 0.00304 0.00147
O17 -0.00012 -0.00485 -0.00273
O18 -0.00732 -0.00637 -0.00012
O19 -0.00188 -0.00770 -0.00445
O20 -0.00247 0.00732 -0.00064
O21 0.04163 0.04229 -0.00960
O22 0.00018 0.00264 -0.00116
O23 0.00056 0.00305 -0.00022
O24 -0.00244 0.00016 0.00329
O25 0.00001 0.00707 0.00304
O26 -0.06633 -0.04198 -0.11403
P1 0.00116 0.00203 0.00043
P2 -0.00031 0.00061 -0.00490
V1 -0.00025 0.00308 -0.00254
V2 -0.00050 -0.00559 -0.00142
Se1 0.00168 -0.00320 0.01182
Se2 -0.00178 0.00332 -0.00336
Se3 -0.00081 0.00374 -0.00209
Se4 0.00862 0.00426 -0.00023
Yb1 0.00130 -0.00013 -0.00176
Yb2 -0.00654 -0.00152 0.00978

O26 moved by 0.00197 0.00479 -0.01408
N1 -0.00279 0.00199 0.00104
N2 -0.03163 0.00500 -0.14959
O1 -0.00127 -0.00023 -0.00196
O2 0.00651 -0.00482 -0.00298
O3 0.00109 0.00158 -0.00241
O4 0.00051 0.00015 0.00079
O5 -0.00010 0.00012 -0.00069
O6 -0.00039 -0.00135 -0.00117
O7 0.00029 -0.00168 -0.00397
O8 -0.00181 0.00120 -0.00014
O9 -0.00147 0.00149 0.00886
O10 -0.00136 0.00091 -0.00133
O11 0.00115 0.00068 -0.00588
O12 0.00028 0.00279 0.00023
O13 -0.00153 -0.00144 0.00105
O14 -0.00015 -0.00096 -0.00047
O15 0.00773 -0.01134 0.03363
O16 0.00344 0.00267 0.00120
O17 -0.00051 -0.00184 -0.00051
O18 -0.00183 0.00506 0.00085
O19 -0.00160 -0.00941 -0.00556
O20 -0.00050 0.00123 0.00534
O21 -0.04283 -0.03540 0.01619
O22 0.00024 0.00396 0.00499
O23 0.00064 0.00265 -0.00049
O24 0.00161 -0.00382 -0.00975
O25 0.00028 0.00751 0.00334
O26 0.05678 0.04109 0.11082
P1 0.00163 -0.00523 0.00390
P2 -0.00008 0.00246 -0.00249
V1 0.00040 -0.00018 0.00610
V2 -0.00070 -0.00517 -0.00196
Se1 0.00086 0.00040 0.00373
Se2 0.00108 0.00256 0.00395
Se3 0.00018 0.00004 0.00165
Se4 0.00131 -0.00162 -0.00669
Yb1 0.00060 0.00359 0.00335
Yb2 0.00395 -0.00458 -0.01301

P1 moved by 0.01500 -0.00001 -0.00003
N1 -0.00288 0.00122 0.00071
N2 0.00487 -0.00320 -0.00466
O1 0.00156 0.00056 0.00964
O2 0.00701 -0.00538 -0.00316
O3 0.34589 0.11281 -0.03629
O4 0.00209 -0.00285 -0.00178
O5 -0.01616 0.01368 0.00390
O6 0.06967 0.06636 -0.00624
O7 -0.01088 -0.00600 -0.00086
O8 -0.00167 0.00048 -0.00065
O9 -0.00220 0.00244 0.01085
O10 0.15236 -0.12707 0.11413
O11 0.00050 0.00188 -0.00771
O12 -0.00746 -0.00260 0.00383
O13 -0.00077 -0.00076 0.00103
O14 -0.00025 -0.00065 -0.00074
O15 -0.00022 -0.00208 0.00060
O16 0.00308 0.00296 0.00247
O17 -0.00078 -0.00142 0.00030
O18 -0.00636 -0.00380 -0.00066
O19 -0.00126 -0.00782 -0.00316
O20 -0.00316 0.00610 0.00593
O21 -0.00122 0.00326 0.00306
O22 0.06036 -0.01619 -0.03243
O23 0.00116 0.00292 0.00055
O24 0.00024 -0.00318 0.00116
O25 -0.00030 0.00863 0.00393
O26 -0.00485 -0.00035 -0.00040
P1 -0.80578 -0.04338 0.00562
P2 0.00007 0.00094 -0.00588
V1 0.20341 0.00392 -0.05489
V2 -0.00152 -0.00761 -0.00496
Se1 0.00201 -0.00116 0.00774
Se2 -0.00166 0.00272 0.00024
Se3 -0.00703 0.00557 0.00342
Se4 0.01893 -0.01081 -0.01833
Yb1 0.00841 0.01001 0.00901
Yb2 -0.00521 -0.00012 -0.00534

P1 moved by -0.01500 0.00001 0.00003
N1 -0.00275 0.00067 0.00097
N2 -0.00367 -0.00422 0.00096
O1 -0.00180 -0.00220 -0.01102
O2 0.00566 -0.00357 -0.00242
O3 -0.38922 -0.12645 0.05167
O4 -0.00008 0.00125 0.00303
O5 0.01624 -0.01410 -0.00426
O6 -0.07419 -0.07571 0.00634
O7 0.01045 0.00187 -0.00479
O8 -0.00202 0.00325 0.00078
O9 -0.00107 0.00105 0.00923
O10 -0.14354 0.11771 -0.10175
O11 0.00127 0.00267 -0.00749
O12 0.00762 0.00459 -0.00062
O13 -0.00173 -0.00125 0.00142
O14 0.00014 -0.00046 -0.00151
O15 0.00379 -0.00219 -0.00202
O16 0.00377 0.00274 0.00025
O17 0.00021 -0.00527 -0.00349
O18 -0.00254 0.00289 0.00155
O19 -0.00220 -0.00930 -0.00679
O20 0.00031 0.00236 -0.00115
O21 -0.00008 0.00408 0.00273
O22 -0.06082 0.02368 0.03898
O23 0.00007 0.00277 -0.00120
O24 -0.00119 -0.00043 -0.00738
O25 0.00057 0.00601 0.00250
O26 -0.00084 -0.00016 0.00072
P1 0.84699 0.07053 -0.03421
P2 -0.00044 0.00211 -0.00161
V1 -0.20385 -0.00230 0.05921
V2 0.00028 -0.00321 0.00137
Se1 0.00052 -0.00158 0.00777
Se2 0.00090 0.00319 0.00036
Se3 0.00644 -0.00151 -0.00382
Se4 -0.00967 0.01301 0.01119
Yb1 -0.00646 -0.00655 -0.00703
Yb2 0.00297 -0.00595 0.00153

P1 moved by -0.00190 0.01488 0.00000
N1 0.00159 0.01878 0.00396
N2 0.00239 -0.02005 -0.01406
O1 0.01036 -0.00366 0.00840
O2 0.00779 -0.01371 -0.00627
O3 0.07828 0.09117 -0.02314
O4 0.00276 -0.00551 0.00126
O5 -0.00972 0.04190 -0.00917
O6 0.05643 0.64342 -0.03045
O7 -0.00141 -0.00276 0.00996
O8 -0.00117 -0.01074 -0.00410
O9 0.00040 0.00004 -0.00883
O10 -0.10850 0.16869 -0.09907
O11 -0.00418 -0.00975 0.01306
O12 -0.00056 -0.00032 0.00088
O13 -0.00502 -0.00938 0.00104
O14 -0.00450 -0.00543 0.00195
O15 -0.00122 0.00262 0.00424
O16 0.00525 0.00273 -0.00214
O17 0.00528 -0.01545 -0.00333
O18 -0.00292 -0.00157 -0.00583
O19 -0.00346 -0.01453 -0.01173
O20 -0.00273 0.00265 -0.00425
O21 0.00085 0.01635 0.00703
O22 -0.02853 0.11738 0.10508
O23 -0.00071 0.00349 -0.00282
O24 -0.00045 -0.00256 -0.00262
O25 -0.00036 0.00808 0.00470
O26 -0.00219 0.00273 0.00511
P1 0.03714 -1.10054 0.02093
P2 -0.00144 0.00448 0.01297
V1 -0.05804 -0.03393 -0.03941
V2 0.00188 -0.00189 -0.00171
Se1 0.00311 0.01064 -0.01199
Se2 -0.00295 0.01246 -0.00091
Se3 0.00363 0.00700 -0.00634
Se4 -0.01253 0.04375 0.03298
Yb1 0.03107 0.06662 0.04178
Yb2 0.00440 -0.01320 0.01285

P1 moved by 0.00190 -0.01488 0.00000
N1 -0.00720 -0.01677 -0.00225
N2 -0.00085 0.01251 0.01035
O1 -0.01080 0.00214 -0.00956
O2 0.00488 0.00473 0.00068
O3 -0.07379 -0.08688 0.02119
O4 -0.00075 0.00391 0.00002
O5 0.00932 -0.04253 0.00843
O6 -0.04709 -0.58056 0.02899
O7 0.00102 -0.00135 -0.01576
O8 -0.00252 0.01433 0.00419
O9 -0.00369 0.00342 0.02889
O10 0.11539 -0.17061 0.10623
O11 0.00593 0.01428 -0.02826
O12 0.00060 0.00238 0.00230
O13 0.00247 0.00740 0.00139
O14 0.00439 0.00430 -0.00419
O15 0.00460 -0.00683 -0.00549
O16 0.00161 0.00296 0.00485
O17 -0.00585 0.00874 0.00016
O18 -0.00613 0.00034 0.00662
O19 -0.00002 -0.00264 0.00172
O20 -0.00019 0.00578 0.00905
O21 -0.00217 -0.00898 -0.00125
O22 0.02938 -0.11016 -0.10560
O23 0.00193 0.00220 0.00216
O24 -0.00050 -0.00103 -0.00368
O25 0.00064 0.00651 0.00172
O26 -0.00360 -0.00319 -0.00486
P1 -0.05816 1.02976 -0.01737
P2 0.00107 -0.00136 -0.02040
V1 0.05863 0.03608 0.04337
V2 -0.00313 -0.00889 -0.00187
Se1 -0.00057 -0.01336 0.02746
Se2 0.00219 -0.00655 0.00155
Se3 -0.00429 -0.00300 0.00589
Se4 0.02271 -0.04151 -0.04052
Yb1 -0.02877 -0.06266 -0.03976
Yb2 -0.00670 0.00711 -0.01640

P1 moved by -0.00197 -0.00479 0.01408
N1 -0.00356 -0.00264 0.00046
N2 -0.00390 0.00155 0.00785
O1 -0.01791 0.00915 -0.02784
O2 0.00624 -0.00085 -0.00097
O3 -0.21444 -0.08208 0.11008
O4 -0.00450 0.01285 -0.00167
O5 0.00729 -0.03683 0.00228
O6 -0.03345 -0.22571 0.08621
O7 0.00494 0.00144 -0.02591
O8 -0.00216 0.00484 0.00272
O9 0.00017 -0.00136 0.00383
O10 0.14010 -0.14208 0.20399
O11 0.00028 0.00213 -0.00148
O12 0.00337 0.02267 -0.00988
O13 -0.00156 0.00031 0.00208
O14 0.00044 -0.00146 -0.00351
O15 0.00513 -0.00260 -0.00486
O16 0.00572 0.00247 -0.00631
O17 0.00149 -0.01829 -0.01401
O18 0.01154 0.00041 -0.00389
O19 -0.00371 -0.01216 -0.01690
O20 -0.00520 -0.00914 -0.01775
O21 0.00001 0.00273 -0.00411
O22 -0.01618 0.02827 0.26890
O23 -0.00338 0.00227 -0.00648
O24 -0.00361 0.00469 -0.02954
O25 0.00239 -0.00282 -0.00231
O26 -0.00358 -0.00043 -0.00299
P1 0.14064 0.38020 -0.74838
P2 -0.00195 0.00614 0.01137
V1 0.02938 0.01671 0.10414
V2 0.00598 0.01114 0.02097
Se1 -0.00191 -0.00067 0.00398
Se2 0.00498 -0.01433 0.02463
Se3 0.00051 -0.01934 0.02672
Se4 -0.04378 0.07319 0.02362
Yb1 -0.01294 0.00155 -0.02417
Yb2 0.00714 -0.01189 0.04915

P1 moved by 0.00197 0.00479 -0.01408
N1 -0.00208 0.00453 0.00123
N2 0.00559 -0.00909 -0.01160
O1 0.01764 -0.01065 0.02668
O2 0.00642 -0.00807 -0.00458
O3 0.20659 0.08146 -0.11172
O4 0.00644 -0.01434 0.00299
O5 -0.00725 0.03589 -0.00250
O6 0.03176 0.22586 -0.08291
O7 -0.00530 -0.00550 0.02002
O8 -0.00155 -0.00109 -0.00259
O9 -0.00344 0.00482 0.01634
O10 -0.12727 0.13417 -0.19593
O11 0.00149 0.00242 -0.01383
O12 -0.00329 -0.02061 0.01322
O13 -0.00095 -0.00229 0.00038
O14 -0.00054 0.00032 0.00122
O15 -0.00181 -0.00161 0.00354
O16 0.00114 0.00321 0.00902
O17 -0.00210 0.01161 0.01082
O18 -0.02047 -0.00149 0.00457
O19 0.00024 -0.00492 0.00694
O20 0.00224 0.01742 0.02224
O21 -0.00136 0.00463 0.00988
O22 0.02007 -0.03272 -0.28571
O23 0.00460 0.00340 0.00582
O24 0.00267 -0.00825 0.02339
O25 -0.00208 0.01729 0.00867
O26 -0.00225 -0.00004 0.00321
P1 -0.14671 -0.36496 0.76267
P2 0.00157 -0.00307 -0.01889
V1 -0.02947 -0.01402 -0.10093
V2 -0.00726 -0.02174 -0.02446
Se1 0.00449 -0.00205 0.01164
Se2 -0.00568 0.02012 -0.02415
Se3 -0.00118 0.02317 -0.02693
Se4 0.05374 -0.07104 -0.03074
Yb1 0.01492 0.00174 0.02599
Yb2 -0.00953 0.00550 -0.05299

P2 moved by 0.01500 -0.00001 -0.00003
N1 -0.00316 0.00052 0.00300
N2 0.00115 -0.00197 -0.00046
O1 -0.00035 -0.00272 -0.00152
O2 0.00617 -0.00482 -0.00320
O3 0.00002 0.00083 0.00029
O4 0.00262 -0.00305 -0.00024
O5 -0.00100 0.00029 0.00000
O6 -0.00077 -0.00049 0.00129
O7 -0.00025 -0.00076 -0.00256
O8 -0.00093 0.00156 0.00131
O9 0.06873 0.00698 -0.06980
O10 -0.00038 0.00038 0.00014
O11 0.00011 -0.00199 -0.00065
O12 -0.00071 -0.00128 0.00263
O13 -0.00093 -0.00142 0.00210
O14 -0.01159 0.00030 0.00030
O15 0.00214 -0.00374 -0.00122
O16 0.31013 0.05516 0.00872
O17 0.00675 -0.00920 0.01126
O18 -0.00234 0.00171 -0.00232
O19 0.07553 0.07241 0.02939
O20 -0.00667 0.01017 0.00814
O21 -0.00037 0.00154 0.00095
O22 -0.00081 0.00615 0.00330
O23 0.09193 -0.10649 0.05190
O24 -0.00134 -0.00416 -0.00258
O25 -0.00559 -0.00577 0.00734
O26 -0.00289 -0.00111 -0.00033
P1 0.00164 -0.00288 -0.00017
P2 -0.71206 -0.06727 0.02019
V1 0.00249 0.00226 0.00154
V2 0.17776 0.03708 -0.06409
Se1 -0.00434 0.00659 0.00986
Se2 -0.00174 0.00902 -0.00308
Se3 -0.00404 0.00423 0.00078
Se4 0.00345 -0.00633 -0.00816
Yb1 0.00497 0.00147 -0.01671
Yb2 0.00672 0.00679 0.01267

P2 moved by -0.01500 0.00001 0.00003
N1 -0.00231 0.00143 -0.00141
N2 0.00026 -0.00534 -0.00303
O1 -0.00038 0.00126 0.00012
O2 0.00641 -0.00415 -0.00230
O3 0.00138 0.00056 -0.00101
O4 -0.00068 0.00158 0.00159
O5 0.00128 -0.00168 0.00000
O6 -0.00127 -0.00326 -0.00125
O7 0.00001 -0.00325 -0.00345
O8 -0.00278 0.00214 -0.00111
O9 -0.07413 -0.00379 0.09369
O10 -0.00091 0.00031 -0.00097
O11 0.00160 0.00644 -0.01434
O12 0.00076 0.00354 0.00059
O13 -0.00165 -0.00060 0.00036
O14 0.01123 -0.00151 -0.00233
O15 0.00138 -0.00056 -0.00023
O16 -0.34651 -0.06366 0.00326
O17 -0.00695 0.00262 -0.01441
O18 -0.00680 -0.00286 0.00309
O19 -0.08157 -0.09257 -0.04061
O20 0.00375 -0.00166 -0.00363
O21 -0.00094 0.00570 0.00473
O22 0.00126 0.00051 0.00059
O23 -0.08514 0.10238 -0.04638
O24 0.00040 0.00059 -0.00382
O25 0.00629 0.01978 -0.00126
O26 -0.00291 0.00057 0.00049
P1 0.00114 -0.00033 0.00444
P2 0.75471 0.09859 -0.04647
V1 -0.00236 0.00047 0.00199
V2 -0.18020 -0.04847 0.06138
Se1 0.00700 -0.00912 0.00568
Se2 0.00098 -0.00316 0.00374
Se3 0.00338 -0.00053 -0.00112
Se4 0.00656 0.00873 0.00127
Yb1 -0.00313 0.00202 0.01806
Yb2 -0.00914 -0.01271 -0.01595

P2 moved by -0.00190 0.01488 0.00000
N1 -0.00158 -0.00511 -0.00338
N2 0.00037 0.00998 0.00742
O1 -0.00186 -0.00714 -0.00328
O2 0.00504 -0.00279 -0.00033
O3 0.00164 -0.00089 -0.00323
O4 0.00810 -0.01708 -0.00397
O5 0.00161 -0.00691 -0.00087
O6 -0.00160 -0.00465 -0.00126
O7 -0.00190 -0.01021 -0.00658
O8 -0.00198 0.00592 0.00158
O9 -0.00867 0.07771 0.03520
O10 -0.00183 -0.00125 -0.00306
O11 -0.00190 -0.00317 0.00913
O12 -0.00284 -0.01663 0.00785
O13 -0.00100 0.00134 0.00282
O14 -0.00113 -0.00636 0.01534
O15 0.00490 -0.01133 -0.00380
O16 0.08263 0.10084 -0.02059
O17 0.01019 0.00794 0.01900
O18 0.00486 0.00720 -0.01234
O19 0.07303 0.46269 0.17638
O20 -0.00771 0.02174 -0.00189
O21 -0.00055 -0.00592 -0.00465
O22 -0.00197 0.00615 -0.00383
O23 -0.09367 0.22948 -0.07937
O24 0.00029 -0.01575 0.00673
O25 0.00341 -0.00979 0.00132
O26 -0.00310 -0.00744 -0.00335
P1 0.00080 0.00142 0.00814
P2 -0.00484 -0.93594 -0.09600
V1 -0.00114 0.01971 0.01143
V2 -0.08594 0.00217 -0.06348
Se1 0.00799 0.02069 -0.01131
Se2 -0.00402 0.03601 -0.02562
Se3 0.00121 0.03008 0.00513
Se4 0.00137 -0.02114 -0.00338
Yb1 0.00206 0.00476 -0.00598
Yb2 0.01978 0.04371 0.05405

P2 moved by 0.00190 -0.01488 0.00000
N1 -0.00403 0.00692 0.00503
N2 0.00108 -0.01725 -0.01089
O1 0.00121 0.00567 0.00196
O2 0.00759 -0.00616 -0.00522
O3 -0.00026 0.00228 0.00254
O4 -0.00613 0.01555 0.00531
O5 -0.00133 0.00536 0.00088
O6 -0.00044 0.00087 0.00129
O7 0.00164 0.00625 0.00065
O8 -0.00173 -0.00215 -0.00143
O9 0.00458 -0.07371 -0.00928
O10 0.00055 0.00193 0.00227
O11 0.00363 0.00765 -0.02422
O12 0.00291 0.01878 -0.00460
O13 -0.00151 -0.00332 -0.00033
O14 0.00081 0.00522 -0.01758
O15 -0.00138 0.00705 0.00234
O16 -0.07343 -0.09263 0.02282
O17 -0.01051 -0.01455 -0.02193
O18 -0.01393 -0.00832 0.01300
O19 -0.06510 -0.43890 -0.16401
O20 0.00462 -0.01323 0.00643
O21 -0.00075 0.01310 0.01026
O22 0.00242 0.00055 0.00776
O23 0.11053 -0.23951 0.09096
O24 -0.00125 0.01218 -0.01316
O25 -0.00298 0.02387 0.00495
O26 -0.00273 0.00694 0.00351
P1 0.00199 -0.00460 -0.00394
P2 -0.02518 0.91052 0.04757
V1 0.00123 -0.01678 -0.00806
V2 0.08550 -0.01272 0.06034
Se1 -0.00548 -0.02329 0.02692
Se2 0.00326 -0.02997 0.02619
Se3 -0.00195 -0.02638 -0.00546
Se4 0.00856 0.02346 -0.00349
Yb1 -0.00015 -0.00119 0.00756
Yb2 -0.02185 -0.04945 -0.05693

P2 moved by -0.00197 -0.00479 0.01408
N1 -0.00416 -0.00292 0.00269
N2 0.00087 -0.00459 -0.00234
O1 0.00230 -0.00202 0.00621
O2 0.00929 -0.00247 -0.00577
O3 0.00406 -0.00168 -0.00563
O4 -0.00170 0.00581 0.00532
O5 0.00787 -0.02331 -0.00039
O6 -0.00351 -0.01695 -0.01000
O7 -0.00190 0.00018 0.00548
O8 -0.00490 0.00605 -0.00649
O9 -0.07751 -0.02585 0.51224
O10 -0.00269 -0.00224 -0.00460
O11 0.00693 0.01449 -0.04899
O12 -0.00085 0.00046 0.00454
O13 -0.00080 0.00239 -0.00293
O14 0.00692 0.00826 -0.01511
O15 0.00223 -0.00070 -0.00120
O16 -0.14705 -0.05789 0.08874
O17 -0.01074 0.00146 -0.02121
O18 -0.00716 -0.00600 -0.00156
O19 -0.00367 0.00175 0.09048
O20 -0.00242 -0.00434 -0.00845
O21 -0.00084 0.00323 0.00470
O22 0.00502 -0.00945 -0.01057
O23 0.08516 -0.15069 0.13231
O24 0.00103 -0.00246 0.00832
O25 -0.00504 0.02595 0.00184
O26 -0.00323 0.00067 -0.00052
P1 -0.00044 0.01312 0.02076
P2 0.14499 0.25706 -0.93175
V1 -0.00286 0.01923 -0.00420
V2 0.02375 -0.04121 0.06737
Se1 -0.00175 -0.03040 0.04178
Se2 -0.00042 -0.01177 -0.01489
Se3 -0.00063 -0.00528 -0.01331
Se4 0.00169 0.01941 0.01598
Yb1 -0.01795 0.01075 0.10401
Yb2 0.00011 0.01194 -0.00290

P2 moved by 0.00197 0.00479 -0.01408
N1 -0.00152 0.00478 -0.00116
N2 0.00057 -0.00280 -0.00122
O1 -0.00303 0.00051 -0.00762
O2 0.00324 -0.00650 0.00026
O3 -0.00263 0.00308 0.00485
O4 0.00368 -0.00738 -0.00400
O5 -0.00776 0.02220 0.00041
O6 0.00147 0.01331 0.01005
O7 0.00167 -0.00420 -0.01149
O8 0.00126 -0.00234 0.00675
O9 0.08427 0.02629 -0.55093
O10 0.00137 0.00293 0.00373
O11 -0.00523 -0.01002 0.03404
O12 0.00090 0.00167 -0.00132
O13 -0.00164 -0.00436 0.00551
O14 -0.00716 -0.00941 0.01290
O15 0.00126 -0.00357 -0.00024
O16 0.15045 0.06342 -0.08847
O17 0.01062 -0.00803 0.01829
O18 -0.00192 0.00482 0.00231
O19 -0.00074 -0.02354 -0.10398
O20 -0.00051 0.01281 0.01323
O21 -0.00046 0.00404 0.00102
O22 -0.00455 0.01611 0.01446
O23 -0.07605 0.14814 -0.13047
O24 -0.00198 -0.00113 -0.01474
O25 0.00549 -0.01187 0.00452
O26 -0.00255 -0.00117 0.00070
P1 0.00319 -0.01644 -0.01641
P2 -0.15923 -0.23750 0.98712
V1 0.00300 -0.01651 0.00791
V2 -0.02534 0.03037 -0.07127
Se1 0.00436 0.02766 -0.02632
Se2 -0.00033 0.01786 0.01561
Se3 -0.00005 0.00914 0.01298
Se4 0.00812 -0.01688 -0.02289
Yb1 0.02015 -0.00762 -0.10354
Yb2 -0.00237 -0.01785 -0.00057

V1 moved by 0.01500 -0.00001 -0.00003
N1 -0.00153 -0.00158 0.00027
N2 -0.00031 -0.00275 0.00017
O1 0.01545 0.03901 -0.01073
O2 0.00520 -0.00284 -0.00186
O3 -0.01198 -0.01448 -0.03329
O4 -0.01165 0.00245 0.00593
O5 0.04880 -0.08317 0.01567
O6 -0.02795 0.00759 -0.00878
O7 -0.05070 -0.02530 0.02548
O8 -0.00272 0.00408 0.00083
O9 -0.00439 0.00383 0.01458
O10 0.00828 0.03281 -0.00216
O11 0.00172 0.00347 -0.01108
O12 0.01432 0.01379 -0.00365
O13 -0.00134 0.00015 0.00207
O14 0.00078 -0.00046 -0.00219
O15 0.00224 -0.00209 -0.00161
O16 0.00339 0.00207 0.00061
O17 -0.00031 -0.00461 -0.00344
O18 -0.00177 0.00163 -0.00010
O19 -0.00198 -0.00625 -0.00596
O20 -0.00172 0.00409 -0.00098
O21 -0.00050 0.00338 0.00115
O22 -0.02042 0.00330 -0.01824
O23 0.00039 0.00377 0.00071
O24 -0.00105 -0.00390 -0.01138
O25 0.00208 0.00440 0.00108
O26 -0.00247 -0.00028 -0.00020
P1 0.20532 -0.03378 0.04985
P2 0.00222 0.00063 -0.00689
V1 -0.31984 0.07939 -0.05419
V2 -0.00254 -0.00138 0.00166
Se1 0.00066 -0.00130 0.01003
Se2 -0.00236 0.01078 0.00712
Se3 0.15216 -0.02022 0.02384
Se4 -0.00085 0.00783 0.00704
Yb1 0.00455 -0.01679 0.00332
Yb2 0.00081 -0.00726 0.00530

V1 moved by -0.01500 0.00001 0.00003
N1 -0.00405 0.00320 0.00131
N2 0.00177 -0.00460 -0.00370
O1 -0.00882 -0.03939 0.01406
O2 0.00739 -0.00607 -0.00369
O3 0.01439 0.01509 0.02985
O4 0.01361 -0.00411 -0.00461
O5 -0.04568 0.07898 -0.01524
O6 0.02559 -0.01178 0.00849
O7 0.05018 0.02171 -0.03076
O8 -0.00097 -0.00010 -0.00070
O9 0.00108 -0.00032 0.00566
O10 -0.01699 -0.03494 -0.00380
O11 0.00006 0.00112 -0.00425
O12 -0.01362 -0.01010 0.00630
O13 -0.00109 -0.00204 0.00044
O14 -0.00085 -0.00065 -0.00012
O15 0.00126 -0.00218 0.00015
O16 0.00346 0.00360 0.00213
O17 -0.00030 -0.00209 0.00020
O18 -0.00734 -0.00280 0.00087
O19 -0.00150 -0.01082 -0.00407
O20 -0.00122 0.00439 0.00574
O21 -0.00082 0.00388 0.00454
O22 0.02080 0.00329 0.02193
O23 0.00081 0.00189 -0.00138
O24 0.00000 0.00030 0.00493
O25 -0.00176 0.01008 0.00526
O26 -0.00334 -0.00024 0.00037
P1 -0.20230 0.03157 -0.04715
P2 -0.00261 0.00246 -0.00072
V1 0.31519 -0.07257 0.06007
V2 0.00133 -0.00927 -0.00508
Se1 0.00185 -0.00149 0.00562
Se2 0.00171 -0.00459 -0.00635
Se3 -0.15243 0.02304 -0.02212
Se4 0.01069 -0.00526 -0.01402
Yb1 -0.00232 0.01966 -0.00149
Yb2 -0.00311 0.00115 -0.00868

V1 moved by -0.00190 0.01488 0.00000
N1 -0.00466 0.02729 0.00852
N2 0.00058 -0.01016 -0.00641
O1 -0.02057 0.03828 -0.01558
O2 0.01124 -0.01393 -0.00678
O3 -0.02694 0.04039 0.02531
O4 -0.02600 0.03565 0.01951
O5 -0.08094 0.54243 -0.06208
O6 0.01328 0.02765 0.00908
O7 0.01305 0.03609 -0.02224
O8 -0.00120 -0.01931 -0.00067
O9 0.00540 -0.01159 -0.00890
O10 0.04298 0.05333 0.02981
O11 -0.00096 -0.00192 0.00369
O12 -0.02489 -0.02670 0.03066
O13 -0.00668 -0.01348 -0.00241
O14 -0.00113 -0.00177 -0.00151
O15 0.00092 0.00034 0.00101
O16 0.00350 0.00086 -0.00604
O17 0.00025 -0.00735 -0.00343
O18 -0.00748 -0.00316 0.00021
O19 -0.00466 -0.02580 -0.00920
O20 -0.00057 0.00049 0.00060
O21 -0.00020 0.00627 0.00694
O22 0.00092 0.00391 0.00138
O23 -0.00051 0.00103 -0.00572
O24 0.00255 -0.00247 0.03562
O25 -0.00057 0.00888 0.00280
O26 -0.00202 0.00169 0.00264
P1 -0.02150 -0.03244 0.00115
P2 0.00042 0.01999 0.02208
V1 0.12026 -0.76024 0.08114
V2 0.00158 -0.00423 0.00793
Se1 0.00170 -0.00087 0.00178
Se2 0.05149 0.05480 -0.07653
Se3 -0.01509 -0.04137 -0.02273
Se4 0.00712 0.00768 0.00201
Yb1 -0.02962 0.06159 -0.02972
Yb2 -0.00104 0.00819 -0.01392

V1 moved by 0.00190 -0.01488 0.00000
N1 -0.00093 -0.02531 -0.00684
N2 0.00085 0.00278 0.00284
O1 0.01891 -0.03885 0.01386
O2 0.00136 0.00499 0.00123
O3 0.02808 -0.03795 -0.02618
O4 0.02850 -0.03770 -0.01850
O5 0.07288 -0.49477 0.05510
O6 -0.01503 -0.03087 -0.00893
O7 -0.01281 -0.03960 0.01540
O8 -0.00256 0.02291 0.00087
O9 -0.00860 0.01504 0.02881
O10 -0.04428 -0.05143 -0.03081
O11 0.00270 0.00645 -0.01873
O12 0.02587 0.02440 -0.02678
O13 0.00420 0.01148 0.00489
O14 0.00100 0.00063 -0.00074
O15 0.00257 -0.00461 -0.00244
O16 0.00339 0.00488 0.00863
O17 -0.00082 0.00060 0.00023
O18 -0.00162 0.00194 0.00051
O19 0.00118 0.00867 -0.00091
O20 -0.00237 0.00798 0.00414
O21 -0.00112 0.00102 -0.00122
O22 -0.00041 0.00263 0.00224
O23 0.00169 0.00474 0.00498
O24 -0.00344 -0.00099 -0.04252
O25 0.00084 0.00579 0.00364
O26 -0.00378 -0.00220 -0.00247
P1 0.02396 0.02852 0.00372
P2 -0.00084 -0.01697 -0.02927
V1 -0.11087 0.71614 -0.07075
V2 -0.00278 -0.00663 -0.01135
Se1 0.00084 -0.00187 0.01362
Se2 -0.05338 -0.05123 0.07878
Se3 0.01415 0.04634 0.02215
Se4 0.00271 -0.00490 -0.00896
Yb1 0.03125 -0.05772 0.03111
Yb2 -0.00125 -0.01434 0.01067

V1 moved by -0.00197 -0.00479 0.01408
N1 -0.00084 -0.01515 -0.00395
N2 0.00453 0.00203 0.00699
O1 0.07868 -0.01157 0.06627
O2 0.00262 0.00225 0.00154
O3 -0.01548 0.00787 0.07590
O4 0.00043 0.02702 0.00892
O5 0.02585 -0.20379 0.05865
O6 0.01704 0.02804 -0.00658
O7 -0.00493 -0.00535 0.05576
O8 -0.00289 0.01507 0.00168
O9 -0.00506 0.00397 0.02480
O10 0.05262 -0.00169 0.05069
O11 0.00331 0.00721 -0.01962
O12 0.00495 0.00227 0.01039
O13 0.00182 0.00643 0.00469
O14 0.00327 0.00036 -0.00664
O15 0.00161 -0.00213 -0.00454
O16 0.00245 0.00077 0.00180
O17 -0.00297 -0.00921 -0.01102
O18 -0.00419 -0.00432 -0.00963
O19 -0.00169 -0.00502 -0.00902
O20 -0.00634 0.00042 -0.01026
O21 -0.00114 0.00149 -0.00454
O22 0.01652 -0.01229 -0.03514
O23 -0.00063 -0.00153 -0.00233
O24 -0.00375 0.00992 -0.02681
O25 0.00299 -0.00716 -0.00424
O26 -0.00593 -0.00061 -0.00528
P1 -0.07905 -0.03221 0.07361
P2 -0.00104 0.00494 -0.01450
V1 -0.03784 0.28970 -0.40184
V2 0.00346 0.01379 0.01728
Se1 -0.00176 -0.00450 0.01918
Se2 -0.00024 -0.04041 0.02071
Se3 -0.05944 -0.03836 0.03220
Se4 0.00196 0.03112 0.01722
Yb1 0.01034 -0.04207 -0.00756
Yb2 0.00076 -0.01732 0.03523

V1 moved by 0.00197 0.00479 -0.01408
N1 -0.00474 0.01690 0.00559
N2 -0.00313 -0.00941 -0.01054
O1 -0.07723 0.01064 -0.06766
O2 0.00997 -0.01116 -0.00706
O3 0.02320 -0.00810 -0.08492
O4 0.00198 -0.02855 -0.00766
O5 -0.02648 0.20682 -0.05611
O6 -0.01924 -0.03170 0.00643
O7 0.00121 0.00146 -0.05474
O8 -0.00084 -0.01124 -0.00151
O9 0.00176 -0.00043 -0.00461
O10 -0.05481 0.00173 -0.05120
O11 -0.00154 -0.00264 0.00434
O12 -0.00465 0.00027 -0.00783
O13 -0.00428 -0.00836 -0.00217
O14 -0.00336 -0.00149 0.00433
O15 0.00189 -0.00213 0.00310
O16 0.00440 0.00491 0.00093
O17 0.00236 0.00246 0.00775
O18 -0.00486 0.00319 0.01035
O19 -0.00179 -0.01205 -0.00103
O20 0.00339 0.00804 0.01494
O21 -0.00017 0.00580 0.01022
O22 -0.01606 0.01889 0.03859
O23 0.00183 0.00715 0.00164
O24 0.00268 -0.01338 0.02037
O25 -0.00271 0.02152 0.01053
O26 0.00015 0.00011 0.00548
P1 0.08319 0.02881 -0.06931
P2 0.00062 -0.00186 0.00688
V1 0.03547 -0.28869 0.40326
V2 -0.00464 -0.02429 -0.02062
Se1 0.00427 0.00172 -0.00358
Se2 -0.00075 0.04574 -0.01978
Se3 0.05640 0.04150 -0.03126
Se4 0.00781 -0.02844 -0.02406
Yb1 -0.00826 0.04512 0.00934
Yb2 -0.00303 0.01113 -0.03847

V2 moved by 0.01500 -0.00001 -0.00003
N1 -0.00250 0.00065 -0.00037
N2 0.00004 -0.00563 -0.00345
O1 -0.00112 -0.00012 -0.00062
O2 0.00644 -0.00440 -0.00271
O3 0.00230 0.00033 -0.00280
O4 0.00042 -0.00054 0.00110
O5 0.00085 -0.00231 -0.00085
O6 -0.00135 -0.00399 -0.00200
O7 0.00055 -0.00506 -0.00421
O8 -0.00238 0.00238 -0.00031
O9 -0.02023 0.01257 -0.01164
O10 -0.00181 -0.00010 -0.00262
O11 -0.00756 0.00914 -0.01735
O12 0.00038 0.00157 0.00099
O13 -0.00154 -0.00081 0.00050
O14 -0.02390 -0.02646 -0.00647
O15 0.00139 -0.00184 -0.00020
O16 0.00907 0.02236 -0.03726
O17 0.01931 0.01909 0.01565
O18 -0.00571 -0.00664 0.00248
O19 -0.02216 0.01300 -0.00433
O20 0.01243 0.00867 0.01533
O21 -0.00053 0.00491 0.00411
O22 0.00400 -0.00407 0.00110
O23 0.06222 0.02144 0.04277
O24 0.00025 -0.00075 -0.00220
O25 0.07057 -0.11988 -0.02109
O26 -0.00284 0.00114 0.00069
P1 0.00049 0.00081 0.00999
P2 0.17830 -0.06127 0.02502
V1 -0.00184 0.00339 0.00661
V2 -0.39518 0.11121 -0.02352
Se1 0.13608 -0.02660 0.01899
Se2 -0.00056 0.00069 0.00075
Se3 0.00528 0.00410 -0.00210
Se4 -0.01633 0.03860 -0.00206
Yb1 -0.00134 0.00227 0.01224
Yb2 -0.00146 -0.00786 -0.01014

V2 moved by -0.01500 0.00001 0.00003
N1 -0.00313 0.00127 0.00208
N2 0.00136 -0.00168 -0.00004
O1 0.00035 -0.00141 -0.00088
O2 0.00622 -0.00457 -0.00286
O3 -0.00083 0.00106 0.00193
O4 0.00156 -0.00100 0.00022
O5 -0.00059 0.00086 0.00077
O6 -0.00068 0.00026 0.00197
O7 -0.00086 0.00100 -0.00197
O8 -0.00132 0.00133 0.00045
O9 0.01708 -0.00905 0.03161
O10 0.00044 0.00077 0.00164
O11 0.00934 -0.00462 0.00230
O12 -0.00034 0.00063 0.00224
O13 -0.00097 -0.00120 0.00193
O14 0.02369 0.02576 0.00470
O15 0.00214 -0.00244 -0.00124
O16 -0.00080 -0.01500 0.03636
O17 -0.01484 -0.02513 -0.01473
O18 -0.00342 0.00539 -0.00175
O19 0.01894 -0.03029 -0.00561
O20 -0.01552 -0.00098 -0.01107
O21 -0.00080 0.00230 0.00160
O22 -0.00350 0.01062 0.00264
O23 -0.07195 -0.01472 -0.05039
O24 -0.00121 -0.00288 -0.00411
O25 -0.07306 0.13604 0.02737
O26 -0.00295 -0.00167 -0.00051
P1 0.00225 -0.00402 -0.00541
P2 -0.17991 0.06557 -0.03395
V1 0.00203 -0.00047 -0.00270
V2 0.40276 -0.12626 0.02676
Se1 -0.13379 0.02221 -0.00249
Se2 -0.00022 0.00525 -0.00012
Se3 -0.00596 -0.00027 0.00176
Se4 0.02619 -0.03583 -0.00455
Yb1 0.00323 0.00115 -0.01050
Yb2 -0.00088 0.00206 0.00656

V2 moved by -0.00190 0.01488 0.00000
N1 -0.00184 -0.00027 -0.00107
N2 -0.00460 0.01062 0.00837
O1 -0.00439 -0.00059 -0.01006
O2 0.00550 -0.00437 -0.00154
O3 0.00469 -0.00030 -0.00859
O4 0.00573 -0.00997 -0.00442
O5 -0.00096 0.00348 -0.00134
O6 -0.00132 -0.00544 -0.00245
O7 0.00072 -0.00158 -0.01197
O8 -0.00157 0.00232 0.00198
O9 -0.00955 -0.00141 0.03117
O10 -0.00462 -0.00064 -0.00794
O11 -0.00113 -0.00040 0.00329
O12 0.00004 -0.00129 0.00112
O13 -0.00130 -0.00083 0.00173
O14 -0.02180 0.02705 0.01297
O15 0.00718 -0.01010 -0.00216
O16 0.02485 0.06531 -0.04080
O17 0.00122 0.06291 0.02396
O18 -0.01388 -0.00336 -0.00201
O19 -0.00517 -0.02057 -0.00203
O20 -0.01546 -0.01210 -0.03904
O21 -0.00062 -0.00750 -0.00203
O22 0.00211 -0.00820 -0.01681
O23 -0.05801 0.05590 -0.02344
O24 -0.00032 -0.00917 0.00066
O25 -0.11963 0.63149 0.12739
O26 -0.00277 -0.00620 -0.00216
P1 -0.00065 0.00138 0.01937
P2 0.01978 0.02172 -0.03504
V1 0.00426 0.00296 0.02234
V2 0.16059 -0.83407 -0.06397
Se1 0.00357 0.00324 -0.01826
Se2 -0.00461 0.01108 -0.00277
Se3 -0.00637 0.01443 0.01879
Se4 0.04406 -0.00919 0.04635
Yb1 0.00375 0.00229 -0.01568
Yb2 -0.00744 0.03137 -0.00390

V2 moved by 0.00190 -0.01488 0.00000
N1 -0.00377 0.00213 0.00274
N2 0.00610 -0.01802 -0.01190
O1 0.00370 -0.00092 0.00880
O2 0.00715 -0.00459 -0.00402
O3 -0.00328 0.00167 0.00784
O4 -0.00381 0.00857 0.00583
O5 0.00127 -0.00513 0.00132
O6 -0.00074 0.00158 0.00243
O7 -0.00085 -0.00241 0.00620
O8 -0.00213 0.00142 -0.00181
O9 0.00641 0.00511 -0.01157
O10 0.00331 0.00129 0.00709
O11 0.00268 0.00461 -0.01807
O12 -0.00001 0.00350 0.00217
O13 -0.00122 -0.00118 0.00073
O14 0.02163 -0.02924 -0.01545
O15 -0.00374 0.00591 0.00068
O16 -0.01689 -0.05944 0.04203
O17 -0.00225 -0.07035 -0.02744
O18 0.00476 0.00225 0.00270
O19 0.00171 0.00395 -0.00783
O20 0.01230 0.02157 0.04364
O21 -0.00073 0.01474 0.00776
O22 -0.00174 0.01496 0.02061
O23 0.05845 -0.05121 0.02234
O24 -0.00060 0.00570 -0.00688
O25 0.13233 -0.67127 -0.13467
O26 -0.00303 0.00569 0.00231
P1 0.00342 -0.00447 -0.01502
P2 -0.01964 -0.02012 0.02752
V1 -0.00414 0.00004 -0.01898
V2 -0.17535 0.87929 0.07571
Se1 -0.00039 -0.00487 0.03414
Se2 0.00387 -0.00535 0.00325
Se3 0.00568 -0.01072 -0.01932
Se4 -0.03353 0.01122 -0.05256
Yb1 -0.00187 0.00142 0.01731
Yb2 0.00494 -0.03732 0.00036

V2 moved by -0.00197 -0.00479 0.01408
N1 -0.00694 0.00175 0.00574
N2 0.00080 -0.01449 -0.01020
O1 -0.00220 -0.00404 -0.00169
O2 0.00868 -0.00477 -0.00683
O3 0.00547 0.00066 -0.00768
O4 0.00068 -0.00035 0.00142
O5 0.00007 -0.00426 -0.00437
O6 -0.00086 0.00007 -0.00515
O7 0.00045 -0.00405 -0.00364
O8 -0.00248 0.00182 -0.00547
O9 0.01714 0.00933 -0.03460
O10 -0.00479 -0.00001 -0.00666
O11 0.01043 0.01802 -0.05020
O12 0.00065 0.00278 -0.00074
O13 0.00020 -0.00017 -0.00188
O14 -0.00460 0.00395 0.07010
O15 0.00032 0.00464 0.00150
O16 -0.03021 -0.04348 0.09338
O17 0.06181 -0.02176 0.05559
O18 -0.00821 -0.00945 0.00616
O19 0.02230 0.03516 0.01078
O20 0.00601 -0.00272 0.02949
O21 -0.00071 0.00998 0.00984
O22 0.00569 -0.00484 -0.00052
O23 0.08369 -0.01478 0.06554
O24 0.00007 0.00216 -0.00028
O25 0.00755 -0.06881 0.03602
O26 -0.00189 0.00550 0.00252
P1 -0.00075 -0.00330 0.01756
P2 -0.09510 -0.06022 0.03975
V1 0.00229 0.01013 0.01710
V2 -0.01228 0.17582 -0.36875
Se1 -0.04826 -0.04740 0.02559
Se2 -0.00124 -0.00520 0.00517
Se3 0.00093 0.00717 -0.00687
Se4 -0.00529 0.05104 -0.00064
Yb1 -0.00384 -0.00960 0.05321
Yb2 -0.00558 -0.01630 -0.03030

V2 moved by 0.00197 0.00479 -0.01408
N1 0.00134 0.00020 -0.00402
N2 0.00062 0.00710 0.00664
O1 0.00142 0.00253 0.00016
O2 0.00395 -0.00420 0.00127
O3 -0.00401 0.00074 0.00683
O4 0.00132 -0.00122 -0.00012
O5 0.00018 0.00293 0.00430
O6 -0.00117 -0.00375 0.00512
O7 -0.00068 -0.00001 -0.00249
O8 -0.00123 0.00187 0.00558
O9 -0.02060 -0.00578 0.05430
O10 0.00343 0.00070 0.00573
O11 -0.00876 -0.01355 0.03503
O12 -0.00060 -0.00057 0.00395
O13 -0.00271 -0.00185 0.00430
O14 0.00101 -0.00586 -0.06573
O15 0.00320 -0.00884 -0.00292
O16 0.04490 0.05551 -0.10024
O17 -0.05971 0.01581 -0.05797
O18 -0.00088 0.00826 -0.00540
O19 -0.02589 -0.05223 -0.02077
O20 -0.00902 0.01065 -0.02540
O21 -0.00062 -0.00270 -0.00411
O22 -0.00524 0.01150 0.00433
O23 -0.08487 0.02051 -0.06592
O24 -0.00102 -0.00577 -0.00606
O25 -0.00770 0.08835 -0.02998
O26 -0.00391 -0.00598 -0.00232
P1 0.00350 0.00001 -0.01310
P2 0.09685 0.06355 -0.04743
V1 -0.00209 -0.00732 -0.01325
V2 0.00676 -0.19708 0.36866
Se1 0.04914 0.04392 -0.01031
Se2 0.00044 0.01113 -0.00449
Se3 -0.00163 -0.00327 0.00665
Se4 0.01539 -0.04851 -0.00619
Yb1 0.00570 0.01295 -0.05134
Yb2 0.00323 0.01029 0.02675

Se1 moved by 0.01500 -0.00001 -0.00003
N1 -0.00457 0.00060 0.00382
N2 -0.00625 -0.00118 -0.00136
O1 0.00030 -0.00061 0.00034
O2 0.00769 -0.00416 -0.00148
O3 -0.00023 0.00025 0.00078
O4 0.00089 -0.00047 0.00092
O5 0.00059 -0.00182 0.00079
O6 -0.00194 -0.00421 0.00063
O7 -0.00047 -0.00180 -0.00187
O8 -0.00081 0.00145 0.00041
O9 -0.00214 0.00078 0.01725
O10 0.00008 -0.00001 0.00063
O11 0.05564 0.01056 -0.10161
O12 -0.00008 0.00065 0.00213
O13 -0.00033 0.00002 0.00060
O14 0.23283 0.14463 0.07204
O15 0.00567 -0.00039 -0.00179
O16 -0.00710 -0.00402 -0.00163
O17 0.03795 -0.07139 -0.01504
O18 -0.00318 0.00269 0.00058
O19 -0.00203 -0.01154 -0.00593
O20 -0.01118 -0.00072 -0.00123
O21 0.00091 0.00284 0.00285
O22 -0.00137 0.00588 0.00160
O23 0.00250 0.00105 0.00754
O24 -0.00048 -0.00170 -0.00290
O25 -0.00825 0.01511 0.01162
O26 0.00054 -0.00186 0.00046
P1 0.00212 0.00040 -0.00041
P2 -0.00587 0.00761 -0.00574
V1 -0.00054 0.00183 -0.00140
V2 0.13443 0.01472 -0.02840
Se1 -0.44697 -0.09501 0.06748
Se2 -0.00019 0.00319 -0.00070
Se3 -0.00074 0.00107 -0.00105
Se4 0.02056 -0.01851 -0.00620
Yb1 0.00369 0.00609 -0.01443
Yb2 -0.00164 -0.00205 0.00068

Se1 moved by -0.01500 0.00001 0.00003
N1 -0.00114 0.00134 -0.00201
N2 0.00775 -0.00621 -0.00219
O1 -0.00101 -0.00091 -0.00170
O2 0.00504 -0.00482 -0.00407
O3 0.00165 0.00114 -0.00156
O4 0.00104 -0.00097 0.00046
O5 -0.00029 0.00026 -0.00083
O6 -0.00013 0.00040 -0.00066
O7 0.00022 -0.00226 -0.00411
O8 -0.00288 0.00225 -0.00030
O9 -0.00112 0.00269 0.00282
O10 -0.00140 0.00068 -0.00151
O11 -0.05219 -0.00567 0.08613
O12 0.00012 0.00157 0.00112
O13 -0.00217 -0.00202 0.00182
O14 -0.21021 -0.13018 -0.07255
O15 -0.00220 -0.00391 0.00034
O16 0.01403 0.00975 0.00423
O17 -0.04172 0.07032 0.01051
O18 -0.00593 -0.00390 0.00019
O19 -0.00144 -0.00557 -0.00407
O20 0.00810 0.00933 0.00601
O21 -0.00225 0.00447 0.00289
O22 0.00187 0.00068 0.00224
O23 -0.00146 0.00471 -0.00812
O24 -0.00048 -0.00186 -0.00344
O25 0.00851 -0.00125 -0.00538
O26 -0.00634 0.00129 -0.00029
P1 0.00064 -0.00356 0.00484
P2 0.00549 -0.00456 -0.00168
V1 0.00067 0.00110 0.00499
V2 -0.13536 -0.02382 0.02457
Se1 0.42814 0.06948 -0.05140
Se2 -0.00055 0.00267 0.00133
Se3 0.00012 0.00268 0.00057
Se4 -0.01072 0.02122 -0.00088
Yb1 -0.00171 -0.00250 0.01590
Yb2 -0.00066 -0.00406 -0.00424

Se1 moved by -0.00190 0.01488 0.00000
N1 -0.00316 -0.00463 0.00090
N2 0.00293 0.01841 0.01214
O1 -0.00054 0.00076 -0.00142
O2 0.00573 -0.00302 -0.00060
O3 0.00027 -0.00129 -0.00075
O4 0.00144 -0.00021 -0.00009
O5 0.00094 -0.00300 0.00202
O6 -0.00245 -0.00994 0.00142
O7 0.00093 -0.00055 -0.00214
O8 -0.00084 0.00401 0.00395
O9 -0.00487 -0.00112 0.02710
O10 -0.00018 -0.00157 -0.00076
O11 0.00298 0.05258 -0.02477
O12 0.00003 0.00128 0.00136
O13 -0.00104 0.00150 0.00249
O14 0.13723 0.13244 0.02421
O15 0.00419 -0.00816 -0.00476
O16 -0.00276 -0.00752 0.01889
O17 -0.07802 0.18869 0.01144
O18 -0.00596 -0.00891 0.00222
O19 -0.00534 -0.02101 -0.00620
O20 -0.00138 0.00022 0.00050
O21 -0.00182 -0.00819 -0.00437
O22 0.00433 -0.00823 -0.00192
O23 0.01201 -0.00625 0.00978
O24 -0.00066 -0.00348 -0.00525
O25 -0.00284 0.03103 0.00982
O26 -0.00470 -0.00819 -0.00478
P1 0.00151 0.01021 0.00744
P2 0.00830 0.02369 -0.02532
V1 0.00023 0.00195 -0.00087
V2 -0.04260 -0.00683 -0.04976
Se1 -0.02166 -0.42281 0.02113
Se2 -0.00046 0.00444 0.00058
Se3 -0.00065 -0.00182 0.00475
Se4 -0.00712 0.03380 0.00491
Yb1 0.00559 0.01294 -0.03354
Yb2 0.00043 0.01881 0.00026

Se1 moved by 0.00190 -0.01488 0.00000
N1 -0.00244 0.00645 0.00078
N2 -0.00163 -0.02616 -0.01590
O1 -0.00018 -0.00227 0.00005
O2 0.00689 -0.00593 -0.00495
O3 0.00118 0.00267 -0.00006
O4 0.00051 -0.00127 0.00147
O5 -0.00064 0.00139 -0.00204
O6 0.00040 0.00610 -0.00150
O7 -0.00119 -0.00351 -0.00384
O8 -0.00285 -0.00028 -0.00374
O9 0.00161 0.00461 -0.00695
O10 -0.00116 0.00223 -0.00014
O11 -0.00103 -0.04712 0.00753
O12 0.00001 0.00093 0.00190
O13 -0.00148 -0.00347 -0.00001
O14 -0.13245 -0.13275 -0.02642
O15 -0.00074 0.00391 0.00339
O16 0.00980 0.01332 -0.01617
O17 0.06722 -0.18141 -0.01693
O18 -0.00300 0.00775 -0.00154
O19 0.00187 0.00397 -0.00371
O20 -0.00173 0.00847 0.00418
O21 0.00055 0.01560 0.01019
O22 -0.00389 0.01492 0.00570
O23 -0.01075 0.01203 -0.01051
O24 -0.00028 -0.00008 -0.00098
O25 0.00329 -0.01662 -0.00332
O26 -0.00101 0.00771 0.00506
P1 0.00125 -0.01337 -0.00295
P2 -0.00865 -0.02073 0.01771
V1 -0.00011 0.00102 0.00453
V2 0.04019 -0.00388 0.04620
Se1 0.03040 0.40417 -0.00103
Se2 -0.00030 0.00140 -0.00007
Se3 0.00001 0.00565 -0.00521
Se4 0.01671 -0.03132 -0.01174
Yb1 -0.00367 -0.00912 0.03487
Yb2 -0.00271 -0.02501 -0.00386

Se1 moved by -0.00197 -0.00479 0.01408
N1 -0.00098 0.01367 0.00421
N2 0.00012 -0.00977 -0.00702
O1 -0.00335 -0.00113 -0.00543
O2 0.00751 -0.00702 -0.00701
O3 0.00208 0.00415 -0.00044
O4 0.00256 -0.00412 -0.00196
O5 -0.00321 0.01078 -0.00521
O6 0.00323 0.01949 0.00097
O7 0.00117 -0.00349 -0.00872
O8 -0.00465 -0.00306 -0.00946
O9 0.00298 0.00493 -0.02237
O10 -0.00208 0.00394 -0.00052
O11 -0.09910 -0.03985 0.50431
O12 0.00108 0.00218 -0.00171
O13 -0.00276 -0.00570 -0.00133
O14 -0.05695 -0.04223 0.04516
O15 -0.00014 -0.00284 0.00317
O16 0.00958 0.01174 -0.01124
O17 0.01393 -0.03805 0.04033
O18 -0.00060 0.00627 0.00089
O19 -0.00061 0.00112 -0.00886
O20 -0.00450 0.01492 0.00444
O21 0.00000 0.00959 0.00397
O22 -0.00493 0.01754 0.01097
O23 -0.00443 0.01407 -0.01227
O24 -0.00136 -0.00194 -0.00823
O25 0.00071 0.00700 0.00197
O26 -0.00255 0.00041 0.00499
P1 0.00118 -0.02457 -0.00935
P2 -0.00006 -0.02440 0.03193
V1 0.00221 -0.00415 0.01308
V2 -0.00017 -0.03164 0.03024
Se1 0.14616 0.16557 -0.65198
Se2 -0.00165 0.00501 0.01006
Se3 -0.00012 0.00776 0.00779
Se4 0.01043 -0.02953 -0.02202
Yb1 -0.00937 -0.03025 0.07730
Yb2 -0.00134 -0.01638 -0.00066

Se1 moved by 0.00197 0.00479 -0.01408
N1 -0.00451 -0.01164 -0.00242
N2 0.00133 0.00238 0.00345
O1 0.00261 -0.00037 0.00402
O2 0.00507 -0.00196 0.00134
O3 -0.00066 -0.00270 -0.00028
O4 -0.00061 0.00265 0.00330
O5 0.00344 -0.01213 0.00512
O6 -0.00520 -0.02292 -0.00096
O7 -0.00141 -0.00055 0.00272
O8 0.00088 0.00673 0.00947
O9 -0.00617 -0.00149 0.04213
O10 0.00077 -0.00321 -0.00031
O11 0.08953 0.03961 -0.47137
O12 -0.00103 0.00005 0.00491
O13 0.00024 0.00364 0.00375
O14 0.05645 0.04054 -0.04625
O15 0.00357 -0.00147 -0.00461
O16 -0.00252 -0.00594 0.01372
O17 -0.01570 0.03238 -0.04316
O18 -0.00844 -0.00734 -0.00015
O19 -0.00287 -0.01833 -0.00127
O20 0.00145 -0.00619 0.00026
O21 -0.00132 -0.00227 0.00172
O22 0.00532 -0.01070 -0.00695
O23 0.00530 -0.00820 0.01122
O24 0.00038 -0.00163 0.00178
O25 -0.00032 0.00724 0.00422
O26 -0.00321 -0.00097 -0.00478
P1 0.00159 0.02104 0.01348
P2 -0.00057 0.02764 -0.03914
V1 -0.00205 0.00693 -0.00946
V2 -0.00062 0.02102 -0.03248
Se1 -0.13075 -0.16379 0.61702
Se2 0.00091 0.00090 -0.00930
Se3 -0.00054 -0.00404 -0.00820
Se4 -0.00050 0.03159 0.01481
Yb1 0.01108 0.03328 -0.07468
Yb2 -0.00094 0.01019 -0.00269

Se2 moved by 0.01500 -0.00001 -0.00003
N1 0.01101 0.00355 0.00042
N2 -0.00262 -0.00530 -0.00419
O1 -0.02233 0.00758 -0.01986
O2 0.00235 -0.00547 -0.00443
O3 0.00200 -0.00054 -0.00490
O4 0.06618 0.00573 0.02159
O5 0.00305 -0.00788 -0.00251
O6 -0.00064 -0.00244 -0.00007
O7 0.02611 0.00578 -0.01813
O8 -0.00469 0.00315 0.00080
O9 -0.00088 0.00240 0.00983
O10 0.00543 -0.00313 0.00013
O11 0.00078 0.00230 -0.00645
O12 0.10274 0.10950 -0.11019
O13 -0.00346 -0.00227 0.00571
O14 -0.00033 -0.00042 -0.00042
O15 0.00214 -0.00296 -0.00012
O16 0.00459 0.00433 0.00145
O17 -0.00018 -0.00223 -0.00066
O18 -0.00280 0.00059 -0.00073
O19 0.00184 -0.00180 -0.00385
O20 -0.00287 0.00651 0.00236
O21 -0.00015 0.00443 0.00455
O22 -0.00001 0.00286 -0.00069
O23 0.00049 0.00427 -0.00015
O24 0.07859 0.05072 0.09490
O25 -0.00195 0.01022 0.00493
O26 -0.00027 -0.00013 -0.00100
P1 0.00011 -0.00435 0.00669
P2 -0.00153 -0.00216 -0.00515
V1 -0.00187 0.05382 0.01962
V2 -0.00078 -0.00964 -0.00410
Se1 0.00144 -0.00144 0.00639
Se2 -0.28145 -0.12236 0.01674
Se3 0.01765 -0.09155 -0.01857
Se4 0.00459 0.00048 -0.00379
Yb1 0.00013 0.00105 0.00117
Yb2 -0.00239 -0.01324 0.01266

Se2 moved by -0.01500 0.00001 0.00003
N1 -0.01655 -0.00180 0.00115
N2 0.00410 -0.00197 0.00075
O1 0.02180 -0.00913 0.01866
O2 0.01037 -0.00345 -0.00118
O3 -0.00052 0.00195 0.00413
O4 -0.07314 -0.00313 -0.02011
O5 -0.00292 0.00673 0.00242
O6 -0.00140 -0.00126 0.00006
O7 -0.02667 -0.01009 0.01227
O8 0.00096 0.00061 -0.00063
O9 -0.00238 0.00103 0.01015
O10 -0.00689 0.00378 -0.00103
O11 0.00098 0.00227 -0.00871
O12 -0.10302 -0.10184 0.10867
O13 0.00095 0.00027 -0.00331
O14 0.00023 -0.00071 -0.00187
O15 0.00137 -0.00128 -0.00134
O16 0.00224 0.00133 0.00123
O17 -0.00041 -0.00452 -0.00257
O18 -0.00635 -0.00178 0.00148
O19 -0.00534 -0.01548 -0.00623
O20 -0.00003 0.00197 0.00241
O21 -0.00119 0.00284 0.00106
O22 0.00050 0.00376 0.00457
O23 0.00074 0.00136 -0.00054
O24 -0.08085 -0.05291 -0.09856
O25 0.00226 0.00430 0.00143
O26 -0.00560 -0.00040 0.00119
P1 0.00266 0.00116 -0.00236
P2 0.00120 0.00546 -0.00215
V1 0.00214 -0.05164 -0.01622
V2 -0.00044 -0.00104 0.00068
Se1 0.00109 -0.00132 0.00914
Se2 0.29172 0.11658 -0.01426
Se3 -0.01864 0.09680 0.01857
Se4 0.00527 0.00217 -0.00319
Yb1 0.00177 0.00230 0.00050
Yb2 0.00000 0.00716 -0.01627

Se2 moved by -0.00190 0.01488 0.00000
N1 0.00019 0.01504 0.00268
N2 0.00016 -0.00203 0.00062
O1 -0.00119 -0.00293 0.00408
O2 0.00654 -0.00468 -0.00368
O3 -0.00379 -0.00229 0.00671
O4 -0.04117 0.08038 0.00776
O5 0.00335 -0.01490 0.00224
O6 -0.00177 -0.01180 0.00142
O7 -0.00057 -0.01485 -0.00461
O8 -0.00138 -0.00904 -0.00078
O9 -0.00121 -0.00908 0.00780
O10 0.00499 -0.00478 0.00883
O11 0.00105 0.00165 -0.01137
O12 0.11902 0.25804 -0.16981
O13 -0.00488 -0.00499 -0.00044
O14 0.00000 -0.00067 -0.00096
O15 0.00243 -0.00197 0.00014
O16 -0.00308 -0.00431 0.00576
O17 -0.00045 -0.00220 -0.00023
O18 -0.00361 0.00139 0.00236
O19 -0.00103 -0.01591 0.00293
O20 -0.00043 0.00561 0.00667
O21 -0.00108 0.00418 0.00031
O22 -0.00127 0.00630 0.00943
O23 0.00528 -0.00608 0.00264
O24 0.04038 0.11589 0.10224
O25 0.00224 0.00108 0.00134
O26 -0.00329 -0.00041 0.00058
P1 0.00124 0.00818 -0.01341
P2 0.00594 0.03551 -0.00682
V1 0.00812 0.04875 -0.02671
V2 -0.00282 0.00307 -0.00757
Se1 0.00150 0.00014 0.01067
Se2 -0.08481 -0.52792 0.05757
Se3 -0.04211 0.05318 0.02122
Se4 0.00594 -0.00578 -0.01010
Yb1 -0.00153 0.02356 0.00971
Yb2 -0.00690 -0.01531 -0.01923

Se2 moved by 0.00190 -0.01488 0.00000
N1 -0.00571 -0.01316 -0.00098
N2 0.00127 -0.00546 -0.00425
O1 0.00037 0.00170 -0.00552
O2 0.00601 -0.00430 -0.00193
O3 0.00532 0.00375 -0.00758
O4 0.03890 -0.07936 -0.00619
O5 -0.00319 0.01378 -0.00234
O6 -0.00024 0.00815 -0.00140
O7 0.00067 0.01078 -0.00149
O8 -0.00233 0.01273 0.00094
O9 -0.00203 0.01264 0.01230
O10 -0.00636 0.00545 -0.00971
O11 0.00071 0.00291 -0.00381
O12 -0.11090 -0.24813 0.16172
O13 0.00239 0.00301 0.00291
O14 -0.00008 -0.00045 -0.00135
O15 0.00105 -0.00227 -0.00154
O16 0.01006 0.01010 -0.00315
O17 -0.00016 -0.00453 -0.00303
O18 -0.00553 -0.00261 -0.00161
O19 -0.00248 -0.00116 -0.01312
O20 -0.00250 0.00281 -0.00195
O21 -0.00022 0.00310 0.00548
O22 0.00176 0.00030 -0.00558
O23 -0.00417 0.01190 -0.00341
O24 -0.04018 -0.12002 -0.10670
O25 -0.00199 0.01354 0.00504
O26 -0.00247 -0.00006 -0.00038
P1 0.00143 -0.01146 0.01779
P2 -0.00651 -0.03301 -0.00057
V1 -0.00759 -0.04588 0.03002
V2 0.00168 -0.01388 0.00431
Se1 0.00102 -0.00297 0.00486
Se2 0.08009 0.52329 -0.04755
Se3 0.03991 -0.04912 -0.02091
Se4 0.00390 0.00845 0.00318
Yb1 0.00348 -0.02026 -0.00823
Yb2 0.00465 0.00971 0.01571

Se2 moved by -0.00197 -0.00479 0.01408
N1 -0.00299 0.00774 0.00409
N2 -0.00057 0.01141 0.00863
O1 0.01573 0.00317 0.01412
O2 0.00620 -0.00677 -0.00136
O3 0.00615 0.00453 -0.00835
O4 0.00027 -0.02098 0.02668
O5 -0.00794 0.02235 0.00086
O6 -0.00147 0.00233 -0.00735
O7 -0.01361 -0.00046 0.02004
O8 -0.00192 -0.00451 -0.00340
O9 -0.00377 0.00818 0.02772
O10 -0.01196 0.00891 -0.01431
O11 0.00239 0.00307 -0.01796
O12 -0.15786 -0.23574 0.26708
O13 0.00167 -0.00075 0.00881
O14 0.00176 0.00053 -0.00453
O15 0.00497 -0.00798 -0.00411
O16 0.00848 0.01009 0.00209
O17 -0.00213 -0.00185 -0.00490
O18 0.00048 0.00449 -0.00853
O19 0.00371 0.01275 0.00935
O20 -0.00637 0.01007 -0.00597
O21 -0.00082 -0.00154 -0.00787
O22 0.00114 -0.00144 -0.01609
O23 -0.00231 0.01164 0.00024
O24 0.07530 0.07157 0.25141
O25 -0.00095 0.00779 0.00362
O26 -0.00480 -0.00420 -0.00512
P1 0.00158 -0.00547 0.03054
P2 -0.00529 -0.03405 -0.02674
V1 0.00439 -0.09563 0.00437
V2 0.00059 -0.01023 0.00457
Se1 0.00022 -0.00171 0.01668
Se2 0.07628 0.22811 -0.61223
Se3 0.00057 0.03246 -0.02534
Se4 0.00363 0.00235 0.01148
Yb1 0.00368 -0.00065 0.00110
Yb2 0.00560 -0.02960 0.06069

Se2 moved by 0.00197 0.00479 -0.01408
N1 -0.00250 -0.00595 -0.00253
N2 0.00196 -0.01867 -0.01209
O1 -0.01643 -0.00446 -0.01553
O2 0.00632 -0.00211 -0.00418
O3 -0.00457 -0.00315 0.00734
O4 0.00203 0.01980 -0.02523
O5 0.00804 -0.02334 -0.00092
O6 -0.00057 -0.00600 0.00729
O7 0.01367 -0.00362 -0.02620
O8 -0.00179 0.00829 0.00362
O9 0.00051 -0.00456 -0.00753
O10 0.01043 -0.00836 0.01322
O11 -0.00063 0.00151 0.00276
O12 0.17493 0.26353 -0.28582
O13 -0.00430 -0.00133 -0.00653
O14 -0.00185 -0.00164 0.00225
O15 -0.00143 0.00366 0.00267
O16 -0.00152 -0.00427 0.00058
O17 0.00153 -0.00485 0.00168
O18 -0.00957 -0.00567 0.00925
O19 -0.00711 -0.02992 -0.01888
O20 0.00341 -0.00159 0.01069
O21 -0.00044 0.00873 0.01352
O22 -0.00063 0.00798 0.01977
O23 0.00345 -0.00580 -0.00096
O24 -0.06870 -0.06774 -0.24286
O25 0.00121 0.00688 0.00280
O26 -0.00098 0.00367 0.00526
P1 0.00111 0.00224 -0.02592
P2 0.00477 0.03656 0.01911
V1 -0.00380 0.09826 -0.00052
V2 -0.00176 -0.00066 -0.00796
Se1 0.00231 -0.00109 -0.00115
Se2 -0.10250 -0.25468 0.61927
Se3 -0.00140 -0.02943 0.02494
Se4 0.00617 0.00032 -0.01841
Yb1 -0.00170 0.00385 0.00054
Yb2 -0.00762 0.02365 -0.06334

Se3 moved by 0.01500 -0.00001 -0.00003
N1 -0.00282 0.00004 0.00029
N2 -0.00382 -0.00228 -0.00244
O1 0.05786 -0.06870 0.07365
O2 0.00637 -0.00396 -0.00245
O3 -0.00708 0.00168 -0.00443
O4 0.04581 -0.01083 -0.01260
O5 -0.01035 -0.00443 0.01014
O6 -0.00091 -0.00266 -0.00079
O7 0.28563 0.12381 -0.08189
O8 -0.00184 0.00202 0.00007
O9 -0.00059 0.00149 0.00998
O10 -0.00073 -0.00281 0.00512
O11 0.00077 0.00226 -0.00687
O12 -0.01126 0.00969 0.00461
O13 -0.00135 -0.00078 0.00149
O14 -0.00055 -0.00029 -0.00080
O15 0.00360 -0.00344 -0.00071
O16 0.00423 0.00401 0.00161
O17 -0.00037 -0.00310 -0.00149
O18 -0.00477 -0.00087 0.00042
O19 -0.00142 -0.00966 -0.00492
O20 -0.00152 0.00441 0.00274
O21 -0.00019 0.00323 0.00305
O22 0.00055 0.00335 0.00421
O23 -0.00046 0.00044 -0.00258
O24 -0.01129 0.00298 -0.00093
O25 -0.00143 0.00982 0.00351
O26 -0.00172 0.00002 -0.00018
P1 -0.00539 0.00144 0.00336
P2 -0.00390 0.00276 -0.00423
V1 0.15262 0.00656 -0.03701
V2 0.00502 -0.01051 -0.00128
Se1 0.00081 -0.00182 0.00785
Se2 0.01736 -0.03651 -0.00977
Se3 -0.51048 -0.01785 0.04915
Se4 0.00534 0.00086 -0.00431
Yb1 -0.00065 0.00197 0.00017
Yb2 -0.00107 -0.00233 -0.00175

Se3 moved by -0.01500 0.00001 0.00003
N1 -0.00279 0.00186 0.00140
N2 0.00533 -0.00516 -0.00119
O1 -0.06264 0.07266 -0.08205
O2 0.00628 -0.00500 -0.00312
O3 0.00864 -0.00031 0.00336
O4 -0.04316 0.01004 0.01405
O5 0.01037 0.00360 -0.01032
O6 -0.00113 -0.00098 0.00072
O7 -0.25801 -0.11327 0.06477
O8 -0.00186 0.00172 0.00007
O9 -0.00271 0.00193 0.01025
O10 -0.00093 0.00345 -0.00620
O11 0.00102 0.00235 -0.00848
O12 0.01137 -0.00751 -0.00112
O13 -0.00113 -0.00123 0.00097
O14 0.00051 -0.00081 -0.00157
O15 -0.00013 -0.00077 -0.00075
O16 0.00256 0.00161 0.00113
O17 -0.00028 -0.00367 -0.00185
O18 -0.00435 -0.00034 0.00027
O19 -0.00206 -0.00754 -0.00511
O20 -0.00143 0.00403 0.00193
O21 -0.00114 0.00409 0.00270
O22 -0.00003 0.00316 -0.00058
O23 0.00172 0.00512 0.00189
O24 0.01050 -0.00597 -0.00511
O25 0.00172 0.00441 0.00273
O26 -0.00409 -0.00052 0.00037
P1 0.00810 -0.00484 0.00140
P2 0.00353 0.00056 -0.00336
V1 -0.15180 -0.00297 0.04073
V2 -0.00622 0.00028 -0.00192
Se1 0.00167 -0.00104 0.00783
Se2 -0.01902 0.04164 0.00959
Se3 0.48570 0.00010 -0.03094
Se4 0.00448 0.00196 -0.00251
Yb1 0.00262 0.00126 0.00148
Yb2 -0.00123 -0.00386 -0.00146

Se3 moved by -0.00190 0.01488 0.00000
N1 -0.00342 0.01368 0.00432
N2 0.00189 -0.01747 -0.01554
O1 -0.06563 0.11374 -0.10244
O2 0.00773 -0.00875 -0.00581
O3 -0.00258 0.00399 0.01549
O4 0.01618 0.14619 0.08966
O5 -0.00198 -0.00337 0.00194
O6 -0.00138 -0.00476 0.00387
O7 0.10092 0.07898 -0.03504
O8 -0.00116 -0.00718 -0.00083
O9 -0.00218 -0.00679 0.01043
O10 0.00951 0.00961 0.01085
O11 0.00127 0.00243 -0.01089
O12 0.01764 0.05115 -0.02306
O13 -0.00289 -0.00633 -0.00173
O14 0.00165 -0.00002 -0.00389
O15 -0.00154 0.00273 0.00124
O16 0.00026 -0.00436 0.00123
O17 -0.00204 -0.00443 -0.00446
O18 -0.00730 -0.00313 0.00400
O19 -0.00420 -0.02468 -0.00632
O20 0.00029 -0.00015 0.00349
O21 -0.00066 0.00776 0.01366
O22 -0.00084 0.00518 0.01172
O23 -0.00044 -0.00564 -0.00189
O24 0.00784 -0.00605 0.01570
O25 -0.00113 0.00266 0.00157
O26 0.00013 0.00292 0.00361
P1 0.00570 0.00332 -0.01792
P2 0.00265 0.02996 -0.00121
V1 -0.04093 -0.04574 -0.05402
V2 0.00090 0.00815 0.00854
Se1 0.00052 -0.00520 0.01259
Se2 -0.09528 0.04632 0.03443
Se3 0.05505 -0.40637 0.06560
Se4 0.00620 0.00132 -0.00482
Yb1 0.00019 0.01590 -0.00097
Yb2 -0.00095 0.01447 -0.02310

Se3 moved by 0.00190 -0.01488 0.00000
N1 -0.00219 -0.01189 -0.00267
N2 -0.00046 0.01026 0.01216
O1 0.05841 -0.11173 0.09306
O2 0.00491 -0.00015 0.00028
O3 0.00423 -0.00261 -0.01653
O4 -0.01262 -0.16461 -0.09759
O5 0.00216 0.00243 -0.00207
O6 -0.00065 0.00114 -0.00392
O7 -0.09916 -0.08422 0.02770
O8 -0.00256 0.01098 0.00100
O9 -0.00110 0.01024 0.00967
O10 -0.01111 -0.00906 -0.01196
O11 0.00050 0.00215 -0.00430
O12 -0.01764 -0.04883 0.02642
O13 0.00042 0.00437 0.00422
O14 -0.00173 -0.00109 0.00157
O15 0.00510 -0.00702 -0.00274
O16 0.00665 0.01005 0.00138
O17 0.00143 -0.00230 0.00119
O18 -0.00180 0.00195 -0.00331
O19 0.00072 0.00757 -0.00377
O20 -0.00324 0.00867 0.00121
O21 -0.00067 -0.00053 -0.00806
O22 0.00135 0.00138 -0.00805
O23 0.00157 0.01134 0.00113
O24 -0.00893 0.00245 -0.02223
O25 0.00129 0.01198 0.00486
O26 -0.00599 -0.00347 -0.00347
P1 -0.00297 -0.00677 0.02260
P2 -0.00304 -0.02683 -0.00617
V1 0.04082 0.04872 0.05833
V2 -0.00206 -0.01891 -0.01178
Se1 0.00199 0.00237 0.00297
Se2 0.09598 -0.04203 -0.03410
Se3 -0.05364 0.42599 -0.04741
Se4 0.00362 0.00141 -0.00206
Yb1 0.00177 -0.01267 0.00256
Yb2 -0.00136 -0.02068 0.01990

Se3 moved by -0.00197 -0.00479 0.01408
N1 -0.00368 -0.00273 0.00005
N2 0.00434 -0.00664 0.01090
O1 0.10061 -0.12628 0.20760
O2 0.00626 -0.00358 -0.00239
O3 0.00080 0.00250 -0.00970
O4 -0.02621 0.03879 0.07157
O5 0.00053 0.01153 -0.00656
O6 -0.00144 0.00339 -0.00627
O7 -0.19922 -0.08732 0.12351
O8 -0.00189 0.00468 -0.00053
O9 -0.00278 0.00518 0.01673
O10 -0.00741 -0.00124 -0.01545
O11 0.00202 0.00315 -0.01567
O12 -0.00788 -0.02772 0.01194
O13 -0.00020 0.00117 0.00222
O14 0.00007 -0.00187 -0.00242
O15 0.00028 -0.00009 -0.00191
O16 0.00055 0.00177 0.00673
O17 0.00061 -0.00658 -0.00334
O18 -0.00376 0.00038 -0.00309
O19 -0.00098 -0.00429 -0.00158
O20 -0.00251 0.00423 -0.00126
O21 -0.00066 0.00404 -0.00146
O22 0.00165 -0.00103 -0.01124
O23 0.00365 0.00209 0.00498
O24 0.00739 0.00700 0.01388
O25 0.00477 -0.00439 0.00137
O26 -0.00493 0.00110 -0.00217
P1 0.00462 -0.00916 0.03396
P2 0.00041 -0.00264 -0.01569
V1 0.00865 -0.00270 0.05508
V2 -0.00389 0.00906 -0.00603
Se1 0.00084 0.00456 0.01570
Se2 0.00961 0.01306 -0.03064
Se3 0.10527 0.18919 -0.45540
Se4 0.00308 0.00761 0.00439
Yb1 0.00234 -0.01149 0.00678
Yb2 -0.00091 -0.01474 0.00539

Se3 moved by 0.00197 0.00479 -0.01408
N1 -0.00195 0.00470 0.00166
N2 -0.00281 -0.00091 -0.01419
O1 -0.11222 0.13407 -0.21976
O2 0.00640 -0.00542 -0.00321
O3 0.00088 -0.00109 0.00888
O4 0.02860 -0.04053 -0.06967
O5 -0.00040 -0.01258 0.00645
O6 -0.00061 -0.00711 0.00625
O7 0.20802 0.08692 -0.12988
O8 -0.00180 -0.00100 0.00067
O9 -0.00049 -0.00178 0.00334
O10 0.00561 0.00185 0.01431
O11 -0.00025 0.00140 0.00040
O12 0.00800 0.03026 -0.00886
O13 -0.00230 -0.00321 0.00021
O14 -0.00018 0.00072 0.00013
O15 0.00317 -0.00413 0.00049
O16 0.00629 0.00389 -0.00403
O17 -0.00119 -0.00018 0.00011
O18 -0.00536 -0.00154 0.00382
O19 -0.00252 -0.01289 -0.00843
O20 -0.00041 0.00427 0.00601
O21 -0.00067 0.00326 0.00717
O22 -0.00117 0.00766 0.01502
O23 -0.00239 0.00360 -0.00565
O24 -0.00821 -0.01047 -0.01983
O25 -0.00435 0.01872 0.00492
O26 -0.00092 -0.00158 0.00234
P1 -0.00179 0.00586 -0.02971
P2 -0.00077 0.00580 0.00830
V1 -0.00854 0.00543 -0.05137
V2 0.00261 -0.01963 0.00254
Se1 0.00170 -0.00725 -0.00011
Se2 -0.01083 -0.00730 0.03120
Se3 -0.10412 -0.19832 0.46580
Se4 0.00676 -0.00500 -0.01131
Yb1 -0.00037 0.01495 -0.00509
Yb2 -0.00139 0.00856 -0.00894

Se4 moved by 0.01500 -0.00001 -0.00003
N1 -0.00220 0.00014 0.00038
N2 -0.00906 0.00117 0.00025
O1 0.00066 -0.00134 0.00030
O2 0.00594 -0.00375 -0.00276
O3 -0.01083 -0.00181 0.00355
O4 0.00146 -0.00157 0.00085
O5 0.00043 -0.00028 0.00047
O6 -0.00051 0.01293 0.01174
O7 -0.00097 -0.00252 -0.00104
O8 -0.00206 0.00280 0.00009
O9 -0.00151 0.00285 0.01226
O10 0.00751 0.00079 0.01207
O11 0.00088 0.00478 -0.01137
O12 0.00026 -0.00088 0.00179
O13 -0.00119 -0.00082 0.00136
O14 -0.00600 -0.00633 0.00037
O15 0.00722 -0.00245 -0.00461
O16 0.00727 -0.00074 0.00096
O17 0.01053 0.00996 0.00273
O18 0.40738 0.20695 -0.10280
O19 -0.00489 -0.00764 0.00185
O20 0.10642 -0.00239 0.12901
O21 0.00237 0.00040 0.00462
O22 0.01179 0.00245 0.03198
O23 0.00205 0.00055 0.00051
O24 0.00014 -0.00217 -0.00215
O25 0.00370 0.00199 0.00582
O26 0.00020 -0.00161 0.00395
P1 0.01561 -0.01759 -0.05344
P2 -0.00176 -0.00225 -0.00870
V1 -0.00575 0.00291 -0.00165
V2 -0.02185 0.03110 -0.00342
Se1 0.01687 -0.01151 0.01237
Se2 -0.00072 0.00394 -0.00075
Se3 0.00011 0.00323 -0.00167
Se4 -0.59830 -0.21295 -0.03919
Yb1 -0.00090 -0.00426 0.00103
Yb2 0.05972 -0.00407 -0.00679

Se4 moved by -0.01500 0.00001 0.00003
N1 -0.00339 0.00175 0.00132
N2 0.01051 -0.00850 -0.00384
O1 -0.00138 -0.00017 -0.00167
O2 0.00669 -0.00521 -0.00282
O3 0.01217 0.00309 -0.00437
O4 0.00049 0.00011 0.00051
O5 -0.00017 -0.00120 -0.00052
O6 -0.00150 -0.01663 -0.01168
O7 0.00073 -0.00153 -0.00494
O8 -0.00164 0.00091 0.00006
O9 -0.00173 0.00060 0.00778
O10 -0.00884 -0.00012 -0.01294
O11 0.00088 -0.00019 -0.00384
O12 -0.00020 0.00311 0.00141
O13 -0.00133 -0.00118 0.00110
O14 0.00591 0.00533 -0.00260
O15 -0.00375 -0.00180 0.00318
O16 -0.00039 0.00641 0.00171
O17 -0.01081 -0.01655 -0.00588
O18 -0.38163 -0.18676 0.09413
O19 0.00133 -0.00956 -0.01188
O20 -0.11194 0.01067 -0.13237
O21 -0.00364 0.00675 0.00117
O22 -0.01171 0.00486 -0.02793
O23 -0.00085 0.00512 -0.00120
O24 -0.00110 -0.00139 -0.00423
O25 -0.00338 0.01247 0.00059
O26 -0.00600 0.00111 -0.00376
P1 -0.01283 0.01450 0.05762
P2 0.00135 0.00537 0.00128
V1 0.00584 -0.00003 0.00531
V2 0.02068 -0.04151 -0.00009
Se1 -0.01445 0.00857 0.00308
Se2 -0.00003 0.00194 0.00143
Se3 -0.00075 0.00051 0.00124
Se4 0.57596 0.19303 0.04997
Yb1 0.00280 0.00771 0.00062
Yb2 -0.06189 -0.00157 0.00305

Se4 moved by -0.00190 0.01488 0.00000
N1 0.00095 0.00525 0.00072
N2 0.00246 0.01242 0.00231
O1 -0.00675 0.00060 -0.00964
O2 0.00558 -0.00595 -0.00219
O3 0.02043 -0.00182 -0.03043
O4 0.00085 0.00098 0.00063
O5 0.00222 -0.01040 -0.00107
O6 -0.00493 -0.03239 -0.01583
O7 0.00240 -0.00166 -0.01284
O8 -0.00191 -0.00113 0.00067
O9 0.00060 0.00368 0.00296
O10 -0.01480 -0.00051 -0.02699
O11 -0.00211 -0.00781 0.01549
O12 0.00017 0.00778 0.00019
O13 -0.00376 -0.00356 0.00310
O14 0.00078 0.00184 -0.00506
O15 0.00166 -0.00779 -0.00017
O16 0.00938 0.01267 -0.01099
O17 0.00407 -0.03258 -0.01168
O18 0.15362 0.13010 -0.05627
O19 0.00074 0.00715 0.00142
O20 -0.02027 0.07651 -0.02075
O21 -0.00202 -0.00389 0.00100
O22 -0.00948 0.04867 -0.04494
O23 -0.00893 0.01304 -0.01006
O24 -0.00029 -0.00103 -0.00059
O25 -0.00213 0.00137 -0.00404
O26 -0.00371 -0.00489 0.00101
P1 -0.01221 0.04175 0.09802
P2 -0.00742 -0.02103 0.00717
V1 0.00736 0.00831 0.03702
V2 0.03881 -0.01515 0.05402
Se1 -0.02015 0.02957 -0.01751
Se2 -0.00115 -0.00440 -0.00106
Se3 -0.00091 0.00157 0.00649
Se4 -0.12236 -0.26981 0.10179
Yb1 0.00344 0.02726 -0.00470
Yb2 -0.01019 -0.00472 -0.04721

Se4 moved by 0.00190 -0.01488 0.00000
N1 -0.00656 -0.00324 0.00100
N2 -0.00099 -0.01973 -0.00598
O1 0.00606 -0.00210 0.00831
O2 0.00708 -0.00304 -0.00339
O3 -0.01883 0.00323 0.02950
O4 0.00107 -0.00240 0.00076
O5 -0.00198 0.00904 0.00101
O6 0.00298 0.02881 0.01589
O7 -0.00264 -0.00236 0.00690
O8 -0.00179 0.00479 -0.00056
O9 -0.00386 -0.00028 0.01706
O10 0.01341 0.00133 0.02601
O11 0.00385 0.01245 -0.03092
O12 -0.00013 -0.00555 0.00307
O13 0.00123 0.00150 -0.00064
O14 -0.00100 -0.00315 0.00280
O15 0.00180 0.00364 -0.00123
O16 -0.00254 -0.00714 0.01375
O17 -0.00457 0.02571 0.00808
O18 -0.15928 -0.13235 0.05613
O19 -0.00430 -0.02445 -0.01164
O20 0.01848 -0.06842 0.02753
O21 0.00069 0.01121 0.00474
O22 0.00710 -0.03633 0.04905
O23 0.01020 -0.00750 0.00944
O24 -0.00068 -0.00251 -0.00582
O25 0.00250 0.01302 0.01049
O26 -0.00208 0.00448 -0.00078
P1 0.01466 -0.04459 -0.09322
P2 0.00710 0.02450 -0.01452
V1 -0.00724 -0.00558 -0.03348
V2 -0.04062 0.00502 -0.05822
Se1 0.02329 -0.03304 0.03332
Se2 0.00044 0.01030 0.00168
Se3 0.00026 0.00213 -0.00697
Se4 0.13077 0.26842 -0.10944
Yb1 -0.00156 -0.02391 0.00650
Yb2 0.00768 -0.00190 0.04378

Se4 moved by -0.00197 -0.00479 0.01408
N1 -0.00806 -0.00577 0.00076
N2 0.00487 -0.02036 -0.01232
O1 -0.00311 -0.00017 -0.00462
O2 0.00792 -0.00313 -0.00380
O3 0.00161 -0.00115 0.00081
O4 0.00101 0.00003 -0.00136
O5 -0.00019 -0.00232 -0.00137
O6 -0.00168 -0.00698 -0.00159
O7 0.00114 -0.00207 -0.00726
O8 -0.00112 0.00513 0.00133
O9 -0.00031 0.00071 0.00090
O10 -0.00475 -0.00586 -0.00725
O11 -0.00159 0.00341 0.00076
O12 0.00105 0.00513 -0.00465
O13 0.00109 0.00253 -0.00065
O14 -0.00143 -0.00452 0.00679
O15 -0.00436 0.00105 0.00408
O16 0.00444 -0.00119 -0.00157
O17 0.00053 0.00115 0.02680
O18 -0.22741 -0.14498 0.12760
O19 0.00067 -0.01033 -0.01430
O20 0.10917 -0.04307 0.28395
O21 0.00002 0.01378 0.00575
O22 0.01893 -0.03311 0.02934
O23 0.00069 -0.00134 -0.00194
O24 -0.00117 -0.00050 -0.01291
O25 0.00371 -0.00176 0.00297
O26 -0.00109 0.00356 0.00334
P1 -0.01050 0.02019 0.01687
P2 -0.00194 0.00889 0.01223
V1 0.00865 0.00542 0.01515
V2 -0.00846 0.03836 -0.00042
Se1 0.00301 -0.00217 -0.00112
Se2 -0.00033 -0.00116 0.01366
Se3 -0.00104 0.00037 0.00510
Se4 0.10601 0.21557 -0.49527
Yb1 0.00124 0.00127 0.00331
Yb2 0.00276 -0.03459 0.01087

Se4 moved by 0.00197 0.00479 -0.01408
N1 0.00239 0.00761 0.00092
N2 -0.00342 0.01338 0.00906
O1 0.00244 -0.00137 0.00331
O2 0.00473 -0.00581 -0.00177
O3 -0.00033 0.00253 -0.00133
O4 0.00095 -0.00154 0.00271
O5 0.00044 0.00087 0.00133
O6 -0.00030 0.00351 0.00180
O7 -0.00141 -0.00200 0.00134
O8 -0.00258 -0.00138 -0.00116
O9 -0.00295 0.00278 0.01922
O10 0.00354 0.00648 0.00662
O11 0.00331 0.00117 -0.01591
O12 -0.00102 -0.00298 0.00789
O13 -0.00357 -0.00451 0.00310
O14 0.00142 0.00351 -0.00911
O15 0.00793 -0.00543 -0.00557
O16 0.00244 0.00708 0.00423
O17 -0.00102 -0.00837 -0.03023
O18 0.22678 0.14757 -0.12630
O19 -0.00421 -0.00674 0.00436
O20 -0.12469 0.05084 -0.29777
O21 -0.00137 -0.00678 -0.00016
O22 -0.01894 0.04020 -0.02492
O23 0.00039 0.00713 0.00115
O24 0.00023 -0.00308 0.00662
O25 -0.00345 0.01625 0.00338
O26 -0.00481 -0.00416 -0.00325
P1 0.01327 -0.02350 -0.01358
P2 0.00162 -0.00608 -0.01978
V1 -0.00849 -0.00252 -0.01178
V2 0.00736 -0.04951 -0.00266
Se1 -0.00055 -0.00056 0.01649
Se2 -0.00043 0.00708 -0.01310
Se3 0.00040 0.00346 -0.00556
Se4 -0.09158 -0.21619 0.50623
Yb1 0.00065 0.00210 -0.00177
Yb2 -0.00515 0.02896 -0.01408

Yb1 moved by 0.01500 -0.00001 -0.00003
N1 0.08204 -0.00019 -0.01218
N2 -0.00142 -0.00352 -0.00183
O1 -0.00311 -0.00144 -0.00209
O2 -0.01207 0.01014 0.00807
O3 -0.00824 -0.00204 0.00586
O4 0.00076 0.00049 0.00089
O5 0.01547 -0.00103 0.00398
O6 0.01614 0.01650 0.01460
O7 0.00294 -0.00118 -0.00598
O8 0.00423 0.00583 0.00304
O9 0.00825 0.00059 -0.01567
O10 0.00633 -0.00381 0.00688
O11 0.00207 0.00728 -0.01720
O12 0.00113 0.00544 0.00007
O13 -0.02196 -0.00828 0.00395
O14 -0.00204 -0.00195 -0.00005
O15 0.00270 -0.00208 -0.00113
O16 0.00036 0.00153 0.00425
O17 0.00217 -0.00644 0.00082
O18 -0.00415 -0.00050 0.00048
O19 -0.00170 -0.00534 -0.00065
O20 -0.00127 0.00328 0.00199
O21 -0.00029 0.00355 0.00266
O22 0.00082 -0.00342 -0.00039
O23 0.00361 -0.00037 0.00460
O24 -0.00071 -0.00095 -0.00474
O25 0.00050 0.00592 0.00315
O26 -0.00230 0.00029 0.00074
P1 0.00884 0.02944 -0.00105
P2 0.00390 0.00320 -0.02316
V1 0.00343 -0.02879 0.00191
V2 -0.00293 -0.00279 -0.00633
Se1 0.00393 0.00364 -0.00111
Se2 -0.00118 0.00032 0.00223
Se3 -0.00196 0.00089 0.00066
Se4 0.00307 0.00357 -0.00269
Yb1 -0.10608 -0.02314 0.02643
Yb2 -0.00127 -0.00462 -0.00102

Yb1 moved by -0.01500 0.00001 0.00003
N1 -0.08755 0.00429 0.01430
N2 0.00282 -0.00386 -0.00171
O1 0.00241 -0.00007 0.00073
O2 0.02522 -0.01898 -0.01360
O3 0.00957 0.00340 -0.00655
O4 0.00119 -0.00199 0.00045
O5 -0.01447 -0.00154 -0.00360
O6 -0.01833 -0.02107 -0.01499
O7 -0.00318 -0.00289 -0.00001
O8 -0.00906 -0.00243 -0.00336
O9 -0.01115 0.00286 0.03569
O10 -0.00761 0.00445 -0.00771
O11 -0.00048 -0.00297 0.00242
O12 -0.00107 -0.00332 0.00317
O13 0.01876 0.00616 -0.00165
O14 0.00202 0.00087 -0.00222
O15 0.00080 -0.00219 -0.00031
O16 0.00645 0.00417 -0.00157
O17 -0.00281 -0.00023 -0.00408
O18 -0.00497 -0.00067 0.00028
O19 -0.00178 -0.01174 -0.00932
O20 -0.00166 0.00522 0.00279
O21 -0.00102 0.00373 0.00306
O22 -0.00033 0.01000 0.00426
O23 -0.00237 0.00602 -0.00523
O24 -0.00026 -0.00263 -0.00169
O25 -0.00021 0.00863 0.00323
O26 -0.00348 -0.00080 -0.00055
P1 -0.00602 -0.03257 0.00533
P2 -0.00417 -0.00010 0.01558
V1 -0.00342 0.03163 0.00163
V2 0.00169 -0.00793 0.00293
Se1 -0.00151 -0.00651 0.01675
Se2 0.00044 0.00564 -0.00146
Se3 0.00131 0.00292 -0.00108
Se4 0.00677 -0.00098 -0.00434
Yb1 0.10848 0.02700 -0.02510
Yb2 -0.00103 -0.00151 -0.00244

Yb1 moved by -0.00190 0.01488 0.00000
N1 -0.01196 -0.03200 -0.00934
N2 0.00083 -0.00143 0.00034
O1 0.01016 -0.00609 0.01301
O2 0.01171 0.02101 0.00204
O3 -0.00153 -0.01045 -0.00093
O4 0.00493 -0.01323 -0.00246
O5 -0.01149 0.00611 -0.00657
O6 0.02324 0.04937 0.02742
O7 -0.00740 -0.00689 0.00891
O8 -0.00375 0.03556 0.00351
O9 -0.00539 0.01259 0.02025
O10 0.00137 -0.01208 0.00019
O11 0.00477 0.02720 -0.02945
O12 -0.00020 -0.02067 0.00617
O13 0.00480 0.01459 0.00381
O14 -0.00734 -0.00622 0.00652
O15 0.00270 -0.00172 -0.00232
O16 0.00444 0.00227 0.00065
O17 0.00669 -0.01432 0.00113
O18 -0.00536 -0.00525 -0.00027
O19 -0.00266 -0.01385 -0.00875
O20 -0.00144 -0.00255 -0.00109
O21 -0.00091 0.00186 0.00271
O22 0.00616 -0.01698 -0.01530
O23 0.00038 0.00337 -0.00087
O24 -0.00110 -0.00661 -0.00277
O25 -0.00102 0.01197 0.00631
O26 -0.00362 0.00024 -0.00183
P1 0.00861 0.05979 0.02580
P2 -0.00091 0.00425 0.00913
V1 -0.01834 0.06222 -0.02717
V2 0.00018 -0.00514 -0.01287
Se1 0.00515 0.00952 -0.02026
Se2 -0.00088 0.02502 0.00512
Se3 0.00022 0.01632 -0.00932
Se4 -0.00075 0.02577 0.00356
Yb1 -0.01041 -0.21712 0.00005
Yb2 0.00016 0.00359 0.00493

Yb1 moved by 0.00190 -0.01488 0.00000
N1 0.00576 0.03300 0.01092
N2 0.00058 -0.00595 -0.00389
O1 -0.01095 0.00462 -0.01449
O2 0.00183 -0.02849 -0.00718
O3 0.00291 0.01190 0.00023
O4 -0.00299 0.01179 0.00380
O5 0.01388 -0.01024 0.00795
O6 -0.02755 -0.05702 -0.02992
O7 0.00722 0.00288 -0.01499
O8 -0.00003 -0.03166 -0.00334
O9 0.00225 -0.00946 -0.00047
O10 -0.00275 0.01282 -0.00108
O11 -0.00273 -0.02262 0.01322
O12 0.00026 0.02301 -0.00301
O13 -0.00783 -0.01509 -0.00129
O14 0.00730 0.00514 -0.00878
O15 0.00080 -0.00252 0.00090
O16 0.00231 0.00338 0.00219
O17 -0.00729 0.00766 -0.00431
O18 -0.00372 0.00411 0.00102
O19 -0.00078 -0.00314 -0.00116
O20 -0.00147 0.01111 0.00589
O21 -0.00042 0.00546 0.00300
O22 -0.00570 0.02368 0.01928
O23 0.00091 0.00223 0.00030
O24 0.00014 0.00307 -0.00365
O25 0.00133 0.00250 0.00004
O26 -0.00219 -0.00075 0.00204
P1 -0.00607 -0.06370 -0.02186
P2 0.00059 -0.00122 -0.01702
V1 0.01876 -0.06012 0.03105
V2 -0.00146 -0.00552 0.00934
Se1 -0.00259 -0.01236 0.03561
Se2 0.00012 -0.01931 -0.00436
Se3 -0.00088 -0.01259 0.00901
Se4 0.01061 -0.02332 -0.01062
Yb1 0.01238 0.22663 0.00410
Yb2 -0.00250 -0.00986 -0.00845

Yb1 moved by -0.00197 -0.00479 0.01408
N1 -0.00210 -0.00406 -0.00807
N2 0.00126 0.00463 0.00507
O1 -0.00240 0.00309 -0.00544
O2 -0.00207 -0.00756 0.00370
O3 -0.01022 -0.00176 0.01114
O4 0.00046 0.00158 0.00030
O5 0.00428 0.00326 0.01619
O6 -0.00016 -0.00473 0.01772
O7 0.00243 0.00087 -0.00696
O8 -0.00337 -0.00307 0.01867
O9 -0.02270 0.00618 0.08623
O10 0.00733 -0.00099 0.00957
O11 -0.00570 -0.03345 0.04101
O12 -0.00007 0.00781 0.00139
O13 -0.00382 0.00092 0.00662
O14 0.01971 0.01488 -0.02173
O15 0.00256 -0.00597 -0.00337
O16 0.02277 0.01550 -0.02774
O17 -0.01955 0.01651 -0.01992
O18 -0.00269 0.00209 -0.00123
O19 -0.00332 -0.02070 -0.02814
O20 -0.00412 0.00910 -0.00140
O21 -0.00101 -0.00170 -0.00178
O22 -0.00229 0.00558 0.00669
O23 -0.01650 0.01764 -0.02696
O24 -0.00129 -0.00218 -0.00844
O25 -0.00051 0.00993 -0.00161
O26 -0.00346 -0.00392 -0.00320
P1 0.00530 0.01303 -0.01544
P2 -0.01693 -0.00797 0.09479
V1 0.00762 -0.04155 -0.00688
V2 0.01028 -0.02009 0.05157
Se1 -0.01444 -0.03967 0.07989
Se2 0.00025 0.00480 0.00160
Se3 -0.00082 -0.00438 0.00779
Se4 0.00722 -0.01212 -0.00506
Yb1 0.04680 0.07645 -0.27690
Yb2 0.00126 0.00204 0.01031

Yb1 moved by 0.00197 0.00479 -0.01408
N1 -0.00343 0.00552 0.00975
N2 0.00017 -0.01207 -0.00866
O1 0.00180 -0.00455 0.00417
O2 0.01444 -0.00144 -0.00914
O3 0.01151 0.00305 -0.01182
O4 0.00147 -0.00302 0.00109
O5 -0.00315 -0.00592 -0.01578
O6 -0.00186 0.00086 -0.01756
O7 -0.00272 -0.00490 0.00109
O8 -0.00021 0.00678 -0.01854
O9 0.01711 -0.00172 -0.05756
O10 -0.00859 0.00155 -0.01039
O11 0.00878 0.04213 -0.06403
O12 0.00009 -0.00571 0.00195
O13 0.00144 -0.00276 -0.00421
O14 -0.01989 -0.01610 0.01956
O15 0.00094 0.00177 0.00195
O16 -0.01581 -0.00977 0.03025
O17 0.01909 -0.02341 0.01675
O18 -0.00644 -0.00331 0.00194
O19 -0.00018 0.00338 0.01797
O20 0.00119 -0.00069 0.00608
O21 -0.00032 0.00902 0.00753
O22 0.00284 0.00078 -0.00304
O23 0.01759 -0.01191 0.02605
O24 0.00035 -0.00140 0.00220
O25 0.00082 0.00461 0.00803
O26 -0.00235 0.00346 0.00341
P1 -0.00246 -0.01556 0.01995
P2 0.01623 0.01128 -0.10070
V1 -0.00757 0.04444 0.01009
V2 -0.01149 0.00938 -0.05501
Se1 0.01725 0.03743 -0.06592
Se2 -0.00098 0.00111 -0.00116
Se3 0.00018 0.00808 -0.00832
Se4 0.00255 0.01502 -0.00174
Yb1 -0.04483 -0.07732 0.27749
Yb2 -0.00353 -0.00804 -0.01372

Yb2 moved by 0.01500 -0.00001 -0.00003
N1 -0.00276 0.00095 0.00091
N2 0.07761 -0.00780 0.00360
O1 -0.00084 -0.00059 -0.00114
O2 0.00638 -0.00453 -0.00285
O3 0.00394 0.00049 -0.00242
O4 0.00182 -0.00025 0.00141
O5 0.00023 -0.00153 -0.00020
O6 -0.00087 -0.00509 -0.00215
O7 0.00005 -0.00217 -0.00364
O8 -0.00191 0.00181 -0.00009
O9 -0.00211 -0.00214 0.00333
O10 -0.00357 0.00002 -0.00555
O11 0.00095 0.00216 -0.00817
O12 -0.00028 0.00318 0.00090
O13 -0.00132 -0.00097 0.00104
O14 0.00047 0.00032 -0.00080
O15 -0.02013 0.00231 0.00253
O16 -0.00182 0.00005 0.00313
O17 -0.00290 -0.00295 -0.00152
O18 -0.00347 0.00352 -0.01088
O19 0.01417 0.00682 0.01420
O20 0.00236 -0.00778 -0.01015
O21 -0.00469 0.00341 0.00041
O22 0.00044 0.00785 0.00540
O23 0.00424 -0.00370 0.00192
O24 0.00821 -0.00132 -0.00306
O25 0.00012 0.00764 0.00308
O26 -0.01703 -0.00949 -0.01052
P1 -0.00278 0.00340 0.01229
P2 0.00767 0.02339 0.00627
V1 0.00207 0.00168 0.00431
V2 -0.00088 -0.01168 -0.00869
Se1 0.00078 0.00021 0.00801
Se2 -0.00136 -0.00271 0.00551
Se3 -0.00020 0.00198 0.00004
Se4 0.06558 -0.00025 0.00908
Yb1 0.00087 0.00305 0.00382
Yb2 -0.12902 -0.00926 -0.01941

Yb2 moved by -0.01500 0.00001 0.00003
N1 -0.00278 0.00100 0.00078
N2 -0.07601 0.00229 -0.00611
O1 0.00011 -0.00090 -0.00023
O2 0.00618 -0.00445 -0.00275
O3 -0.00246 0.00092 0.00157
O4 0.00005 -0.00115 0.00002
O5 0.00001 0.00009 0.00020
O6 -0.00111 0.00140 0.00215
O7 -0.00030 -0.00185 -0.00235
O8 -0.00182 0.00187 0.00024
O9 -0.00115 0.00550 0.01658
O10 0.00222 0.00068 0.00467
O11 0.00082 0.00234 -0.00711
O12 0.00035 -0.00079 0.00218
O13 -0.00128 -0.00103 0.00142
O14 -0.00058 -0.00145 -0.00148
O15 0.02401 -0.00679 -0.00423
O16 0.00855 0.00555 -0.00038
O17 0.00238 -0.00384 -0.00168
O18 -0.00643 -0.00581 0.01320
O19 -0.01772 -0.02455 -0.02486
O20 -0.00445 0.01504 0.01509
O21 0.00405 0.00365 0.00454
O22 0.00021 -0.00111 -0.00108
O23 -0.00298 0.00930 -0.00256
O24 -0.00905 -0.00229 -0.00323
O25 0.00019 0.00688 0.00332
O26 0.01042 0.00945 0.01072
P1 0.00554 -0.00675 -0.00781
P2 -0.00795 -0.01983 -0.01378
V1 -0.00191 0.00108 -0.00062
V2 -0.00038 0.00097 0.00511
Se1 0.00176 -0.00282 0.00752
Se2 0.00085 0.00850 -0.00459
Se3 -0.00044 0.00174 -0.00059
Se4 -0.05578 0.00225 -0.01548
Yb1 0.00110 0.00037 -0.00208
Yb2 0.12582 0.00457 0.01370

Yb2 moved by -0.00190 0.01488 0.00000
N1 -0.00342 0.00111 0.00155
N2 -0.01352 -0.01742 -0.01640
O1 0.00337 -0.00495 0.00462
O2 0.00691 -0.00447 -0.00282
O3 -0.00290 0.00228 0.00626
O4 0.00678 -0.00782 0.00316
O5 0.00212 -0.00710 0.00086
O6 -0.00149 0.00144 -0.00088
O7 -0.00360 -0.00627 0.00162
O8 -0.00202 0.00247 -0.00060
O9 0.00004 -0.00461 -0.00748
O10 0.00246 0.00125 0.00600
O11 -0.00091 -0.00304 -0.00112
O12 -0.00158 -0.00775 0.01325
O13 -0.00086 -0.00082 0.00280
O14 -0.00453 -0.00855 0.00087
O15 -0.00009 0.00016 0.00430
O16 -0.00329 -0.00796 0.00062
O17 0.00604 -0.01879 -0.00132
O18 0.01191 0.02322 -0.01234
O19 0.01407 0.03542 0.02504
O20 -0.01450 0.03751 0.01204
O21 0.00387 0.02949 0.00810
O22 -0.01012 0.02912 0.01120
O23 0.00463 -0.00784 -0.00030
O24 0.00290 0.03481 -0.00950
O25 0.00404 -0.00932 0.00198
O26 -0.00569 0.02106 0.00949
P1 0.00480 -0.01210 -0.01134
P2 0.00847 0.04653 0.02827
V1 -0.00438 0.01210 -0.01055
V2 -0.00540 0.02909 -0.00410
Se1 0.00232 0.02038 0.00135
Se2 -0.01040 -0.01014 -0.03460
Se3 0.00040 0.01950 -0.00648
Se4 -0.00394 -0.00004 -0.03906
Yb1 -0.00058 0.00812 0.00780
Yb2 0.00812 -0.21605 0.00773

Yb2 moved by 0.00190 -0.01488 0.00000
N1 -0.00222 0.00080 0.00015
N2 0.01459 0.00937 0.01240
O1 -0.00406 0.00344 -0.00595
O2 0.00576 -0.00448 -0.00275
O3 0.00428 -0.00087 -0.00694
O4 -0.00484 0.00636 -0.00178
O5 -0.00187 0.00567 -0.00092
O6 -0.00055 -0.00511 0.00088
O7 0.00334 0.00222 -0.00754
O8 -0.00168 0.00123 0.00075
O9 -0.00327 0.00799 0.02745
O10 -0.00372 -0.00056 -0.00674
O11 0.00267 0.00761 -0.01407
O12 0.00162 0.00999 -0.01009
O13 -0.00163 -0.00120 -0.00034
O14 0.00447 0.00749 -0.00317
O15 0.00379 -0.00364 -0.00542
O16 0.01008 0.01362 0.00210
O17 -0.00658 0.01202 -0.00194
O18 -0.02174 -0.02466 0.01368
O19 -0.01893 -0.05458 -0.03773
O20 0.01395 -0.03227 -0.00687
O21 -0.00529 -0.02192 -0.00221
O22 0.01073 -0.02256 -0.00720
O23 -0.00343 0.01356 -0.00036
O24 -0.00379 -0.03762 0.00171
O25 -0.00375 0.02381 0.00441
O26 -0.00109 -0.01976 -0.00846
P1 -0.00198 0.00871 0.01547
P2 -0.00902 -0.04352 -0.03602
V1 0.00449 -0.00927 0.01401
V2 0.00430 -0.03991 0.00068
Se1 0.00017 -0.02329 0.01419
Se2 0.00966 0.01595 0.03516
Se3 -0.00106 -0.01576 0.00599
Se4 0.01409 0.00282 0.03266
Yb1 0.00246 -0.00467 -0.00614
Yb2 -0.00995 0.21301 -0.00905

Yb2 moved by -0.00197 -0.00479 0.01408
N1 -0.00360 0.00503 0.00211
N2 -0.01326 -0.02330 -0.02389
O1 -0.00836 0.00557 -0.01056
O2 0.00731 -0.00608 -0.00499
O3 0.01363 -0.00046 -0.02397
O4 -0.01038 0.01529 0.00023
O5 -0.00170 0.00422 -0.00371
O6 -0.00258 -0.01280 -0.00995
O7 0.00546 0.00469 -0.01310
O8 -0.00155 -0.00184 -0.00087
O9 -0.00214 -0.00384 0.00450
O10 -0.01242 0.00053 -0.02176
O11 0.00178 0.00407 -0.01357
O12 0.00431 0.02323 -0.01624
O13 -0.00238 -0.00247 -0.00191
O14 -0.00013 0.00255 0.00237
O15 0.00102 0.00189 0.00639
O16 -0.00773 -0.00724 0.00947
O17 -0.00138 0.01417 0.00890
O18 -0.02099 -0.01522 0.03001
O19 0.00814 -0.00128 0.03075
O20 0.01110 0.00132 0.02484
O21 -0.00062 0.00486 0.02574
O22 0.00753 -0.00680 -0.00590
O23 0.00908 -0.00835 0.00672
O24 -0.00788 -0.03960 0.02810
O25 -0.00067 0.01380 0.00642
O26 0.00446 0.00733 0.01538
P1 -0.00207 0.01440 0.06015
P2 0.00907 0.03755 0.00348
V1 0.00775 -0.01281 0.03951
V2 -0.00691 -0.01833 -0.03047
Se1 0.00334 -0.00649 0.01187
Se2 0.01664 -0.00644 0.06921
Se3 -0.00071 -0.02415 0.00199
Se4 -0.00765 -0.04216 0.00277
Yb1 0.00221 0.00584 0.01234
Yb2 0.00231 0.07333 -0.22233

Yb2 moved by 0.00197 0.00479 -0.01408
N1 -0.00191 -0.00320 -0.00045
N2 0.01467 0.01572 0.02030
O1 0.00768 -0.00713 0.00920
O2 0.00520 -0.00289 -0.00060
O3 -0.01220 0.00180 0.02310
O4 0.01243 -0.01693 0.00111
O5 0.00197 -0.00573 0.00373
O6 0.00058 0.00904 0.01008
O7 -0.00571 -0.00880 0.00715
O8 -0.00217 0.00560 0.00105
O9 -0.00113 0.00728 0.01540
O10 0.01114 0.00012 0.02097
O11 -0.00002 0.00046 -0.00164
O12 -0.00427 -0.02108 0.01937
O13 -0.00021 0.00054 0.00443
O14 0.00002 -0.00366 -0.00463
O15 0.00253 -0.00594 -0.00778
O16 0.01454 0.01286 -0.00680
O17 0.00083 -0.02078 -0.01203
O18 0.00955 0.01210 -0.02677
O19 -0.01210 -0.01686 -0.04133
O20 -0.01345 0.00669 -0.01984
O21 -0.00034 0.00238 -0.02012
O22 -0.00631 0.01348 0.01134
O23 -0.00788 0.01398 -0.00741
O24 0.00702 0.03974 -0.03954
O25 0.00100 0.00068 -0.00005
O26 -0.01015 -0.00772 -0.01510
P1 0.00503 -0.01755 -0.05564
P2 -0.00943 -0.03430 -0.01090
V1 -0.00770 0.01580 -0.03592
V2 0.00561 0.00780 0.02703
Se1 -0.00077 0.00363 0.00363
Se2 -0.01767 0.01250 -0.06967
Se3 0.00002 0.02815 -0.00233
Se4 0.01694 0.04391 -0.00981
Yb1 -0.00021 -0.00248 -0.01077
Yb2 -0.00313 -0.07920 0.22124
```

### The stretched cell

Its vectors, as rows in Å, are:

```
 4.9621   0.0043   0.0101
-1.2826  10.2755   0.0085
-1.3931  -3.5116  10.2084
```

It returned this stress in GPa, positive in tension:

```
 0.4155   0.0047  -0.0036
 0.0047   0.4154  -0.0002
-0.0036  -0.0002   0.4235
```

So its pressure is -0.4181 GPa from the relaxed cell's -0.0001, at a volume +1.20% from it. The largest force left on an atom is 10.1 meV/Å. Its displaced cells returned these forces in eV/Å, with the shifts in Å:

```
at rest
N1 -0.00255 0.00048 0.00048
N2 0.00086 -0.00316 -0.00138
O1 -0.00021 -0.00068 -0.00056
O2 0.00631 -0.00425 -0.00234
O3 0.00058 0.00070 -0.00022
O4 0.00103 -0.00077 0.00058
O5 -0.00007 -0.00067 -0.00008
O6 -0.00089 -0.00179 -0.00044
O7 -0.00012 -0.00185 -0.00292
O8 -0.00179 0.00237 0.00028
O9 -0.00148 0.00216 0.00957
O10 -0.00074 0.00018 -0.00033
O11 0.00076 0.00234 -0.00738
O12 -0.00009 0.00021 0.00177
O13 -0.00150 -0.00077 0.00104
O14 -0.00008 -0.00057 -0.00122
O15 0.00196 -0.00232 -0.00083
O16 0.00344 0.00277 0.00103
O17 -0.00037 -0.00303 -0.00173
O18 -0.00458 -0.00047 0.00051
O19 -0.00179 -0.00884 -0.00458
O20 -0.00118 0.00432 0.00233
O21 -0.00063 0.00375 0.00265
O22 0.00011 0.00330 0.00187
O23 0.00031 0.00274 -0.00069
O24 -0.00035 -0.00159 -0.00307
O25 0.00036 0.00707 0.00316
O26 -0.00327 -0.00027 0.00007
P1 0.00129 -0.00152 0.00234
P2 -0.00035 0.00149 -0.00306
V1 0.00033 0.00186 0.00181
V2 -0.00089 -0.00538 -0.00194
Se1 0.00158 -0.00138 0.00781
Se2 -0.00033 0.00288 0.00003
Se3 -0.00041 0.00170 -0.00002
Se4 0.00506 0.00070 -0.00360
Yb1 0.00089 0.00141 0.00063
Yb2 -0.00118 -0.00309 -0.00157

N1 moved by 0.01500 0.00001 0.00003
N1 -1.24293 -0.07599 0.12639
N2 0.00065 -0.00349 -0.00158
O1 -0.00072 -0.00051 -0.00083
O2 0.46621 -0.14880 -0.09813
O3 0.00021 0.00041 -0.00016
O4 0.00093 0.00122 0.00134
O5 0.00021 0.00276 -0.00298
O6 0.00024 -0.00942 -0.00367
O7 0.00014 -0.00128 -0.00304
O8 0.19480 -0.00034 -0.00892
O9 -0.01073 0.00535 0.00641
O10 -0.00075 -0.00098 -0.00044
O11 -0.00702 0.00112 -0.01340
O12 -0.00358 0.00150 0.00344
O13 0.50419 0.21983 -0.01950
O14 0.00182 -0.00009 0.00023
O15 0.00189 -0.00228 -0.00092
O16 0.00306 0.00126 0.00372
O17 -0.00016 -0.00279 -0.00065
O18 -0.00560 -0.00134 0.00155
O19 -0.00225 -0.00840 -0.00371
O20 -0.00073 0.00376 0.00400
O21 -0.00062 0.00393 0.00288
O22 0.00082 0.00097 0.00087
O23 0.00025 0.00271 -0.00105
O24 -0.00119 -0.00452 -0.00630
O25 0.00043 0.00684 0.00336
O26 -0.00304 -0.00015 0.00012
P1 0.00139 0.00253 0.00288
P2 -0.00029 0.00277 -0.00359
V1 0.00131 0.00002 0.00329
V2 -0.00073 -0.00435 -0.00569
Se1 0.00015 -0.00209 0.00904
Se2 0.01204 0.00704 0.00262
Se3 -0.00050 0.00114 -0.00092
Se4 0.00544 0.00421 -0.00723
Yb1 0.08574 0.00129 0.01322
Yb2 -0.00109 -0.00380 -0.00271

N1 moved by -0.01500 -0.00001 -0.00003
N1 1.24152 0.02015 -0.14150
N2 0.00108 -0.00280 -0.00116
O1 0.00032 -0.00086 -0.00025
O2 -0.50923 0.16617 0.11300
O3 0.00096 0.00097 -0.00029
O4 0.00111 -0.00278 -0.00021
O5 -0.00044 -0.00408 0.00279
O6 -0.00193 0.00589 0.00278
O7 -0.00041 -0.00243 -0.00277
O8 -0.19843 0.00438 0.00923
O9 0.00790 -0.00095 0.01262
O10 -0.00075 0.00131 -0.00023
O11 0.00840 0.00366 -0.00111
O12 0.00345 -0.00107 0.00004
O13 -0.45522 -0.18775 0.01860
O14 -0.00201 -0.00106 -0.00271
O15 0.00204 -0.00236 -0.00075
O16 0.00385 0.00427 -0.00167
O17 -0.00056 -0.00329 -0.00279
O18 -0.00356 0.00038 -0.00053
O19 -0.00133 -0.00929 -0.00549
O20 -0.00164 0.00487 0.00066
O21 -0.00064 0.00356 0.00241
O22 -0.00060 0.00560 0.00285
O23 0.00036 0.00278 -0.00034
O24 0.00049 0.00136 0.00021
O25 0.00029 0.00730 0.00296
O26 -0.00351 -0.00039 0.00000
P1 0.00119 -0.00551 0.00184
P2 -0.00043 0.00020 -0.00243
V1 -0.00063 0.00380 0.00028
V2 -0.00107 -0.00641 0.00178
Se1 0.00306 -0.00065 0.00653
Se2 -0.01267 -0.00148 -0.00259
Se3 -0.00033 0.00234 0.00088
Se4 0.00466 -0.00277 0.00001
Yb1 -0.08404 -0.00066 -0.01222
Yb2 -0.00127 -0.00237 -0.00045

N1 moved by -0.00186 0.01488 0.00001
N1 0.10703 -0.96800 -0.16499
N2 0.00158 0.00050 0.00137
O1 0.00383 -0.00428 0.00408
O2 -0.20642 0.29058 0.07958
O3 0.00006 -0.00334 0.00021
O4 0.00405 -0.01103 -0.00428
O5 -0.00013 -0.02087 0.00347
O6 0.00202 -0.01199 -0.00096
O7 -0.00374 -0.00546 0.00047
O8 -0.02726 0.39202 0.07508
O9 0.00591 0.01351 0.01836
O10 -0.00035 -0.00481 0.00041
O11 -0.00406 0.01453 -0.01482
O12 0.00056 -0.01045 0.00239
O13 0.13452 0.30007 0.01480
O14 0.00133 0.00310 -0.00214
O15 0.00241 -0.00344 -0.00185
O16 0.00394 0.00395 0.00232
O17 -0.00142 -0.00011 -0.00228
O18 -0.00442 -0.00167 0.00165
O19 -0.00115 -0.00436 -0.00389
O20 -0.00125 0.00442 0.00342
O21 -0.00103 0.00132 0.00063
O22 0.00120 -0.00166 -0.00129
O23 -0.00008 0.00333 -0.00006
O24 -0.00155 -0.00404 -0.00875
O25 0.00056 0.00697 0.00284
O26 -0.00414 -0.00143 -0.00146
P1 0.00155 0.01534 0.00506
P2 -0.00096 -0.00510 -0.00889
V1 -0.00227 0.02730 -0.00671
V2 -0.00117 -0.00664 -0.00163
Se1 0.00121 -0.00712 0.01789
Se2 0.00008 0.01634 0.01124
Se3 -0.00137 0.01413 0.00030
Se4 0.00404 0.00486 -0.00819
Yb1 -0.01195 -0.03362 -0.01626
Yb2 -0.00119 -0.00281 0.00284

N1 moved by 0.00186 -0.01488 -0.00001
N1 -0.10795 1.01646 0.17605
N2 0.00015 -0.00681 -0.00413
O1 -0.00426 0.00293 -0.00521
O2 0.20282 -0.29412 -0.07770
O3 0.00109 0.00472 -0.00064
O4 -0.00202 0.00948 0.00538
O5 0.00006 0.01993 -0.00369
O6 -0.00381 0.00847 0.00009
O7 0.00349 0.00176 -0.00633
O8 0.02475 -0.44390 -0.09159
O9 -0.00893 -0.00933 0.00075
O10 -0.00116 0.00515 -0.00108
O11 0.00565 -0.00990 0.00007
O12 -0.00065 0.01091 0.00101
O13 -0.12696 -0.29747 -0.01221
O14 -0.00148 -0.00423 -0.00033
O15 0.00150 -0.00121 0.00019
O16 0.00293 0.00157 -0.00026
O17 0.00066 -0.00593 -0.00116
O18 -0.00474 0.00072 -0.00062
O19 -0.00243 -0.01331 -0.00524
O20 -0.00111 0.00422 0.00127
O21 -0.00023 0.00617 0.00466
O22 -0.00099 0.00828 0.00506
O23 0.00071 0.00215 -0.00131
O24 0.00086 0.00092 0.00262
O25 0.00017 0.00714 0.00347
O26 -0.00240 0.00089 0.00160
P1 0.00102 -0.01840 -0.00043
P2 0.00025 0.00813 0.00275
V1 0.00300 -0.02375 0.01038
V2 -0.00063 -0.00411 -0.00225
Se1 0.00196 0.00434 -0.00228
Se2 -0.00074 -0.01093 -0.01105
Se3 0.00054 -0.01068 -0.00030
Se4 0.00608 -0.00350 0.00092
Yb1 0.01396 0.03662 0.01758
Yb2 -0.00117 -0.00337 -0.00603

N1 moved by -0.00192 -0.00484 0.01407
N1 0.29640 0.18395 -0.38495
N2 0.00070 -0.00330 -0.00155
O1 -0.00038 -0.00027 -0.00077
O2 -0.10953 -0.00721 0.14338
O3 0.00087 0.00131 -0.00051
O4 0.00019 0.00006 0.00081
O5 -0.00178 -0.00123 0.00084
O6 -0.00140 0.00245 -0.00020
O7 0.00005 -0.00178 -0.00312
O8 -0.03422 -0.05753 0.11344
O9 0.00033 -0.00058 0.01269
O10 -0.00100 0.00118 -0.00068
O11 0.00405 0.00141 -0.00053
O12 0.00098 0.00053 0.00060
O13 -0.13414 -0.11863 0.12660
O14 -0.00129 -0.00144 -0.00404
O15 0.00204 -0.00234 -0.00070
O16 0.00395 0.00455 -0.00204
O17 -0.00068 -0.00323 -0.00266
O18 -0.00429 0.00007 -0.00018
O19 -0.00205 -0.00977 -0.00565
O20 -0.00134 0.00454 0.00143
O21 -0.00054 0.00387 0.00273
O22 -0.00023 0.00458 0.00240
O23 -0.00003 0.00323 -0.00121
O24 0.00059 0.00019 -0.00054
O25 0.00035 0.00737 0.00293
O26 -0.00324 -0.00026 0.00023
P1 0.00102 -0.00497 0.00218
P2 0.00171 -0.00030 -0.00037
V1 0.00059 0.00062 0.00217
V2 -0.00193 -0.00706 0.00233
Se1 0.00447 0.00097 0.00777
Se2 -0.00291 -0.00057 -0.00070
Se3 -0.00058 0.00075 0.00015
Se4 0.00490 -0.00116 -0.00169
Yb1 -0.02051 0.00232 -0.00926
Yb2 -0.00114 -0.00232 -0.00133

N1 moved by 0.00192 0.00484 -0.01407
N1 -0.30355 -0.18689 0.38509
N2 0.00103 -0.00302 -0.00120
O1 -0.00003 -0.00109 -0.00033
O2 0.11923 0.00044 -0.14968
O3 0.00028 0.00006 0.00007
O4 0.00185 -0.00160 0.00036
O5 0.00168 -0.00009 -0.00093
O6 -0.00036 -0.00618 -0.00076
O7 -0.00031 -0.00190 -0.00269
O8 0.03046 0.06232 -0.11340
O9 -0.00324 0.00491 0.00655
O10 -0.00048 -0.00083 0.00002
O11 -0.00258 0.00338 -0.01432
O12 -0.00117 -0.00009 0.00296
O13 0.13621 0.11892 -0.12133
O14 0.00114 0.00030 0.00163
O15 0.00187 -0.00231 -0.00097
O16 0.00292 0.00099 0.00406
O17 -0.00006 -0.00286 -0.00079
O18 -0.00489 -0.00105 0.00120
O19 -0.00154 -0.00796 -0.00353
O20 -0.00103 0.00405 0.00322
O21 -0.00071 0.00362 0.00258
O22 0.00048 0.00193 0.00127
O23 0.00065 0.00226 -0.00018
O24 -0.00128 -0.00336 -0.00552
O25 0.00036 0.00679 0.00341
O26 -0.00331 -0.00028 -0.00011
P1 0.00156 0.00208 0.00257
P2 -0.00242 0.00333 -0.00561
V1 0.00008 0.00307 0.00139
V2 0.00016 -0.00371 -0.00624
Se1 -0.00135 -0.00374 0.00782
Se2 0.00226 0.00622 0.00052
Se3 -0.00023 0.00264 -0.00022
Se4 0.00520 0.00268 -0.00550
Yb1 0.02230 0.00078 0.01039
Yb2 -0.00120 -0.00377 -0.00181

N2 moved by 0.01500 0.00001 0.00003
N1 -0.00277 0.00120 0.00053
N2 -1.19914 0.07555 -0.07684
O1 -0.00120 -0.00066 -0.00250
O2 0.00659 -0.00436 -0.00237
O3 -0.00094 0.00110 -0.00249
O4 0.00197 -0.00232 -0.00067
O5 -0.00004 -0.00016 -0.00074
O6 -0.00122 -0.00297 0.00438
O7 0.00217 -0.00144 -0.00522
O8 -0.00180 0.00197 0.00008
O9 -0.00150 0.00217 0.00901
O10 0.00021 -0.00022 0.00046
O11 0.00275 0.00248 -0.00701
O12 0.00032 0.00005 0.00223
O13 -0.00167 -0.00099 0.00100
O14 0.00124 0.00161 -0.00015
O15 0.46775 -0.18705 -0.07803
O16 0.00397 0.00345 0.00085
O17 0.00113 -0.00332 -0.00085
O18 0.00134 0.01006 -0.00069
O19 0.00142 -0.01016 -0.00525
O20 -0.00192 0.00804 0.00037
O21 0.19470 0.01383 0.01897
O22 0.00424 -0.00611 0.00514
O23 0.00006 0.00284 -0.00076
O24 -0.00522 -0.00043 0.00124
O25 -0.00159 0.01170 0.00272
O26 0.47015 0.09393 0.13787
P1 0.00506 0.00044 -0.00087
P2 0.00000 0.00104 -0.00294
V1 -0.00053 0.00185 0.00573
V2 -0.00144 -0.01053 -0.00371
Se1 -0.00389 -0.00045 0.00674
Se2 -0.00421 0.00201 -0.00264
Se3 -0.00522 0.00224 0.00386
Se4 -0.00502 0.00116 -0.00061
Yb1 -0.00098 0.00134 0.00086
Yb2 0.07524 -0.00889 -0.00769

N2 moved by -0.01500 -0.00001 -0.00003
N1 -0.00238 -0.00020 0.00046
N2 1.19592 -0.12801 0.03948
O1 0.00073 -0.00068 0.00130
O2 0.00607 -0.00414 -0.00231
O3 0.00210 0.00032 0.00204
O4 0.00015 0.00079 0.00178
O5 -0.00012 -0.00116 0.00054
O6 -0.00058 -0.00056 -0.00535
O7 -0.00237 -0.00225 -0.00063
O8 -0.00178 0.00276 0.00047
O9 -0.00146 0.00212 0.01010
O10 -0.00171 0.00060 -0.00114
O11 -0.00124 0.00220 -0.00768
O12 -0.00050 0.00035 0.00135
O13 -0.00129 -0.00057 0.00108
O14 -0.00139 -0.00279 -0.00229
O15 -0.51349 0.21503 0.08892
O16 0.00291 0.00207 0.00121
O17 -0.00187 -0.00277 -0.00259
O18 -0.01035 -0.01106 0.00180
O19 -0.00494 -0.00746 -0.00393
O20 -0.00054 0.00051 0.00429
O21 -0.19596 -0.00660 -0.01423
O22 -0.00413 0.01283 -0.00130
O23 0.00057 0.00263 -0.00061
O24 0.00464 -0.00264 -0.00699
O25 0.00232 0.00236 0.00361
O26 -0.42218 -0.07885 -0.11504
P1 -0.00248 -0.00361 0.00558
P2 -0.00070 0.00202 -0.00315
V1 0.00123 0.00188 -0.00207
V2 -0.00037 -0.00011 -0.00019
Se1 0.00705 -0.00231 0.00880
Se2 0.00343 0.00370 0.00262
Se3 0.00437 0.00106 -0.00377
Se4 0.01521 0.00032 -0.00670
Yb1 0.00274 0.00152 0.00051
Yb2 -0.07764 0.00073 0.00402

N2 moved by -0.00186 0.01488 0.00001
N1 -0.00292 0.00400 0.00154
N2 0.26460 -0.85952 -0.28360
O1 -0.00088 0.00055 -0.00005
O2 0.00701 -0.00544 -0.00333
O3 0.00114 0.00332 -0.00021
O4 -0.00067 0.00787 -0.00239
O5 -0.00107 0.00240 -0.00130
O6 -0.00013 0.00395 -0.00682
O7 0.00047 -0.00005 -0.00212
O8 -0.00170 0.00024 -0.00086
O9 -0.00140 -0.00016 0.00621
O10 -0.00178 0.00258 -0.00071
O11 -0.00012 -0.00111 -0.00890
O12 0.00047 0.00497 -0.00146
O13 -0.00187 -0.00202 0.00049
O14 -0.00409 -0.00609 -0.00078
O15 -0.26545 0.32850 0.10444
O16 0.00039 -0.00230 0.00331
O17 0.00401 -0.01173 -0.00177
O18 -0.00645 -0.01073 0.01159
O19 -0.00074 -0.01800 -0.00803
O20 -0.00073 -0.00760 0.00543
O21 -0.01888 0.33149 0.14891
O22 -0.00317 0.02005 0.00565
O23 0.00326 -0.00199 0.00177
O24 0.00134 0.00311 -0.01043
O25 0.00196 -0.00029 0.00396
O26 0.02312 0.19815 0.05735
P1 0.00125 -0.01742 0.00260
P2 0.00139 0.01594 0.00079
V1 0.00118 -0.00447 0.00455
V2 -0.00273 0.00919 -0.00851
Se1 0.00439 0.01837 0.00938
Se2 -0.00148 0.00386 0.01636
Se3 0.00187 -0.01172 -0.00938
Se4 0.01125 0.01609 -0.01667
Yb1 0.00121 0.00366 0.00996
Yb2 -0.01404 -0.01764 -0.02693

N2 moved by 0.00186 -0.01488 -0.00001
N1 -0.00223 -0.00304 -0.00056
N2 -0.23611 0.87619 0.29864
O1 0.00044 -0.00190 -0.00108
O2 0.00566 -0.00306 -0.00134
O3 0.00003 -0.00195 -0.00023
O4 0.00273 -0.00938 0.00353
O5 0.00092 -0.00373 0.00112
O6 -0.00166 -0.00755 0.00597
O7 -0.00069 -0.00364 -0.00370
O8 -0.00187 0.00451 0.00142
O9 -0.00157 0.00444 0.01296
O10 0.00030 -0.00224 0.00004
O11 0.00164 0.00584 -0.00594
O12 -0.00064 -0.00453 0.00500
O13 -0.00108 0.00047 0.00157
O14 0.00391 0.00491 -0.00169
O15 0.24369 -0.32238 -0.09745
O16 0.00645 0.00781 -0.00120
O17 -0.00473 0.00562 -0.00169
O18 -0.00275 0.00974 -0.01061
O19 -0.00287 0.00028 -0.00120
O20 -0.00157 0.01641 -0.00090
O21 0.01582 -0.35690 -0.17127
O22 0.00341 -0.01365 -0.00197
O23 -0.00259 0.00744 -0.00309
O24 -0.00184 -0.00628 0.00442
O25 -0.00121 0.01434 0.00241
O26 -0.02911 -0.19982 -0.05613
P1 0.00133 0.01463 0.00213
P2 -0.00206 -0.01282 -0.00699
V1 -0.00050 0.00817 -0.00097
V2 0.00091 -0.01989 0.00451
Se1 -0.00121 -0.02102 0.00640
Se2 0.00079 0.00182 -0.01630
Se3 -0.00268 0.01501 0.00942
Se4 -0.00113 -0.01475 0.00981
Yb1 0.00053 -0.00090 -0.00866
Yb2 0.01150 0.01180 0.02358

N2 moved by -0.00192 -0.00484 0.01407
N1 -0.00262 0.00179 0.00082
N2 0.06757 -0.01732 -0.46152
O1 -0.00204 0.00022 -0.00333
O2 0.00654 -0.00474 -0.00270
O3 0.00213 0.00169 -0.00261
O4 0.00127 0.00002 -0.00097
O5 -0.00062 0.00099 -0.00096
O6 0.00064 -0.00115 -0.00319
O7 0.00139 -0.00105 -0.00484
O8 -0.00176 0.00152 -0.00017
O9 -0.00147 0.00149 0.00837
O10 -0.00206 0.00112 -0.00231
O11 0.00055 0.00092 -0.00740
O12 0.00027 0.00183 0.00028
O13 -0.00166 -0.00125 0.00083
O14 -0.00133 -0.00246 -0.00086
O15 -0.06839 0.00831 0.13881
O16 0.00246 0.00120 0.00177
O17 0.00112 -0.00544 -0.00129
O18 -0.00285 -0.00388 0.00585
O19 -0.00143 -0.01131 -0.00584
O20 -0.00290 -0.00294 0.00672
O21 -0.01503 0.04579 0.17026
O22 -0.00408 0.00325 0.01098
O23 0.00131 0.00146 0.00014
O24 0.00011 -0.00111 -0.00408
O25 0.00047 0.00446 0.00428
O26 0.02062 -0.01167 0.14457
P1 -0.00195 -0.00791 0.00796
P2 0.00020 0.00562 -0.00180
V1 0.00185 -0.00006 0.00723
V2 -0.00168 -0.00041 -0.00450
Se1 0.00200 0.00369 0.00692
Se2 -0.00175 0.00438 0.00546
Se3 -0.00067 -0.00684 0.00916
Se4 0.00648 -0.00189 -0.00946
Yb1 0.00107 0.00270 0.00458
Yb2 -0.00377 -0.01102 -0.01718

N2 moved by 0.00192 0.00484 -0.01407
N1 -0.00249 -0.00083 0.00015
N2 -0.06630 0.01484 0.46207
O1 0.00161 -0.00157 0.00219
O2 0.00608 -0.00378 -0.00198
O3 -0.00091 -0.00030 0.00208
O4 0.00075 -0.00155 0.00217
O5 0.00048 -0.00237 0.00079
O6 -0.00242 -0.00249 0.00220
O7 -0.00164 -0.00265 -0.00101
O8 -0.00182 0.00323 0.00073
O9 -0.00149 0.00280 0.01068
O10 0.00053 -0.00075 0.00159
O11 0.00097 0.00376 -0.00730
O12 -0.00044 -0.00136 0.00322
O13 -0.00133 -0.00028 0.00125
O14 0.00118 0.00134 -0.00158
O15 0.07339 -0.01248 -0.14216
O16 0.00440 0.00431 0.00027
O17 -0.00190 -0.00055 -0.00212
O18 -0.00637 0.00292 -0.00471
O19 -0.00214 -0.00650 -0.00345
O20 0.00059 0.01149 -0.00184
O21 0.01321 -0.04327 -0.16549
O22 0.00424 0.00338 -0.00718
O23 -0.00069 0.00400 -0.00152
O24 -0.00083 -0.00201 -0.00217
O25 0.00026 0.00968 0.00201
O26 -0.02722 0.01165 -0.14550
P1 0.00446 0.00495 -0.00297
P2 -0.00089 -0.00252 -0.00422
V1 -0.00118 0.00377 -0.00352
V2 -0.00012 -0.01038 0.00062
Se1 0.00117 -0.00664 0.00862
Se2 0.00114 0.00129 -0.00535
Se3 -0.00013 0.01030 -0.00927
Se4 0.00370 0.00301 0.00200
Yb1 0.00073 0.00024 -0.00330
Yb2 0.00141 0.00533 0.01395

O1 moved by 0.01500 0.00001 0.00003
N1 -0.00307 0.00444 0.00159
N2 -0.00009 -0.00393 -0.00371
O1 -0.26419 0.07002 -0.16751
O2 0.00718 -0.00568 -0.00335
O3 0.00215 0.00085 0.01626
O4 0.02424 -0.03251 -0.01147
O5 0.01820 -0.01896 0.00756
O6 0.00028 -0.00630 0.00234
O7 0.12856 0.01027 -0.03943
O8 -0.00162 -0.00062 0.00023
O9 -0.00030 0.00202 0.00588
O10 0.03047 0.00628 0.01143
O11 0.00014 0.00128 -0.00400
O12 0.01182 0.02875 -0.00448
O13 -0.00204 -0.00252 0.00019
O14 -0.00069 -0.00060 -0.00004
O15 0.00215 -0.00288 0.00015
O16 0.00356 0.00333 0.00073
O17 0.00005 -0.00174 0.00011
O18 -0.00491 -0.00007 0.00272
O19 -0.00188 -0.00955 -0.00413
O20 -0.00020 0.00498 0.00517
O21 -0.00058 0.00419 0.00464
O22 -0.00161 0.00646 0.01062
O23 0.00071 0.00355 -0.00062
O24 0.00047 -0.00304 -0.00191
O25 -0.00054 0.01026 0.00426
O26 -0.00273 -0.00041 0.00106
P1 0.00321 0.00924 -0.01222
P2 -0.00038 0.00030 -0.00067
V1 0.00781 -0.01689 0.07563
V2 -0.00141 -0.00957 -0.00523
Se1 0.00215 -0.00137 0.00473
Se2 -0.02263 -0.00061 0.01240
Se3 0.06288 -0.05584 0.10678
Se4 0.00611 -0.00541 -0.00843
Yb1 -0.00173 0.01155 0.00158
Yb2 -0.00156 0.00075 -0.00889

O1 moved by -0.01500 -0.00001 -0.00003
N1 -0.00201 -0.00359 -0.00066
N2 0.00183 -0.00238 0.00098
O1 0.26374 -0.06469 0.16287
O2 0.00540 -0.00280 -0.00131
O3 -0.00063 0.00057 -0.01659
O4 -0.02237 0.03122 0.01285
O5 -0.01896 0.01882 -0.00800
O6 -0.00217 0.00285 -0.00334
O7 -0.12774 -0.01414 0.03456
O8 -0.00196 0.00546 0.00032
O9 -0.00275 0.00230 0.01346
O10 -0.03275 -0.00618 -0.01270
O11 0.00141 0.00346 -0.01094
O12 -0.01194 -0.02878 0.00818
O13 -0.00093 0.00105 0.00192
O14 0.00058 -0.00053 -0.00247
O15 0.00176 -0.00175 -0.00184
O16 0.00327 0.00214 0.00134
O17 -0.00083 -0.00436 -0.00365
O18 -0.00425 -0.00089 -0.00176
O19 -0.00172 -0.00815 -0.00504
O20 -0.00219 0.00360 -0.00060
O21 -0.00068 0.00330 0.00062
O22 0.00186 0.00002 -0.00718
O23 -0.00007 0.00187 -0.00074
O24 -0.00117 -0.00006 -0.00430
O25 0.00134 0.00365 0.00191
O26 -0.00382 -0.00012 -0.00095
P1 -0.00040 -0.01250 0.01734
P2 -0.00027 0.00282 -0.00559
V1 -0.01289 0.02046 -0.07720
V2 -0.00040 -0.00091 0.00154
Se1 0.00097 -0.00145 0.01103
Se2 0.02223 0.00623 -0.01256
Se3 -0.05840 0.05256 -0.09856
Se4 0.00395 0.00703 0.00139
Yb1 0.00368 -0.00915 -0.00032
Yb2 -0.00076 -0.00698 0.00594

O1 moved by -0.00186 0.01488 0.00001
N1 -0.00231 -0.00357 -0.00042
N2 0.00099 -0.00185 0.00026
O1 0.09554 -0.14796 0.10277
O2 0.00558 -0.00283 -0.00152
O3 -0.00166 -0.00438 -0.00319
O4 -0.02048 0.02009 -0.00082
O5 -0.01440 -0.00138 -0.00953
O6 -0.00037 -0.00010 -0.00262
O7 -0.03300 -0.01969 0.02278
O8 -0.00199 0.00538 0.00048
O9 -0.00098 0.00540 0.01120
O10 -0.01629 -0.00395 -0.00953
O11 0.00091 0.00264 -0.00821
O12 0.01475 0.00845 0.01038
O13 -0.00081 0.00083 0.00167
O14 -0.00053 -0.00094 -0.00089
O15 0.00205 -0.00247 -0.00149
O16 0.00342 0.00404 0.00282
O17 0.00008 -0.00361 -0.00161
O18 -0.00395 -0.00013 -0.00081
O19 -0.00100 -0.00492 -0.00424
O20 -0.00182 0.00484 0.00142
O21 -0.00068 0.00329 0.00093
O22 0.00038 0.00210 -0.00294
O23 0.00052 0.00328 0.00007
O24 -0.00099 -0.00216 -0.01121
O25 0.00024 0.00631 0.00428
O26 -0.00347 -0.00041 -0.00071
P1 0.00251 -0.00561 0.01392
P2 -0.00215 -0.00471 -0.00713
V1 0.03778 0.04808 0.00138
V2 -0.00022 -0.00484 -0.00457
Se1 0.00163 0.00002 0.00840
Se2 0.01096 0.00205 0.00306
Se3 -0.07407 0.10896 -0.11963
Se4 0.00430 0.00281 -0.00197
Yb1 0.00054 -0.00521 0.00257
Yb2 -0.00100 -0.00782 0.00462

O1 moved by 0.00186 -0.01488 -0.00001
N1 -0.00280 0.00457 0.00140
N2 0.00075 -0.00449 -0.00305
O1 -0.10304 0.14968 -0.11136
O2 0.00704 -0.00569 -0.00317
O3 0.00289 0.00579 0.00300
O4 0.02346 -0.02243 0.00234
O5 0.01402 0.00005 0.00914
O6 -0.00139 -0.00349 0.00177
O7 0.03357 0.01633 -0.02912
O8 -0.00159 -0.00067 0.00007
O9 -0.00198 -0.00107 0.00791
O10 0.01475 0.00446 0.00887
O11 0.00060 0.00204 -0.00653
O12 -0.01518 -0.00806 -0.00711
O13 -0.00218 -0.00237 0.00041
O14 0.00037 -0.00021 -0.00155
O15 0.00186 -0.00217 -0.00017
O16 0.00344 0.00150 -0.00074
O17 -0.00082 -0.00244 -0.00183
O18 -0.00521 -0.00081 0.00184
O19 -0.00258 -0.01278 -0.00491
O20 -0.00054 0.00379 0.00327
O21 -0.00058 0.00422 0.00439
O22 -0.00019 0.00453 0.00673
O23 0.00011 0.00220 -0.00145
O24 0.00029 -0.00101 0.00513
O25 0.00049 0.00779 0.00202
O26 -0.00308 -0.00012 0.00085
P1 0.00015 0.00257 -0.00935
P2 0.00145 0.00770 0.00101
V1 -0.03657 -0.04401 0.00292
V2 -0.00157 -0.00587 0.00066
Se1 0.00153 -0.00279 0.00720
Se2 -0.01192 0.00351 -0.00287
Se3 0.07875 -0.10857 0.12666
Se4 0.00582 -0.00145 -0.00528
Yb1 0.00123 0.00813 -0.00128
Yb2 -0.00136 0.00170 -0.00785

O1 moved by -0.00192 -0.00484 0.01407
N1 -0.00283 0.00549 0.00183
N2 -0.00077 -0.00318 -0.00445
O1 -0.14721 0.12231 -0.23811
O2 0.00725 -0.00602 -0.00342
O3 0.00984 0.00403 0.03777
O4 0.01804 -0.02794 -0.02472
O5 0.01549 -0.01157 0.00507
O6 -0.00194 -0.00715 0.00421
O7 0.03928 0.01447 -0.05433
O8 -0.00160 -0.00139 0.00024
O9 -0.00068 0.00006 0.00398
O10 0.01115 0.00785 0.01676
O11 -0.00013 0.00096 -0.00232
O12 0.00244 0.01386 -0.01136
O13 -0.00240 -0.00298 0.00010
O14 -0.00092 -0.00040 0.00029
O15 0.00265 -0.00366 0.00060
O16 0.00460 0.00359 -0.00089
O17 -0.00003 -0.00093 0.00057
O18 -0.00481 0.00015 0.00357
O19 -0.00199 -0.01050 -0.00497
O20 0.00014 0.00511 0.00594
O21 -0.00056 0.00412 0.00507
O22 -0.00237 0.00760 0.01241
O23 -0.00036 0.00404 -0.00189
O24 -0.00009 -0.00451 -0.00138
O25 -0.00236 0.01376 0.00773
O26 -0.00273 -0.00082 0.00128
P1 0.01069 0.00761 -0.02126
P2 -0.00048 0.00140 0.00373
V1 -0.02734 -0.02516 0.04869
V2 -0.00073 -0.01377 -0.00446
Se1 0.00233 -0.00216 0.00335
Se2 -0.01856 0.00597 0.00964
Se3 0.09218 -0.11063 0.22171
Se4 0.00607 -0.00703 -0.00983
Yb1 0.00022 0.01457 -0.00059
Yb2 -0.00150 0.00287 -0.01054

O1 moved by 0.00192 0.00484 -0.01407
N1 -0.00228 -0.00454 -0.00087
N2 0.00253 -0.00311 0.00166
O1 0.13780 -0.11610 0.23060
O2 0.00537 -0.00248 -0.00126
O3 -0.00869 -0.00285 -0.03922
O4 -0.01593 0.02626 0.02559
O5 -0.01594 0.01062 -0.00543
O6 0.00018 0.00360 -0.00512
O7 -0.03853 -0.01761 0.04737
O8 -0.00198 0.00615 0.00032
O9 -0.00230 0.00425 0.01516
O10 -0.01264 -0.00760 -0.01779
O11 0.00165 0.00374 -0.01242
O12 -0.00233 -0.01299 0.01491
O13 -0.00058 0.00146 0.00199
O14 0.00076 -0.00074 -0.00274
O15 0.00127 -0.00099 -0.00226
O16 0.00229 0.00193 0.00291
O17 -0.00073 -0.00514 -0.00403
O18 -0.00435 -0.00110 -0.00258
O19 -0.00160 -0.00719 -0.00421
O20 -0.00252 0.00351 -0.00130
O21 -0.00071 0.00337 0.00024
O22 0.00261 -0.00102 -0.00873
O23 0.00097 0.00145 0.00050
O24 -0.00062 0.00129 -0.00490
O25 0.00304 0.00041 -0.00131
O26 -0.00384 0.00026 -0.00115
P1 -0.00821 -0.01074 0.02582
P2 -0.00020 0.00162 -0.00982
V1 0.02586 0.02877 -0.04518
V2 -0.00106 0.00301 0.00065
Se1 0.00083 -0.00064 0.01226
Se2 0.01779 -0.00038 -0.00931
Se3 -0.08270 0.10589 -0.21233
Se4 0.00403 0.00848 0.00264
Yb1 0.00160 -0.01181 0.00185
Yb2 -0.00085 -0.00902 0.00745

O2 moved by 0.01500 0.00001 0.00003
N1 0.51244 -0.15754 -0.11438
N2 0.00113 -0.00246 -0.00085
O1 0.00068 -0.00131 0.00034
O2 -0.69379 0.23597 0.17947
O3 0.00053 0.00027 -0.00010
O4 0.00181 -0.00311 -0.00021
O5 -0.00048 -0.00439 0.00109
O6 0.00229 0.00052 0.00173
O7 -0.00047 -0.00244 -0.00243
O8 0.01648 -0.07865 -0.03006
O9 0.00493 0.00522 0.00931
O10 -0.00041 -0.00031 0.00015
O11 0.00504 0.00553 -0.00105
O12 0.00159 -0.00368 0.00078
O13 0.17279 -0.00785 -0.03574
O14 -0.00077 -0.00033 -0.00205
O15 0.00206 -0.00248 -0.00097
O16 0.00419 0.00365 -0.00049
O17 -0.00065 -0.00280 -0.00241
O18 -0.00419 -0.00033 0.00013
O19 -0.00169 -0.00902 -0.00545
O20 -0.00142 0.00447 0.00160
O21 -0.00073 0.00328 0.00226
O22 -0.00010 0.00340 0.00161
O23 -0.00005 0.00305 -0.00097
O24 -0.00048 -0.00110 -0.00272
O25 0.00030 0.00738 0.00307
O26 -0.00354 -0.00050 -0.00023
P1 0.00188 0.00033 0.00301
P2 -0.00055 0.00010 -0.00071
V1 -0.00065 0.00664 -0.00057
V2 -0.00076 -0.00619 0.00008
Se1 0.00267 -0.00177 0.00909
Se2 -0.00409 0.00302 -0.00030
Se3 -0.00036 0.00326 0.00027
Se4 0.00473 0.00013 -0.00240
Yb1 -0.01920 0.00253 -0.00968
Yb2 -0.00114 -0.00248 -0.00023

O2 moved by -0.01500 -0.00001 -0.00003
N1 -0.46298 0.13320 0.09652
N2 0.00059 -0.00383 -0.00189
O1 -0.00109 -0.00006 -0.00144
O2 0.64653 -0.21625 -0.16243
O3 0.00061 0.00110 -0.00033
O4 0.00021 0.00157 0.00135
O5 0.00038 0.00300 -0.00124
O6 -0.00413 -0.00422 -0.00269
O7 0.00020 -0.00127 -0.00340
O8 -0.02103 0.08226 0.03019
O9 -0.00796 -0.00099 0.00999
O10 -0.00107 0.00065 -0.00080
O11 -0.00343 -0.00082 -0.01385
O12 -0.00170 0.00411 0.00274
O13 -0.16872 0.00550 0.03569
O14 0.00063 -0.00080 -0.00040
O15 0.00187 -0.00217 -0.00070
O16 0.00268 0.00191 0.00252
O17 -0.00011 -0.00324 -0.00106
O18 -0.00496 -0.00061 0.00088
O19 -0.00189 -0.00865 -0.00373
O20 -0.00096 0.00418 0.00304
O21 -0.00054 0.00421 0.00303
O22 0.00032 0.00317 0.00212
O23 0.00067 0.00245 -0.00041
O24 -0.00020 -0.00206 -0.00340
O25 0.00043 0.00675 0.00325
O26 -0.00301 -0.00005 0.00036
P1 0.00072 -0.00328 0.00165
P2 -0.00013 0.00283 -0.00539
V1 0.00131 -0.00287 0.00415
V2 -0.00102 -0.00458 -0.00391
Se1 0.00047 -0.00106 0.00655
Se2 0.00341 0.00257 0.00030
Se3 -0.00047 0.00020 -0.00030
Se4 0.00538 0.00126 -0.00479
Yb1 0.02021 -0.00037 0.01071
Yb2 -0.00123 -0.00371 -0.00290

O2 moved by -0.00186 0.01488 0.00001
N1 -0.21130 0.28918 0.07943
N2 0.00074 -0.00447 -0.00240
O1 -0.00175 0.00065 -0.00231
O2 0.30476 -0.35547 -0.13774
O3 0.00161 0.00268 -0.00115
O4 0.00002 0.00316 0.00262
O5 -0.00115 0.00642 -0.00201
O6 -0.00151 0.00876 0.00209
O7 0.00102 -0.00028 -0.00399
O8 -0.11601 0.08592 0.05392
O9 -0.00070 0.00015 0.00386
O10 -0.00166 0.00234 -0.00155
O11 -0.00056 -0.00176 -0.00387
O12 -0.00276 0.00681 0.00320
O13 0.01218 -0.05329 -0.00506
O14 -0.00033 -0.00144 -0.00113
O15 0.00172 -0.00196 -0.00043
O16 0.00361 0.00231 0.00077
O17 -0.00007 -0.00370 -0.00139
O18 -0.00491 -0.00023 0.00036
O19 -0.00203 -0.01027 -0.00487
O20 -0.00106 0.00439 0.00242
O21 -0.00052 0.00457 0.00337
O22 -0.00035 0.00587 0.00336
O23 0.00028 0.00264 -0.00105
O24 0.00005 -0.00143 -0.00127
O25 0.00028 0.00716 0.00329
O26 -0.00299 0.00010 0.00058
P1 0.00037 -0.01095 0.00254
P2 -0.00060 0.00358 -0.00046
V1 0.00203 -0.00774 0.00620
V2 -0.00082 -0.00516 -0.00232
Se1 0.00185 0.00030 0.00569
Se2 -0.00042 0.00196 -0.00270
Se3 0.00008 -0.00275 -0.00041
Se4 0.00582 -0.00072 -0.00280
Yb1 0.01627 0.02580 0.00865
Yb2 -0.00120 -0.00313 -0.00345

O2 moved by 0.00186 -0.01488 -0.00001
N1 0.22197 -0.29252 -0.08408
N2 0.00100 -0.00186 -0.00037
O1 0.00133 -0.00201 0.00119
O2 -0.31042 0.35584 0.14144
O3 -0.00046 -0.00129 0.00071
O4 0.00201 -0.00465 -0.00144
O5 0.00099 -0.00773 0.00186
O6 -0.00025 -0.01235 -0.00298
O7 -0.00126 -0.00341 -0.00185
O8 0.11748 -0.08499 -0.05620
O9 -0.00225 0.00422 0.01522
O10 0.00018 -0.00199 0.00089
O11 0.00208 0.00648 -0.01074
O12 0.00255 -0.00632 0.00033
O13 -0.01678 0.05216 0.00751
O14 0.00015 0.00028 -0.00133
O15 0.00219 -0.00270 -0.00123
O16 0.00327 0.00321 0.00127
O17 -0.00066 -0.00238 -0.00206
O18 -0.00426 -0.00072 0.00065
O19 -0.00157 -0.00744 -0.00430
O20 -0.00131 0.00422 0.00224
O21 -0.00073 0.00293 0.00193
O22 0.00058 0.00071 0.00035
O23 0.00034 0.00284 -0.00034
O24 -0.00076 -0.00177 -0.00488
O25 0.00044 0.00698 0.00304
O26 -0.00356 -0.00063 -0.00045
P1 0.00221 0.00793 0.00217
P2 -0.00010 -0.00056 -0.00559
V1 -0.00135 0.01144 -0.00260
V2 -0.00097 -0.00560 -0.00157
Se1 0.00134 -0.00303 0.00990
Se2 -0.00027 0.00375 0.00286
Se3 -0.00089 0.00613 0.00036
Se4 0.00428 0.00215 -0.00440
Yb1 -0.01540 -0.02430 -0.00786
Yb2 -0.00113 -0.00300 0.00032

O2 moved by -0.00192 -0.00484 0.01407
N1 -0.11323 -0.00774 0.14696
N2 0.00084 -0.00381 -0.00184
O1 -0.00082 -0.00034 -0.00113
O2 0.17972 -0.03856 -0.10592
O3 0.00084 0.00065 -0.00067
O4 0.00097 0.00134 0.00128
O5 0.00006 0.00050 -0.00080
O6 -0.00159 -0.00264 -0.00060
O7 0.00034 -0.00146 -0.00332
O8 -0.00622 0.03163 -0.03496
O9 -0.00842 -0.00108 0.01030
O10 -0.00111 0.00019 -0.00079
O11 0.00273 0.00501 0.00069
O12 0.00013 0.00141 0.00088
O13 -0.06204 0.01479 -0.01910
O14 -0.00110 -0.00109 -0.00036
O15 0.00185 -0.00206 -0.00066
O16 0.00228 0.00138 0.00344
O17 0.00063 -0.00381 -0.00062
O18 -0.00480 -0.00086 0.00104
O19 -0.00183 -0.00888 -0.00361
O20 -0.00088 0.00396 0.00315
O21 -0.00062 0.00408 0.00305
O22 0.00027 0.00301 0.00186
O23 0.00094 0.00205 0.00003
O24 -0.00030 -0.00152 -0.00321
O25 0.00038 0.00688 0.00343
O26 -0.00315 -0.00004 0.00026
P1 0.00119 -0.00192 0.00267
P2 -0.00048 0.00336 -0.00650
V1 0.00074 0.00069 0.00368
V2 -0.00088 -0.00411 -0.00566
Se1 0.00243 0.00041 0.00517
Se2 -0.00070 0.00172 0.00161
Se3 -0.00030 0.00020 -0.00039
Se4 0.00490 0.00179 -0.00482
Yb1 0.00840 -0.00189 0.00882
Yb2 -0.00119 -0.00320 -0.00338

O2 moved by 0.00192 0.00484 -0.01407
N1 0.10789 0.00895 -0.14410
N2 0.00089 -0.00253 -0.00094
O1 0.00038 -0.00101 0.00000
O2 -0.16632 0.02980 0.09778
O3 0.00032 0.00076 0.00022
O4 0.00108 -0.00284 -0.00011
O5 -0.00021 -0.00178 0.00062
O6 -0.00022 -0.00081 -0.00027
O7 -0.00057 -0.00222 -0.00254
O8 0.00183 -0.02650 0.03619
O9 0.00530 0.00530 0.00884
O10 -0.00039 0.00019 0.00012
O11 -0.00133 -0.00043 -0.01556
O12 -0.00030 -0.00096 0.00263
O13 0.05929 -0.01669 0.02209
O14 0.00094 -0.00007 -0.00207
O15 0.00206 -0.00258 -0.00100
O16 0.00457 0.00412 -0.00133
O17 -0.00136 -0.00227 -0.00281
O18 -0.00438 -0.00008 -0.00002
O19 -0.00175 -0.00880 -0.00554
O20 -0.00148 0.00467 0.00153
O21 -0.00063 0.00343 0.00225
O22 -0.00006 0.00361 0.00189
O23 -0.00030 0.00342 -0.00140
O24 -0.00042 -0.00166 -0.00294
O25 0.00034 0.00725 0.00290
O26 -0.00339 -0.00049 -0.00012
P1 0.00137 -0.00124 0.00201
P2 -0.00025 -0.00034 0.00034
V1 -0.00005 0.00297 0.00000
V2 -0.00090 -0.00661 0.00171
Se1 0.00071 -0.00314 0.01039
Se2 0.00008 0.00396 -0.00158
Se3 -0.00052 0.00317 0.00035
Se4 0.00521 -0.00040 -0.00241
Yb1 -0.00631 0.00485 -0.00737
Yb2 -0.00115 -0.00296 0.00020

O3 moved by 0.01500 0.00001 0.00003
N1 -0.00292 -0.00010 0.00055
N2 -0.00069 -0.00281 0.00013
O1 0.00117 -0.00284 0.00859
O2 0.00626 -0.00322 -0.00171
O3 -0.62113 -0.12657 0.20227
O4 -0.00057 0.00359 0.00149
O5 0.01550 -0.02911 -0.01160
O6 0.03464 0.03392 -0.00052
O7 0.02295 0.00743 -0.02097
O8 -0.00200 0.00278 0.00104
O9 -0.00057 0.00067 0.00889
O10 0.15057 0.00342 0.03660
O11 0.00126 0.00361 -0.00761
O12 0.00334 0.01235 -0.00410
O13 -0.00162 -0.00075 0.00134
O14 0.00044 -0.00060 -0.00235
O15 0.00282 -0.00212 -0.00238
O16 0.00408 0.00274 -0.00087
O17 -0.00063 -0.00543 -0.00443
O18 0.00020 0.00063 0.00124
O19 -0.00230 -0.00946 -0.00762
O20 -0.00227 0.00080 -0.00257
O21 -0.00009 0.00408 0.00058
O22 0.04221 -0.00964 -0.03798
O23 -0.00074 0.00252 -0.00242
O24 -0.00128 0.00060 -0.01037
O25 0.00105 0.00434 0.00164
O26 -0.00306 -0.00027 -0.00036
P1 0.38599 0.13050 -0.13387
P2 -0.00098 0.00246 0.00071
V1 -0.01342 -0.02661 -0.02842
V2 0.00047 -0.00111 0.00452
Se1 0.00074 -0.00202 0.00902
Se2 0.00114 -0.00149 0.00440
Se3 -0.00811 -0.00293 -0.00278
Se4 -0.00648 0.01901 0.00173
Yb1 -0.00777 -0.00198 -0.01310
Yb2 0.00180 -0.00637 0.01125

O3 moved by -0.01500 -0.00001 -0.00003
N1 -0.00218 0.00105 0.00042
N2 0.00236 -0.00355 -0.00292
O1 -0.00164 0.00142 -0.01025
O2 0.00636 -0.00529 -0.00297
O3 0.57901 0.11169 -0.19060
O4 0.00264 -0.00513 -0.00035
O5 -0.01570 0.02864 0.01155
O6 -0.03642 -0.03706 -0.00062
O7 -0.02368 -0.01122 0.01529
O8 -0.00158 0.00200 -0.00048
O9 -0.00244 0.00368 0.01030
O10 -0.15073 -0.00342 -0.03687
O11 0.00027 0.00109 -0.00719
O12 -0.00345 -0.01207 0.00769
O13 -0.00138 -0.00076 0.00075
O14 -0.00061 -0.00055 -0.00010
O15 0.00110 -0.00253 0.00072
O16 0.00278 0.00278 0.00295
O17 -0.00011 -0.00063 0.00098
O18 -0.00926 -0.00150 -0.00021
O19 -0.00128 -0.00820 -0.00150
O20 -0.00008 0.00781 0.00724
O21 -0.00115 0.00344 0.00472
O22 -0.04140 0.01613 0.04056
O23 0.00138 0.00296 0.00107
O24 0.00056 -0.00380 0.00424
O25 -0.00033 0.00979 0.00468
O26 -0.00345 -0.00026 0.00052
P1 -0.34005 -0.11819 0.12372
P2 0.00029 0.00051 -0.00692
V1 0.01233 0.03069 0.03585
V2 -0.00228 -0.00963 -0.00845
Se1 0.00242 -0.00073 0.00661
Se2 -0.00175 0.00725 -0.00435
Se3 0.00745 0.00633 0.00282
Se4 0.01643 -0.01758 -0.00896
Yb1 0.00964 0.00468 0.01450
Yb2 -0.00409 0.00021 -0.01447

O3 moved by -0.00186 0.01488 0.00001
N1 -0.00278 -0.00351 -0.00030
N2 0.00144 -0.00052 0.00045
O1 -0.00019 -0.00551 0.00019
O2 0.00589 -0.00246 -0.00187
O3 -0.04198 -0.12700 -0.01492
O4 0.00310 -0.00317 -0.00136
O5 -0.01851 0.00275 0.02083
O6 0.04110 0.02426 -0.00754
O7 -0.00420 -0.00370 0.00067
O8 -0.00194 0.00487 0.00094
O9 -0.00215 0.00315 0.01304
O10 -0.03276 -0.01344 -0.01135
O11 0.00154 0.00456 -0.01060
O12 0.00581 0.00818 -0.00766
O13 -0.00084 0.00102 0.00115
O14 0.00056 0.00031 -0.00137
O15 0.00212 -0.00313 -0.00139
O16 0.00318 0.00302 0.00184
O17 -0.00099 -0.00099 -0.00126
O18 -0.00255 0.00060 0.00497
O19 -0.00143 -0.00718 -0.00321
O20 -0.00042 0.00508 0.00420
O21 -0.00101 0.00173 0.00211
O22 -0.01184 -0.00741 0.01646
O23 0.00061 0.00298 0.00003
O24 -0.00066 -0.00142 -0.00544
O25 0.00035 0.00758 0.00332
O26 -0.00373 -0.00083 -0.00098
P1 0.07345 0.08723 -0.01550
P2 -0.00018 -0.00029 -0.00656
V1 -0.01237 0.04251 0.02377
V2 -0.00138 -0.00688 -0.00307
Se1 0.00126 -0.00338 0.01056
Se2 -0.00173 0.00025 0.00232
Se3 0.00146 0.00563 0.00353
Se4 0.00419 -0.00413 -0.00754
Yb1 -0.00070 -0.00947 -0.00461
Yb2 -0.00170 -0.00129 -0.00388

O3 moved by 0.00186 -0.01488 -0.00001
N1 -0.00232 0.00447 0.00127
N2 0.00030 -0.00578 -0.00321
O1 -0.00016 0.00410 -0.00139
O2 0.00672 -0.00606 -0.00281
O3 0.04479 0.13022 0.01411
O4 -0.00105 0.00163 0.00253
O5 0.01771 -0.00371 -0.02054
O6 -0.04202 -0.02719 0.00641
O7 0.00404 -0.00001 -0.00657
O8 -0.00164 -0.00014 -0.00039
O9 -0.00083 0.00119 0.00613
O10 0.03099 0.01390 0.01052
O11 -0.00002 0.00013 -0.00418
O12 -0.00607 -0.00786 0.01132
O13 -0.00215 -0.00255 0.00094
O14 -0.00071 -0.00146 -0.00109
O15 0.00179 -0.00152 -0.00027
O16 0.00368 0.00252 0.00023
O17 0.00023 -0.00506 -0.00218
O18 -0.00665 -0.00152 -0.00399
O19 -0.00215 -0.01048 -0.00593
O20 -0.00195 0.00358 0.00049
O21 -0.00025 0.00576 0.00319
O22 0.01183 0.01417 -0.01268
O23 0.00002 0.00251 -0.00139
O24 -0.00004 -0.00177 -0.00066
O25 0.00037 0.00656 0.00300
O26 -0.00282 0.00029 0.00111
P1 -0.07271 -0.09267 0.02072
P2 -0.00050 0.00326 0.00039
V1 0.01348 -0.03922 -0.02037
V2 -0.00041 -0.00388 -0.00084
Se1 0.00190 0.00061 0.00507
Se2 0.00104 0.00548 -0.00226
Se3 -0.00230 -0.00225 -0.00361
Se4 0.00598 0.00538 0.00032
Yb1 0.00254 0.01226 0.00595
Yb2 -0.00067 -0.00487 0.00067

O3 moved by -0.00192 -0.00484 0.01407
N1 -0.00235 0.00229 0.00058
N2 -0.00119 -0.00435 -0.00498
O1 0.01526 0.00027 0.03851
O2 0.00656 -0.00589 -0.00334
O3 0.29706 0.07014 -0.26636
O4 0.00442 -0.00954 -0.00148
O5 -0.00930 0.02741 -0.00561
O6 -0.04574 -0.03911 -0.01504
O7 -0.01248 -0.00772 0.01227
O8 -0.00145 0.00140 -0.00080
O9 -0.00221 0.00396 0.01056
O10 -0.04384 0.00299 -0.03387
O11 0.00045 0.00113 -0.00764
O12 -0.00819 -0.01946 0.01316
O13 -0.00146 -0.00128 0.00049
O14 -0.00086 -0.00033 0.00052
O15 0.00228 -0.00291 0.00091
O16 0.00264 0.00318 0.00387
O17 0.00012 0.00165 0.00270
O18 -0.00612 0.00547 0.00807
O19 -0.00101 -0.00771 0.00071
O20 0.00200 0.00914 0.01032
O21 -0.00068 0.00385 0.00628
O22 -0.06062 0.02686 0.04595
O23 0.00183 0.00331 0.00180
O24 0.00146 -0.00525 0.00915
O25 -0.00095 0.01240 0.00638
O26 -0.00159 -0.00050 0.00257
P1 -0.11784 -0.07667 0.12565
P2 0.00025 -0.00091 -0.00858
V1 -0.02424 0.01350 0.08421
V2 -0.00287 -0.01363 -0.01253
Se1 0.00276 -0.00072 0.00656
Se2 -0.00469 0.01048 -0.00760
Se3 -0.00400 0.01611 -0.00517
Se4 0.01114 -0.02816 -0.01067
Yb1 0.00858 0.00572 0.01678
Yb2 -0.00314 0.00291 -0.02435

O3 moved by 0.00192 0.00484 -0.01407
N1 -0.00274 -0.00132 0.00038
N2 0.00291 -0.00199 0.00217
O1 -0.01497 -0.00148 -0.03832
O2 0.00605 -0.00264 -0.00136
O3 -0.30211 -0.07241 0.26063
O4 -0.00225 0.00780 0.00252
O5 0.00916 -0.02820 0.00492
O6 0.04393 0.03556 0.01455
O7 0.01204 0.00393 -0.01781
O8 -0.00213 0.00336 0.00135
O9 -0.00077 0.00040 0.00859
O10 0.03999 -0.00259 0.03213
O11 0.00106 0.00354 -0.00712
O12 0.00782 0.01952 -0.00942
O13 -0.00154 -0.00024 0.00159
O14 0.00068 -0.00082 -0.00294
O15 0.00162 -0.00175 -0.00254
O16 0.00422 0.00236 -0.00179
O17 -0.00085 -0.00768 -0.00610
O18 -0.00298 -0.00642 -0.00704
O19 -0.00257 -0.00995 -0.00981
O20 -0.00435 -0.00050 -0.00560
O21 -0.00057 0.00366 -0.00096
O22 0.06193 -0.02073 -0.04313
O23 -0.00119 0.00219 -0.00315
O24 -0.00215 0.00203 -0.01524
O25 0.00166 0.00178 -0.00002
O26 -0.00495 -0.00004 -0.00242
P1 0.13193 0.07588 -0.12127
P2 -0.00094 0.00384 0.00241
V1 0.02065 -0.00834 -0.07472
V2 0.00106 0.00280 0.00851
Se1 0.00041 -0.00202 0.00901
Se2 0.00388 -0.00477 0.00773
Se3 0.00296 -0.01233 0.00518
Se4 -0.00106 0.02943 0.00332
Yb1 -0.00664 -0.00284 -0.01527
Yb2 0.00080 -0.00900 0.02101

O4 moved by 0.01500 0.00001 0.00003
N1 -0.00264 0.00354 0.00064
N2 0.00178 -0.00478 -0.00154
O1 0.02323 -0.01976 0.01425
O2 0.00711 -0.00516 -0.00260
O3 -0.00102 0.00261 0.00377
O4 -0.18459 0.00410 -0.00690
O5 0.00074 0.00121 0.00051
O6 -0.00079 -0.00231 0.00035
O7 -0.01516 0.01908 0.01878
O8 -0.00162 -0.00036 -0.00004
O9 -0.00181 -0.00027 0.00968
O10 -0.00058 0.00187 0.00149
O11 0.00095 0.00227 -0.00916
O12 0.04509 0.02668 -0.02029
O13 -0.00241 -0.00208 0.00010
O14 0.00015 -0.00079 -0.00188
O15 0.00160 -0.00108 -0.00033
O16 0.00176 0.00072 0.00160
O17 -0.00050 -0.00389 -0.00246
O18 -0.00594 -0.00123 0.00163
O19 -0.00303 -0.01412 -0.00365
O20 -0.00044 0.00310 0.00261
O21 0.00010 0.00414 0.00304
O22 -0.00016 0.00405 0.00445
O23 0.00111 0.00055 -0.00006
O24 0.02513 -0.00235 0.02488
O25 0.00291 0.00314 0.00111
O26 -0.00363 0.00056 0.00089
P1 0.00248 0.00043 -0.00292
P2 0.00129 0.00894 -0.00302
V1 -0.01227 -0.02729 -0.01127
V2 -0.00154 -0.00048 -0.00074
Se1 0.00151 -0.00099 0.00962
Se2 0.07089 -0.02994 -0.00201
Se3 0.04426 0.02098 -0.01662
Se4 0.00563 0.00047 -0.00361
Yb1 0.00067 0.00538 0.00134
Yb2 -0.00027 0.00306 -0.01166

O4 moved by -0.01500 -0.00001 -0.00003
N1 -0.00246 -0.00252 0.00035
N2 -0.00005 -0.00157 -0.00123
O1 -0.02325 0.01870 -0.01494
O2 0.00551 -0.00337 -0.00210
O3 0.00219 -0.00115 -0.00416
O4 0.17785 -0.00141 0.00889
O5 -0.00092 -0.00244 -0.00064
O6 -0.00100 -0.00127 -0.00122
O7 0.01468 -0.02250 -0.02452
O8 -0.00196 0.00506 0.00059
O9 -0.00117 0.00455 0.00948
O10 -0.00092 -0.00151 -0.00208
O11 0.00058 0.00243 -0.00564
O12 -0.04444 -0.02557 0.02277
O13 -0.00056 0.00052 0.00199
O14 -0.00030 -0.00035 -0.00059
O15 0.00232 -0.00354 -0.00132
O16 0.00508 0.00478 0.00047
O17 -0.00026 -0.00219 -0.00102
O18 -0.00325 0.00027 -0.00060
O19 -0.00058 -0.00364 -0.00553
O20 -0.00192 0.00550 0.00205
O21 -0.00134 0.00337 0.00226
O22 0.00038 0.00255 -0.00067
O23 -0.00047 0.00490 -0.00131
O24 -0.02528 -0.00104 -0.03007
O25 -0.00213 0.01086 0.00514
O26 -0.00291 -0.00108 -0.00074
P1 0.00008 -0.00344 0.00751
P2 -0.00196 -0.00584 -0.00312
V1 0.01301 0.03044 0.01449
V2 -0.00026 -0.01014 -0.00310
Se1 0.00164 -0.00178 0.00604
Se2 -0.06385 0.03166 0.00207
Se3 -0.04568 -0.01852 0.01579
Se4 0.00449 0.00094 -0.00359
Yb1 0.00112 -0.00251 -0.00006
Yb2 -0.00205 -0.00910 0.00837

O4 moved by -0.00186 0.01488 0.00001
N1 -0.00053 -0.00992 -0.00183
N2 -0.00081 0.00554 0.00221
O1 -0.03508 0.01952 -0.02956
O2 0.00386 -0.00053 0.00081
O3 0.00517 -0.00142 -0.00999
O4 0.02659 -0.24117 -0.08325
O5 -0.00042 0.00074 -0.00651
O6 -0.00059 0.00151 -0.00233
O7 0.04293 0.02479 -0.02159
O8 -0.00266 0.01036 0.00110
O9 -0.00121 0.00826 0.00932
O10 -0.00282 -0.00195 -0.00822
O11 0.00043 0.00253 -0.00388
O12 -0.01245 -0.06182 0.02194
O13 -0.00085 0.00342 0.00330
O14 -0.00083 -0.00058 0.00018
O15 0.00415 -0.00589 -0.00161
O16 0.00690 0.00743 -0.00057
O17 0.00040 -0.00221 -0.00035
O18 -0.00283 0.00050 -0.00176
O19 0.00010 0.00110 -0.00715
O20 -0.00253 0.00639 0.00103
O21 -0.00081 0.00112 -0.00342
O22 0.00111 0.00129 -0.00488
O23 -0.00153 0.00789 -0.00139
O24 -0.00617 -0.02067 -0.03524
O25 -0.00331 0.01474 0.00711
O26 -0.00421 -0.00239 -0.00192
P1 -0.00104 -0.00670 0.01576
P2 -0.00279 -0.01590 -0.00243
V1 0.00531 0.04320 0.04640
V2 -0.00058 -0.01523 -0.00480
Se1 0.00181 -0.00087 0.00429
Se2 -0.00177 0.08524 0.00733
Se3 -0.01814 0.16191 0.10021
Se4 0.00399 0.00251 -0.00221
Yb1 0.00214 -0.01130 -0.00088
Yb2 -0.00094 -0.01142 0.01474

O4 moved by 0.00186 -0.01488 -0.00001
N1 -0.00455 0.01083 0.00279
N2 0.00253 -0.01170 -0.00486
O1 0.03387 -0.01991 0.02817
O2 0.00873 -0.00796 -0.00552
O3 -0.00393 0.00275 0.00943
O4 -0.02439 0.22293 0.07589
O5 0.00019 -0.00189 0.00620
O6 -0.00121 -0.00508 0.00139
O7 -0.04217 -0.02779 0.01556
O8 -0.00092 -0.00557 -0.00053
O9 -0.00177 -0.00387 0.00987
O10 0.00125 0.00221 0.00744
O11 0.00109 0.00217 -0.01090
O12 0.01168 0.06216 -0.01821
O13 -0.00209 -0.00495 -0.00122
O14 0.00067 -0.00057 -0.00262
O15 -0.00021 0.00120 -0.00007
O16 0.00000 -0.00185 0.00263
O17 -0.00114 -0.00383 -0.00309
O18 -0.00629 -0.00141 0.00274
O19 -0.00365 -0.01859 -0.00200
O20 0.00014 0.00229 0.00362
O21 -0.00046 0.00635 0.00858
O22 -0.00088 0.00528 0.00850
O23 0.00215 -0.00236 0.00002
O24 0.00513 0.01790 0.02881
O25 0.00399 -0.00058 -0.00076
O26 -0.00235 0.00181 0.00201
P1 0.00359 0.00365 -0.01088
P2 0.00207 0.01867 -0.00377
V1 -0.00440 -0.03872 -0.04209
V2 -0.00121 0.00441 0.00086
Se1 0.00134 -0.00189 0.01131
Se2 0.00412 -0.08217 -0.00761
Se3 0.01472 -0.14177 -0.09132
Se4 0.00610 -0.00111 -0.00498
Yb1 -0.00032 0.01399 0.00218
Yb2 -0.00142 0.00502 -0.01759

O4 moved by -0.00192 -0.00484 0.01407
N1 -0.00247 -0.00112 0.00000
N2 0.00011 -0.00870 -0.00526
O1 -0.00430 -0.00667 -0.02136
O2 0.00624 -0.00349 -0.00211
O3 0.00024 -0.00067 -0.00020
O4 0.01632 -0.00115 -0.06417
O5 0.00069 -0.00260 0.00025
O6 -0.00066 -0.00304 0.00080
O7 0.00216 -0.01496 -0.01983
O8 -0.00181 0.00327 0.00069
O9 -0.00118 0.00209 0.00769
O10 -0.00318 -0.00477 0.00379
O11 0.00047 0.00222 -0.00527
O12 -0.01726 0.00170 0.00306
O13 -0.00184 0.00001 0.00101
O14 -0.00029 -0.00046 -0.00066
O15 0.00072 -0.00132 -0.00020
O16 0.00399 0.00304 0.00018
O17 -0.00030 -0.00263 -0.00115
O18 -0.00501 -0.00119 0.00159
O19 -0.00204 -0.00946 -0.00623
O20 -0.00083 0.00391 0.00343
O21 -0.00075 0.00443 0.01006
O22 -0.00010 0.00403 0.00445
O23 -0.00005 0.00304 -0.00141
O24 0.00932 -0.00823 -0.00803
O25 -0.00163 0.00981 0.00433
O26 -0.00137 0.00072 0.00073
P1 -0.00041 0.00013 -0.00340
P2 -0.00068 0.00146 -0.00050
V1 0.00580 0.01198 0.00513
V2 -0.00043 -0.00775 -0.00213
Se1 0.00170 -0.00215 0.00591
Se2 0.00878 -0.01027 0.02968
Se3 -0.01541 0.03573 0.06985
Se4 0.00542 0.00025 -0.00605
Yb1 0.00076 0.00200 -0.00023
Yb2 -0.00069 0.00084 -0.00446

O4 moved by 0.00192 0.00484 -0.01407
N1 -0.00266 0.00210 0.00098
N2 0.00162 0.00224 0.00246
O1 0.00382 0.00544 0.02021
O2 0.00639 -0.00503 -0.00259
O3 0.00091 0.00206 -0.00022
O4 -0.01376 0.00093 0.06684
O5 -0.00084 0.00127 -0.00037
O6 -0.00115 -0.00051 -0.00169
O7 -0.00246 0.01109 0.01419
O8 -0.00176 0.00147 -0.00013
O9 -0.00179 0.00222 0.01147
O10 0.00177 0.00528 -0.00461
O11 0.00105 0.00248 -0.00951
O12 0.01739 -0.00112 0.00040
O13 -0.00113 -0.00154 0.00108
O14 0.00014 -0.00069 -0.00179
O15 0.00316 -0.00329 -0.00149
O16 0.00287 0.00249 0.00187
O17 -0.00045 -0.00344 -0.00231
O18 -0.00415 0.00024 -0.00058
O19 -0.00155 -0.00823 -0.00292
O20 -0.00154 0.00472 0.00123
O21 -0.00053 0.00304 -0.00452
O22 0.00031 0.00255 -0.00073
O23 0.00068 0.00244 0.00004
O24 -0.00997 0.00517 0.00187
O25 0.00236 0.00428 0.00197
O26 -0.00514 -0.00124 -0.00061
P1 0.00305 -0.00318 0.00809
P2 -0.00001 0.00155 -0.00563
V1 -0.00512 -0.00828 -0.00179
V2 -0.00135 -0.00297 -0.00174
Se1 0.00145 -0.00062 0.00972
Se2 -0.01004 0.01564 -0.02985
Se3 0.01436 -0.03355 -0.07110
Se4 0.00469 0.00117 -0.00115
Yb1 0.00103 0.00082 0.00150
Yb2 -0.00167 -0.00702 0.00136

O5 moved by 0.01500 0.00001 0.00003
N1 -0.00220 0.00035 -0.00139
N2 0.00091 -0.00415 -0.00230
O1 0.01852 -0.01289 0.01476
O2 0.00585 -0.00537 -0.00263
O3 0.01610 -0.01570 -0.01357
O4 0.00191 -0.00103 0.00142
O5 -0.10220 0.09250 -0.01665
O6 0.01432 0.00762 0.01247
O7 0.00172 0.01160 -0.01513
O8 0.00115 0.01068 -0.00297
O9 0.00336 -0.00471 -0.00044
O10 0.00128 0.02250 0.00588
O11 -0.00086 0.00028 -0.00040
O12 0.00114 -0.01678 0.00807
O13 0.00117 -0.00198 0.00133
O14 -0.00101 -0.00119 -0.00069
O15 0.00184 -0.00206 -0.00046
O16 0.00441 0.00303 -0.00018
O17 0.00030 -0.00409 -0.00136
O18 -0.00525 -0.00122 0.00037
O19 -0.00234 -0.01195 -0.00646
O20 -0.00107 0.00352 0.00219
O21 -0.00057 0.00423 0.00340
O22 0.00122 0.00407 0.00076
O23 -0.00035 0.00312 -0.00199
O24 0.00011 -0.00167 0.00076
O25 -0.00007 0.00851 0.00377
O26 -0.00323 -0.00003 0.00039
P1 -0.01488 -0.01315 0.00369
P2 -0.00125 0.00310 0.00538
V1 0.04820 -0.06997 0.01234
V2 -0.00024 -0.00642 -0.00223
Se1 0.00195 -0.00043 0.00476
Se2 0.00257 0.00632 -0.00673
Se3 -0.01090 -0.00185 -0.00215
Se4 0.00535 0.00273 -0.00319
Yb1 0.01410 -0.00655 0.00196
Yb2 -0.00107 -0.00096 -0.00278

O5 moved by -0.01500 -0.00001 -0.00003
N1 -0.00285 0.00048 0.00225
N2 0.00082 -0.00215 -0.00045
O1 -0.01860 0.01118 -0.01554
O2 0.00672 -0.00312 -0.00202
O3 -0.01508 0.01679 0.01302
O4 0.00023 -0.00060 -0.00029
O5 0.10493 -0.09735 0.01795
O6 -0.01648 -0.01134 -0.01386
O7 -0.00171 -0.01532 0.00920
O8 -0.00472 -0.00560 0.00345
O9 -0.00636 0.00919 0.01976
O10 -0.00282 -0.02257 -0.00673
O11 0.00240 0.00443 -0.01446
O12 -0.00108 0.01760 -0.00474
O13 -0.00411 0.00052 0.00080
O14 0.00086 0.00005 -0.00176
O15 0.00208 -0.00259 -0.00121
O16 0.00246 0.00251 0.00226
O17 -0.00105 -0.00195 -0.00210
O18 -0.00390 0.00029 0.00064
O19 -0.00124 -0.00565 -0.00267
O20 -0.00130 0.00513 0.00248
O21 -0.00068 0.00326 0.00188
O22 -0.00102 0.00254 0.00299
O23 0.00098 0.00236 0.00064
O24 -0.00086 -0.00153 -0.00700
O25 0.00080 0.00560 0.00254
O26 -0.00332 -0.00051 -0.00027
P1 0.01759 0.01020 0.00092
P2 0.00055 -0.00018 -0.01164
V1 -0.05031 0.07690 -0.00923
V2 -0.00155 -0.00432 -0.00166
Se1 0.00120 -0.00235 0.01089
Se2 -0.00332 -0.00059 0.00701
Se3 0.00995 0.00529 0.00220
Se4 0.00476 -0.00136 -0.00403
Yb1 -0.01267 0.01001 -0.00090
Yb2 -0.00128 -0.00525 -0.00032

O5 moved by -0.00186 0.01488 0.00001
N1 0.00085 -0.01940 -0.00627
N2 0.00135 0.00007 0.00163
O1 -0.02109 -0.00202 -0.01770
O2 0.00268 0.00247 0.00068
O3 -0.02989 0.00258 0.02655
O4 0.00269 0.00088 -0.00078
O5 0.10401 -0.60696 0.06802
O6 -0.01699 -0.03296 -0.01163
O7 0.01426 0.00190 -0.02342
O8 0.00280 0.02779 -0.00494
O9 -0.01316 0.01379 0.03532
O10 0.02155 0.00994 0.02071
O11 0.00421 0.00756 -0.02667
O12 0.00645 0.05174 -0.01755
O13 0.00127 0.01156 0.00480
O14 0.00256 0.00142 -0.00312
O15 0.00207 -0.00329 -0.00188
O16 0.00102 0.00201 0.00752
O17 -0.00260 0.00125 -0.00218
O18 -0.00315 0.00187 0.00117
O19 0.00026 0.00204 0.00143
O20 -0.00128 0.00726 0.00433
O21 -0.00093 0.00209 0.00023
O22 -0.00235 0.00270 0.00888
O23 0.00227 0.00137 0.00378
O24 -0.00239 0.00129 -0.01431
O25 0.00188 0.00160 0.00097
O26 -0.00365 -0.00121 -0.00122
P1 0.01667 0.04341 -0.01880
P2 0.00057 -0.00545 -0.02966
V1 -0.08367 0.50090 -0.05114
V2 -0.00257 -0.00133 -0.00412
Se1 0.00059 -0.00418 0.01910
Se2 -0.00734 -0.01200 0.01830
Se3 -0.00281 -0.00103 0.01095
Se4 0.00542 -0.00876 -0.00861
Yb1 0.00040 0.00919 0.00836
Yb2 -0.00194 -0.01007 0.00126

O5 moved by 0.00186 -0.01488 -0.00001
N1 -0.00596 0.02052 0.00728
N2 0.00038 -0.00643 -0.00443
O1 0.02090 0.00110 0.01673
O2 0.00996 -0.01102 -0.00536
O3 0.03139 -0.00074 -0.02749
O4 -0.00072 -0.00224 0.00198
O5 -0.11110 0.64943 -0.07356
O6 0.01539 0.02942 0.01094
O7 -0.01460 -0.00518 0.01766
O8 -0.00615 -0.02294 0.00527
O9 0.01001 -0.00943 -0.01597
O10 -0.02357 -0.00933 -0.02178
O11 -0.00264 -0.00285 0.01174
O12 -0.00671 -0.05276 0.02143
O13 -0.00431 -0.01303 -0.00267
O14 -0.00269 -0.00255 0.00065
O15 0.00183 -0.00136 0.00024
O16 0.00584 0.00350 -0.00550
O17 0.00183 -0.00729 -0.00129
O18 -0.00602 -0.00280 -0.00015
O19 -0.00385 -0.01975 -0.01058
O20 -0.00108 0.00137 0.00034
O21 -0.00031 0.00542 0.00508
O22 0.00258 0.00394 -0.00515
O23 -0.00165 0.00410 -0.00518
O24 0.00170 -0.00446 0.00831
O25 -0.00116 0.01251 0.00533
O26 -0.00288 0.00069 0.00138
P1 -0.01428 -0.04707 0.02326
P2 -0.00128 0.00852 0.02358
V1 0.09316 -0.54418 0.06194
V2 0.00079 -0.00940 0.00033
Se1 0.00257 0.00139 -0.00343
Se2 0.00689 0.01777 -0.01858
Se3 0.00185 0.00442 -0.01096
Se4 0.00470 0.01012 0.00140
Yb1 -0.00043 -0.00332 -0.00836
Yb2 -0.00039 0.00395 -0.00445

O5 moved by -0.00192 -0.00484 0.01407
N1 -0.00640 0.01003 0.00456
N2 0.00010 -0.00524 -0.00358
O1 0.01091 -0.00612 0.00606
O2 0.00866 -0.00795 -0.00440
O3 -0.00297 0.02108 -0.00722
O4 0.00093 -0.00725 -0.00080
O5 -0.03400 0.25397 -0.09951
O6 0.01401 0.01269 0.00878
O7 -0.02218 -0.02378 0.02748
O8 -0.00437 -0.01474 0.00156
O9 -0.00198 0.00414 0.00112
O10 -0.00763 0.00688 -0.01524
O11 -0.00085 -0.00082 0.00286
O12 -0.00274 -0.01653 0.01109
O13 -0.00257 -0.00824 -0.00109
O14 -0.00190 -0.00190 0.00075
O15 0.00193 -0.00189 -0.00001
O16 0.00408 0.00288 -0.00003
O17 0.00144 -0.00480 0.00002
O18 -0.00527 -0.00125 0.00089
O19 -0.00216 -0.01192 -0.00557
O20 -0.00072 0.00354 0.00284
O21 -0.00038 0.00492 0.00425
O22 0.00021 0.00532 0.00141
O23 0.00024 0.00339 -0.00124
O24 0.00090 -0.00376 0.00182
O25 -0.00045 0.01002 0.00478
O26 -0.00276 0.00025 0.00120
P1 0.00269 -0.02174 0.00902
P2 -0.00046 0.00280 0.00332
V1 0.03653 -0.21119 0.05890
V2 -0.00116 -0.00787 -0.00583
Se1 0.00252 0.00140 0.00047
Se2 -0.00093 0.00890 -0.00366
Se3 0.01156 0.00621 -0.00702
Se4 0.00535 0.00251 -0.00357
Yb1 0.00090 -0.00364 0.01122
Yb2 -0.00109 -0.00029 -0.00563

O5 moved by 0.00192 0.00484 -0.01407
N1 0.00135 -0.00906 -0.00358
N2 0.00164 -0.00105 0.00084
O1 -0.01109 0.00466 -0.00708
O2 0.00395 -0.00053 -0.00026
O3 0.00412 -0.01971 0.00684
O4 0.00122 0.00556 0.00191
O5 0.03323 -0.25174 0.10190
O6 -0.01608 -0.01641 -0.00975
O7 0.02154 0.01946 -0.03260
O8 0.00087 0.01976 -0.00098
O9 -0.00105 0.00024 0.01812
O10 0.00614 -0.00633 0.01460
O11 0.00236 0.00553 -0.01765
O12 0.00262 0.01732 -0.00762
O13 -0.00041 0.00679 0.00319
O14 0.00175 0.00075 -0.00321
O15 0.00198 -0.00276 -0.00165
O16 0.00279 0.00264 0.00209
O17 -0.00220 -0.00125 -0.00348
O18 -0.00390 0.00031 0.00011
O19 -0.00141 -0.00571 -0.00357
O20 -0.00165 0.00510 0.00183
O21 -0.00088 0.00257 0.00103
O22 0.00000 0.00127 0.00232
O23 0.00039 0.00209 -0.00014
O24 -0.00165 0.00057 -0.00804
O25 0.00118 0.00410 0.00153
O26 -0.00380 -0.00079 -0.00108
P1 -0.00005 0.01876 -0.00440
P2 -0.00024 0.00018 -0.00955
V1 -0.03450 0.21070 -0.05856
V2 -0.00062 -0.00288 0.00197
Se1 0.00063 -0.00419 0.01520
Se2 0.00014 -0.00318 0.00393
Se3 -0.01237 -0.00276 0.00704
Se4 0.00476 -0.00112 -0.00364
Yb1 0.00050 0.00707 -0.01013
Yb2 -0.00126 -0.00592 0.00252

O6 moved by 0.01500 0.00001 0.00003
N1 -0.00146 0.00353 0.00113
N2 0.00058 -0.00242 0.00045
O1 0.00103 -0.00001 -0.00128
O2 0.00950 -0.00449 -0.00271
O3 0.03589 0.04661 -0.02711
O4 0.00114 -0.00046 0.00096
O5 0.01547 -0.01521 0.01332
O6 -0.11458 -0.11238 -0.02360
O7 0.00087 -0.00178 -0.00427
O8 -0.00089 -0.00579 -0.00225
O9 -0.00276 0.00182 0.01449
O10 0.00348 -0.02032 0.01389
O11 0.00205 0.00664 -0.01266
O12 0.00170 0.00045 0.00153
O13 -0.00285 -0.00075 0.00070
O14 0.00095 0.00007 -0.00166
O15 0.00178 -0.00262 -0.00179
O16 0.00298 0.00276 0.00161
O17 -0.00126 -0.00136 -0.00187
O18 -0.00518 -0.00015 0.00140
O19 -0.00156 -0.00780 -0.00353
O20 -0.00062 0.00505 0.00345
O21 -0.00057 0.00343 0.00269
O22 -0.01264 0.00666 0.00277
O23 0.00063 0.00263 -0.00014
O24 -0.00046 -0.00137 -0.00320
O25 0.00044 0.00678 0.00298
O26 -0.00289 -0.00053 -0.00061
P1 0.07490 0.06259 -0.00127
P2 -0.00016 0.00078 -0.00587
V1 -0.02656 0.01241 0.02064
V2 -0.00117 -0.00574 -0.00188
Se1 0.00073 -0.00300 0.01159
Se2 0.00007 0.00220 -0.00061
Se3 -0.00027 0.00140 -0.00056
Se4 0.00554 -0.00311 -0.00552
Yb1 0.01720 0.02689 0.01215
Yb2 -0.00106 -0.00342 -0.00339

O6 moved by -0.01500 -0.00001 -0.00003
N1 -0.00361 -0.00258 -0.00016
N2 0.00121 -0.00387 -0.00320
O1 -0.00141 -0.00134 0.00018
O2 0.00309 -0.00403 -0.00197
O3 -0.03528 -0.04609 0.02704
O4 0.00093 -0.00110 0.00019
O5 -0.01537 0.01370 -0.01311
O6 0.11137 0.10481 0.02171
O7 -0.00115 -0.00192 -0.00156
O8 -0.00270 0.01064 0.00285
O9 -0.00023 0.00250 0.00471
O10 -0.00530 0.02078 -0.01462
O11 -0.00052 -0.00188 -0.00218
O12 -0.00189 -0.00004 0.00198
O13 -0.00015 -0.00075 0.00139
O14 -0.00109 -0.00120 -0.00079
O15 0.00210 -0.00203 0.00015
O16 0.00389 0.00277 0.00046
O17 0.00050 -0.00466 -0.00157
O18 -0.00401 -0.00079 -0.00037
O19 -0.00202 -0.00986 -0.00560
O20 -0.00174 0.00361 0.00128
O21 -0.00069 0.00404 0.00260
O22 0.01279 0.00032 0.00111
O23 0.00000 0.00286 -0.00122
O24 -0.00025 -0.00183 -0.00294
O25 0.00028 0.00737 0.00334
O26 -0.00368 -0.00001 0.00072
P1 -0.07041 -0.06185 0.00564
P2 -0.00053 0.00218 -0.00030
V1 0.02752 -0.00868 -0.01681
V2 -0.00063 -0.00505 -0.00202
Se1 0.00243 0.00020 0.00410
Se2 -0.00074 0.00354 0.00067
Se3 -0.00054 0.00203 0.00052
Se4 0.00470 0.00433 -0.00177
Yb1 -0.01556 -0.02341 -0.01061
Yb2 -0.00130 -0.00268 0.00017

O6 moved by -0.00186 0.01488 0.00001
N1 -0.01034 -0.01106 0.00011
N2 -0.00028 0.00228 0.00081
O1 -0.00489 0.00038 -0.00640
O2 0.00828 0.00670 0.00080
O3 0.03124 0.02504 -0.02116
O4 0.00049 0.00243 0.00024
O5 0.00731 -0.02877 0.00451
O6 -0.08949 -0.77310 -0.02056
O7 0.00090 -0.00149 -0.00900
O8 -0.00504 0.01961 0.00666
O9 -0.00447 0.00205 0.03022
O10 -0.02617 0.04170 -0.03059
O11 0.00744 0.01503 -0.02956
O12 -0.00103 0.00857 -0.00287
O13 0.00160 0.00532 0.00122
O14 0.00431 0.00346 -0.00471
O15 0.00313 -0.00434 -0.00281
O16 0.00129 0.00295 0.00451
O17 -0.00493 0.00614 -0.00169
O18 -0.00695 0.00018 0.00380
O19 -0.00035 -0.00275 0.00161
O20 -0.00010 0.01155 0.01133
O21 -0.00097 -0.00042 0.00145
O22 -0.00814 0.05851 0.03293
O23 0.00167 0.00227 0.00182
O24 -0.00006 -0.00014 -0.00407
O25 0.00078 0.00595 0.00186
O26 -0.00274 -0.00179 -0.00072
P1 0.05808 0.57819 -0.01175
P2 0.00064 -0.00194 -0.01938
V1 0.01284 0.03046 0.04262
V2 -0.00261 -0.00914 -0.00114
Se1 -0.00049 -0.00979 0.02633
Se2 -0.00090 -0.00699 0.00129
Se3 -0.00120 -0.00109 0.00443
Se4 0.01914 -0.02663 -0.01617
Yb1 0.01611 0.05129 0.01626
Yb2 -0.00411 -0.00062 -0.01224

O6 moved by 0.00186 -0.01488 -0.00001
N1 0.00511 0.01206 0.00090
N2 0.00206 -0.00874 -0.00367
O1 0.00446 -0.00172 0.00523
O2 0.00440 -0.01505 -0.00546
O3 -0.03043 -0.02374 0.02081
O4 0.00155 -0.00394 0.00093
O5 -0.00774 0.02774 -0.00494
O6 0.09716 0.83287 0.01607
O7 -0.00113 -0.00219 0.00315
O8 0.00126 -0.01456 -0.00594
O9 0.00143 0.00224 -0.01084
O10 0.02525 -0.04260 0.03078
O11 -0.00581 -0.01016 0.01454
O12 0.00088 -0.00811 0.00639
O13 -0.00459 -0.00681 0.00086
O14 -0.00443 -0.00459 0.00223
O15 0.00072 -0.00028 0.00126
O16 0.00556 0.00257 -0.00242
O17 0.00416 -0.01217 -0.00178
O18 -0.00217 -0.00107 -0.00281
O19 -0.00322 -0.01486 -0.01071
O20 -0.00227 -0.00294 -0.00673
O21 -0.00028 0.00802 0.00388
O22 0.00835 -0.05293 -0.02995
O23 -0.00103 0.00320 -0.00317
O24 -0.00066 -0.00302 -0.00207
O25 -0.00005 0.00812 0.00444
O26 -0.00381 0.00126 0.00090
P1 -0.06651 -0.64631 0.01757
P2 -0.00133 0.00488 0.01313
V1 -0.01241 -0.02717 -0.03896
V2 0.00080 -0.00157 -0.00273
Se1 0.00363 0.00704 -0.01057
Se2 0.00025 0.01266 -0.00126
Se3 0.00042 0.00446 -0.00444
Se4 -0.00914 0.02802 0.00895
Yb1 -0.01224 -0.04489 -0.01269
Yb2 0.00178 -0.00570 0.00907

O6 moved by -0.00192 -0.00484 0.01407
N1 -0.00324 0.00285 0.00007
N2 0.00583 -0.01048 -0.00637
O1 0.00376 -0.00290 0.00591
O2 0.00720 -0.00511 -0.00227
O3 -0.01553 -0.02177 -0.00605
O4 0.00193 -0.00354 0.00139
O5 0.00729 0.00182 0.00397
O6 0.02737 0.25975 -0.09182
O7 -0.00153 -0.00261 0.00161
O8 -0.00159 0.00236 -0.00188
O9 -0.00124 0.00391 0.01060
O10 0.01695 -0.03038 0.00237
O11 -0.00162 -0.00394 -0.00558
O12 0.00005 -0.00720 0.00643
O13 -0.00146 -0.00131 0.00087
O14 -0.00161 -0.00182 0.00039
O15 -0.00213 -0.00050 0.00705
O16 0.00253 0.00234 0.00304
O17 0.00102 -0.00331 0.00054
O18 -0.00646 -0.00112 -0.00020
O19 -0.00162 -0.00830 -0.00213
O20 -0.00068 0.00616 0.00442
O21 -0.00081 0.00875 0.00564
O22 -0.00300 0.03662 0.00603
O23 0.00153 0.00240 0.00108
O24 0.00036 -0.00274 0.00361
O25 -0.00008 0.00849 0.00460
O26 -0.00436 0.00041 0.00156
P1 -0.03670 -0.23865 0.08041
P2 0.00033 0.00135 -0.00741
V1 -0.00732 -0.00170 -0.01936
V2 -0.00190 -0.00668 -0.00818
Se1 0.00291 0.00294 0.00256
Se2 -0.00035 0.00752 -0.00690
Se3 -0.00093 0.00630 -0.00635
Se4 0.01119 -0.00308 -0.00365
Yb1 0.00600 0.00789 0.02223
Yb2 -0.00210 -0.00469 -0.00828

O6 moved by 0.00192 0.00484 -0.01407
N1 -0.00186 -0.00189 0.00090
N2 -0.00418 0.00427 0.00361
O1 -0.00418 0.00151 -0.00699
O2 0.00541 -0.00340 -0.00242
O3 0.01631 0.02282 0.00530
O4 0.00014 0.00198 -0.00025
O5 -0.00732 -0.00312 -0.00415
O6 -0.02905 -0.25824 0.09513
O7 0.00129 -0.00108 -0.00746
O8 -0.00198 0.00235 0.00242
O9 -0.00173 0.00042 0.00854
O10 -0.01792 0.03001 -0.00308
O11 0.00315 0.00867 -0.00916
O12 -0.00021 0.00762 -0.00291
O13 -0.00153 -0.00022 0.00121
O14 0.00145 0.00068 -0.00284
O15 0.00612 -0.00415 -0.00896
O16 0.00434 0.00319 -0.00098
O17 -0.00178 -0.00273 -0.00398
O18 -0.00272 0.00017 0.00123
O19 -0.00196 -0.00938 -0.00703
O20 -0.00169 0.00250 0.00028
O21 -0.00044 -0.00134 -0.00036
O22 0.00318 -0.02982 -0.00217
O23 -0.00091 0.00309 -0.00246
O24 -0.00107 -0.00045 -0.00974
O25 0.00080 0.00566 0.00172
O26 -0.00216 -0.00095 -0.00142
P1 0.03898 0.23182 -0.07913
P2 -0.00102 0.00163 0.00128
V1 0.00800 0.00529 0.02303
V2 0.00011 -0.00411 0.00427
Se1 0.00025 -0.00573 0.01306
Se2 -0.00031 -0.00176 0.00697
Se3 0.00010 -0.00287 0.00631
Se4 -0.00097 0.00433 -0.00359
Yb1 -0.00436 -0.00531 -0.02131
Yb2 -0.00027 -0.00142 0.00508

O7 moved by 0.01500 0.00001 0.00003
N1 -0.00227 -0.00314 -0.00053
N2 0.00312 -0.00230 0.00084
O1 0.12731 -0.01831 0.05212
O2 0.00597 -0.00315 -0.00152
O3 0.02404 -0.00048 -0.01052
O4 -0.01370 0.04011 0.01505
O5 0.00146 0.01436 -0.01816
O6 0.00010 -0.00065 -0.00143
O7 -0.37377 -0.13879 0.09427
O8 -0.00196 0.00502 0.00047
O9 -0.00245 0.00334 0.01206
O10 0.00215 0.00144 0.00663
O11 0.00106 0.00286 -0.00919
O12 -0.00097 -0.02994 -0.00065
O13 -0.00095 0.00096 0.00174
O14 0.00011 -0.00064 -0.00165
O15 0.00145 -0.00156 -0.00199
O16 0.00347 0.00297 0.00138
O17 -0.00008 -0.00353 -0.00209
O18 -0.00395 -0.00014 -0.00062
O19 -0.00150 -0.00688 -0.00429
O20 -0.00170 0.00438 0.00098
O21 -0.00077 0.00331 0.00071
O22 0.00319 0.00146 -0.00344
O23 -0.00068 0.00185 -0.00095
O24 0.00143 -0.00448 -0.00294
O25 0.00418 0.00658 0.00528
O26 -0.00429 -0.00055 -0.00059
P1 -0.00902 -0.00408 0.00547
P2 -0.00036 -0.00040 -0.00555
V1 -0.05053 0.00875 -0.00647
V2 -0.00061 -0.00454 -0.00121
Se1 0.00128 -0.00054 0.00945
Se2 0.02611 0.00530 -0.00928
Se3 0.25617 0.13040 -0.12626
Se4 0.00417 0.00312 -0.00159
Yb1 0.00388 -0.00550 0.00139
Yb2 -0.00108 -0.00660 0.00307

O7 moved by -0.01500 -0.00001 -0.00003
N1 -0.00283 0.00406 0.00149
N2 -0.00140 -0.00403 -0.00360
O1 -0.12869 0.01685 -0.05348
O2 0.00664 -0.00535 -0.00316
O3 -0.02257 0.00198 0.01005
O4 0.01615 -0.04186 -0.01390
O5 -0.00198 -0.01510 0.01774
O6 -0.00192 -0.00294 0.00050
O7 0.40218 0.14964 -0.10758
O8 -0.00163 -0.00024 0.00009
O9 -0.00056 0.00099 0.00722
O10 -0.00380 -0.00116 -0.00712
O11 0.00048 0.00186 -0.00569
O12 0.00058 0.03017 0.00421
O13 -0.00202 -0.00247 0.00035
O14 -0.00025 -0.00050 -0.00083
O15 0.00246 -0.00308 0.00033
O16 0.00338 0.00253 0.00071
O17 -0.00068 -0.00255 -0.00140
O18 -0.00521 -0.00080 0.00162
O19 -0.00208 -0.01083 -0.00485
O20 -0.00067 0.00423 0.00366
O21 -0.00049 0.00419 0.00459
O22 -0.00296 0.00508 0.00711
O23 0.00128 0.00353 -0.00046
O24 -0.00223 0.00140 -0.00313
O25 -0.00340 0.00747 0.00109
O26 -0.00225 0.00003 0.00072
P1 0.01156 0.00110 -0.00068
P2 -0.00035 0.00350 -0.00071
V1 0.05150 -0.00486 0.00868
V2 -0.00111 -0.00608 -0.00259
Se1 0.00185 -0.00224 0.00627
Se2 -0.02678 0.00012 0.00918
Se3 -0.28489 -0.14146 0.13538
Se4 0.00593 -0.00166 -0.00557
Yb1 -0.00198 0.00812 -0.00009
Yb2 -0.00126 0.00042 -0.00617

O7 moved by -0.00186 0.01488 0.00001
N1 -0.00201 -0.00258 -0.00046
N2 0.00098 -0.00143 -0.00013
O1 -0.00381 -0.01506 0.00586
O2 0.00577 -0.00292 -0.00161
O3 0.00688 0.00017 -0.00401
O4 0.02316 0.02262 -0.00232
O5 0.01320 0.00274 -0.01717
O6 -0.00096 -0.00158 -0.00099
O7 -0.09397 -0.13703 0.01634
O8 -0.00206 0.00460 0.00060
O9 -0.00160 0.00427 0.00912
O10 -0.00043 -0.00307 0.00039
O11 0.00067 0.00230 -0.00658
O12 -0.01152 0.01374 0.01753
O13 -0.00121 0.00043 0.00158
O14 -0.00033 -0.00085 -0.00049
O15 0.00222 -0.00289 -0.00129
O16 0.00387 0.00399 0.00102
O17 0.00029 -0.00290 -0.00081
O18 -0.00381 0.00006 -0.00009
O19 -0.00123 -0.00426 -0.00434
O20 -0.00149 0.00517 0.00228
O21 -0.00070 0.00324 0.00123
O22 0.00102 0.00276 -0.00020
O23 0.00149 0.00819 0.00309
O24 -0.00462 0.00717 -0.00954
O25 0.00196 0.00672 0.00412
O26 -0.00365 -0.00077 -0.00048
P1 -0.00117 -0.00228 0.00468
P2 0.00071 -0.00622 -0.00335
V1 -0.01736 0.03594 0.00809
V2 -0.00378 -0.00571 -0.00474
Se1 0.00182 -0.00015 0.00662
Se2 0.00437 -0.00936 0.00003
Se3 0.08271 0.08349 -0.02562
Se4 0.00462 0.00079 -0.00382
Yb1 0.00133 -0.00236 0.00216
Yb2 -0.00135 -0.00694 0.00329

O7 moved by 0.00186 -0.01488 -0.00001
N1 -0.00309 0.00359 0.00144
N2 0.00075 -0.00491 -0.00265
O1 0.00377 0.01356 -0.00684
O2 0.00685 -0.00562 -0.00308
O3 -0.00583 0.00123 0.00368
O4 -0.02182 -0.02493 0.00340
O5 -0.01313 -0.00402 0.01683
O6 -0.00084 -0.00200 0.00011
O7 0.09542 0.13350 -0.02329
O8 -0.00152 0.00012 -0.00004
O9 -0.00137 0.00006 0.01002
O10 -0.00106 0.00344 -0.00101
O11 0.00085 0.00238 -0.00819
O12 0.01164 -0.01368 -0.01433
O13 -0.00179 -0.00198 0.00050
O14 0.00017 -0.00031 -0.00195
O15 0.00168 -0.00175 -0.00037
O16 0.00299 0.00154 0.00104
O17 -0.00103 -0.00316 -0.00263
O18 -0.00536 -0.00100 0.00112
O19 -0.00236 -0.01341 -0.00481
O20 -0.00087 0.00347 0.00240
O21 -0.00055 0.00426 0.00408
O22 -0.00084 0.00386 0.00399
O23 -0.00084 -0.00259 -0.00435
O24 0.00400 -0.01061 0.00346
O25 -0.00125 0.00736 0.00219
O26 -0.00289 0.00024 0.00062
P1 0.00386 -0.00072 -0.00007
P2 -0.00139 0.00918 -0.00277
V1 0.01755 -0.03219 -0.00375
V2 0.00197 -0.00499 0.00085
Se1 0.00134 -0.00260 0.00899
Se2 -0.00504 0.01501 0.00007
Se3 -0.08494 -0.07893 0.02612
Se4 0.00550 0.00057 -0.00341
Yb1 0.00044 0.00523 -0.00088
Yb2 -0.00099 0.00079 -0.00649

O7 moved by -0.00192 -0.00484 0.01407
N1 -0.00289 0.00522 0.00180
N2 -0.00167 -0.00338 -0.00418
O1 -0.05358 0.02707 -0.05952
O2 0.00698 -0.00581 -0.00336
O3 -0.02224 0.00233 0.01564
O4 0.01668 -0.03007 -0.02032
O5 -0.01582 -0.02438 0.02924
O6 -0.00230 -0.00786 0.00219
O7 0.19252 0.09842 -0.17793
O8 -0.00154 -0.00143 0.00013
O9 -0.00001 0.00056 0.00355
O10 0.00520 0.00126 0.02190
O11 -0.00015 0.00073 -0.00217
O12 0.00043 0.02995 -0.00651
O13 -0.00247 -0.00308 0.00005
O14 -0.00112 -0.00075 0.00043
O15 0.00258 -0.00359 0.00094
O16 0.00467 0.00379 -0.00093
O17 0.00065 -0.00144 0.00113
O18 -0.00552 -0.00026 0.00335
O19 -0.00223 -0.01062 -0.00502
O20 0.00017 0.00540 0.00632
O21 -0.00051 0.00378 0.00491
O22 -0.00353 0.00820 0.01604
O23 -0.00021 0.00498 -0.00199
O24 -0.00043 -0.01426 -0.00444
O25 0.00075 0.01751 0.00912
O26 -0.00210 -0.00036 0.00132
P1 0.00563 0.01117 -0.01642
P2 -0.00038 0.00131 0.00434
V1 0.04325 -0.02437 0.05095
V2 -0.00101 -0.01388 -0.00503
Se1 0.00247 -0.00108 0.00286
Se2 -0.02027 0.00292 0.02038
Se3 -0.14519 -0.08702 0.13445
Se4 0.00710 -0.00817 -0.01053
Yb1 -0.00226 0.01421 -0.00058
Yb2 -0.00163 0.00304 -0.01214

O7 moved by 0.00192 0.00484 -0.01407
N1 -0.00219 -0.00440 -0.00088
N2 0.00345 -0.00291 0.00147
O1 0.05633 -0.02867 0.05968
O2 0.00560 -0.00265 -0.00129
O3 0.02383 -0.00099 -0.01666
O4 -0.01448 0.02919 0.02150
O5 0.01621 0.02454 -0.03048
O6 0.00054 0.00447 -0.00315
O7 -0.18934 -0.09938 0.17750
O8 -0.00206 0.00630 0.00045
O9 -0.00302 0.00377 0.01581
O10 -0.00724 -0.00103 -0.02357
O11 0.00170 0.00402 -0.01277
O12 -0.00075 -0.02976 0.01043
O13 -0.00049 0.00162 0.00206
O14 0.00100 -0.00038 -0.00295
O15 0.00132 -0.00103 -0.00263
O16 0.00217 0.00170 0.00301
O17 -0.00144 -0.00467 -0.00468
O18 -0.00363 -0.00071 -0.00241
O19 -0.00135 -0.00708 -0.00416
O20 -0.00258 0.00319 -0.00178
O21 -0.00075 0.00370 0.00033
O22 0.00379 -0.00175 -0.01274
O23 0.00083 0.00040 0.00057
O24 -0.00030 0.01114 -0.00177
O25 0.00006 -0.00356 -0.00288
O26 -0.00447 -0.00018 -0.00122
P1 -0.00289 -0.01458 0.02170
P2 -0.00034 0.00181 -0.01065
V1 -0.04022 0.02852 -0.05250
V2 -0.00070 0.00340 0.00136
Se1 0.00066 -0.00174 0.01291
Se2 0.02002 0.00238 -0.02055
Se3 0.13423 0.08663 -0.13375
Se4 0.00296 0.00986 0.00354
Yb1 0.00420 -0.01183 0.00183
Yb2 -0.00069 -0.00931 0.00928

O8 moved by 0.01500 0.00001 0.00003
N1 0.19408 -0.00169 -0.00760
N2 0.00086 -0.00307 -0.00132
O1 -0.00002 -0.00088 -0.00037
O2 0.02534 -0.11824 -0.04325
O3 0.00036 0.00049 0.00006
O4 0.00121 -0.00167 0.00027
O5 0.00290 0.00409 -0.00079
O6 0.00001 -0.00488 -0.00118
O7 -0.00030 -0.00215 -0.00275
O8 -0.24265 0.00272 0.02032
O9 0.00294 0.00286 0.01548
O10 -0.00035 0.00007 0.00005
O11 0.00817 0.00056 -0.00140
O12 0.00088 -0.00088 0.00161
O13 0.00423 0.11594 0.02453
O14 -0.00052 -0.00093 -0.00121
O15 0.00199 -0.00232 -0.00084
O16 0.00298 0.00267 0.00143
O17 0.00015 -0.00389 -0.00113
O18 -0.00445 -0.00040 0.00037
O19 -0.00179 -0.00827 -0.00406
O20 -0.00120 0.00427 0.00210
O21 -0.00062 0.00370 0.00257
O22 0.00010 0.00325 0.00179
O23 0.00069 0.00230 0.00005
O24 -0.00036 -0.00125 -0.00289
O25 0.00040 0.00698 0.00319
O26 -0.00332 -0.00025 0.00003
P1 0.00142 -0.00070 0.00228
P2 0.00044 0.00138 -0.00620
V1 -0.00043 0.00235 0.00083
V2 -0.00139 -0.00516 -0.00263
Se1 0.00256 -0.00022 0.00549
Se2 -0.00287 0.00300 -0.00017
Se3 -0.00038 0.00239 0.00014
Se4 0.00488 0.00064 -0.00298
Yb1 0.00529 0.00046 -0.00054
Yb2 -0.00123 -0.00321 -0.00131

O8 moved by -0.01500 -0.00001 -0.00003
N1 -0.19908 0.00056 0.00809
N2 0.00089 -0.00323 -0.00143
O1 -0.00036 -0.00052 -0.00069
O2 -0.01232 0.11183 0.03946
O3 0.00078 0.00085 -0.00048
O4 0.00088 0.00003 0.00085
O5 -0.00298 -0.00570 0.00068
O6 -0.00178 0.00119 0.00025
O7 0.00002 -0.00158 -0.00306
O8 0.23828 0.00028 -0.02062
O9 -0.00584 0.00158 0.00395
O10 -0.00112 0.00025 -0.00070
O11 -0.00675 0.00431 -0.01360
O12 -0.00105 0.00117 0.00192
O13 -0.00790 -0.11573 -0.02232
O14 0.00038 -0.00020 -0.00124
O15 0.00191 -0.00235 -0.00083
O16 0.00388 0.00286 0.00064
O17 -0.00090 -0.00216 -0.00233
O18 -0.00472 -0.00054 0.00065
O19 -0.00180 -0.00936 -0.00507
O20 -0.00117 0.00433 0.00258
O21 -0.00062 0.00376 0.00270
O22 0.00014 0.00329 0.00190
O23 -0.00006 0.00318 -0.00141
O24 -0.00038 -0.00198 -0.00333
O25 0.00032 0.00715 0.00314
O26 -0.00323 -0.00028 0.00009
P1 0.00112 -0.00212 0.00244
P2 -0.00113 0.00156 -0.00002
V1 0.00107 0.00163 0.00268
V2 -0.00040 -0.00559 -0.00127
Se1 0.00058 -0.00257 0.01018
Se2 0.00220 0.00290 0.00034
Se3 -0.00044 0.00114 -0.00018
Se4 0.00522 0.00082 -0.00427
Yb1 -0.00257 0.00217 0.00208
Yb2 -0.00109 -0.00290 -0.00177

O8 moved by -0.00186 0.01488 0.00001
N1 -0.03049 0.44641 0.08940
N2 0.00048 -0.00537 -0.00311
O1 -0.00326 0.00201 -0.00408
O2 -0.07746 0.08742 0.04982
O3 0.00101 0.00331 -0.00037
O4 -0.00171 0.00701 0.00384
O5 0.00752 0.02519 -0.00804
O6 -0.00910 0.01462 0.00400
O7 0.00252 0.00078 -0.00579
O8 0.03083 -0.67784 -0.15947
O9 -0.00727 -0.00377 0.00081
O10 -0.00131 0.00390 -0.00120
O11 0.00233 -0.00345 -0.00568
O12 -0.00042 0.01022 0.00165
O13 0.07936 0.09383 0.02441
O14 -0.00053 -0.00192 -0.00068
O15 0.00171 -0.00167 -0.00014
O16 0.00340 0.00216 -0.00003
O17 -0.00013 -0.00409 -0.00176
O18 -0.00476 0.00015 0.00008
O19 -0.00221 -0.01218 -0.00517
O20 -0.00109 0.00443 0.00189
O21 -0.00040 0.00512 0.00393
O22 -0.00064 0.00732 0.00471
O23 0.00025 0.00258 -0.00161
O24 0.00087 0.00091 0.00184
O25 0.00020 0.00726 0.00329
O26 -0.00279 0.00036 0.00101
P1 -0.00006 -0.01419 0.00062
P2 -0.00052 0.00578 0.00274
V1 0.00260 -0.01846 0.00892
V2 -0.00035 -0.00492 -0.00140
Se1 0.00116 0.00071 0.00399
Se2 0.00133 -0.00821 -0.00935
Se3 -0.00019 -0.00734 -0.00005
Se4 0.00610 -0.00242 -0.00135
Yb1 0.00423 0.03684 0.00759
Yb2 -0.00121 -0.00247 -0.00526

O8 moved by 0.00186 -0.01488 -0.00001
N1 0.02398 -0.38923 -0.07252
N2 0.00125 -0.00099 0.00032
O1 0.00281 -0.00333 0.00294
O2 0.08730 -0.09206 -0.05197
O3 0.00019 -0.00184 -0.00010
O4 0.00373 -0.00845 -0.00264
O5 -0.00790 -0.02635 0.00793
O6 0.00748 -0.01825 -0.00500
O7 -0.00274 -0.00443 -0.00006
O8 -0.03289 0.61941 0.14035
O9 0.00420 0.00803 0.01822
O10 -0.00021 -0.00348 0.00049
O11 -0.00069 0.00805 -0.00892
O12 0.00024 -0.00965 0.00187
O13 -0.07977 -0.09199 -0.02109
O14 0.00035 0.00073 -0.00171
O15 0.00220 -0.00296 -0.00151
O16 0.00346 0.00335 0.00208
O17 -0.00059 -0.00203 -0.00166
O18 -0.00442 -0.00110 0.00093
O19 -0.00138 -0.00556 -0.00399
O20 -0.00127 0.00419 0.00276
O21 -0.00085 0.00240 0.00139
O22 0.00085 -0.00068 -0.00096
O23 0.00039 0.00289 0.00024
O24 -0.00156 -0.00405 -0.00790
O25 0.00052 0.00688 0.00304
O26 -0.00376 -0.00088 -0.00086
P1 0.00262 0.01085 0.00409
P2 -0.00016 -0.00271 -0.00880
V1 -0.00183 0.02176 -0.00519
V2 -0.00143 -0.00581 -0.00255
Se1 0.00199 -0.00341 0.01145
Se2 -0.00197 0.01372 0.00920
Se3 -0.00062 0.01064 -0.00001
Se4 0.00402 0.00382 -0.00580
Yb1 -0.00240 -0.03377 -0.00615
Yb2 -0.00113 -0.00367 0.00205

O8 moved by -0.00192 -0.00484 0.01407
N1 -0.03553 -0.05936 0.11412
N2 0.00081 -0.00355 -0.00168
O1 0.00071 -0.00134 0.00058
O2 0.00177 0.03425 -0.03495
O3 0.00119 0.00059 -0.00094
O4 0.00160 -0.00244 0.00018
O5 -0.00614 -0.01520 0.00171
O6 -0.00073 -0.00097 -0.00232
O7 -0.00078 -0.00233 -0.00204
O8 0.04770 0.07606 -0.05754
O9 0.00348 0.00365 0.01783
O10 -0.00155 -0.00002 -0.00125
O11 0.00400 0.00004 -0.00052
O12 -0.00075 -0.00193 0.00275
O13 -0.01778 -0.03575 -0.04699
O14 -0.00107 -0.00205 0.00080
O15 0.00192 -0.00214 -0.00079
O16 0.00228 0.00181 0.00350
O17 0.00112 -0.00477 -0.00015
O18 -0.00464 -0.00060 0.00045
O19 -0.00176 -0.00745 -0.00311
O20 -0.00112 0.00396 0.00238
O21 -0.00060 0.00410 0.00285
O22 0.00037 0.00266 0.00099
O23 0.00154 0.00159 0.00146
O24 -0.00061 -0.00247 -0.00373
O25 0.00041 0.00680 0.00358
O26 -0.00325 -0.00007 0.00013
P1 0.00104 -0.00149 0.00392
P2 0.00063 0.00146 -0.01047
V1 0.00041 0.00795 0.00118
V2 -0.00140 -0.00380 -0.00685
Se1 0.00198 0.00160 0.00179
Se2 0.00008 0.00568 -0.00018
Se3 -0.00049 0.00377 -0.00083
Se4 0.00482 0.00201 -0.00320
Yb1 0.00166 -0.00629 0.01887
Yb2 -0.00130 -0.00395 -0.00156

O8 moved by 0.00192 0.00484 -0.01407
N1 0.03063 0.05663 -0.11390
N2 0.00092 -0.00275 -0.00107
O1 -0.00112 -0.00004 -0.00168
O2 0.01111 -0.04322 0.02973
O3 -0.00005 0.00078 0.00052
O4 0.00048 0.00083 0.00094
O5 0.00588 0.01360 -0.00188
O6 -0.00103 -0.00261 0.00143
O7 0.00052 -0.00139 -0.00380
O8 -0.05156 -0.06661 0.05870
O9 -0.00628 0.00072 0.00148
O10 0.00007 0.00035 0.00060
O11 -0.00260 0.00472 -0.01439
O12 0.00059 0.00227 0.00076
O13 0.01477 0.03388 0.04980
O14 0.00092 0.00093 -0.00328
O15 0.00200 -0.00251 -0.00088
O16 0.00460 0.00373 -0.00143
O17 -0.00188 -0.00126 -0.00330
O18 -0.00452 -0.00034 0.00057
O19 -0.00182 -0.01017 -0.00604
O20 -0.00125 0.00468 0.00230
O21 -0.00066 0.00339 0.00243
O22 -0.00016 0.00392 0.00274
O23 -0.00092 0.00389 -0.00282
O24 -0.00011 -0.00073 -0.00247
O25 0.00032 0.00732 0.00273
O26 -0.00330 -0.00048 -0.00001
P1 0.00154 -0.00147 0.00075
P2 -0.00132 0.00147 0.00427
V1 0.00026 -0.00412 0.00241
V2 -0.00040 -0.00695 0.00298
Se1 0.00118 -0.00440 0.01392
Se2 -0.00076 0.00013 0.00034
Se3 -0.00032 -0.00029 0.00081
Se4 0.00529 -0.00061 -0.00405
Yb1 0.00000 0.00897 -0.01767
Yb2 -0.00104 -0.00224 -0.00156

O9 moved by 0.01500 0.00001 0.00003
N1 -0.01195 0.00682 0.00329
N2 0.00085 -0.00308 -0.00135
O1 0.00101 -0.00003 0.00069
O2 0.01281 -0.00266 -0.00828
O3 0.00152 0.00015 -0.00105
O4 0.00071 -0.00053 0.00094
O5 0.00480 -0.01175 -0.00376
O6 -0.00215 -0.00488 -0.00141
O7 -0.00107 -0.00208 -0.00153
O8 0.00258 -0.00286 0.00424
O9 -0.10392 0.00707 0.12628
O10 -0.00117 -0.00033 -0.00092
O11 0.00263 0.00575 -0.01517
O12 -0.00018 -0.00165 0.00244
O13 0.00278 -0.00088 0.00315
O14 0.00322 -0.00001 -0.00296
O15 0.00198 -0.00227 -0.00092
O16 0.04519 0.02149 -0.06121
O17 -0.00295 -0.00140 -0.00514
O18 -0.00492 -0.00103 0.00046
O19 -0.01630 -0.00796 -0.00220
O20 -0.00119 0.00313 0.00013
O21 -0.00068 0.00371 0.00283
O22 0.00071 0.00163 0.00002
O23 0.00635 -0.01050 0.02596
O24 -0.00013 -0.00182 -0.00199
O25 -0.00043 0.01089 0.00334
O26 -0.00328 -0.00030 -0.00007
P1 0.00076 0.00016 0.00469
P2 0.06975 0.00243 -0.06932
V1 -0.00228 0.00829 0.00029
V2 -0.02047 -0.01601 0.01092
Se1 0.00147 -0.00466 0.01115
Se2 0.00036 0.00340 -0.00169
Se3 0.00061 0.00131 -0.00114
Se4 0.00523 0.00286 -0.00153
Yb1 0.00953 -0.00067 -0.01739
Yb2 -0.00180 -0.00171 -0.00181

O9 moved by -0.01500 -0.00001 -0.00003
N1 0.00671 -0.00586 -0.00234
N2 0.00088 -0.00321 -0.00140
O1 -0.00142 -0.00134 -0.00179
O2 -0.00010 -0.00581 0.00351
O3 -0.00035 0.00123 0.00060
O4 0.00135 -0.00103 0.00022
O5 -0.00490 0.01026 0.00352
O6 0.00035 0.00129 0.00052
O7 0.00081 -0.00161 -0.00429
O8 -0.00621 0.00765 -0.00379
O9 0.10005 -0.00228 -0.10448
O10 -0.00033 0.00068 0.00025
O11 -0.00111 -0.00106 0.00041
O12 0.00000 0.00202 0.00111
O13 -0.00571 -0.00065 -0.00105
O14 -0.00339 -0.00112 0.00051
O15 0.00193 -0.00239 -0.00074
O16 -0.03890 -0.01625 0.06439
O17 0.00223 -0.00465 0.00169
O18 -0.00424 0.00009 0.00052
O19 0.01266 -0.00989 -0.00735
O20 -0.00119 0.00552 0.00450
O21 -0.00058 0.00377 0.00246
O22 -0.00048 0.00495 0.00368
O23 -0.00607 0.01603 -0.02758
O24 -0.00058 -0.00139 -0.00412
O25 0.00116 0.00322 0.00297
O26 -0.00327 -0.00024 0.00020
P1 0.00181 -0.00318 0.00003
P2 -0.06845 0.00045 0.06005
V1 0.00293 -0.00450 0.00333
V2 0.01883 0.00523 -0.01477
Se1 0.00168 0.00190 0.00450
Se2 -0.00102 0.00238 0.00168
Se3 -0.00143 0.00211 0.00109
Se4 0.00488 -0.00147 -0.00564
Yb1 -0.00808 0.00356 0.01883
Yb2 -0.00050 -0.00435 -0.00125

O9 moved by -0.00186 0.01488 0.00001
N1 0.00173 0.01154 0.00169
N2 0.00089 -0.00545 -0.00286
O1 -0.00050 0.00245 -0.00184
O2 0.00860 -0.00612 -0.00514
O3 -0.00102 0.00156 0.00182
O4 -0.00134 0.00496 0.00212
O5 -0.00753 0.01139 0.00513
O6 -0.00107 -0.00149 0.00143
O7 0.00116 0.00043 -0.00386
O8 -0.00167 -0.00281 -0.00056
O9 0.01556 -0.08796 -0.02963
O10 0.00001 0.00107 0.00108
O11 0.00022 0.00123 -0.00601
O12 0.00066 0.00749 0.00009
O13 -0.00744 -0.00096 -0.00533
O14 -0.00042 0.00028 -0.00367
O15 0.00153 -0.00081 -0.00027
O16 0.00475 -0.01301 -0.00179
O17 -0.00138 -0.00437 -0.00359
O18 -0.00623 -0.00139 0.00285
O19 0.00268 0.00889 0.04923
O20 0.00001 0.00200 0.00309
O21 -0.00057 0.00532 0.00373
O22 -0.00011 0.00423 0.00458
O23 -0.01721 0.00559 -0.03902
O24 -0.00021 0.00163 -0.00450
O25 0.00025 0.00872 0.00295
O26 -0.00322 0.00082 0.00071
P1 0.00210 -0.00338 -0.00207
P2 -0.00536 0.07885 0.01582
V1 0.00278 -0.01176 -0.00001
V2 0.01145 -0.00593 0.00449
Se1 0.00082 -0.00361 0.00938
Se2 0.00044 -0.00752 0.00361
Se3 -0.00078 -0.00647 0.00097
Se4 0.00626 0.00208 -0.00432
Yb1 -0.00105 0.01314 0.01005
Yb2 -0.00479 -0.01060 -0.01039

O9 moved by 0.00186 -0.01488 -0.00001
N1 -0.00681 -0.01051 -0.00078
N2 0.00084 -0.00086 0.00010
O1 0.00008 -0.00383 0.00074
O2 0.00402 -0.00241 0.00045
O3 0.00221 -0.00017 -0.00229
O4 0.00338 -0.00650 -0.00095
O5 0.00753 -0.01286 -0.00541
O6 -0.00071 -0.00205 -0.00233
O7 -0.00141 -0.00413 -0.00197
O8 -0.00189 0.00754 0.00114
O9 -0.01950 0.09232 0.05226
O10 -0.00151 -0.00071 -0.00176
O11 0.00130 0.00347 -0.00878
O12 -0.00082 -0.00707 0.00344
O13 0.00438 -0.00053 0.00730
O14 0.00027 -0.00141 0.00118
O15 0.00239 -0.00384 -0.00139
O16 0.00234 0.01871 0.00345
O17 0.00062 -0.00168 0.00010
O18 -0.00295 0.00044 -0.00184
O19 -0.00612 -0.02641 -0.05759
O20 -0.00238 0.00661 0.00154
O21 -0.00069 0.00217 0.00156
O22 0.00034 0.00234 -0.00089
O23 0.01795 -0.00002 0.03789
O24 -0.00049 -0.00481 -0.00161
O25 0.00046 0.00544 0.00338
O26 -0.00333 -0.00136 -0.00058
P1 0.00047 0.00034 0.00682
P2 0.00522 -0.07649 -0.02658
V1 -0.00213 0.01552 0.00366
V2 -0.01322 -0.00492 -0.00817
Se1 0.00233 0.00080 0.00629
Se2 -0.00110 0.01328 -0.00359
Se3 -0.00003 0.00989 -0.00105
Se4 0.00385 -0.00063 -0.00284
Yb1 0.00264 -0.01014 -0.00816
Yb2 0.00246 0.00450 0.00728

O9 moved by -0.00192 -0.00484 0.01407
N1 -0.00529 0.00377 0.00492
N2 0.00034 -0.00562 -0.00322
O1 -0.00384 -0.00068 -0.00602
O2 0.00418 -0.00925 -0.00160
O3 0.00024 0.00367 0.00128
O4 0.00195 -0.00294 -0.00195
O5 -0.00794 0.02030 -0.00297
O6 0.00386 0.01846 0.00761
O7 0.00189 -0.00268 -0.00870
O8 0.00280 -0.00259 0.00620
O9 0.12357 0.00421 -0.78845
O10 -0.00060 0.00315 0.00103
O11 -0.00642 -0.01304 0.03587
O12 0.00110 0.00384 -0.00216
O13 0.00276 -0.00816 0.00800
O14 -0.00888 -0.00858 0.01417
O15 0.00138 -0.00113 0.00034
O16 -0.04556 -0.01079 0.05834
O17 0.01046 -0.00826 0.01260
O18 -0.00498 0.00080 0.00394
O19 0.00332 0.02733 0.03194
O20 0.00103 0.00708 0.01086
O21 -0.00042 0.00627 0.00316
O22 -0.00252 0.01217 0.01167
O23 0.03720 -0.02499 0.06803
O24 -0.00195 -0.00007 -0.01218
O25 0.00357 -0.00491 0.00304
O26 -0.00292 0.00073 0.00143
P1 0.00191 -0.01879 -0.00892
P2 -0.08130 0.00189 0.54637
V1 0.00419 -0.01228 0.01156
V2 -0.02143 0.01574 -0.04833
Se1 0.00815 0.01807 -0.01884
Se2 -0.00060 0.00428 0.01514
Se3 -0.00060 0.00445 0.00663
Se4 0.00659 -0.00674 -0.01458
Yb1 -0.01965 0.00355 0.06440
Yb2 -0.00561 -0.01822 -0.01066

O9 moved by 0.00192 0.00484 -0.01407
N1 0.00020 -0.00282 -0.00414
N2 0.00139 -0.00063 0.00050
O1 0.00347 -0.00065 0.00493
O2 0.00847 0.00089 -0.00305
O3 0.00084 -0.00232 -0.00164
O4 0.00012 0.00137 0.00309
O5 0.00778 -0.02162 0.00296
O6 -0.00578 -0.02237 -0.00854
O7 -0.00215 -0.00100 0.00288
O8 -0.00646 0.00740 -0.00565
O9 -0.11940 -0.00373 0.75756
O10 -0.00084 -0.00282 -0.00163
O11 0.00799 0.01792 -0.05096
O12 -0.00128 -0.00348 0.00573
O13 -0.00588 0.00687 -0.00604
O14 0.00879 0.00748 -0.01666
O15 0.00255 -0.00354 -0.00202
O16 0.05147 0.01647 -0.05557
O17 -0.01125 0.00230 -0.01611
O18 -0.00416 -0.00173 -0.00297
O19 -0.00690 -0.04478 -0.04135
O20 -0.00343 0.00158 -0.00625
O21 -0.00084 0.00119 0.00210
O22 0.00275 -0.00562 -0.00796
O23 -0.03591 0.02989 -0.06789
O24 0.00124 -0.00314 0.00602
O25 -0.00282 0.01891 0.00323
O26 -0.00363 -0.00129 -0.00132
P1 0.00070 0.01598 0.01355
P2 0.07203 0.00588 -0.49615
V1 -0.00355 0.01594 -0.00814
V2 0.01951 -0.02650 0.04462
Se1 -0.00501 -0.02092 0.03455
Se2 -0.00005 0.00159 -0.01513
Se3 -0.00022 -0.00105 -0.00660
Se4 0.00350 0.00810 0.00741
Yb1 0.02347 -0.00189 -0.07105
Yb2 0.00331 0.01216 0.00767

O10 moved by 0.01500 0.00001 0.00003
N1 -0.00255 0.00087 0.00034
N2 0.00182 -0.00410 -0.00297
O1 0.03175 -0.01249 0.01266
O2 0.00664 -0.00515 -0.00299
O3 0.15053 -0.01253 -0.02929
O4 0.00125 -0.00287 -0.00280
O5 0.00183 0.02287 0.00078
O6 0.00376 -0.02748 0.00998
O7 0.00271 -0.00123 0.00438
O8 -0.00140 0.00188 -0.00072
O9 -0.00192 0.00290 0.00991
O10 -0.38190 0.08761 -0.24359
O11 0.00031 0.00141 -0.00712
O12 0.01020 -0.02496 0.01806
O13 -0.00152 -0.00060 0.00065
O14 -0.00059 -0.00057 -0.00010
O15 0.00120 -0.00255 0.00061
O16 0.00303 0.00294 0.00263
O17 -0.00006 -0.00085 0.00075
O18 -0.00658 -0.00063 0.00236
O19 -0.00130 -0.00812 -0.00187
O20 -0.00038 0.00692 0.00653
O21 -0.00093 0.00389 0.00447
O22 0.00704 0.00308 0.03708
O23 0.00110 0.00302 0.00063
O24 -0.00034 -0.00361 0.00499
O25 -0.00018 0.00989 0.00486
O26 -0.00329 -0.00035 0.00082
P1 0.14351 -0.08970 0.12403
P2 -0.00007 0.00028 -0.00570
V1 0.01377 0.04758 0.07749
V2 -0.00191 -0.00953 -0.00777
Se1 0.00224 -0.00074 0.00656
Se2 0.00559 0.00926 -0.00868
Se3 -0.00051 0.01209 -0.00324
Se4 0.01321 -0.01246 -0.01124
Yb1 0.00788 0.00430 0.01114
Yb2 -0.00394 -0.00022 -0.01366

O10 moved by -0.01500 -0.00001 -0.00003
N1 -0.00256 0.00007 0.00061
N2 -0.00011 -0.00225 0.00016
O1 -0.03149 0.01096 -0.01336
O2 0.00598 -0.00338 -0.00170
O3 -0.15105 0.01410 0.02824
O4 0.00088 0.00121 0.00383
O5 -0.00229 -0.02323 -0.00090
O6 -0.00505 0.02331 -0.01088
O7 -0.00323 -0.00259 -0.01025
O8 -0.00217 0.00288 0.00126
O9 -0.00107 0.00147 0.00928
O10 0.38593 -0.10060 0.25252
O11 0.00120 0.00328 -0.00767
O12 -0.01017 0.02475 -0.01420
O13 -0.00147 -0.00091 0.00143
O14 0.00042 -0.00057 -0.00232
O15 0.00271 -0.00210 -0.00224
O16 0.00383 0.00260 -0.00052
O17 -0.00068 -0.00515 -0.00413
O18 -0.00259 -0.00030 -0.00128
O19 -0.00227 -0.00953 -0.00720
O20 -0.00195 0.00174 -0.00173
O21 -0.00032 0.00362 0.00086
O22 -0.00642 0.00372 -0.03322
O23 -0.00045 0.00248 -0.00196
O24 -0.00036 0.00039 -0.01098
O25 0.00089 0.00430 0.00150
O26 -0.00324 -0.00019 -0.00066
P1 -0.15211 0.09753 -0.13399
P2 -0.00061 0.00265 -0.00055
V1 -0.00723 -0.04130 -0.06899
V2 0.00009 -0.00133 0.00371
Se1 0.00094 -0.00201 0.00905
Se2 -0.00617 -0.00349 0.00868
Se3 -0.00044 -0.00836 0.00315
Se4 -0.00307 0.01359 0.00375
Yb1 -0.00587 -0.00150 -0.00957
Yb2 0.00157 -0.00585 0.01024

O10 moved by -0.00186 0.01488 0.00001
N1 -0.00368 -0.00470 -0.00036
N2 0.00033 -0.00068 0.00056
O1 0.00193 -0.00266 0.00557
O2 0.00578 -0.00204 -0.00160
O3 -0.01478 -0.01101 0.00224
O4 0.00268 -0.00238 -0.00471
O5 0.02229 0.00928 0.01431
O6 -0.02219 0.04188 -0.02337
O7 0.00075 -0.00503 -0.00355
O8 -0.00193 0.00612 0.00146
O9 -0.00195 0.00290 0.01294
O10 0.14425 -0.24912 0.13528
O11 0.00193 0.00476 -0.01095
O12 -0.01230 0.01365 -0.01312
O13 -0.00053 0.00154 0.00121
O14 0.00073 0.00031 -0.00170
O15 0.00265 -0.00312 -0.00182
O16 0.00326 0.00302 0.00164
O17 -0.00124 -0.00138 -0.00165
O18 -0.00477 -0.00137 0.00135
O19 -0.00140 -0.00730 -0.00380
O20 -0.00078 0.00323 0.00413
O21 -0.00071 0.00210 0.00150
O22 0.00129 -0.00686 0.00514
O23 0.00043 0.00286 -0.00028
O24 -0.00015 -0.00124 -0.00759
O25 0.00050 0.00679 0.00290
O26 -0.00339 -0.00078 -0.00079
P1 -0.14109 0.16492 -0.12540
P2 -0.00039 -0.00008 -0.00610
V1 0.03131 0.05257 0.01426
V2 -0.00116 -0.00589 -0.00189
Se1 0.00116 -0.00347 0.01111
Se2 -0.00448 -0.00352 0.00779
Se3 -0.00350 0.00918 0.00146
Se4 0.00433 0.00185 -0.00936
Yb1 -0.00405 -0.01172 -0.00710
Yb2 -0.00115 -0.00260 0.00025

O10 moved by 0.00186 -0.01488 -0.00001
N1 -0.00142 0.00563 0.00132
N2 0.00140 -0.00562 -0.00331
O1 -0.00259 0.00134 -0.00691
O2 0.00682 -0.00646 -0.00307
O3 0.01567 0.01219 -0.00253
O4 -0.00066 0.00087 0.00593
O5 -0.02186 -0.00989 -0.01408
O6 0.01965 -0.04362 0.02145
O7 -0.00110 0.00134 -0.00243
O8 -0.00165 -0.00135 -0.00090
O9 -0.00103 0.00143 0.00626
O10 -0.13704 0.24628 -0.12720
O11 -0.00040 -0.00005 -0.00387
O12 0.01243 -0.01340 0.01686
O13 -0.00246 -0.00305 0.00088
O14 -0.00088 -0.00145 -0.00076
O15 0.00126 -0.00154 0.00016
O16 0.00361 0.00251 0.00042
O17 0.00048 -0.00469 -0.00181
O18 -0.00438 0.00046 -0.00035
O19 -0.00218 -0.01035 -0.00534
O20 -0.00160 0.00543 0.00050
O21 -0.00054 0.00539 0.00379
O22 -0.00096 0.01339 -0.00124
O23 0.00019 0.00262 -0.00109
O24 -0.00057 -0.00192 0.00143
O25 0.00022 0.00731 0.00340
O26 -0.00315 0.00024 0.00093
P1 0.13512 -0.16567 0.12164
P2 -0.00031 0.00305 -0.00007
V1 -0.03040 -0.04981 -0.01059
V2 -0.00062 -0.00484 -0.00197
Se1 0.00199 0.00070 0.00455
Se2 0.00386 0.00919 -0.00769
Se3 0.00270 -0.00593 -0.00138
Se4 0.00580 -0.00057 0.00217
Yb1 0.00582 0.01443 0.00832
Yb2 -0.00121 -0.00358 -0.00342

O10 moved by -0.00192 -0.00484 0.01407
N1 -0.00229 0.00278 0.00065
N2 0.00163 -0.00408 -0.00368
O1 0.00489 -0.00531 0.01152
O2 0.00687 -0.00592 -0.00324
O3 0.01467 0.00062 -0.02631
O4 0.00211 -0.00714 0.00488
O5 -0.00176 0.01323 -0.01191
O6 0.01832 -0.03839 0.00031
O7 0.00549 0.00058 0.02042
O8 -0.00146 0.00049 -0.00107
O9 -0.00182 0.00307 0.01012
O10 -0.20680 0.15599 -0.30205
O11 0.00037 0.00144 -0.00749
O12 0.01208 -0.02070 0.01381
O13 -0.00160 -0.00151 0.00054
O14 -0.00061 -0.00042 0.00005
O15 0.00119 -0.00273 0.00078
O16 0.00292 0.00314 0.00303
O17 -0.00022 0.00052 0.00167
O18 -0.00700 -0.00019 0.00274
O19 -0.00103 -0.00766 -0.00052
O20 -0.00019 0.00827 0.00866
O21 -0.00096 0.00357 0.00521
O22 0.03069 0.00588 0.06282
O23 0.00135 0.00329 0.00104
O24 0.00040 -0.00439 0.00758
O25 -0.00044 0.01125 0.00553
O26 -0.00304 -0.00047 0.00107
P1 0.11287 -0.11771 0.19885
P2 0.00010 -0.00037 -0.00663
V1 -0.01123 0.00634 0.04669
V2 -0.00240 -0.01183 -0.00965
Se1 0.00248 -0.00093 0.00686
Se2 0.00039 0.01258 -0.01153
Se3 0.00586 0.00902 -0.00983
Se4 0.01537 -0.02052 -0.01332
Yb1 0.00806 0.00648 0.01263
Yb2 -0.00526 0.00176 -0.02024

O10 moved by 0.00192 0.00484 -0.01407
N1 -0.00282 -0.00183 0.00031
N2 0.00009 -0.00226 0.00092
O1 -0.00559 0.00406 -0.01266
O2 0.00575 -0.00259 -0.00144
O3 -0.01357 0.00062 0.02630
O4 -0.00009 0.00551 -0.00360
O5 0.00145 -0.01446 0.01150
O6 -0.02063 0.03553 -0.00105
O7 -0.00571 -0.00415 -0.02572
O8 -0.00213 0.00427 0.00163
O9 -0.00115 0.00125 0.00902
O10 0.21986 -0.16417 0.31057
O11 0.00115 0.00324 -0.00726
O12 -0.01198 0.02091 -0.01022
O13 -0.00139 -0.00001 0.00155
O14 0.00045 -0.00073 -0.00250
O15 0.00272 -0.00191 -0.00244
O16 0.00396 0.00239 -0.00098
O17 -0.00052 -0.00660 -0.00512
O18 -0.00214 -0.00076 -0.00171
O19 -0.00256 -0.01003 -0.00866
O20 -0.00218 0.00031 -0.00402
O21 -0.00029 0.00394 0.00008
O22 -0.03160 0.00060 -0.06118
O23 -0.00073 0.00219 -0.00242
O24 -0.00112 0.00123 -0.01378
O25 0.00117 0.00286 0.00078
O26 -0.00350 -0.00006 -0.00093
P1 -0.12395 0.12272 -0.20271
P2 -0.00079 0.00337 0.00053
V1 0.01281 -0.00257 -0.04301
V2 0.00062 0.00112 0.00578
Se1 0.00067 -0.00182 0.00874
Se2 -0.00103 -0.00691 0.01169
Se3 -0.00656 -0.00570 0.01007
Se4 -0.00539 0.02207 0.00608
Yb1 -0.00626 -0.00366 -0.01135
Yb2 0.00296 -0.00794 0.01720

O11 moved by 0.01500 0.00001 0.00003
N1 -0.01021 -0.00542 0.00097
N2 0.00286 -0.00380 -0.00155
O1 -0.00084 -0.00061 -0.00155
O2 0.01052 -0.00504 0.00014
O3 0.00107 0.00154 -0.00018
O4 0.00121 -0.00108 0.00020
O5 -0.00168 0.00255 -0.00088
O6 0.00038 0.00500 -0.00047
O7 0.00016 -0.00190 -0.00387
O8 0.00569 0.00482 0.00576
O9 0.00038 0.00186 0.00212
O10 -0.00119 0.00129 -0.00043
O11 -0.07474 -0.02754 0.10121
O12 0.00003 0.00084 0.00118
O13 0.00458 0.00004 -0.00508
O14 0.02306 0.01094 -0.03942
O15 0.00099 -0.00188 -0.00011
O16 0.00698 0.00538 -0.00093
O17 -0.00502 -0.00085 0.01500
O18 -0.00413 0.00035 0.00062
O19 -0.00155 -0.00786 -0.00553
O20 -0.00117 0.00716 0.00304
O21 -0.00109 0.00440 0.00266
O22 -0.00064 0.00565 0.00377
O23 -0.00168 0.00422 -0.00332
O24 -0.00052 -0.00157 -0.00403
O25 0.00071 0.00588 0.00213
O26 -0.00389 -0.00036 -0.00026
P1 0.00091 -0.00662 -0.00011
P2 -0.00099 -0.00138 0.00264
V1 0.00114 0.00014 0.00384
V2 -0.00943 -0.00826 0.00590
Se1 0.05183 0.00869 -0.07272
Se2 -0.00042 0.00306 0.00157
Se3 -0.00053 0.00205 0.00129
Se4 0.00506 -0.00237 -0.00677
Yb1 0.00326 0.00549 -0.00565
Yb2 -0.00112 -0.00478 -0.00119

O11 moved by -0.01500 -0.00001 -0.00003
N1 0.00523 0.00631 0.00002
N2 -0.00113 -0.00251 -0.00121
O1 0.00042 -0.00076 0.00045
O2 0.00203 -0.00345 -0.00484
O3 0.00008 -0.00015 -0.00025
O4 0.00085 -0.00046 0.00096
O5 0.00155 -0.00389 0.00072
O6 -0.00217 -0.00860 -0.00041
O7 -0.00041 -0.00179 -0.00196
O8 -0.00922 -0.00007 -0.00502
O9 -0.00336 0.00247 0.01702
O10 -0.00030 -0.00094 -0.00023
O11 0.07725 0.03177 -0.11651
O12 -0.00020 -0.00043 0.00235
O13 -0.00764 -0.00155 0.00724
O14 -0.02290 -0.01162 0.03608
O15 0.00293 -0.00277 -0.00156
O16 -0.00010 0.00016 0.00299
O17 0.00448 -0.00520 -0.01842
O18 -0.00504 -0.00131 0.00040
O19 -0.00204 -0.00982 -0.00362
O20 -0.00118 0.00146 0.00162
O21 -0.00016 0.00309 0.00263
O22 0.00086 0.00092 -0.00004
O23 0.00230 0.00127 0.00194
O24 -0.00019 -0.00162 -0.00212
O25 0.00003 0.00821 0.00418
O26 -0.00266 -0.00018 0.00039
P1 0.00167 0.00361 0.00480
P2 0.00030 0.00437 -0.00878
V1 -0.00047 0.00358 -0.00024
V2 0.00754 -0.00249 -0.00983
Se1 -0.05039 -0.01156 0.08984
Se2 -0.00023 0.00270 -0.00151
Se3 -0.00029 0.00135 -0.00134
Se4 0.00503 0.00383 -0.00042
Yb1 -0.00125 -0.00252 0.00658
Yb2 -0.00123 -0.00136 -0.00196

O11 moved by -0.00186 0.01488 0.00001
N1 -0.00288 0.01321 0.00336
N2 0.00077 -0.00652 -0.00401
O1 -0.00120 -0.00053 -0.00197
O2 0.00892 -0.00787 -0.00063
O3 0.00176 0.00295 -0.00051
O4 0.00092 -0.00056 0.00054
O5 -0.00191 0.00384 -0.00191
O6 0.00312 0.01038 -0.00200
O7 0.00033 -0.00182 -0.00445
O8 -0.00455 -0.00388 -0.00516
O9 0.00168 0.00152 -0.00556
O10 -0.00161 0.00232 -0.00061
O11 -0.01897 -0.08160 0.11039
O12 -0.00004 0.00173 0.00139
O13 -0.00550 -0.00495 0.00377
O14 0.01310 0.00075 -0.02695
O15 0.00150 -0.00102 0.00091
O16 0.00776 0.00710 -0.00673
O17 -0.00934 0.00232 -0.04083
O18 -0.00409 0.00181 -0.00007
O19 -0.00087 -0.00650 -0.00580
O20 -0.00126 0.00716 0.00318
O21 -0.00035 0.00632 0.00355
O22 -0.00150 0.00862 0.00515
O23 -0.00412 0.00607 -0.00485
O24 -0.00046 -0.00120 -0.00348
O25 0.00151 0.00312 0.00100
O26 -0.00316 0.00091 0.00199
P1 0.00094 -0.01308 -0.00163
P2 -0.00451 -0.00427 0.00732
V1 0.00146 -0.00202 0.00577
V2 0.00689 -0.00724 0.01486
Se1 0.00483 0.04960 -0.01533
Se2 -0.00030 0.00223 0.00052
Se3 -0.00048 0.00177 0.00097
Se4 0.00718 -0.00815 -0.00543
Yb1 0.00574 0.02556 -0.02512
Yb2 -0.00130 -0.00809 -0.00167

O11 moved by 0.00186 -0.01488 -0.00001
N1 -0.00221 -0.01233 -0.00240
N2 0.00097 0.00023 0.00128
O1 0.00079 -0.00084 0.00089
O2 0.00365 -0.00064 -0.00408
O3 -0.00062 -0.00158 0.00008
O4 0.00113 -0.00098 0.00062
O5 0.00178 -0.00522 0.00175
O6 -0.00500 -0.01413 0.00117
O7 -0.00059 -0.00188 -0.00137
O8 0.00098 0.00868 0.00572
O9 -0.00467 0.00282 0.02482
O10 0.00014 -0.00198 -0.00005
O11 0.02122 0.08745 -0.12772
O12 -0.00013 -0.00133 0.00215
O13 0.00255 0.00343 -0.00170
O14 -0.01330 -0.00214 0.02440
O15 0.00239 -0.00367 -0.00261
O16 -0.00091 -0.00159 0.00881
O17 0.00844 -0.00822 0.03662
O18 -0.00509 -0.00278 0.00108
O19 -0.00272 -0.01120 -0.00335
O20 -0.00110 0.00140 0.00147
O21 -0.00091 0.00115 0.00174
O22 0.00174 -0.00208 -0.00145
O23 0.00476 -0.00060 0.00351
O24 -0.00026 -0.00199 -0.00266
O25 -0.00077 0.01097 0.00534
O26 -0.00338 -0.00147 -0.00190
P1 0.00164 0.01015 0.00636
P2 0.00383 0.00730 -0.01353
V1 -0.00081 0.00577 -0.00221
V2 -0.00861 -0.00347 -0.01892
Se1 -0.00196 -0.05335 0.03340
Se2 -0.00035 0.00354 -0.00047
Se3 -0.00033 0.00163 -0.00104
Se4 0.00294 0.00966 -0.00168
Yb1 -0.00421 -0.02268 0.02734
Yb2 -0.00104 0.00198 -0.00147

O11 moved by -0.00192 -0.00484 0.01407
N1 -0.00692 -0.01044 0.00297
N2 0.00090 -0.00343 -0.00104
O1 0.00348 -0.00115 0.00546
O2 0.01079 0.00113 0.00708
O3 -0.00007 -0.00325 -0.00149
O4 -0.00063 0.00232 0.00362
O5 0.00748 -0.02017 0.00587
O6 -0.00735 -0.02847 -0.00629
O7 -0.00199 -0.00130 0.00303
O8 0.00359 0.00624 0.00961
O9 -0.01029 0.00283 0.05858
O10 -0.00014 -0.00403 -0.00148
O11 0.11846 0.15813 -0.60070
O12 -0.00119 -0.00233 0.00537
O13 -0.00133 0.00734 0.00490
O14 -0.04525 -0.02809 0.02002
O15 0.00226 -0.00134 -0.00202
O16 -0.00929 -0.00916 0.02116
O17 0.03231 -0.04167 0.02728
O18 -0.00695 -0.00557 -0.00010
O19 -0.00311 -0.01364 0.00297
O20 0.00084 -0.00685 -0.00086
O21 -0.00088 0.00264 0.00412
O22 0.00483 -0.01031 -0.00899
O23 0.01189 -0.00895 0.01500
O24 0.00098 -0.00116 0.00428
O25 0.00072 0.00954 0.00872
O26 -0.00330 0.00072 -0.00156
P1 0.00140 0.02272 0.01651
P2 0.00748 0.02040 -0.04353
V1 -0.00333 0.01372 -0.00878
V2 -0.01109 0.00547 -0.05046
Se1 -0.08363 -0.05142 0.46253
Se2 0.00071 -0.00037 -0.01114
Se3 0.00029 -0.00133 -0.00949
Se4 0.00123 0.02435 0.01146
Yb1 -0.01133 -0.02785 0.05284
Yb2 -0.00160 0.00475 -0.00547

O11 moved by 0.00192 0.00484 -0.01407
N1 0.00180 0.01138 -0.00188
N2 0.00085 -0.00308 -0.00185
O1 -0.00387 -0.00023 -0.00653
O2 0.00196 -0.00947 -0.01161
O3 0.00124 0.00462 0.00100
O4 0.00269 -0.00389 -0.00246
O5 -0.00747 0.01853 -0.00599
O6 0.00548 0.02471 0.00518
O7 0.00172 -0.00241 -0.00883
O8 -0.00711 -0.00147 -0.00907
O9 0.00719 0.00159 -0.03890
O10 -0.00138 0.00436 0.00076
O11 -0.12693 -0.15894 0.62651
O12 0.00101 0.00268 -0.00181
O13 -0.00171 -0.00869 -0.00276
O14 0.04566 0.02708 -0.02284
O15 0.00165 -0.00318 0.00043
O16 0.01609 0.01465 -0.01901
O17 -0.03324 0.03605 -0.03144
O18 -0.00219 0.00465 0.00111
O19 -0.00046 -0.00396 -0.01202
O20 -0.00326 0.01553 0.00552
O21 -0.00037 0.00498 0.00126
O22 -0.00459 0.01686 0.01264
O23 -0.01119 0.01443 -0.01632
O24 -0.00169 -0.00202 -0.01034
O25 0.00006 0.00441 -0.00238
O26 -0.00326 -0.00116 0.00175
P1 0.00117 -0.02568 -0.01168
P2 -0.00813 -0.01743 0.03719
V1 0.00395 -0.00979 0.01238
V2 0.00928 -0.01597 0.04647
Se1 0.09762 0.05687 -0.49424
Se2 -0.00137 0.00610 0.01112
Se3 -0.00111 0.00481 0.00943
Se4 0.00885 -0.02293 -0.01872
Yb1 0.01178 0.02705 -0.04435
Yb2 -0.00073 -0.01103 0.00226

O12 moved by 0.01500 0.00001 0.00003
N1 -0.00607 0.00065 0.00121
N2 0.00127 -0.00255 -0.00074
O1 0.01168 0.01602 0.00933
O2 0.00796 -0.00674 -0.00275
O3 0.00398 0.00713 -0.00610
O4 0.04554 -0.00747 -0.01367
O5 0.00108 0.00603 -0.00046
O6 0.00090 -0.00252 -0.00031
O7 -0.00081 -0.01354 -0.00641
O8 -0.00082 0.00217 -0.00038
O9 -0.00158 0.00290 0.01108
O10 0.00937 -0.01090 0.00991
O11 0.00088 0.00241 -0.00852
O12 -0.16654 -0.10845 0.12856
O13 -0.00006 -0.00032 0.00093
O14 0.00012 -0.00050 -0.00166
O15 0.00179 -0.00250 -0.00126
O16 0.00377 0.00329 0.00123
O17 -0.00063 -0.00297 -0.00214
O18 -0.00426 -0.00011 -0.00043
O19 -0.00151 -0.00658 -0.00542
O20 -0.00162 0.00465 0.00156
O21 -0.00082 0.00356 0.00195
O22 0.00092 0.00302 0.00118
O23 0.00003 0.00323 -0.00071
O24 -0.00852 -0.01093 -0.00708
O25 0.00043 0.00671 0.00303
O26 -0.00357 -0.00050 -0.00033
P1 -0.00612 -0.00303 0.00429
P2 -0.00105 -0.00146 -0.00504
V1 0.01462 -0.02134 0.00063
V2 -0.00057 -0.00532 -0.00115
Se1 0.00149 -0.00140 0.00889
Se2 0.10461 0.13194 -0.11566
Se3 -0.01156 0.01824 -0.00431
Se4 0.00527 0.00085 -0.00239
Yb1 0.00191 0.00125 0.00067
Yb2 -0.00152 -0.00488 0.00242

O12 moved by -0.01500 -0.00001 -0.00003
N1 0.00094 0.00033 -0.00023
N2 0.00045 -0.00377 -0.00203
O1 -0.01204 -0.01714 -0.01037
O2 0.00467 -0.00182 -0.00195
O3 -0.00282 -0.00568 0.00561
O4 -0.04402 0.00568 0.01558
O5 -0.00112 -0.00752 0.00028
O6 -0.00269 -0.00104 -0.00057
O7 0.00077 0.00990 0.00059
O8 -0.00276 0.00257 0.00093
O9 -0.00139 0.00142 0.00808
O10 -0.01100 0.01154 -0.01082
O11 0.00064 0.00229 -0.00626
O12 0.16638 0.11335 -0.13001
O13 -0.00293 -0.00122 0.00117
O14 -0.00028 -0.00065 -0.00079
O15 0.00212 -0.00215 -0.00041
O16 0.00311 0.00225 0.00082
O17 -0.00012 -0.00309 -0.00131
O18 -0.00490 -0.00083 0.00144
O19 -0.00207 -0.01109 -0.00373
O20 -0.00076 0.00399 0.00310
O21 -0.00043 0.00395 0.00335
O22 -0.00071 0.00358 0.00255
O23 0.00060 0.00226 -0.00066
O24 0.00781 0.00785 0.00080
O25 0.00028 0.00743 0.00330
O26 -0.00298 -0.00003 0.00046
P1 0.00871 -0.00001 0.00036
P2 0.00035 0.00442 -0.00110
V1 -0.01390 0.02480 0.00301
V2 -0.00122 -0.00545 -0.00274
Se1 0.00166 -0.00136 0.00673
Se2 -0.10494 -0.13058 0.12024
Se3 0.01064 -0.01497 0.00434
Se4 0.00484 0.00055 -0.00482
Yb1 -0.00012 0.00158 0.00059
Yb2 -0.00081 -0.00131 -0.00554

O12 moved by -0.00186 0.01488 0.00001
N1 -0.00084 -0.01022 -0.00275
N2 0.00065 0.00155 0.00188
O1 0.02720 0.00928 0.02069
O2 0.00224 0.00214 0.00053
O3 0.01252 0.00957 -0.01546
O4 0.02182 -0.05895 -0.01312
O5 -0.01757 0.04945 -0.00307
O6 -0.00087 0.00674 -0.00545
O7 -0.03029 0.00964 0.02888
O8 -0.00294 0.01231 0.00139
O9 -0.00333 0.00918 0.01550
O10 -0.02699 0.01208 -0.02370
O11 0.00139 0.00397 -0.00927
O12 -0.08552 -0.29059 0.17299
O13 0.00078 0.00389 0.00409
O14 0.00022 -0.00037 -0.00151
O15 0.00265 -0.00419 -0.00254
O16 0.00569 0.00598 0.00100
O17 -0.00039 -0.00335 -0.00258
O18 -0.00250 0.00025 -0.00313
O19 -0.00123 0.00421 -0.00971
O20 -0.00336 0.00540 -0.00143
O21 -0.00075 0.00226 -0.00085
O22 0.00215 -0.00218 -0.01067
O23 -0.00106 0.00707 -0.00033
O24 -0.01176 -0.02320 -0.03562
O25 0.00017 0.00793 0.00375
O26 -0.00387 -0.00137 -0.00222
P1 -0.00107 -0.00295 0.02375
P2 -0.00253 -0.01557 -0.00988
V1 0.01090 -0.02082 -0.00333
V2 -0.00055 -0.00769 -0.00099
Se1 0.00118 -0.00144 0.00883
Se2 0.08987 0.25364 -0.13703
Se3 0.00922 0.05116 -0.01104
Se4 0.00298 0.00709 0.00243
Yb1 0.00496 -0.01962 0.00116
Yb2 0.00079 -0.01225 0.01880

O12 moved by 0.00186 -0.01488 -0.00001
N1 -0.00429 0.01085 0.00365
N2 0.00107 -0.00775 -0.00455
O1 -0.02684 -0.01022 -0.02116
O2 0.01040 -0.01063 -0.00520
O3 -0.01092 -0.00793 0.01444
O4 -0.01906 0.05687 0.01360
O5 0.01690 -0.04910 0.00285
O6 -0.00092 -0.01018 0.00444
O7 0.02933 -0.01320 -0.03386
O8 -0.00064 -0.00736 -0.00080
O9 0.00032 -0.00472 0.00379
O10 0.02476 -0.01160 0.02240
O11 0.00015 0.00077 -0.00555
O12 0.09343 0.29156 -0.17890
O13 -0.00369 -0.00527 -0.00193
O14 -0.00037 -0.00077 -0.00094
O15 0.00128 -0.00050 0.00085
O16 0.00121 -0.00040 0.00108
O17 -0.00036 -0.00270 -0.00088
O18 -0.00660 -0.00118 0.00408
O19 -0.00230 -0.02167 0.00057
O20 0.00095 0.00325 0.00604
O21 -0.00050 0.00520 0.00606
O22 -0.00188 0.00862 0.01412
O23 0.00167 -0.00152 -0.00102
O24 0.01126 0.02051 0.02860
O25 0.00055 0.00621 0.00258
O26 -0.00269 0.00081 0.00230
P1 0.00346 0.00001 -0.01866
P2 0.00179 0.01826 0.00356
V1 -0.00988 0.02791 0.00581
V2 -0.00124 -0.00310 -0.00293
Se1 0.00197 -0.00133 0.00682
Se2 -0.09914 -0.25572 0.14866
Se3 -0.01008 -0.04619 0.01103
Se4 0.00706 -0.00553 -0.00959
Yb1 -0.00306 0.02191 0.00019
Yb2 -0.00313 0.00587 -0.02156

O12 moved by -0.00192 -0.00484 0.01407
N1 -0.00090 0.00468 0.00071
N2 0.00130 -0.00779 -0.00498
O1 -0.01692 0.00083 -0.02030
O2 0.00640 -0.00462 -0.00375
O3 -0.00926 -0.01274 0.01265
O4 -0.03350 0.03573 0.01156
O5 0.01134 -0.03529 0.00487
O6 -0.00142 -0.00879 0.00426
O7 0.00757 0.01103 -0.01639
O8 -0.00174 -0.00086 0.00098
O9 -0.00024 -0.00173 0.00302
O10 0.02085 -0.01398 0.01521
O11 -0.00002 0.00139 -0.00321
O12 0.18762 0.30723 -0.35064
O13 -0.00354 -0.00315 -0.00169
O14 -0.00084 -0.00085 0.00019
O15 0.00130 -0.00044 0.00088
O16 0.00189 0.00053 0.00083
O17 0.00035 -0.00289 0.00009
O18 -0.00735 -0.00266 0.00523
O19 -0.00313 -0.01963 -0.00358
O20 0.00166 0.00199 0.00699
O21 -0.00049 0.00502 0.00657
O22 -0.00127 0.00729 0.01254
O23 0.00143 0.00009 -0.00077
O24 0.00097 -0.01450 0.05438
O25 0.00017 0.00807 0.00345
O26 -0.00289 0.00082 0.00256
P1 0.00508 -0.00107 -0.01578
P2 0.00142 0.01337 0.00427
V1 -0.01003 0.04019 0.02126
V2 -0.00158 -0.00520 -0.00502
Se1 0.00212 -0.00147 0.00415
Se2 -0.15884 -0.28213 0.27625
Se3 0.00088 -0.03967 0.00700
Se4 0.00584 -0.00251 -0.01248
Yb1 -0.00191 0.01223 0.00137
Yb2 -0.00236 0.01150 -0.02270

O12 moved by 0.00192 0.00484 -0.01407
N1 -0.00414 -0.00381 0.00022
N2 0.00044 0.00145 0.00221
O1 0.01648 -0.00233 0.01934
O2 0.00613 -0.00380 -0.00088
O3 0.01057 0.01445 -0.01346
O4 0.03530 -0.03702 -0.01050
O5 -0.01152 0.03436 -0.00537
O6 -0.00038 0.00528 -0.00516
O7 -0.00750 -0.01505 0.01022
O8 -0.00186 0.00572 -0.00039
O9 -0.00272 0.00604 0.01609
O10 -0.02279 0.01452 -0.01601
O11 0.00154 0.00332 -0.01154
O12 -0.17038 -0.28334 0.33192
O13 0.00057 0.00169 0.00380
O14 0.00068 -0.00030 -0.00263
O15 0.00261 -0.00419 -0.00253
O16 0.00497 0.00499 0.00122
O17 -0.00109 -0.00319 -0.00354
O18 -0.00184 0.00168 -0.00418
O19 -0.00046 0.00184 -0.00561
O20 -0.00401 0.00660 -0.00232
O21 -0.00076 0.00248 -0.00126
O22 0.00150 -0.00071 -0.00879
O23 -0.00081 0.00537 -0.00062
O24 -0.00197 0.01052 -0.05890
O25 0.00055 0.00604 0.00287
O26 -0.00366 -0.00135 -0.00241
P1 -0.00253 -0.00187 0.02044
P2 -0.00213 -0.01032 -0.01034
V1 0.01080 -0.03571 -0.01739
V2 -0.00020 -0.00552 0.00115
Se1 0.00104 -0.00131 0.01145
Se2 0.14152 0.26359 -0.25482
Se3 -0.00198 0.04297 -0.00686
Se4 0.00426 0.00395 0.00525
Yb1 0.00373 -0.00956 -0.00015
Yb2 0.00002 -0.01748 0.01947

O13 moved by 0.01500 0.00001 0.00003
N1 0.45176 0.17658 -0.01105
N2 0.00069 -0.00360 -0.00173
O1 -0.00076 -0.00006 -0.00138
O2 0.17347 0.03049 -0.03070
O3 0.00046 0.00133 0.00003
O4 0.00009 -0.00026 0.00023
O5 0.00259 0.00246 0.00021
O6 -0.00227 0.00110 0.00040
O7 0.00041 -0.00149 -0.00378
O8 0.00488 0.08299 0.01144
O9 0.00271 -0.00330 0.01297
O10 -0.00078 0.00113 -0.00012
O11 0.00689 -0.00096 -0.00757
O12 0.00136 0.00265 0.00060
O13 -0.62130 -0.28787 0.02714
O14 -0.00062 -0.00107 -0.00190
O15 0.00197 -0.00217 -0.00059
O16 0.00350 0.00312 -0.00018
O17 -0.00061 -0.00302 -0.00195
O18 -0.00425 0.00002 0.00017
O19 -0.00168 -0.00960 -0.00484
O20 -0.00131 0.00466 0.00173
O21 -0.00054 0.00407 0.00289
O22 -0.00045 0.00508 0.00312
O23 0.00065 0.00248 -0.00022
O24 0.00063 0.00136 0.00037
O25 0.00038 0.00694 0.00302
O26 -0.00316 -0.00014 0.00038
P1 0.00171 -0.00490 0.00083
P2 -0.00015 0.00168 -0.00278
V1 0.00028 -0.00316 0.00309
V2 -0.00111 -0.00547 -0.00046
Se1 0.00241 -0.00096 0.00682
Se2 -0.00219 -0.00075 0.00173
Se3 -0.00048 0.00008 0.00047
Se4 0.00521 -0.00170 -0.00219
Yb1 -0.01916 0.00497 -0.00373
Yb2 -0.00125 -0.00271 -0.00249

O13 moved by -0.01500 -0.00001 -0.00003
N1 -0.50766 -0.20838 0.01437
N2 0.00104 -0.00271 -0.00102
O1 0.00036 -0.00131 0.00028
O2 -0.16793 -0.04128 0.02752
O3 0.00069 0.00004 -0.00047
O4 0.00195 -0.00130 0.00089
O5 -0.00268 -0.00386 -0.00036
O6 0.00042 -0.00479 -0.00134
O7 -0.00068 -0.00222 -0.00205
O8 -0.00731 -0.07908 -0.01100
O9 -0.00578 0.00757 0.00634
O10 -0.00072 -0.00081 -0.00054
O11 -0.00531 0.00564 -0.00740
O12 -0.00151 -0.00224 0.00294
O13 0.67428 0.32282 -0.02887
O14 0.00048 -0.00006 -0.00051
O15 0.00195 -0.00248 -0.00107
O16 0.00335 0.00241 0.00227
O17 -0.00015 -0.00302 -0.00149
O18 -0.00493 -0.00098 0.00086
O19 -0.00190 -0.00806 -0.00430
O20 -0.00106 0.00397 0.00294
O21 -0.00072 0.00342 0.00240
O22 0.00068 0.00148 0.00061
O23 -0.00001 0.00299 -0.00113
O24 -0.00132 -0.00452 -0.00648
O25 0.00035 0.00719 0.00330
O26 -0.00339 -0.00040 -0.00025
P1 0.00087 0.00197 0.00385
P2 -0.00052 0.00129 -0.00341
V1 0.00038 0.00693 0.00051
V2 -0.00068 -0.00527 -0.00347
Se1 0.00071 -0.00186 0.00881
Se2 0.00165 0.00643 -0.00165
Se3 -0.00035 0.00338 -0.00052
Se4 0.00491 0.00314 -0.00507
Yb1 0.02163 -0.00255 0.00515
Yb2 -0.00110 -0.00346 -0.00068

O13 moved by -0.00186 0.01488 0.00001
N1 0.13461 0.29909 0.01528
N2 0.00068 -0.00437 -0.00232
O1 -0.00191 0.00062 -0.00256
O2 -0.02070 -0.06206 -0.00143
O3 0.00060 0.00240 -0.00018
O4 -0.00016 0.00321 0.00267
O5 -0.00164 0.01108 -0.00405
O6 -0.00074 0.00393 0.00096
O7 0.00152 -0.00047 -0.00457
O8 0.11005 0.09770 0.01406
O9 -0.00208 0.00261 0.00112
O10 -0.00059 0.00237 -0.00034
O11 0.00075 -0.00133 -0.00013
O12 0.00018 0.00454 0.00099
O13 -0.21730 -0.35674 -0.03313
O14 -0.00119 -0.00176 -0.00167
O15 0.00181 -0.00195 -0.00043
O16 0.00380 0.00258 0.00013
O17 0.00008 -0.00430 -0.00174
O18 -0.00434 0.00022 -0.00017
O19 -0.00209 -0.01074 -0.00529
O20 -0.00126 0.00441 0.00152
O21 -0.00049 0.00450 0.00329
O22 -0.00056 0.00576 0.00346
O23 -0.00012 0.00282 -0.00170
O24 0.00037 0.00024 -0.00006
O25 0.00028 0.00720 0.00320
O26 -0.00303 0.00010 0.00061
P1 0.00144 -0.00909 0.00093
P2 -0.00075 0.00390 0.00108
V1 0.00155 -0.00954 0.00540
V2 -0.00066 -0.00522 -0.00107
Se1 0.00245 0.00123 0.00442
Se2 -0.00085 -0.00086 -0.00097
Se3 -0.00013 -0.00335 0.00037
Se4 0.00533 -0.00166 -0.00116
Yb1 -0.00378 0.01574 0.00643
Yb2 -0.00114 -0.00283 -0.00297

O13 moved by 0.00186 -0.01488 -0.00001
N1 -0.14930 -0.30128 -0.01452
N2 0.00105 -0.00195 -0.00044
O1 0.00149 -0.00199 0.00145
O2 0.03479 0.05396 -0.00325
O3 0.00056 -0.00101 -0.00026
O4 0.00221 -0.00471 -0.00148
O5 0.00150 -0.01242 0.00391
O6 -0.00104 -0.00747 -0.00184
O7 -0.00176 -0.00322 -0.00126
O8 -0.11823 -0.09679 -0.01452
O9 -0.00085 0.00171 0.01800
O10 -0.00090 -0.00201 -0.00033
O11 0.00072 0.00604 -0.01451
O12 -0.00034 -0.00413 0.00252
O13 0.22639 0.36335 0.03644
O14 0.00101 0.00060 -0.00079
O15 0.00210 -0.00270 -0.00123
O16 0.00308 0.00296 0.00189
O17 -0.00082 -0.00179 -0.00173
O18 -0.00482 -0.00116 0.00117
O19 -0.00150 -0.00698 -0.00390
O20 -0.00111 0.00421 0.00312
O21 -0.00077 0.00300 0.00201
O22 0.00078 0.00083 0.00027
O23 0.00073 0.00268 0.00030
O24 -0.00106 -0.00339 -0.00603
O25 0.00043 0.00694 0.00313
O26 -0.00352 -0.00064 -0.00048
P1 0.00114 0.00602 0.00377
P2 0.00004 -0.00091 -0.00706
V1 -0.00087 0.01325 -0.00180
V2 -0.00112 -0.00554 -0.00279
Se1 0.00071 -0.00395 0.01116
Se2 0.00012 0.00654 0.00101
Se3 -0.00068 0.00675 -0.00040
Se4 0.00478 0.00307 -0.00600
Yb1 0.00624 -0.01454 -0.00540
Yb2 -0.00120 -0.00331 -0.00015

O13 moved by -0.00192 -0.00484 0.01407
N1 -0.14845 -0.11893 0.12171
N2 0.00091 -0.00320 -0.00141
O1 -0.00038 -0.00071 -0.00066
O2 -0.04689 -0.00141 -0.02682
O3 0.00086 0.00018 -0.00074
O4 0.00067 -0.00011 0.00050
O5 0.00024 -0.00139 0.00026
O6 -0.00104 -0.00397 -0.00120
O7 -0.00009 -0.00176 -0.00296
O8 -0.01761 -0.01831 -0.04371
O9 0.00003 -0.00289 0.01712
O10 -0.00115 -0.00057 -0.00088
O11 -0.00600 0.00591 -0.00602
O12 -0.00052 0.00125 0.00041
O13 0.20667 0.13757 -0.06869
O14 0.00012 -0.00034 0.00040
O15 0.00199 -0.00225 -0.00080
O16 0.00240 0.00206 0.00250
O17 0.00047 -0.00338 -0.00083
O18 -0.00533 -0.00149 0.00154
O19 -0.00175 -0.00870 -0.00344
O20 -0.00074 0.00364 0.00354
O21 -0.00067 0.00363 0.00286
O22 0.00072 0.00163 0.00107
O23 0.00156 0.00177 0.00118
O24 -0.00009 -0.00055 -0.00170
O25 0.00032 0.00721 0.00350
O26 -0.00331 -0.00024 0.00008
P1 0.00103 0.00125 0.00370
P2 0.00045 0.00220 -0.00808
V1 0.00066 0.00310 0.00258
V2 -0.00160 -0.00492 -0.00547
Se1 0.00065 -0.00121 0.00682
Se2 0.00404 0.00375 0.00693
Se3 -0.00025 0.00107 -0.00024
Se4 0.00504 0.00357 -0.00582
Yb1 0.00835 -0.00150 0.00615
Yb2 -0.00132 -0.00192 -0.00343

O13 moved by 0.00192 0.00484 -0.01407
N1 0.14106 0.11989 -0.12323
N2 0.00081 -0.00311 -0.00135
O1 -0.00006 -0.00065 -0.00047
O2 0.05934 -0.00685 0.02127
O3 0.00028 0.00123 0.00031
O4 0.00137 -0.00141 0.00066
O5 -0.00039 0.00019 -0.00046
O6 -0.00074 0.00047 0.00035
O7 -0.00014 -0.00193 -0.00290
O8 0.01452 0.02356 0.04347
O9 -0.00288 0.00703 0.00210
O10 -0.00033 0.00095 0.00023
O11 0.00764 -0.00132 -0.00874
O12 0.00036 -0.00077 0.00310
O13 -0.20791 -0.13984 0.07487
O14 -0.00029 -0.00081 -0.00290
O15 0.00193 -0.00239 -0.00086
O16 0.00449 0.00349 -0.00049
O17 -0.00123 -0.00267 -0.00263
O18 -0.00382 0.00056 -0.00054
O19 -0.00183 -0.00899 -0.00575
O20 -0.00163 0.00500 0.00111
O21 -0.00059 0.00387 0.00244
O22 -0.00052 0.00501 0.00270
O23 -0.00095 0.00373 -0.00257
O24 -0.00062 -0.00261 -0.00442
O25 0.00040 0.00692 0.00281
O26 -0.00323 -0.00030 0.00006
P1 0.00156 -0.00436 0.00093
P2 -0.00115 0.00077 0.00205
V1 0.00002 0.00048 0.00105
V2 -0.00019 -0.00585 0.00166
Se1 0.00255 -0.00154 0.00879
Se2 -0.00461 0.00206 -0.00679
Se3 -0.00056 0.00230 0.00021
Se4 0.00508 -0.00221 -0.00137
Yb1 -0.00673 0.00437 -0.00498
Yb2 -0.00103 -0.00426 0.00028

O14 moved by 0.01500 0.00001 0.00003
N1 -0.00063 0.00214 0.00003
N2 0.00218 -0.00702 -0.00387
O1 -0.00084 -0.00122 -0.00173
O2 0.00560 -0.00458 -0.00364
O3 0.00110 0.00140 -0.00073
O4 0.00126 -0.00151 0.00012
O5 -0.00100 0.00185 -0.00128
O6 0.00012 0.00274 -0.00038
O7 0.00006 -0.00208 -0.00411
O8 -0.00224 0.00187 -0.00102
O9 0.00183 0.00224 0.00067
O10 -0.00125 0.00093 -0.00071
O11 0.02339 0.01815 -0.04671
O12 0.00012 0.00053 0.00109
O13 -0.00205 -0.00193 0.00079
O14 -0.34148 -0.13763 0.01523
O15 0.00162 0.00086 -0.00006
O16 0.02464 0.01451 -0.00636
O17 0.11192 -0.01688 0.02256
O18 -0.00299 -0.00005 0.00022
O19 0.00116 -0.00519 -0.00417
O20 0.00425 0.01335 0.00393
O21 -0.00073 0.00605 0.00406
O22 -0.00039 0.00550 0.00371
O23 -0.00087 0.00017 0.00536
O24 -0.00054 -0.00143 -0.00369
O25 0.01234 -0.00687 -0.01577
O26 -0.00346 0.00152 0.00078
P1 0.00108 -0.00605 0.00130
P2 -0.01184 -0.00096 0.00266
V1 0.00118 0.00086 0.00509
V2 -0.02503 -0.02926 -0.01921
Se1 0.20546 0.15479 0.03398
Se2 -0.00061 0.00292 0.00185
Se3 -0.00103 0.00330 0.00068
Se4 -0.00036 0.00046 -0.00656
Yb1 -0.00123 -0.00612 0.01897
Yb2 -0.00072 -0.00735 -0.00312

O14 moved by -0.01500 -0.00001 -0.00003
N1 -0.00446 -0.00118 0.00097
N2 -0.00049 0.00071 0.00111
O1 0.00041 -0.00015 0.00059
O2 0.00700 -0.00392 -0.00105
O3 0.00006 -0.00001 0.00027
O4 0.00081 -0.00006 0.00102
O5 0.00087 -0.00320 0.00112
O6 -0.00191 -0.00631 -0.00051
O7 -0.00030 -0.00162 -0.00174
O8 -0.00134 0.00287 0.00156
O9 -0.00481 0.00210 0.01851
O10 -0.00024 -0.00057 0.00004
O11 -0.02257 -0.01416 0.03280
O12 -0.00029 -0.00012 0.00243
O13 -0.00094 0.00042 0.00130
O14 0.36416 0.15144 -0.01459
O15 0.00231 -0.00552 -0.00160
O16 -0.01757 -0.00905 0.00845
O17 -0.11302 0.01115 -0.02629
O18 -0.00614 -0.00090 0.00077
O19 -0.00472 -0.01248 -0.00498
O20 -0.00672 -0.00457 0.00071
O21 -0.00052 0.00145 0.00124
O22 0.00061 0.00109 0.00002
O23 0.00144 0.00527 -0.00644
O24 -0.00017 -0.00176 -0.00245
O25 -0.01157 0.02042 0.02169
O26 -0.00307 -0.00204 -0.00065
P1 0.00150 0.00301 0.00340
P2 0.01112 0.00398 -0.00879
V1 -0.00050 0.00288 -0.00143
V2 0.02381 0.01924 0.01378
Se1 -0.22471 -0.17238 -0.02036
Se2 -0.00005 0.00284 -0.00177
Se3 0.00019 0.00014 -0.00070
Se4 0.01043 0.00092 -0.00066
Yb1 0.00302 0.00892 -0.01774
Yb2 -0.00162 0.00119 -0.00005

O14 moved by -0.00186 0.01488 0.00001
N1 -0.00230 0.00400 0.00097
N2 0.00291 -0.00791 -0.00458
O1 -0.00017 -0.00098 -0.00036
O2 0.00662 -0.00504 -0.00297
O3 0.00049 0.00149 0.00041
O4 0.00078 -0.00071 0.00071
O5 -0.00057 0.00093 -0.00076
O6 -0.00039 0.00177 -0.00027
O7 -0.00021 -0.00210 -0.00307
O8 -0.00209 0.00107 -0.00165
O9 -0.00135 0.00308 0.00260
O10 -0.00068 0.00096 0.00018
O11 0.00900 0.00315 -0.02906
O12 -0.00004 0.00037 0.00164
O13 -0.00193 -0.00186 0.00083
O14 -0.09756 -0.12908 -0.01490
O15 0.00103 0.00128 -0.00006
O16 0.00534 0.00452 -0.00142
O17 0.00515 -0.03485 -0.00394
O18 -0.00377 0.00118 -0.00003
O19 -0.00137 -0.00662 -0.00534
O20 0.01018 0.01957 0.00169
O21 -0.00070 0.00723 0.00438
O22 -0.00075 0.00624 0.00451
O23 -0.00398 0.00443 -0.01368
O24 -0.00049 -0.00108 -0.00356
O25 -0.00634 -0.00751 0.01649
O26 -0.00340 0.00123 0.00087
P1 0.00122 -0.00589 -0.00017
P2 0.00230 -0.00421 0.00422
V1 0.00036 0.00075 0.00200
V2 -0.02396 0.02227 0.00909
Se1 0.10757 0.12958 0.03136
Se2 -0.00014 0.00283 0.00088
Se3 -0.00015 0.00200 -0.00117
Se4 0.00020 0.00153 -0.00821
Yb1 -0.00033 -0.00358 0.01303
Yb2 -0.00049 -0.01004 -0.00069

O14 moved by 0.00186 -0.01488 -0.00001
N1 -0.00278 -0.00304 0.00000
N2 -0.00116 0.00157 0.00181
O1 -0.00025 -0.00038 -0.00075
O2 0.00597 -0.00347 -0.00172
O3 0.00066 -0.00010 -0.00083
O4 0.00127 -0.00084 0.00044
O5 0.00043 -0.00227 0.00060
O6 -0.00140 -0.00531 -0.00061
O7 -0.00004 -0.00160 -0.00277
O8 -0.00149 0.00368 0.00222
O9 -0.00165 0.00126 0.01657
O10 -0.00080 -0.00060 -0.00083
O11 -0.00771 0.00148 0.01441
O12 -0.00013 0.00004 0.00189
O13 -0.00107 0.00033 0.00126
O14 0.10120 0.12747 0.01178
O15 0.00288 -0.00591 -0.00160
O16 0.00139 0.00093 0.00355
O17 -0.00584 0.02899 0.00055
O18 -0.00539 -0.00209 0.00104
O19 -0.00223 -0.01108 -0.00384
O20 -0.01238 -0.01060 0.00283
O21 -0.00056 0.00027 0.00091
O22 0.00095 0.00038 -0.00076
O23 0.00454 0.00096 0.01227
O24 -0.00023 -0.00210 -0.00261
O25 0.00716 0.02160 -0.01014
O26 -0.00316 -0.00175 -0.00074
P1 0.00136 0.00283 0.00482
P2 -0.00292 0.00718 -0.01032
V1 0.00030 0.00295 0.00160
V2 0.02207 -0.03259 -0.01247
Se1 -0.10813 -0.13264 -0.01575
Se2 -0.00051 0.00293 -0.00081
Se3 -0.00066 0.00141 0.00113
Se4 0.01001 -0.00011 0.00104
Yb1 0.00212 0.00637 -0.01176
Yb2 -0.00185 0.00387 -0.00242

O14 moved by -0.00192 -0.00484 0.01407
N1 -0.00156 -0.00162 -0.00246
N2 0.00100 -0.00048 0.00072
O1 0.00100 -0.00006 0.00138
O2 0.00554 -0.00395 -0.00119
O3 -0.00052 0.00006 0.00113
O4 0.00047 0.00056 0.00151
O5 0.00075 -0.00334 0.00178
O6 -0.00163 -0.00701 -0.00012
O7 -0.00051 -0.00110 -0.00084
O8 -0.00161 0.00337 0.00331
O9 -0.00374 -0.00060 0.02745
O10 0.00034 -0.00052 0.00085
O11 -0.04184 -0.02966 0.01314
O12 -0.00054 -0.00022 0.00316
O13 -0.00192 -0.00071 0.00253
O14 0.10414 0.05447 -0.15840
O15 0.00231 -0.00361 -0.00178
O16 -0.01223 -0.01051 0.01113
O17 -0.04433 0.01405 -0.02266
O18 -0.00537 0.00008 -0.00151
O19 -0.00435 -0.01710 -0.00608
O20 -0.00865 -0.00639 -0.00290
O21 -0.00082 0.00150 0.00143
O22 0.00024 0.00179 -0.00025
O23 0.01140 -0.00918 0.02817
O24 -0.00011 -0.00182 -0.00188
O25 -0.01135 0.02257 0.01607
O26 -0.00375 -0.00122 -0.00105
P1 0.00168 0.00364 0.00231
P2 0.00112 0.01875 -0.01552
V1 -0.00072 0.00200 -0.00416
V2 0.00671 0.00184 0.06471
Se1 -0.00150 -0.03817 0.06241
Se2 0.00029 0.00309 -0.00358
Se3 -0.00003 -0.00100 -0.00180
Se4 0.00855 -0.00273 0.00458
Yb1 0.00263 0.01134 -0.02397
Yb2 -0.00109 0.00191 0.00236

O14 moved by 0.00192 0.00484 -0.01407
N1 -0.00354 0.00258 0.00345
N2 0.00077 -0.00597 -0.00356
O1 -0.00145 -0.00133 -0.00253
O2 0.00707 -0.00456 -0.00353
O3 0.00171 0.00134 -0.00163
O4 0.00160 -0.00213 -0.00037
O5 -0.00089 0.00200 -0.00198
O6 -0.00015 0.00349 -0.00081
O7 0.00027 -0.00262 -0.00505
O8 -0.00198 0.00138 -0.00279
O9 0.00079 0.00504 -0.00878
O10 -0.00186 0.00088 -0.00156
O11 0.04216 0.03373 -0.02784
O12 0.00037 0.00064 0.00035
O13 -0.00107 -0.00081 -0.00047
O14 -0.10781 -0.05607 0.16165
O15 0.00159 -0.00093 0.00014
O16 0.01949 0.01649 -0.00941
O17 0.04568 -0.02078 0.02007
O18 -0.00380 -0.00108 0.00257
O19 0.00083 -0.00028 -0.00296
O20 0.00644 0.01523 0.00773
O21 -0.00044 0.00607 0.00393
O22 0.00001 0.00477 0.00397
O23 -0.01151 0.01528 -0.03085
O24 -0.00059 -0.00135 -0.00424
O25 0.01252 -0.00941 -0.00996
O26 -0.00280 0.00073 0.00120
P1 0.00089 -0.00672 0.00249
P2 -0.00166 -0.01646 0.00963
V1 0.00141 0.00177 0.00794
V2 -0.00576 -0.01189 -0.07376
Se1 0.00418 0.03636 -0.04671
Se2 -0.00097 0.00264 0.00368
Se3 -0.00079 0.00450 0.00177
Se4 0.00147 0.00435 -0.01188
Yb1 -0.00090 -0.00868 0.02576
Yb2 -0.00128 -0.00817 -0.00569

O15 moved by 0.01500 0.00001 0.00003
N1 -0.00267 0.00094 0.00073
N2 0.51589 -0.21432 -0.08342
O1 0.00000 -0.00057 0.00028
O2 0.00645 -0.00446 -0.00251
O3 0.00144 0.00097 0.00037
O4 0.00067 0.00140 -0.00002
O5 -0.00019 -0.00058 -0.00011
O6 -0.00103 -0.00059 -0.00447
O7 -0.00064 -0.00164 -0.00223
O8 -0.00175 0.00213 0.00015
O9 -0.00144 0.00169 0.00875
O10 -0.00149 0.00078 -0.00102
O11 -0.00022 0.00177 -0.00737
O12 -0.00025 0.00089 0.00129
O13 -0.00145 -0.00093 0.00102
O14 -0.00045 -0.00157 -0.00123
O15 -0.67113 0.31926 0.12043
O16 0.00273 0.00152 0.00134
O17 -0.00072 -0.00344 -0.00175
O18 -0.00572 -0.00665 0.00432
O19 -0.00090 -0.01006 -0.00459
O20 -0.00181 0.00022 0.00428
O21 -0.00484 -0.05993 -0.03469
O22 -0.00203 0.01493 -0.00141
O23 0.00096 0.00170 -0.00034
O24 0.00326 -0.00028 -0.00231
O25 0.00165 0.00262 0.00405
O26 0.17093 -0.04573 0.00364
P1 -0.00048 -0.00462 0.00438
P2 0.00001 0.00493 -0.00143
V1 0.00074 0.00102 0.00127
V2 -0.00122 -0.00010 -0.00176
Se1 0.00462 0.00133 0.00745
Se2 0.00030 0.00338 0.00376
Se3 0.00152 -0.00115 -0.00283
Se4 0.01053 0.00121 -0.00939
Yb1 0.00169 0.00251 0.00205
Yb2 -0.02293 -0.00855 -0.00671

O15 moved by -0.01500 -0.00001 -0.00003
N1 -0.00248 0.00004 0.00025
N2 -0.46530 0.17610 0.06787
O1 -0.00039 -0.00080 -0.00133
O2 0.00622 -0.00404 -0.00217
O3 -0.00028 0.00043 -0.00077
O4 0.00137 -0.00290 0.00120
O5 0.00005 -0.00077 -0.00007
O6 -0.00072 -0.00296 0.00351
O7 0.00037 -0.00205 -0.00357
O8 -0.00183 0.00261 0.00040
O9 -0.00151 0.00257 0.01032
O10 0.00001 -0.00042 0.00038
O11 0.00172 0.00289 -0.00739
O12 0.00008 -0.00044 0.00225
O13 -0.00151 -0.00063 0.00105
O14 0.00022 0.00036 -0.00123
O15 0.62061 -0.28867 -0.10888
O16 0.00413 0.00399 0.00073
O17 0.00003 -0.00272 -0.00170
O18 -0.00347 0.00558 -0.00319
O19 -0.00275 -0.00772 -0.00480
O20 -0.00053 0.00832 0.00041
O21 0.00225 0.06699 0.03972
O22 0.00235 -0.00821 0.00516
O23 -0.00032 0.00375 -0.00103
O24 -0.00386 -0.00285 -0.00384
O25 -0.00091 0.01152 0.00225
O26 -0.17013 0.04241 -0.00346
P1 0.00301 0.00157 0.00025
P2 -0.00067 -0.00177 -0.00466
V1 -0.00008 0.00267 0.00228
V2 -0.00058 -0.01061 -0.00218
Se1 -0.00141 -0.00388 0.00821
Se2 -0.00094 0.00227 -0.00371
Se3 -0.00231 0.00454 0.00271
Se4 -0.00034 0.00024 0.00218
Yb1 0.00005 0.00036 -0.00069
Yb2 0.01982 0.00223 0.00353

O15 moved by -0.00186 0.01488 0.00001
N1 -0.00250 -0.00069 0.00007
N2 -0.24706 0.31633 0.09166
O1 -0.00080 -0.00091 -0.00224
O2 0.00613 -0.00388 -0.00194
O3 0.00069 -0.00012 -0.00116
O4 0.00231 -0.00443 0.00069
O5 0.00021 -0.00161 0.00010
O6 -0.00116 -0.00402 0.00124
O7 0.00071 -0.00235 -0.00442
O8 -0.00178 0.00304 0.00072
O9 -0.00144 0.00374 0.01148
O10 -0.00088 -0.00071 -0.00101
O11 0.00132 0.00380 -0.00586
O12 -0.00024 -0.00174 0.00315
O13 -0.00135 -0.00035 0.00128
O14 0.00317 0.00358 -0.00083
O15 0.36999 -0.38497 -0.15211
O16 0.00570 0.00587 -0.00049
O17 -0.00299 0.00242 -0.00093
O18 -0.00228 0.00359 -0.00381
O19 -0.00190 -0.00035 0.00054
O20 -0.00222 0.01005 0.00037
O21 -0.09267 0.08673 0.06638
O22 -0.00076 0.00671 -0.00412
O23 -0.00154 0.00582 -0.00233
O24 -0.00195 -0.00357 0.00242
O25 -0.00134 0.01351 0.00148
O26 -0.03349 -0.03975 -0.00704
P1 0.00154 0.00364 0.00340
P2 -0.00198 -0.00842 -0.00507
V1 0.00042 0.00448 0.00303
V2 -0.00045 -0.01385 0.00217
Se1 0.00226 -0.00772 0.00561
Se2 -0.00139 0.00308 -0.00667
Se3 -0.00210 0.00670 0.00444
Se4 0.00381 -0.00414 -0.00089
Yb1 0.00085 0.00150 -0.00339
Yb2 0.00512 -0.00100 0.00410

O15 moved by 0.00186 -0.01488 -0.00001
N1 -0.00260 0.00165 0.00091
N2 0.27363 -0.33312 -0.10196
O1 0.00036 -0.00045 0.00109
O2 0.00648 -0.00464 -0.00274
O3 0.00049 0.00151 0.00068
O4 -0.00023 0.00288 0.00044
O5 -0.00035 0.00026 -0.00027
O6 -0.00063 0.00041 -0.00214
O7 -0.00094 -0.00134 -0.00144
O8 -0.00180 0.00170 -0.00016
O9 -0.00153 0.00058 0.00766
O10 -0.00062 0.00107 0.00031
O11 0.00020 0.00091 -0.00887
O12 0.00006 0.00215 0.00039
O13 -0.00165 -0.00118 0.00081
O14 -0.00324 -0.00465 -0.00160
O15 -0.39384 0.39342 0.16138
O16 0.00117 -0.00034 0.00254
O17 0.00220 -0.00841 -0.00249
O18 -0.00687 -0.00450 0.00483
O19 -0.00164 -0.01733 -0.00968
O20 -0.00016 -0.00139 0.00431
O21 0.09539 -0.08217 -0.06460
O22 0.00094 -0.00022 0.00795
O23 0.00216 -0.00033 0.00095
O24 0.00132 0.00042 -0.00844
O25 0.00203 0.00069 0.00479
O26 0.02615 0.04024 0.00742
P1 0.00102 -0.00663 0.00143
P2 0.00128 0.01140 -0.00104
V1 0.00026 -0.00074 0.00065
V2 -0.00136 0.00310 -0.00603
Se1 0.00097 0.00498 0.00994
Se2 0.00068 0.00267 0.00674
Se3 0.00128 -0.00331 -0.00443
Se4 0.00633 0.00541 -0.00638
Yb1 0.00094 0.00133 0.00465
Yb2 -0.00789 -0.00599 -0.00762

O15 moved by -0.00192 -0.00484 0.01407
N1 -0.00263 -0.00019 0.00037
N2 -0.07744 0.01047 0.14028
O1 0.00087 -0.00114 0.00121
O2 0.00621 -0.00399 -0.00216
O3 -0.00107 0.00020 0.00126
O4 0.00115 -0.00065 0.00112
O5 0.00021 -0.00134 0.00040
O6 -0.00173 -0.00332 0.00698
O7 -0.00138 -0.00230 -0.00112
O8 -0.00181 0.00285 0.00042
O9 -0.00159 0.00225 0.01044
O10 0.00076 -0.00041 0.00153
O11 0.00142 0.00373 -0.00839
O12 -0.00041 -0.00094 0.00249
O13 -0.00133 -0.00047 0.00117
O14 -0.00033 -0.00091 -0.00192
O15 0.09676 -0.06207 -0.11618
O16 0.00329 0.00280 0.00117
O17 -0.00016 -0.00409 -0.00286
O18 -0.00458 0.00272 -0.00227
O19 -0.00263 -0.00920 -0.00503
O20 -0.00036 0.00515 0.00100
O21 -0.02790 0.05233 -0.01325
O22 0.00268 -0.01225 0.00782
O23 0.00035 0.00275 -0.00055
O24 0.00221 -0.00081 0.00012
O25 0.00102 0.00492 0.00373
O26 0.00269 0.00678 -0.03313
P1 0.00272 0.00198 -0.00090
P2 -0.00032 0.00118 -0.00415
V1 -0.00060 0.00262 -0.00193
V2 -0.00055 -0.00478 -0.00146
Se1 0.00003 -0.00338 0.01073
Se2 0.00047 0.00362 -0.00132
Se3 -0.00017 0.00219 -0.00146
Se4 0.00089 0.00234 0.00105
Yb1 0.00039 -0.00034 -0.00141
Yb2 0.00282 0.00171 0.00616

O15 moved by 0.00192 0.00484 -0.01407
N1 -0.00248 0.00115 0.00060
N2 0.07531 -0.01483 -0.14080
O1 -0.00130 -0.00023 -0.00236
O2 0.00641 -0.00452 -0.00251
O3 0.00221 0.00119 -0.00171
O4 0.00092 -0.00096 0.00004
O5 -0.00035 0.00000 -0.00056
O6 -0.00011 -0.00028 -0.00762
O7 0.00117 -0.00140 -0.00475
O8 -0.00178 0.00190 0.00013
O9 -0.00138 0.00209 0.00872
O10 -0.00224 0.00076 -0.00218
O11 0.00010 0.00097 -0.00634
O12 0.00024 0.00132 0.00107
O13 -0.00166 -0.00106 0.00091
O14 0.00019 -0.00021 -0.00052
O15 -0.08778 0.05610 0.11082
O16 0.00361 0.00276 0.00087
O17 -0.00060 -0.00195 -0.00059
O18 -0.00454 -0.00357 0.00321
O19 -0.00095 -0.00839 -0.00409
O20 -0.00202 0.00354 0.00363
O21 0.02624 -0.04524 0.01940
O22 -0.00244 0.01831 -0.00387
O23 0.00026 0.00276 -0.00084
O24 -0.00299 -0.00241 -0.00623
O25 -0.00033 0.00931 0.00257
O26 -0.01003 -0.00709 0.03337
P1 -0.00012 -0.00501 0.00564
P2 -0.00039 0.00171 -0.00200
V1 0.00126 0.00113 0.00555
V2 -0.00123 -0.00606 -0.00240
Se1 0.00311 0.00058 0.00487
Se2 -0.00117 0.00212 0.00128
Se3 -0.00065 0.00131 0.00144
Se4 0.00914 -0.00096 -0.00816
Yb1 0.00139 0.00314 0.00267
Yb2 -0.00503 -0.00799 -0.00926

O16 moved by 0.01500 0.00001 0.00003
N1 -0.00294 0.00095 0.00112
N2 0.00140 -0.00614 -0.00336
O1 -0.00007 -0.00065 0.00069
O2 0.00706 -0.00398 -0.00336
O3 0.00123 0.00053 -0.00103
O4 -0.00064 0.00249 0.00206
O5 0.00091 -0.00295 -0.00005
O6 -0.00135 -0.00400 -0.00222
O7 -0.00008 -0.00139 -0.00144
O8 -0.00225 0.00227 -0.00105
O9 0.04088 0.00877 -0.03465
O10 -0.00114 -0.00004 -0.00102
O11 0.00429 0.00717 -0.01874
O12 0.00025 0.00251 0.00095
O13 -0.00142 -0.00039 0.00007
O14 0.02085 0.00401 -0.01361
O15 0.00125 -0.00014 -0.00034
O16 -0.57283 -0.16850 0.14072
O17 -0.00264 -0.00586 0.00105
O18 -0.00755 -0.00340 0.00319
O19 0.04181 0.03073 0.00656
O20 0.00105 -0.00496 -0.00789
O21 -0.00070 0.00566 0.00459
O22 0.00133 0.00004 -0.00019
O23 0.14186 -0.02261 0.02641
O24 -0.00031 0.00220 -0.00361
O25 -0.00527 0.02892 0.00250
O26 -0.00361 0.00132 0.00058
P1 0.00094 0.00018 0.00534
P2 0.34224 0.12557 -0.08744
V1 0.00012 0.00205 0.00088
V2 0.00101 0.01583 -0.03112
Se1 -0.00830 -0.00975 0.01039
Se2 0.00105 -0.00327 0.00340
Se3 0.00060 -0.00152 -0.00398
Se4 0.00900 0.00732 0.00018
Yb1 -0.00196 0.00200 0.02145
Yb2 -0.00607 -0.01093 -0.01704

O16 moved by -0.01500 -0.00001 -0.00003
N1 -0.00215 0.00003 -0.00018
N2 0.00032 -0.00015 0.00062
O1 -0.00036 -0.00068 -0.00182
O2 0.00555 -0.00452 -0.00132
O3 -0.00007 0.00086 0.00058
O4 0.00270 -0.00405 -0.00092
O5 -0.00104 0.00164 -0.00010
O6 -0.00045 0.00041 0.00133
O7 -0.00016 -0.00230 -0.00443
O8 -0.00134 0.00246 0.00161
O9 -0.04316 -0.00420 0.05265
O10 -0.00035 0.00040 0.00035
O11 -0.00281 -0.00245 0.00398
O12 -0.00041 -0.00209 0.00257
O13 -0.00158 -0.00114 0.00201
O14 -0.02140 -0.00527 0.01122
O15 0.00268 -0.00452 -0.00132
O16 0.53719 0.16222 -0.13094
O17 0.00182 0.00009 -0.00490
O18 -0.00163 0.00244 -0.00217
O19 -0.04492 -0.04745 -0.01563
O20 -0.00332 0.01358 0.01247
O21 -0.00056 0.00182 0.00069
O22 -0.00111 0.00652 0.00391
O23 -0.13966 0.02740 -0.02746
O24 -0.00039 -0.00538 -0.00255
O25 0.00649 -0.01521 0.00351
O26 -0.00294 -0.00186 -0.00045
P1 0.00164 -0.00320 -0.00063
P2 -0.30133 -0.10922 0.07142
V1 0.00053 0.00163 0.00276
V2 -0.00487 -0.02839 0.03073
Se1 0.01166 0.00692 0.00525
Se2 -0.00170 0.00901 -0.00330
Se3 -0.00141 0.00493 0.00400
Se4 0.00115 -0.00586 -0.00729
Yb1 0.00373 0.00083 -0.02014
Yb2 0.00368 0.00477 0.01384

O16 moved by -0.00186 0.01488 0.00001
N1 -0.00400 0.00144 0.00243
N2 0.00150 -0.00775 -0.00438
O1 0.00035 0.00066 0.00070
O2 0.00708 -0.00463 -0.00366
O3 0.00047 0.00097 0.00040
O4 -0.00078 0.00321 0.00191
O5 0.00006 -0.00107 -0.00016
O6 -0.00084 -0.00131 -0.00060
O7 0.00009 -0.00065 -0.00155
O8 -0.00183 0.00177 -0.00079
O9 0.01188 -0.01224 -0.00139
O10 -0.00053 0.00049 0.00028
O11 0.00291 0.00641 -0.01655
O12 0.00039 0.00318 0.00070
O13 -0.00115 -0.00096 0.00041
O14 0.00895 0.00211 -0.01118
O15 0.00081 0.00036 -0.00002
O16 -0.09022 -0.15078 0.06718
O17 -0.00444 -0.00757 -0.01619
O18 -0.00578 -0.00200 0.00264
O19 0.04813 0.02048 0.00520
O20 -0.00268 0.00307 0.01540
O21 -0.00066 0.00651 0.00477
O22 0.00098 0.00279 0.00384
O23 -0.00807 -0.01341 -0.00043
O24 -0.00086 0.00186 -0.00513
O25 0.01440 0.02628 -0.01080
O26 -0.00316 0.00194 0.00102
P1 0.00147 -0.00210 0.00125
P2 0.01275 0.08959 -0.01474
V1 -0.00029 -0.00034 -0.00097
V2 0.01638 0.05669 -0.02421
Se1 -0.00333 -0.01228 0.01227
Se2 0.00116 -0.00300 0.00503
Se3 0.00059 -0.00478 -0.00295
Se4 0.00132 0.00844 -0.00617
Yb1 -0.00006 0.00031 0.01095
Yb2 -0.00300 -0.01366 -0.01453

O16 moved by 0.00186 -0.01488 -0.00001
N1 -0.00110 -0.00047 -0.00145
N2 0.00023 0.00145 0.00163
O1 -0.00078 -0.00203 -0.00183
O2 0.00553 -0.00388 -0.00102
O3 0.00067 0.00043 -0.00083
O4 0.00285 -0.00476 -0.00076
O5 -0.00022 -0.00023 0.00001
O6 -0.00095 -0.00224 -0.00027
O7 -0.00033 -0.00304 -0.00431
O8 -0.00175 0.00296 0.00136
O9 -0.01512 0.01639 0.02070
O10 -0.00096 -0.00012 -0.00093
O11 -0.00142 -0.00174 0.00186
O12 -0.00056 -0.00276 0.00283
O13 -0.00184 -0.00058 0.00168
O14 -0.00923 -0.00326 0.00885
O15 0.00311 -0.00500 -0.00164
O16 0.09988 0.15765 -0.06721
O17 0.00373 0.00166 0.01280
O18 -0.00337 0.00106 -0.00164
O19 -0.05085 -0.03768 -0.01417
O20 0.00025 0.00556 -0.01068
O21 -0.00061 0.00098 0.00051
O22 -0.00078 0.00382 -0.00009
O23 0.00802 0.01933 -0.00112
O24 0.00015 -0.00506 -0.00103
O25 -0.01430 -0.01277 0.01761
O26 -0.00339 -0.00248 -0.00089
P1 0.00112 -0.00095 0.00340
P2 -0.01490 -0.08788 0.00877
V1 0.00097 0.00402 0.00458
V2 -0.01871 -0.06779 0.02137
Se1 0.00653 0.00956 0.00331
Se2 -0.00182 0.00877 -0.00495
Se3 -0.00142 0.00819 0.00294
Se4 0.00881 -0.00710 -0.00101
Yb1 0.00186 0.00250 -0.00985
Yb2 0.00067 0.00751 0.01141

O16 moved by -0.00192 -0.00484 0.01407
N1 0.00054 0.00162 -0.00245
N2 0.00039 0.00101 0.00143
O1 -0.00070 0.00054 -0.00257
O2 0.00449 -0.00460 0.00033
O3 -0.00131 0.00117 0.00250
O4 0.00245 -0.00411 -0.00140
O5 -0.00144 0.00589 0.00080
O6 -0.00031 0.00177 0.00316
O7 0.00012 -0.00228 -0.00555
O8 -0.00133 0.00163 0.00306
O9 -0.07131 -0.00410 0.06555
O10 0.00074 0.00088 0.00207
O11 -0.00242 -0.00748 0.01493
O12 -0.00011 -0.00119 0.00209
O13 -0.00277 -0.00174 0.00243
O14 -0.01369 -0.00548 0.01253
O15 0.00275 -0.00500 -0.00148
O16 0.25516 0.16258 -0.23816
O17 0.01364 -0.01435 0.03565
O18 -0.00145 0.00376 -0.00187
O19 -0.03067 -0.02837 -0.02914
O20 -0.00650 0.01649 0.01047
O21 -0.00053 0.00149 -0.00011
O22 -0.00250 0.00957 0.00634
O23 -0.04870 0.02318 -0.03071
O24 -0.00065 -0.00440 -0.00510
O25 -0.00161 -0.01841 0.00259
O26 -0.00324 -0.00238 -0.00064
P1 0.00227 -0.00467 -0.00590
P2 -0.06100 -0.06881 0.09870
V1 0.00009 -0.00395 0.00093
V2 -0.04108 -0.07404 0.08637
Se1 0.00133 0.02059 -0.00146
Se2 -0.00105 0.00990 -0.00042
Se3 -0.00087 0.00442 0.00677
Se4 0.00497 -0.01421 -0.01018
Yb1 0.00447 0.00131 -0.03552
Yb2 0.00184 0.00179 0.01391

O16 moved by 0.00192 0.00484 -0.01407
N1 -0.00561 -0.00067 0.00338
N2 0.00133 -0.00721 -0.00410
O1 0.00029 -0.00188 0.00143
O2 0.00809 -0.00392 -0.00498
O3 0.00244 0.00022 -0.00291
O4 -0.00036 0.00248 0.00252
O5 0.00129 -0.00718 -0.00094
O6 -0.00148 -0.00535 -0.00401
O7 -0.00037 -0.00141 -0.00032
O8 -0.00225 0.00312 -0.00246
O9 0.06965 0.00854 -0.04741
O10 -0.00220 -0.00052 -0.00270
O11 0.00391 0.01198 -0.02934
O12 -0.00007 0.00154 0.00147
O13 -0.00022 0.00021 -0.00032
O14 0.01326 0.00428 -0.01460
O15 0.00119 0.00028 -0.00020
O16 -0.24852 -0.15258 0.23300
O17 -0.01374 0.00803 -0.03777
O18 -0.00766 -0.00464 0.00281
O19 0.02644 0.01007 0.02010
O20 0.00400 -0.00761 -0.00584
O21 -0.00073 0.00593 0.00533
O22 0.00267 -0.00290 -0.00259
O23 0.04682 -0.01691 0.02827
O24 -0.00006 0.00113 -0.00105
O25 0.00246 0.03164 0.00331
O26 -0.00332 0.00179 0.00074
P1 0.00033 0.00164 0.01050
P2 0.06816 0.07297 -0.10430
V1 0.00056 0.00763 0.00265
V2 0.03310 0.05805 -0.08315
Se1 0.00173 -0.02293 0.01703
Se2 0.00036 -0.00400 0.00039
Se3 0.00003 -0.00096 -0.00667
Se4 0.00520 0.01529 0.00302
Yb1 -0.00262 0.00157 0.03636
Yb2 -0.00410 -0.00770 -0.01667

O17 moved by 0.01500 0.00001 0.00003
N1 -0.00236 -0.00054 -0.00016
N2 0.00233 0.00141 0.00200
O1 0.00021 -0.00018 0.00003
O2 0.00604 -0.00400 -0.00124
O3 0.00034 0.00005 0.00000
O4 0.00091 -0.00002 0.00089
O5 0.00060 -0.00282 0.00120
O6 -0.00177 -0.00648 -0.00070
O7 0.00017 -0.00116 -0.00156
O8 -0.00127 0.00267 0.00204
O9 -0.00409 0.00085 0.02024
O10 -0.00045 -0.00065 -0.00044
O11 -0.00409 -0.00735 0.02364
O12 -0.00034 0.00016 0.00248
O13 -0.00172 -0.00034 0.00205
O14 0.11279 0.01866 -0.02700
O15 0.00159 -0.00498 -0.00155
O16 0.00138 -0.00159 0.01388
O17 -0.21508 0.06179 -0.08951
O18 -0.00888 0.00347 0.00240
O19 -0.00301 -0.01355 -0.00513
O20 0.01431 -0.01638 0.00266
O21 -0.00117 0.00087 0.00064
O22 0.00152 -0.00134 0.00008
O23 0.02926 -0.00777 0.00224
O24 -0.00021 -0.00191 -0.00221
O25 -0.00238 0.02289 0.00936
O26 -0.00389 -0.00363 -0.00109
P1 0.00091 0.00392 0.00546
P2 0.00672 0.01301 -0.01087
V1 0.00020 0.00241 -0.00107
V2 0.01232 -0.00285 0.06561
Se1 0.04537 -0.07531 0.00492
Se2 -0.00017 0.00278 -0.00197
Se3 -0.00032 -0.00002 0.00015
Se4 0.01409 0.00643 0.00099
Yb1 0.00350 0.00884 -0.01769
Yb2 -0.00334 0.00270 -0.00078

O17 moved by -0.01500 -0.00001 -0.00003
N1 -0.00277 0.00151 0.00115
N2 -0.00065 -0.00774 -0.00478
O1 -0.00067 -0.00120 -0.00120
O2 0.00659 -0.00452 -0.00346
O3 0.00087 0.00134 -0.00054
O4 0.00116 -0.00156 0.00024
O5 -0.00075 0.00148 -0.00139
O6 -0.00002 0.00289 -0.00023
O7 -0.00042 -0.00256 -0.00436
O8 -0.00232 0.00208 -0.00151
O9 0.00114 0.00354 -0.00132
O10 -0.00108 0.00100 -0.00030
O11 0.00545 0.01195 -0.03835
O12 0.00017 0.00026 0.00103
O13 -0.00126 -0.00118 0.00001
O14 -0.11229 -0.02049 0.02483
O15 0.00234 0.00032 -0.00009
O16 0.00588 0.00731 -0.01178
O17 0.21473 -0.06074 0.08896
O18 -0.00035 -0.00467 -0.00140
O19 -0.00052 -0.00390 -0.00395
O20 -0.01697 0.02566 0.00207
O21 -0.00008 0.00663 0.00468
O22 -0.00122 0.00778 0.00359
O23 -0.02909 0.01339 -0.00384
O24 -0.00050 -0.00128 -0.00393
O25 0.00343 -0.00946 -0.00321
O26 -0.00263 0.00310 0.00124
P1 0.00165 -0.00693 -0.00055
P2 -0.00742 -0.01045 0.00493
V1 0.00049 0.00136 0.00490
V2 -0.01823 -0.00825 -0.07399
Se1 -0.03852 0.06630 0.01217
Se2 -0.00050 0.00296 0.00207
Se3 -0.00050 0.00351 -0.00014
Se4 -0.00445 -0.00449 -0.00822
Yb1 -0.00173 -0.00610 0.01925
Yb2 0.00104 -0.00884 -0.00260

O17 moved by -0.00186 0.01488 0.00001
N1 -0.00234 0.00354 0.00141
N2 0.00047 -0.01241 -0.00739
O1 0.00106 -0.00117 0.00166
O2 0.00657 -0.00491 -0.00347
O3 -0.00182 0.00252 0.00501
O4 0.00019 -0.00016 0.00110
O5 -0.00122 0.00375 -0.00083
O6 0.00084 0.00819 0.00276
O7 -0.00066 -0.00186 -0.00140
O8 -0.00271 0.00121 -0.00229
O9 0.00043 0.00117 0.00262
O10 0.00136 0.00221 0.00444
O11 0.00364 0.00889 -0.04965
O12 0.00000 -0.00012 0.00175
O13 -0.00147 -0.00207 0.00011
O14 -0.02724 -0.03622 0.00670
O15 0.00163 0.00340 -0.00008
O16 0.00083 -0.00185 -0.01433
O17 0.08223 -0.22689 0.00437
O18 0.00177 0.01595 0.00013
O19 -0.00224 -0.01188 -0.00998
O20 -0.02746 0.02738 -0.00732
O21 0.00010 0.00983 0.00563
O22 -0.00652 0.01935 0.00926
O23 0.00227 -0.00357 0.00190
O24 -0.00088 -0.00051 -0.00598
O25 0.01791 0.00176 0.02175
O26 -0.00301 0.00634 0.00109
P1 0.00307 -0.01353 -0.01571
P2 -0.00797 0.00916 0.00578
V1 -0.00075 -0.00212 -0.00463
V2 0.02087 0.06301 -0.00176
Se1 -0.07225 0.18071 0.02459
Se2 0.00070 0.00411 0.00238
Se3 -0.00023 0.00093 -0.00344
Se4 0.01592 -0.02568 -0.00667
Yb1 -0.00256 -0.01058 0.02005
Yb2 -0.00057 -0.01784 0.01044

O17 moved by 0.00186 -0.01488 -0.00001
N1 -0.00277 -0.00260 -0.00044
N2 0.00135 0.00613 0.00468
O1 -0.00144 -0.00019 -0.00272
O2 0.00605 -0.00359 -0.00120
O3 0.00291 -0.00111 -0.00534
O4 0.00186 -0.00138 0.00007
O5 0.00107 -0.00505 0.00069
O6 -0.00262 -0.01168 -0.00357
O7 0.00040 -0.00182 -0.00439
O8 -0.00087 0.00355 0.00287
O9 -0.00346 0.00311 0.01678
O10 -0.00280 -0.00183 -0.00501
O11 -0.00204 -0.00458 0.03577
O12 -0.00018 0.00051 0.00180
O13 -0.00151 0.00055 0.00197
O14 0.02837 0.03594 -0.00959
O15 0.00226 -0.00800 -0.00159
O16 0.00611 0.00702 0.01667
O17 -0.09301 0.23159 -0.01123
O18 -0.01063 -0.01641 0.00089
O19 -0.00142 -0.00607 0.00070
O20 0.02415 -0.01795 0.01151
O21 -0.00138 -0.00233 -0.00036
O22 0.00657 -0.01240 -0.00542
O23 -0.00111 0.00862 -0.00292
O24 0.00016 -0.00268 -0.00021
O25 -0.01754 0.01224 -0.01587
O26 -0.00357 -0.00691 -0.00097
P1 -0.00045 0.01040 0.02005
P2 0.00745 -0.00557 -0.01221
V1 0.00139 0.00577 0.00805
V2 -0.02371 -0.07272 -0.00177
Se1 0.08544 -0.19616 -0.00616
Se2 -0.00134 0.00170 -0.00232
Se3 -0.00057 0.00244 0.00339
Se4 -0.00570 0.02647 -0.00028
Yb1 0.00438 0.01336 -0.01903
Yb2 -0.00178 0.01167 -0.01329

O17 moved by -0.00192 -0.00484 0.01407
N1 -0.00165 -0.00075 -0.00064
N2 0.00157 -0.00087 0.00055
O1 0.00106 -0.00029 0.00127
O2 0.00563 -0.00385 -0.00107
O3 -0.00115 0.00033 0.00212
O4 0.00064 0.00010 0.00126
O5 0.00053 -0.00213 0.00161
O6 -0.00146 -0.00422 0.00080
O7 -0.00034 -0.00115 -0.00052
O8 -0.00102 0.00273 0.00248
O9 -0.00489 0.00056 0.02321
O10 0.00080 0.00001 0.00195
O11 0.01665 -0.03348 0.02124
O12 -0.00047 -0.00054 0.00312
O13 -0.00168 -0.00044 0.00203
O14 0.01301 0.00862 -0.01757
O15 0.00210 -0.00299 -0.00184
O16 0.00736 -0.00823 0.03584
O17 -0.07563 0.05893 -0.15133
O18 -0.00326 -0.00137 -0.00502
O19 -0.00442 -0.01665 -0.00602
O20 0.00814 -0.00892 -0.00437
O21 -0.00087 0.00228 0.00147
O22 -0.00231 0.00772 0.00133
O23 0.00967 -0.00750 0.01129
O24 -0.00021 -0.00194 -0.00218
O25 0.00480 0.02351 0.00334
O26 -0.00366 -0.00159 -0.00099
P1 0.00230 0.00073 -0.00295
P2 0.01326 0.01733 -0.01647
V1 -0.00086 0.00138 -0.00500
V2 0.00396 -0.00326 0.05825
Se1 0.00450 -0.03578 0.04564
Se2 0.00015 0.00374 -0.00300
Se3 -0.00025 -0.00031 -0.00142
Se4 0.00485 -0.00071 0.01777
Yb1 0.00401 0.00747 -0.02013
Yb2 -0.00089 0.00156 0.00394

O17 moved by 0.00192 0.00484 -0.01407
N1 -0.00346 0.00170 0.00162
N2 0.00015 -0.00547 -0.00333
O1 -0.00149 -0.00108 -0.00240
O2 0.00698 -0.00466 -0.00362
O3 0.00233 0.00106 -0.00261
O4 0.00142 -0.00166 -0.00011
O5 -0.00067 0.00077 -0.00178
O6 -0.00034 0.00061 -0.00172
O7 0.00009 -0.00255 -0.00535
O8 -0.00257 0.00202 -0.00193
O9 0.00196 0.00379 -0.00414
O10 -0.00231 0.00033 -0.00266
O11 -0.01446 0.03702 -0.03525
O12 0.00030 0.00095 0.00041
O13 -0.00130 -0.00108 0.00004
O14 -0.01311 -0.00976 0.01496
O15 0.00182 -0.00164 0.00018
O16 -0.00060 0.01419 -0.03492
O17 0.07566 -0.06348 0.14953
O18 -0.00593 0.00034 0.00609
O19 0.00088 -0.00092 -0.00308
O20 -0.01066 0.01770 0.00918
O21 -0.00038 0.00522 0.00385
O22 0.00257 -0.00121 0.00237
O23 -0.00901 0.01304 -0.01289
O24 -0.00050 -0.00125 -0.00395
O25 -0.00415 -0.00981 0.00311
O26 -0.00288 0.00107 0.00113
P1 0.00026 -0.00372 0.00779
P2 -0.01420 -0.01443 0.01024
V1 0.00154 0.00238 0.00870
V2 -0.00762 -0.00790 -0.06296
Se1 -0.00047 0.03261 -0.03009
Se2 -0.00082 0.00199 0.00307
Se3 -0.00057 0.00375 0.00139
Se4 0.00519 0.00246 -0.02515
Yb1 -0.00221 -0.00464 0.02148
Yb2 -0.00146 -0.00773 -0.00722

O18 moved by 0.01500 0.00001 0.00003
N1 -0.00357 0.00052 0.00068
N2 0.00669 -0.00421 0.00095
O1 -0.00054 -0.00009 -0.00064
O2 0.00670 -0.00453 -0.00261
O3 0.00526 0.00334 -0.00030
O4 -0.00033 0.00081 0.00048
O5 -0.00075 0.00070 -0.00043
O6 -0.00146 -0.00423 -0.00335
O7 0.00051 -0.00098 -0.00354
O8 -0.00166 0.00222 0.00018
O9 -0.00182 0.00047 0.00851
O10 -0.00272 -0.00028 -0.00334
O11 0.00122 0.00291 -0.00968
O12 0.00024 0.00233 -0.00043
O13 -0.00116 -0.00048 0.00039
O14 0.00148 0.00042 -0.00150
O15 0.00085 -0.00015 -0.00028
O16 0.00047 0.00117 0.00339
O17 -0.00460 0.00282 0.00113
O18 -0.47163 -0.19348 0.10709
O19 -0.00165 -0.01702 -0.01257
O20 0.04695 0.00397 0.03603
O21 0.00158 -0.00047 0.00586
O22 0.03897 -0.01456 -0.01140
O23 0.00259 0.00108 0.00151
O24 -0.00348 0.00126 -0.01353
O25 0.00000 0.01013 0.00377
O26 -0.00696 0.00370 -0.00210
P1 -0.00064 0.00034 0.02037
P2 0.00187 0.01138 -0.00216
V1 0.00311 -0.00062 0.00244
V2 -0.00150 -0.01471 -0.00894
Se1 0.00265 -0.00236 0.01111
Se2 0.00147 0.00379 0.00628
Se3 -0.00058 -0.00118 -0.00003
Se4 0.38067 0.19062 -0.12335
Yb1 0.00130 0.00092 0.00242
Yb2 0.00048 0.01448 -0.01244

O18 moved by -0.01500 -0.00001 -0.00003
N1 -0.00153 0.00045 0.00029
N2 -0.00503 -0.00193 -0.00363
O1 0.00012 -0.00127 -0.00048
O2 0.00592 -0.00398 -0.00208
O3 -0.00420 -0.00199 -0.00012
O4 0.00237 -0.00234 0.00067
O5 0.00060 -0.00203 0.00027
O6 -0.00032 0.00071 0.00250
O7 -0.00076 -0.00270 -0.00230
O8 -0.00193 0.00253 0.00038
O9 -0.00115 0.00384 0.01063
O10 0.00125 0.00060 0.00268
O11 0.00031 0.00180 -0.00512
O12 -0.00040 -0.00188 0.00391
O13 -0.00184 -0.00105 0.00170
O14 -0.00167 -0.00161 -0.00095
O15 0.00314 -0.00449 -0.00143
O16 0.00639 0.00434 -0.00132
O17 0.00394 -0.00863 -0.00447
O18 0.49735 0.21162 -0.11485
O19 -0.00207 -0.00075 0.00335
O20 -0.04986 0.00408 -0.03173
O21 -0.00273 0.00782 -0.00053
O22 -0.03897 0.02151 0.01577
O23 -0.00195 0.00436 -0.00288
O24 0.00272 -0.00436 0.00719
O25 0.00074 0.00398 0.00257
O26 0.00038 -0.00424 0.00226
P1 0.00319 -0.00338 -0.01600
P2 -0.00252 -0.00833 -0.00398
V1 -0.00243 0.00433 0.00124
V2 -0.00043 0.00410 0.00498
Se1 0.00058 -0.00045 0.00454
Se2 -0.00211 0.00197 -0.00613
Se3 -0.00023 0.00456 -0.00001
Se4 -0.40541 -0.20925 0.12589
Yb1 0.00048 0.00187 -0.00113
Yb2 -0.00196 -0.01979 0.00828

O18 moved by -0.00186 0.01488 0.00001
N1 -0.00327 -0.00082 0.00049
N2 0.01070 -0.01187 -0.00692
O1 0.00024 -0.00037 0.00030
O2 0.00639 -0.00396 -0.00261
O3 0.00104 0.00154 0.00665
O4 0.00046 -0.00010 0.00003
O5 -0.00074 0.00141 -0.00020
O6 -0.00051 -0.00082 -0.00050
O7 0.00013 -0.00138 -0.00237
O8 -0.00173 0.00303 0.00038
O9 -0.00201 0.00139 0.01064
O10 -0.00066 -0.00071 -0.00001
O11 0.00154 0.00469 -0.01157
O12 0.00024 0.00071 0.00005
O13 -0.00104 -0.00004 0.00037
O14 0.00016 0.00101 0.00005
O15 -0.00399 0.00070 0.00275
O16 0.00090 0.00108 0.00413
O17 0.00409 0.01272 0.00323
O18 -0.14402 -0.13619 0.05208
O19 -0.00322 -0.01667 -0.00590
O20 0.00645 -0.00980 0.02061
O21 -0.00538 0.01594 -0.00411
O22 -0.00488 -0.01143 0.01016
O23 0.00274 0.00064 0.00167
O24 -0.00217 -0.00054 -0.01002
O25 0.00015 0.01044 0.00514
O26 -0.00682 0.00588 -0.00451
P1 -0.00190 -0.00275 0.00100
P2 0.00160 0.00806 -0.00598
V1 0.00221 0.00007 -0.00194
V2 -0.00596 -0.00821 -0.01171
Se1 0.00423 -0.00833 0.01181
Se2 0.00056 0.00456 0.00561
Se3 -0.00062 -0.00051 0.00022
Se4 0.14153 0.12406 -0.06433
Yb1 0.00094 -0.00284 0.00156
Yb2 0.00263 0.01945 -0.00628

O18 moved by 0.00186 -0.01488 -0.00001
N1 -0.00185 0.00178 0.00048
N2 -0.00885 0.00565 0.00410
O1 -0.00065 -0.00100 -0.00142
O2 0.00624 -0.00455 -0.00207
O3 0.00013 -0.00018 -0.00707
O4 0.00161 -0.00145 0.00112
O5 0.00059 -0.00275 0.00003
O6 -0.00130 -0.00278 -0.00041
O7 -0.00037 -0.00231 -0.00347
O8 -0.00183 0.00172 0.00018
O9 -0.00096 0.00292 0.00850
O10 -0.00083 0.00106 -0.00067
O11 -0.00002 0.00002 -0.00318
O12 -0.00041 -0.00030 0.00348
O13 -0.00194 -0.00149 0.00171
O14 -0.00029 -0.00211 -0.00251
O15 0.00787 -0.00532 -0.00438
O16 0.00598 0.00448 -0.00207
O17 -0.00500 -0.01923 -0.00683
O18 0.13721 0.13358 -0.05102
O19 -0.00038 -0.00101 -0.00325
O20 -0.00857 0.01848 -0.01579
O21 0.00400 -0.00836 0.00924
O22 0.00495 0.01808 -0.00643
O23 -0.00213 0.00487 -0.00305
O24 0.00153 -0.00263 0.00390
O25 0.00055 0.00371 0.00116
O26 0.00020 -0.00622 0.00450
P1 0.00449 -0.00024 0.00377
P2 -0.00229 -0.00509 -0.00018
V1 -0.00154 0.00365 0.00555
V2 0.00428 -0.00272 0.00784
Se1 -0.00114 0.00552 0.00380
Se2 -0.00122 0.00118 -0.00554
Se3 -0.00020 0.00392 -0.00024
Se4 -0.13385 -0.12094 0.05773
Yb1 0.00084 0.00568 -0.00029
Yb2 -0.00483 -0.02557 0.00276

O18 moved by -0.00192 -0.00484 0.01407
N1 -0.00119 0.00208 0.00030
N2 -0.00455 0.01024 0.00868
O1 0.00179 -0.00187 0.00219
O2 0.00589 -0.00450 -0.00178
O3 0.00032 0.00428 0.00667
O4 0.00251 -0.00325 0.00132
O5 0.00013 -0.00100 0.00058
O6 -0.00014 0.00151 0.00054
O7 -0.00136 -0.00285 -0.00051
O8 -0.00192 0.00177 0.00004
O9 -0.00129 0.00484 0.01355
O10 0.00126 0.00155 0.00288
O11 0.00054 0.00099 -0.00640
O12 -0.00113 -0.00381 0.00606
O13 -0.00200 -0.00173 0.00212
O14 -0.00068 -0.00178 -0.00386
O15 0.00766 -0.00725 -0.00561
O16 0.00726 0.00591 -0.00155
O17 0.00068 -0.00921 -0.00916
O18 0.22965 0.13967 -0.14062
O19 -0.00334 0.00233 0.01088
O20 -0.00346 0.02920 -0.03880
O21 0.00403 -0.01398 0.00881
O22 -0.01579 0.02198 -0.00031
O23 -0.00246 0.00649 -0.00270
O24 0.00316 -0.00440 0.01055
O25 0.00028 0.00532 0.00231
O26 -0.00253 -0.00571 0.00046
P1 0.00175 -0.00762 -0.00744
P2 -0.00379 -0.01453 -0.00852
V1 -0.00137 0.00267 -0.00709
V2 0.00268 -0.00469 0.00780
Se1 0.00061 0.00239 0.00702
Se2 -0.00203 0.00394 -0.01142
Se3 -0.00028 0.00639 -0.00231
Se4 -0.20963 -0.14173 0.13441
Yb1 0.00081 0.00220 -0.00174
Yb2 -0.01208 -0.02585 0.02266

O18 moved by 0.00192 0.00484 -0.01407
N1 -0.00393 -0.00112 0.00067
N2 0.00621 -0.01653 -0.01154
O1 -0.00223 0.00052 -0.00334
O2 0.00675 -0.00402 -0.00289
O3 0.00090 -0.00288 -0.00719
O4 -0.00045 0.00174 -0.00016
O5 -0.00027 -0.00036 -0.00076
O6 -0.00170 -0.00514 -0.00147
O7 0.00113 -0.00083 -0.00536
O8 -0.00162 0.00297 0.00052
O9 -0.00167 -0.00061 0.00550
O10 -0.00277 -0.00120 -0.00356
O11 0.00099 0.00374 -0.00838
O12 0.00097 0.00429 -0.00257
O13 -0.00096 0.00019 -0.00006
O14 0.00051 0.00065 0.00141
O15 -0.00369 0.00272 0.00399
O16 -0.00044 -0.00042 0.00366
O17 -0.00139 0.00336 0.00577
O18 -0.23306 -0.13974 0.14524
O19 -0.00022 -0.02024 -0.02052
O20 0.00161 -0.02049 0.04331
O21 -0.00544 0.02170 -0.00363
O22 0.01635 -0.01550 0.00394
O23 0.00314 -0.00106 0.00137
O24 -0.00369 0.00132 -0.01675
O25 0.00044 0.00886 0.00403
O26 -0.00397 0.00534 -0.00033
P1 0.00090 0.00472 0.01228
P2 0.00319 0.01787 0.00243
V1 0.00203 0.00101 0.01082
V2 -0.00453 -0.00617 -0.01183
Se1 0.00259 -0.00527 0.00866
Se2 0.00139 0.00172 0.01157
Se3 -0.00054 -0.00304 0.00231
Se4 0.21117 0.13980 -0.14230
Yb1 0.00093 0.00070 0.00307
Yb2 0.01138 0.02142 -0.02792

O19 moved by 0.01500 0.00001 0.00003
N1 -0.00301 0.00109 0.00036
N2 0.00404 -0.00171 -0.00008
O1 -0.00029 0.00011 -0.00051
O2 0.00640 -0.00448 -0.00245
O3 0.00006 0.00100 0.00067
O4 -0.00020 0.00098 0.00074
O5 -0.00064 0.00138 0.00014
O6 -0.00066 -0.00027 0.00031
O7 0.00017 -0.00123 -0.00314
O8 -0.00179 0.00194 0.00017
O9 -0.01594 0.00503 0.01426
O10 -0.00025 0.00064 0.00073
O11 0.00100 0.00330 -0.00841
O12 0.00020 0.00079 0.00056
O13 -0.00139 -0.00106 0.00101
O14 0.00285 0.00022 -0.00332
O15 0.00288 -0.00231 -0.00160
O16 0.04643 0.05750 -0.00455
O17 -0.00161 -0.00362 -0.00494
O18 -0.00436 -0.00188 -0.00159
O19 -0.11992 -0.13953 -0.07920
O20 0.00959 -0.00057 0.01135
O21 -0.00018 -0.00015 -0.00050
O22 0.00106 0.00312 0.00442
O23 0.00061 -0.02304 0.00292
O24 -0.00278 0.00562 -0.00910
O25 0.00093 0.01092 0.00169
O26 -0.00598 0.00119 0.00001
P1 0.00177 -0.00329 -0.00035
P2 0.08078 0.08521 0.03214
V1 0.00011 -0.00104 0.00080
V2 -0.02163 -0.01153 0.01816
Se1 0.00133 -0.00505 0.00771
Se2 0.00315 0.00379 0.00696
Se3 -0.00005 -0.00083 -0.00007
Se4 0.00189 0.00245 -0.00094
Yb1 0.00103 0.00038 -0.00165
Yb2 0.01439 0.01492 0.01729

O19 moved by -0.01500 -0.00001 -0.00003
N1 -0.00211 -0.00010 0.00062
N2 -0.00230 -0.00460 -0.00268
O1 -0.00013 -0.00147 -0.00061
O2 0.00622 -0.00404 -0.00224
O3 0.00108 0.00040 -0.00108
O4 0.00226 -0.00250 0.00042
O5 0.00048 -0.00267 -0.00030
O6 -0.00113 -0.00326 -0.00117
O7 -0.00041 -0.00244 -0.00270
O8 -0.00179 0.00278 0.00039
O9 0.01305 -0.00047 0.00518
O10 -0.00122 -0.00027 -0.00137
O11 0.00051 0.00138 -0.00632
O12 -0.00036 -0.00036 0.00296
O13 -0.00160 -0.00048 0.00108
O14 -0.00304 -0.00138 0.00087
O15 0.00103 -0.00231 -0.00006
O16 -0.04034 -0.05317 0.00658
O17 0.00087 -0.00246 0.00147
O18 -0.00474 0.00094 0.00256
O19 0.11505 0.12070 0.06878
O20 -0.01180 0.00911 -0.00643
O21 -0.00109 0.00773 0.00584
O22 -0.00084 0.00348 -0.00064
O23 -0.00034 0.02877 -0.00433
O24 0.00202 -0.00873 0.00293
O25 -0.00022 0.00318 0.00463
O26 -0.00058 -0.00170 0.00013
P1 0.00082 0.00022 0.00498
P2 -0.07923 -0.08066 -0.03776
V1 0.00056 0.00469 0.00280
V2 0.02015 0.00088 -0.02198
Se1 0.00182 0.00226 0.00792
Se2 -0.00380 0.00188 -0.00676
Se3 -0.00077 0.00419 0.00004
Se4 0.00819 -0.00106 -0.00623
Yb1 0.00079 0.00244 0.00276
Yb2 -0.01707 -0.02085 -0.02029

O19 moved by -0.00186 0.01488 0.00001
N1 -0.00206 0.00492 0.00115
N2 -0.00087 -0.01263 -0.00745
O1 -0.00090 0.00307 -0.00110
O2 0.00612 -0.00565 -0.00288
O3 0.00001 0.00223 0.00131
O4 -0.00402 0.00818 0.00235
O5 -0.00315 0.00962 -0.00020
O6 0.00009 0.00421 0.00230
O7 0.00181 0.00290 -0.00286
O8 -0.00125 -0.00081 0.00069
O9 0.00111 0.01968 0.05325
O10 -0.00011 0.00173 0.00145
O11 0.00170 0.00470 -0.01135
O12 0.00213 0.01339 -0.00460
O13 -0.00226 -0.00270 0.00042
O14 0.00318 0.00202 -0.00842
O15 0.00068 0.00606 0.00153
O16 0.03663 0.02985 -0.00182
O17 -0.00497 -0.00642 -0.01147
O18 -0.01268 -0.00919 0.00848
O19 -0.11032 -0.62062 -0.24785
O20 0.00033 -0.00798 -0.00060
O21 -0.00251 0.01419 0.01065
O22 0.00330 0.00063 0.00924
O23 -0.02849 0.07235 -0.01102
O24 0.00183 0.02232 -0.01877
O25 -0.00510 0.01859 0.00248
O26 -0.00408 0.00526 0.00273
P1 0.00201 -0.00761 -0.00347
P2 0.06839 0.43317 0.14935
V1 0.00265 -0.01471 0.00036
V2 0.02279 -0.01457 0.04142
Se1 -0.00122 -0.01383 0.01331
Se2 0.00625 -0.00362 0.02124
Se3 -0.00127 -0.01408 -0.00116
Se4 0.00691 0.01556 -0.00086
Yb1 0.00396 -0.00387 -0.01378
Yb2 0.01339 0.04369 0.02592

O19 moved by 0.00186 -0.01488 -0.00001
N1 -0.00303 -0.00399 -0.00021
N2 0.00255 0.00635 0.00472
O1 0.00047 -0.00443 -0.00004
O2 0.00648 -0.00285 -0.00178
O3 0.00115 -0.00084 -0.00177
O4 0.00609 -0.00977 -0.00121
O5 0.00299 -0.01090 0.00005
O6 -0.00188 -0.00777 -0.00319
O7 -0.00204 -0.00659 -0.00302
O8 -0.00233 0.00557 -0.00013
O9 -0.00420 -0.01519 -0.03445
O10 -0.00138 -0.00138 -0.00212
O11 -0.00019 -0.00001 -0.00337
O12 -0.00227 -0.01291 0.00810
O13 -0.00073 0.00118 0.00167
O14 -0.00335 -0.00315 0.00602
O15 0.00326 -0.01064 -0.00321
O16 -0.03019 -0.02431 0.00360
O17 0.00426 0.00043 0.00809
O18 0.00354 0.00816 -0.00760
O19 0.11728 0.64378 0.25735
O20 -0.00282 0.01661 0.00503
O21 0.00113 -0.00660 -0.00525
O22 -0.00301 0.00590 -0.00546
O23 0.03003 -0.06941 0.00985
O24 -0.00232 -0.02482 0.01247
O25 0.00592 -0.00458 0.00382
O26 -0.00247 -0.00578 -0.00259
P1 0.00057 0.00457 0.00817
P2 -0.08096 -0.47146 -0.17607
V1 -0.00197 0.01837 0.00331
V2 -0.02506 0.00371 -0.04548
Se1 0.00440 0.01104 0.00226
Se2 -0.00690 0.00952 -0.02119
Se3 0.00044 0.01751 0.00120
Se4 0.00315 -0.01416 -0.00622
Yb1 -0.00216 0.00667 0.01494
Yb2 -0.01446 -0.04782 -0.02631

O19 moved by -0.00192 -0.00484 0.01407
N1 -0.00179 -0.00031 -0.00040
N2 0.00024 -0.00359 -0.00204
O1 0.00046 -0.00165 -0.00058
O2 0.00555 -0.00415 -0.00142
O3 -0.00204 0.00108 0.00432
O4 0.00373 -0.00626 -0.00234
O5 -0.00078 0.00115 0.00055
O6 -0.00030 0.00198 0.00317
O7 -0.00053 -0.00322 -0.00320
O8 -0.00149 0.00297 0.00152
O9 0.00232 0.04641 0.04875
O10 0.00146 0.00063 0.00369
O11 -0.00049 0.00016 0.00100
O12 -0.00160 -0.00902 0.00321
O13 -0.00152 -0.00079 0.00214
O14 -0.00124 -0.00220 -0.00029
O15 0.00237 -0.00018 -0.00026
O16 -0.00418 -0.00470 -0.01687
O17 0.00077 -0.00696 -0.00136
O18 -0.00954 0.00037 0.01235
O19 -0.01458 -0.03100 -0.14148
O20 0.00573 0.00201 0.01010
O21 -0.00092 0.00674 0.00213
O22 -0.00156 0.00775 0.00922
O23 0.00924 -0.01936 -0.01465
O24 -0.00189 -0.00817 -0.01171
O25 0.00211 0.00396 0.00312
O26 -0.00427 0.00109 0.00056
P1 0.00263 -0.00554 -0.00897
P2 -0.00723 -0.00908 0.08431
V1 -0.00114 0.00329 -0.00301
V2 -0.00479 0.00124 -0.00414
Se1 0.00181 0.00209 0.00187
Se2 -0.00150 0.01273 0.00746
Se3 -0.00010 0.00595 0.00326
Se4 0.01144 0.00158 -0.01086
Yb1 0.00373 -0.00005 -0.01791
Yb2 0.00986 0.01304 0.03873

O19 moved by 0.00192 0.00484 -0.01407
N1 -0.00335 0.00131 0.00139
N2 0.00144 -0.00269 -0.00071
O1 -0.00087 0.00032 -0.00052
O2 0.00711 -0.00436 -0.00325
O3 0.00319 0.00033 -0.00475
O4 -0.00174 0.00481 0.00355
O5 0.00061 -0.00241 -0.00073
O6 -0.00150 -0.00553 -0.00407
O7 0.00029 -0.00045 -0.00261
O8 -0.00209 0.00176 -0.00097
O9 -0.00534 -0.04285 -0.03014
O10 -0.00294 -0.00027 -0.00433
O11 0.00202 0.00456 -0.01578
O12 0.00150 0.00965 0.00029
O13 -0.00144 -0.00077 -0.00006
O14 0.00111 0.00107 -0.00223
O15 0.00162 -0.00441 -0.00141
O16 0.01126 0.01057 0.01871
O17 -0.00156 0.00084 -0.00218
O18 0.00028 -0.00132 -0.01103
O19 0.00961 0.00857 0.13087
O20 -0.00796 0.00651 -0.00539
O21 -0.00034 0.00075 0.00318
O22 0.00180 -0.00116 -0.00545
O23 -0.00862 0.02503 0.01298
O24 0.00124 0.00499 0.00573
O25 -0.00142 0.01024 0.00319
O26 -0.00225 -0.00163 -0.00043
P1 -0.00005 0.00249 0.01362
P2 0.00720 0.01583 -0.08851
V1 0.00182 0.00029 0.00658
V2 0.00313 -0.01208 0.00071
Se1 0.00132 -0.00495 0.01381
Se2 0.00082 -0.00691 -0.00777
Se3 -0.00073 -0.00262 -0.00332
Se4 -0.00120 -0.00005 0.00369
Yb1 -0.00197 0.00285 0.01912
Yb2 -0.01201 -0.01827 -0.04177

O20 moved by 0.01500 0.00001 0.00003
N1 -0.00210 0.00048 0.00038
N2 0.00019 -0.00277 -0.00317
O1 0.00079 -0.00120 0.00083
O2 0.00608 -0.00416 -0.00202
O3 -0.00054 0.00133 0.00326
O4 0.00176 -0.00202 0.00063
O5 0.00004 -0.00074 0.00040
O6 -0.00033 -0.00059 0.00058
O7 -0.00064 -0.00222 -0.00164
O8 -0.00181 0.00246 0.00038
O9 -0.00151 0.00335 0.01239
O10 0.00005 0.00069 0.00103
O11 0.00077 0.00228 -0.00525
O12 -0.00052 -0.00202 0.00396
O13 -0.00162 -0.00086 0.00147
O14 0.00547 0.01152 -0.00439
O15 0.00133 -0.00344 -0.00042
O16 0.00555 0.00159 -0.00463
O17 0.01536 -0.02732 0.00216
O18 0.04413 0.01332 0.00963
O19 0.00882 -0.00597 0.00507
O20 -0.19679 0.02101 -0.16805
O21 0.00036 0.00877 0.00146
O22 -0.00560 0.00681 -0.00173
O23 0.00078 0.00748 0.00177
O24 0.00008 -0.00296 0.00410
O25 -0.00007 0.01004 0.00289
O26 -0.00049 -0.00310 -0.00171
P1 -0.00031 -0.00329 -0.00331
P2 -0.00568 -0.00519 -0.00707
V1 -0.00003 0.00264 -0.00331
V2 0.01257 -0.01733 0.00297
Se1 -0.00718 -0.00274 0.00373
Se2 -0.00177 0.00379 -0.00503
Se3 -0.00045 0.00346 -0.00060
Se4 0.12208 -0.00013 0.14790
Yb1 0.00103 0.00111 -0.00198
Yb2 0.00020 -0.01406 0.00734

O20 moved by -0.01500 -0.00001 -0.00003
N1 -0.00303 0.00049 0.00059
N2 0.00154 -0.00346 0.00051
O1 -0.00120 -0.00016 -0.00193
O2 0.00656 -0.00434 -0.00266
O3 0.00169 0.00007 -0.00368
O4 0.00029 0.00048 0.00053
O5 -0.00018 -0.00059 -0.00057
O6 -0.00146 -0.00299 -0.00148
O7 0.00040 -0.00147 -0.00419
O8 -0.00178 0.00229 0.00018
O9 -0.00147 0.00094 0.00674
O10 -0.00154 -0.00034 -0.00169
O11 0.00076 0.00242 -0.00951
O12 0.00035 0.00245 -0.00044
O13 -0.00136 -0.00067 0.00061
O14 -0.00552 -0.01261 0.00194
O15 0.00262 -0.00120 -0.00126
O16 0.00123 0.00394 0.00672
O17 -0.01592 0.02078 -0.00556
O18 -0.05276 -0.01396 -0.00751
O19 -0.01255 -0.01176 -0.01448
O20 0.19179 -0.01403 0.16386
O21 -0.00166 -0.00136 0.00382
O22 0.00577 -0.00019 0.00532
O23 -0.00019 -0.00208 -0.00320
O24 -0.00077 -0.00020 -0.01034
O25 0.00075 0.00419 0.00344
O26 -0.00614 0.00260 0.00184
P1 0.00287 0.00024 0.00795
P2 0.00509 0.00825 0.00096
V1 0.00071 0.00105 0.00691
V2 -0.01442 0.00635 -0.00694
Se1 0.01030 -0.00011 0.01188
Se2 0.00113 0.00197 0.00513
Se3 -0.00036 -0.00007 0.00055
Se4 -0.10908 0.00233 -0.14667
Yb1 0.00074 0.00171 0.00326
Yb2 -0.00322 0.00902 -0.01065

O20 moved by -0.00186 0.01488 0.00001
N1 -0.00317 0.00050 0.00069
N2 0.00472 -0.01475 -0.01230
O1 0.00033 0.00000 0.00040
O2 0.00647 -0.00416 -0.00270
O3 -0.00276 0.00091 0.00405
O4 -0.00026 0.00129 0.00062
O5 -0.00089 0.00218 -0.00009
O6 -0.00026 0.00538 0.00398
O7 0.00002 -0.00094 -0.00163
O8 -0.00183 0.00248 -0.00007
O9 -0.00267 -0.00043 0.01112
O10 0.00171 -0.00069 0.00377
O11 0.00358 0.00559 -0.01792
O12 0.00030 0.00162 -0.00055
O13 -0.00114 -0.00059 0.00036
O14 0.00802 0.01395 -0.00540
O15 -0.00200 0.00305 0.00123
O16 -0.00601 0.00053 0.01235
O17 -0.02278 0.01970 -0.01210
O18 -0.01093 -0.01659 0.02093
O19 -0.00791 -0.02210 -0.01324
O20 0.04176 -0.15143 -0.00003
O21 0.00397 0.02503 0.00288
O22 0.00611 0.01645 0.04826
O23 0.00555 -0.00071 0.00526
O24 -0.00119 -0.00001 -0.01405
O25 -0.00390 0.02205 0.00480
O26 -0.00268 0.00596 0.00552
P1 0.00332 -0.00223 -0.01074
P2 0.00612 0.02011 -0.00535
V1 0.00032 -0.00185 -0.00247
V2 0.00139 -0.02214 -0.01646
Se1 -0.00157 -0.00583 0.01676
Se2 0.00206 0.00433 0.00766
Se3 -0.00019 -0.00274 -0.00132
Se4 -0.01065 0.07045 -0.04087
Yb1 -0.00008 -0.00535 0.00338
Yb2 -0.01289 0.03098 0.00325

O20 moved by 0.00186 -0.01488 -0.00001
N1 -0.00199 0.00043 0.00028
N2 -0.00298 0.00839 0.00943
O1 -0.00079 -0.00135 -0.00157
O2 0.00617 -0.00432 -0.00198
O3 0.00393 0.00044 -0.00457
O4 0.00231 -0.00282 0.00051
O5 0.00075 -0.00354 -0.00009
O6 -0.00154 -0.00902 -0.00490
O7 -0.00025 -0.00275 -0.00426
O8 -0.00176 0.00228 0.00064
O9 -0.00028 0.00475 0.00796
O10 -0.00322 0.00100 -0.00449
O11 -0.00212 -0.00090 0.00333
O12 -0.00046 -0.00116 0.00402
O13 -0.00182 -0.00092 0.00171
O14 -0.00840 -0.01546 0.00314
O15 0.00589 -0.00764 -0.00288
O16 0.01299 0.00503 -0.01043
O17 0.02281 -0.02638 0.00894
O18 0.00121 0.01508 -0.01973
O19 0.00427 0.00439 0.00405
O20 -0.04120 0.15913 0.00766
O21 -0.00505 -0.01707 0.00228
O22 -0.00598 -0.00937 -0.04387
O23 -0.00496 0.00622 -0.00667
O24 0.00050 -0.00315 0.00778
O25 0.00478 -0.00834 0.00155
O26 -0.00381 -0.00647 -0.00527
P1 -0.00076 -0.00061 0.01573
P2 -0.00684 -0.01718 -0.00076
V1 0.00038 0.00559 0.00627
V2 -0.00326 0.01049 0.01197
Se1 0.00485 0.00283 -0.00128
Se2 -0.00270 0.00140 -0.00748
Se3 -0.00063 0.00612 0.00135
Se4 0.01954 -0.06894 0.03102
Yb1 0.00186 0.00822 -0.00214
Yb2 0.00854 -0.03436 -0.00727

O20 moved by -0.00192 -0.00484 0.01407
N1 -0.00087 0.00170 0.00017
N2 -0.00210 0.00335 0.00744
O1 0.00215 -0.00136 0.00271
O2 0.00562 -0.00430 -0.00156
O3 -0.00278 0.00169 0.00555
O4 0.00158 -0.00242 0.00129
O5 0.00004 0.00030 0.00097
O6 -0.00019 0.00438 0.00315
O7 -0.00135 -0.00230 0.00026
O8 -0.00200 0.00188 0.00023
O9 -0.00317 0.00326 0.01704
O10 0.00219 0.00258 0.00576
O11 0.00052 0.00222 -0.00714
O12 -0.00086 -0.00350 0.00546
O13 -0.00215 -0.00164 0.00204
O14 -0.00214 -0.00772 -0.00457
O15 0.00516 -0.00549 -0.00320
O16 -0.00339 0.01474 0.00891
O17 0.00469 -0.01532 -0.00883
O18 0.02135 0.02379 -0.03744
O19 0.00665 -0.00668 0.00484
O20 -0.14315 0.02765 -0.31578
O21 -0.00371 -0.01137 -0.00014
O22 -0.00453 0.02354 0.01751
O23 -0.00088 0.00877 -0.00040
O24 0.00043 -0.00305 0.00365
O25 -0.00265 0.01501 0.00335
O26 -0.00446 -0.00480 -0.00560
P1 0.00434 -0.00712 -0.01464
P2 0.00356 -0.00649 -0.01285
V1 -0.00284 0.00086 -0.00967
V2 0.00743 -0.03476 0.01587
Se1 0.00087 -0.00238 0.00675
Se2 -0.00100 0.00628 -0.00858
Se3 -0.00012 0.00408 -0.00273
Se4 0.12749 -0.02131 0.30731
Yb1 0.00075 -0.00013 -0.00455
Yb2 -0.01047 -0.00391 0.01739

O20 moved by 0.00192 0.00484 -0.01407
N1 -0.00423 -0.00071 0.00080
N2 0.00387 -0.00957 -0.01020
O1 -0.00255 -0.00001 -0.00379
O2 0.00699 -0.00421 -0.00312
O3 0.00391 -0.00029 -0.00596
O4 0.00047 0.00088 -0.00012
O5 -0.00018 -0.00160 -0.00113
O6 -0.00159 -0.00786 -0.00399
O7 0.00110 -0.00139 -0.00607
O8 -0.00159 0.00285 0.00032
O9 0.00019 0.00105 0.00214
O10 -0.00366 -0.00218 -0.00635
O11 0.00103 0.00251 -0.00774
O12 0.00069 0.00391 -0.00190
O13 -0.00084 0.00010 0.00004
O14 0.00200 0.00658 0.00205
O15 -0.00126 0.00087 0.00154
O16 0.01033 -0.00936 -0.00695
O17 -0.00546 0.00927 0.00520
O18 -0.02996 -0.02434 0.03754
O19 -0.01036 -0.01105 -0.01414
O20 0.12866 -0.02187 0.30555
O21 0.00249 0.01898 0.00545
O22 0.00466 -0.01653 -0.01364
O23 0.00150 -0.00334 -0.00095
O24 -0.00115 -0.00014 -0.00975
O25 0.00334 -0.00075 0.00294
O26 -0.00209 0.00430 0.00577
P1 -0.00171 0.00404 0.01913
P2 -0.00421 0.00953 0.00664
V1 0.00347 0.00281 0.01319
V2 -0.00917 0.02356 -0.01999
Se1 0.00220 -0.00046 0.00893
Se2 0.00035 -0.00051 0.00860
Se3 -0.00069 -0.00069 0.00266
Se4 -0.10538 0.02462 -0.29800
Yb1 0.00103 0.00290 0.00583
Yb2 0.00779 -0.00185 -0.02057

O21 moved by 0.01500 0.00001 0.00003
N1 -0.00256 0.00009 0.00045
N2 0.19612 0.00325 0.01259
O1 -0.00016 -0.00073 -0.00048
O2 0.00623 -0.00416 -0.00231
O3 0.00110 0.00039 -0.00030
O4 0.00174 -0.00084 0.00053
O5 -0.00001 -0.00098 0.00008
O6 -0.00084 -0.00211 -0.00078
O7 -0.00026 -0.00194 -0.00283
O8 -0.00179 0.00259 0.00038
O9 -0.00152 0.00220 0.00978
O10 -0.00104 0.00006 -0.00076
O11 0.00029 0.00257 -0.00762
O12 -0.00028 0.00007 0.00183
O13 -0.00140 -0.00062 0.00106
O14 -0.00020 -0.00067 -0.00147
O15 -0.00114 -0.09658 -0.06249
O16 0.00336 0.00271 0.00111
O17 -0.00091 -0.00238 -0.00183
O18 -0.00245 -0.00498 0.00438
O19 -0.00136 -0.01062 -0.00547
O20 -0.00017 0.00888 0.00082
O21 -0.23421 -0.00501 -0.02970
O22 0.00087 0.00300 -0.00232
O23 0.00035 0.00265 -0.00062
O24 0.01126 -0.00170 -0.00180
O25 0.00055 0.00682 0.00326
O26 0.02229 0.09489 0.08015
P1 0.00074 0.00010 0.00349
P2 -0.00003 0.00155 -0.00322
V1 0.00049 0.00233 0.00149
V2 -0.00077 -0.00552 -0.00191
Se1 0.00280 -0.00241 0.00835
Se2 0.00015 0.00257 -0.00009
Se3 0.00010 0.00182 0.00009
Se4 0.00825 -0.00017 -0.00255
Yb1 0.00121 0.00120 0.00019
Yb2 -0.00682 0.00170 -0.00150

O21 moved by -0.01500 -0.00001 -0.00003
N1 -0.00256 0.00090 0.00053
N2 -0.19451 -0.01164 -0.01653
O1 -0.00027 -0.00063 -0.00063
O2 0.00639 -0.00436 -0.00238
O3 0.00005 0.00103 -0.00014
O4 0.00030 -0.00063 0.00061
O5 -0.00014 -0.00034 -0.00025
O6 -0.00095 -0.00141 -0.00017
O7 0.00002 -0.00174 -0.00300
O8 -0.00179 0.00213 0.00016
O9 -0.00144 0.00210 0.00932
O10 -0.00045 0.00032 0.00011
O11 0.00122 0.00210 -0.00714
O12 0.00011 0.00039 0.00168
O13 -0.00160 -0.00092 0.00102
O14 0.00001 -0.00052 -0.00097
O15 0.00577 0.09322 0.06147
O16 0.00348 0.00276 0.00096
O17 0.00020 -0.00376 -0.00162
O18 -0.00677 0.00395 -0.00321
O19 -0.00225 -0.00712 -0.00375
O20 -0.00219 -0.00050 0.00397
O21 0.23361 0.01178 0.03319
O22 -0.00069 0.00371 0.00623
O23 0.00029 0.00281 -0.00074
O24 -0.01195 -0.00135 -0.00456
O25 0.00019 0.00721 0.00308
O26 -0.02896 -0.09341 -0.07822
P1 0.00185 -0.00329 0.00117
P2 -0.00069 0.00157 -0.00286
V1 0.00018 0.00134 0.00215
V2 -0.00103 -0.00504 -0.00202
Se1 0.00036 -0.00024 0.00725
Se2 -0.00082 0.00318 0.00021
Se3 -0.00090 0.00152 -0.00021
Se4 0.00181 0.00162 -0.00483
Yb1 0.00058 0.00165 0.00116
Yb2 0.00350 -0.00833 -0.00109

O21 moved by -0.00186 0.01488 0.00001
N1 -0.00237 -0.00189 -0.00018
N2 -0.01273 0.35759 0.17721
O1 0.00024 -0.00110 -0.00023
O2 0.00584 -0.00350 -0.00180
O3 0.00083 -0.00125 -0.00073
O4 0.00133 -0.00334 0.00051
O5 0.00041 -0.00225 0.00066
O6 -0.00120 -0.00603 0.00347
O7 -0.00055 -0.00240 -0.00313
O8 -0.00183 0.00371 0.00111
O9 -0.00152 0.00374 0.01279
O10 -0.00056 -0.00144 -0.00101
O11 0.00147 0.00500 -0.00758
O12 -0.00026 -0.00129 0.00258
O13 -0.00118 0.00002 0.00123
O14 0.00223 0.00323 -0.00201
O15 -0.06194 0.08762 0.07817
O16 0.00536 0.00579 -0.00004
O17 -0.00319 0.00263 -0.00170
O18 -0.00888 0.01163 -0.01520
O19 -0.00573 0.00128 0.00156
O20 0.00361 0.02526 -0.00538
O21 0.02030 -0.51935 -0.29546
O22 0.00471 -0.00369 -0.00811
O23 -0.00143 0.00599 -0.00201
O24 -0.00158 -0.00522 -0.00375
O25 -0.00058 0.01246 0.00257
O26 0.05863 0.02324 0.05147
P1 0.00095 0.01062 0.00539
P2 -0.00242 -0.00863 -0.00691
V1 0.00008 0.00434 0.00064
V2 0.00037 -0.01608 0.00122
Se1 0.00068 -0.01244 0.00954
Se2 0.00037 0.00368 -0.00490
Se3 -0.00091 0.00552 0.00225
Se4 0.00176 -0.00610 0.00499
Yb1 0.00079 -0.00032 -0.00548
Yb2 -0.00112 0.02298 0.00826

O21 moved by 0.00186 -0.01488 -0.00001
N1 -0.00275 0.00281 0.00114
N2 0.01641 -0.33146 -0.15470
O1 -0.00062 -0.00029 -0.00083
O2 0.00679 -0.00501 -0.00286
O3 0.00030 0.00262 0.00033
O4 0.00077 0.00175 0.00068
O5 -0.00054 0.00084 -0.00082
O6 -0.00062 0.00240 -0.00431
O7 0.00028 -0.00131 -0.00267
O8 -0.00172 0.00106 -0.00054
O9 -0.00144 0.00057 0.00635
O10 -0.00090 0.00178 0.00038
O11 0.00005 -0.00027 -0.00715
O12 0.00007 0.00166 0.00102
O13 -0.00177 -0.00154 0.00085
O14 -0.00237 -0.00434 -0.00045
O15 0.06376 -0.08904 -0.07595
O16 0.00156 -0.00021 0.00208
O17 0.00241 -0.00865 -0.00177
O18 -0.00012 -0.01280 0.01657
O19 0.00224 -0.01892 -0.01080
O20 -0.00623 -0.01699 0.01006
O21 -0.02284 0.49204 0.26959
O22 -0.00443 0.01021 0.01177
O23 0.00203 -0.00046 0.00062
O24 0.00113 0.00204 -0.00212
O25 0.00129 0.00171 0.00374
O26 -0.06393 -0.02392 -0.04977
P1 0.00164 -0.01346 -0.00076
P2 0.00173 0.01154 0.00074
V1 0.00056 -0.00057 0.00286
V2 -0.00215 0.00525 -0.00503
Se1 0.00246 0.00952 0.00611
Se2 -0.00105 0.00197 0.00477
Se3 0.00010 -0.00197 -0.00233
Se4 0.00845 0.00743 -0.01195
Yb1 0.00094 0.00319 0.00669
Yb2 -0.00149 -0.02913 -0.01157

O21 moved by -0.00192 -0.00484 0.01407
N1 -0.00241 -0.00056 0.00017
N2 -0.01222 0.03706 0.16444
O1 0.00151 -0.00194 0.00149
O2 0.00614 -0.00389 -0.00194
O3 -0.00155 0.00063 0.00306
O4 0.00121 -0.00553 0.00591
O5 0.00047 -0.00232 0.00058
O6 -0.00079 -0.00149 0.00091
O7 -0.00177 -0.00322 -0.00136
O8 -0.00181 0.00309 0.00060
O9 -0.00128 0.00266 0.00937
O10 0.00094 -0.00014 0.00247
O11 0.00061 0.00229 -0.00552
O12 -0.00066 -0.00263 0.00418
O13 -0.00136 -0.00042 0.00143
O14 0.00049 0.00000 -0.00137
O15 -0.01187 0.04256 -0.01717
O16 0.00466 0.00404 -0.00033
O17 -0.00126 -0.00241 -0.00227
O18 -0.00039 -0.00981 0.00979
O19 -0.00355 -0.00467 -0.00496
O20 -0.00411 -0.00329 0.00221
O21 0.00279 -0.10120 -0.17193
O22 -0.00250 0.00540 0.01059
O23 -0.00093 0.00415 -0.00204
O24 -0.00105 -0.00245 0.00451
O25 0.00047 0.00765 0.00223
O26 0.02481 0.03832 -0.01622
P1 0.00166 -0.00219 -0.00435
P2 -0.00137 -0.00241 -0.00252
V1 -0.00107 0.00458 -0.00374
V2 -0.00025 -0.00612 0.00228
Se1 0.00162 -0.00373 0.00599
Se2 0.00106 0.00083 -0.00945
Se3 -0.00037 0.01065 -0.00085
Se4 0.00727 0.00218 -0.00382
Yb1 0.00066 0.00186 -0.00170
Yb2 -0.00382 -0.00752 0.01932

O21 moved by 0.00192 0.00484 -0.01407
N1 -0.00271 0.00154 0.00080
N2 0.01401 -0.04200 -0.16823
O1 -0.00196 0.00059 -0.00266
O2 0.00650 -0.00464 -0.00273
O3 0.00270 0.00078 -0.00351
O4 0.00090 0.00405 -0.00498
O5 -0.00063 0.00099 -0.00077
O6 -0.00103 -0.00204 -0.00188
O7 0.00156 -0.00046 -0.00450
O8 -0.00174 0.00164 -0.00005
O9 -0.00168 0.00163 0.00974
O10 -0.00243 0.00052 -0.00313
O11 0.00090 0.00238 -0.00923
O12 0.00049 0.00306 -0.00065
O13 -0.00161 -0.00112 0.00065
O14 -0.00068 -0.00118 -0.00107
O15 0.01606 -0.04707 0.01468
O16 0.00221 0.00149 0.00240
O17 0.00054 -0.00370 -0.00118
O18 -0.00854 0.00852 -0.00842
O19 -0.00002 -0.01299 -0.00425
O20 0.00164 0.01174 0.00246
O21 -0.00441 0.10765 0.17964
O22 0.00256 0.00123 -0.00644
O23 0.00156 0.00133 0.00067
O24 0.00061 -0.00068 -0.01062
O25 0.00025 0.00646 0.00410
O26 -0.03126 -0.03872 0.01558
P1 0.00091 -0.00097 0.00905
P2 0.00069 0.00546 -0.00360
V1 0.00176 -0.00090 0.00741
V2 -0.00155 -0.00458 -0.00621
Se1 0.00155 0.00105 0.00963
Se2 -0.00174 0.00493 0.00952
Se3 -0.00047 -0.00733 0.00088
Se4 0.00288 -0.00080 -0.00327
Yb1 0.00109 0.00102 0.00306
Yb2 0.00105 0.00116 -0.02292

O22 moved by 0.01500 0.00001 0.00003
N1 -0.00184 0.00168 0.00061
N2 0.00514 -0.00592 -0.00622
O1 -0.00192 -0.00061 -0.00341
O2 0.00609 -0.00475 -0.00236
O3 0.04217 -0.00594 -0.06148
O4 0.00076 0.00019 0.00065
O5 0.00104 -0.00298 -0.00063
O6 -0.01350 -0.01173 -0.00895
O7 0.00294 -0.00053 -0.00591
O8 -0.00181 0.00162 0.00030
O9 -0.00089 0.00201 0.00679
O10 0.00581 0.00207 0.03456
O11 0.00000 0.00061 -0.00306
O12 0.00072 0.00233 0.00113
O13 -0.00206 -0.00151 0.00137
O14 -0.00058 -0.00149 -0.00149
O15 -0.00027 -0.00348 0.00124
O16 0.00465 0.00381 -0.00119
O17 0.00101 -0.00944 -0.00634
O18 0.03465 -0.00088 -0.01156
O19 -0.00085 -0.00555 -0.00511
O20 -0.00692 0.00976 -0.00147
O21 0.00015 0.00846 0.00165
O22 -0.13027 0.05298 0.04619
O23 -0.00121 0.00368 -0.00264
O24 -0.00056 -0.00196 -0.00340
O25 0.00060 0.00491 0.00218
O26 -0.00380 -0.00002 -0.00026
P1 0.06134 -0.02187 -0.01340
P2 -0.00126 -0.00031 0.00127
V1 -0.02028 -0.00027 0.01551
V2 0.00223 -0.00273 0.00467
Se1 0.00026 0.00211 0.00377
Se2 -0.00041 0.00141 0.00066
Se3 -0.00008 0.00042 0.00115
Se4 0.02005 -0.00966 0.01507
Yb1 0.00149 0.00743 0.00026
Yb2 -0.00260 -0.01380 -0.00016

O22 moved by -0.01500 -0.00001 -0.00003
N1 -0.00325 -0.00068 0.00036
N2 -0.00326 -0.00039 0.00337
O1 0.00150 -0.00074 0.00227
O2 0.00652 -0.00378 -0.00233
O3 -0.04152 0.00732 0.06209
O4 0.00129 -0.00172 0.00049
O5 -0.00120 0.00168 0.00044
O6 0.01186 0.00782 0.00774
O7 -0.00319 -0.00317 0.00008
O8 -0.00177 0.00310 0.00026
O9 -0.00208 0.00231 0.01230
O10 -0.00765 -0.00181 -0.03529
O11 0.00151 0.00406 -0.01166
O12 -0.00090 -0.00187 0.00236
O13 -0.00094 -0.00003 0.00072
O14 0.00041 0.00032 -0.00096
O15 0.00412 -0.00120 -0.00282
O16 0.00222 0.00171 0.00324
O17 -0.00175 0.00333 0.00289
O18 -0.04326 -0.00073 0.01214
O19 -0.00276 -0.01218 -0.00411
O20 0.00446 -0.00122 0.00600
O21 -0.00138 -0.00091 0.00359
O22 0.12981 -0.04405 -0.04004
O23 0.00183 0.00179 0.00126
O24 -0.00016 -0.00120 -0.00283
O25 0.00013 0.00920 0.00413
O26 -0.00280 -0.00048 0.00034
P1 -0.05816 0.01821 0.01609
P2 0.00057 0.00335 -0.00732
V1 0.02109 0.00396 -0.01177
V2 -0.00403 -0.00798 -0.00855
Se1 0.00291 -0.00485 0.01182
Se2 -0.00024 0.00433 -0.00052
Se3 -0.00073 0.00298 -0.00115
Se4 -0.00972 0.01047 -0.02251
Yb1 0.00037 -0.00450 0.00107
Yb2 0.00017 0.00758 -0.00318

O22 moved by -0.00186 0.01488 0.00001
N1 -0.00493 -0.00491 -0.00024
N2 -0.00902 0.01293 0.00319
O1 0.00316 -0.00150 0.00447
O2 0.00645 -0.00160 -0.00175
O3 -0.01717 -0.01101 0.02626
O4 0.00180 -0.00278 0.00080
O5 0.00055 -0.00096 0.00204
O6 0.00371 0.05615 0.05608
O7 -0.00228 -0.00278 0.00214
O8 -0.00182 0.00645 0.00098
O9 -0.00321 0.00290 0.01931
O10 -0.00196 -0.01020 -0.00555
O11 0.00320 0.00819 -0.01996
O12 -0.00046 -0.00544 0.00415
O13 0.00035 0.00201 0.00039
O14 0.00216 0.00273 -0.00138
O15 0.01375 0.00285 -0.01411
O16 0.00009 0.00173 0.00710
O17 -0.00503 0.01288 0.00809
O18 -0.02689 -0.01708 0.01334
O19 -0.00209 -0.01186 -0.00075
O20 0.00289 0.01670 0.02861
O21 -0.00110 -0.00384 0.00254
O22 0.06335 -0.20966 -0.13896
O23 0.00361 0.00138 0.00385
O24 0.00042 -0.00340 0.00169
O25 -0.00070 0.01386 0.00519
O26 -0.00250 -0.00325 -0.00134
P1 -0.02473 0.11022 0.06926
P2 0.00232 0.00398 -0.01589
V1 0.00284 0.00292 -0.01612
V2 -0.00735 -0.01864 -0.01587
Se1 0.00379 -0.01209 0.01928
Se2 -0.00096 0.00594 -0.00419
Se3 -0.00039 0.00415 -0.00404
Se4 0.00004 0.04828 -0.02973
Yb1 -0.00571 -0.02023 -0.00514
Yb2 0.00379 0.02499 -0.00379

O22 moved by 0.00186 -0.01488 -0.00001
N1 -0.00015 0.00591 0.00121
N2 0.01084 -0.01909 -0.00609
O1 -0.00365 0.00016 -0.00568
O2 0.00617 -0.00692 -0.00293
O3 0.01892 0.01214 -0.02745
O4 0.00024 0.00128 0.00035
O5 -0.00068 -0.00049 -0.00222
O6 -0.00541 -0.05845 -0.05572
O7 0.00210 -0.00088 -0.00813
O8 -0.00177 -0.00174 -0.00042
O9 0.00026 0.00141 -0.00025
O10 0.00024 0.01059 0.00442
O11 -0.00171 -0.00356 0.00531
O12 0.00029 0.00598 -0.00066
O13 -0.00336 -0.00356 0.00171
O14 -0.00234 -0.00390 -0.00109
O15 -0.00978 -0.00725 0.01221
O16 0.00684 0.00382 -0.00513
O17 0.00443 -0.01931 -0.01179
O18 0.01859 0.01689 -0.01263
O19 -0.00149 -0.00574 -0.00844
O20 -0.00532 -0.00868 -0.02488
O21 -0.00020 0.01129 0.00279
O22 -0.06623 0.21963 0.13918
O23 -0.00304 0.00413 -0.00530
O24 -0.00114 0.00023 -0.00791
O25 0.00144 0.00013 0.00107
O26 -0.00404 0.00272 0.00149
P1 0.02685 -0.11321 -0.05951
P2 -0.00305 -0.00105 0.00990
V1 -0.00209 0.00083 0.02024
V2 0.00564 0.00808 0.01220
Se1 -0.00068 0.00944 -0.00378
Se2 0.00031 -0.00029 0.00433
Se3 -0.00046 -0.00080 0.00409
Se4 0.01206 -0.05146 0.02233
Yb1 0.00750 0.02323 0.00637
Yb2 -0.00615 -0.03150 0.00076

O22 moved by -0.00192 -0.00484 0.01407
N1 -0.00283 -0.00110 0.00006
N2 0.00646 -0.00385 0.00858
O1 0.00736 -0.00399 0.00883
O2 0.00606 -0.00364 -0.00210
O3 -0.03812 0.01491 0.04462
O4 0.00324 -0.00633 0.00133
O5 -0.00154 0.00638 0.00095
O6 0.00056 0.01113 -0.00279
O7 -0.00493 -0.00438 0.00881
O8 -0.00183 0.00385 0.00008
O9 -0.00277 0.00431 0.01728
O10 0.03184 0.01041 0.06538
O11 0.00190 0.00410 -0.01348
O12 -0.00075 -0.01014 0.00762
O13 -0.00082 0.00012 0.00111
O14 0.00101 0.00122 -0.00207
O15 -0.00455 -0.00974 0.00636
O16 0.00237 0.00453 0.00420
O17 -0.00076 -0.00033 -0.00252
O18 -0.01650 0.01124 -0.00331
O19 0.00049 -0.00121 0.00442
O20 -0.00497 0.04209 0.02411
O21 -0.00455 -0.00438 0.00730
O22 0.04438 -0.06758 -0.43432
O23 0.00123 0.00453 0.00159
O24 0.00118 -0.00548 0.01190
O25 -0.00117 0.01190 0.00484
O26 -0.00490 -0.00052 -0.00282
P1 -0.03239 0.06302 0.28998
P2 0.00000 -0.00462 -0.01358
V1 -0.01527 -0.00058 -0.03438
V2 0.00028 -0.01896 -0.00683
Se1 0.00071 -0.00225 0.01215
Se2 -0.00268 0.00891 -0.01407
Se3 0.00162 0.01076 -0.00806
Se4 0.03241 -0.05444 0.02011
Yb1 0.00084 -0.00892 0.00133
Yb2 -0.00260 -0.00094 -0.01265

O22 moved by 0.00192 0.00484 -0.01407
N1 -0.00229 0.00202 0.00090
N2 -0.00458 -0.00228 -0.01172
O1 -0.00767 0.00258 -0.00983
O2 0.00656 -0.00486 -0.00259
O3 0.03813 -0.01313 -0.04405
O4 -0.00116 0.00473 -0.00018
O5 0.00135 -0.00755 -0.00112
O6 -0.00221 -0.01455 0.00181
O7 0.00462 0.00067 -0.01450
O8 -0.00175 0.00091 0.00047
O9 -0.00022 0.00002 0.00193
O10 -0.03232 -0.00981 -0.06402
O11 -0.00036 0.00064 -0.00140
O12 0.00057 0.01047 -0.00407
O13 -0.00215 -0.00163 0.00096
O14 -0.00116 -0.00234 -0.00036
O15 0.00854 0.00535 -0.00817
O16 0.00446 0.00098 -0.00208
O17 -0.00005 -0.00549 -0.00076
O18 0.00732 -0.01234 0.00460
O19 -0.00408 -0.01656 -0.01356
O20 0.00259 -0.03405 -0.01967
O21 0.00345 0.01205 -0.00224
O22 -0.04041 0.06147 0.41916
O23 -0.00056 0.00092 -0.00290
O24 -0.00187 0.00229 -0.01798
O25 0.00190 0.00227 0.00151
O26 -0.00165 -0.00002 0.00299
P1 0.03151 -0.05450 -0.26619
P2 -0.00066 0.00764 0.00733
V1 0.01575 0.00425 0.03759
V2 -0.00220 0.00817 0.00271
Se1 0.00249 -0.00061 0.00358
Se2 0.00200 -0.00310 0.01409
Se3 -0.00242 -0.00727 0.00797
Se4 -0.02206 0.05616 -0.02848
Yb1 0.00098 0.01158 0.00001
Yb2 -0.00044 -0.00504 0.00821

O23 moved by 0.01500 0.00001 0.00003
N1 -0.00260 0.00008 -0.00004
N2 0.00060 -0.00019 0.00069
O1 0.00018 -0.00043 -0.00114
O2 0.00593 -0.00433 -0.00175
O3 -0.00051 0.00086 0.00133
O4 0.00184 -0.00255 -0.00033
O5 -0.00074 0.00126 0.00041
O6 -0.00059 -0.00038 0.00140
O7 -0.00111 -0.00073 -0.00324
O8 -0.00141 0.00235 0.00166
O9 0.00496 -0.01487 0.04384
O10 0.00005 0.00039 0.00098
O11 -0.00127 -0.00246 0.00318
O12 -0.00037 -0.00122 0.00244
O13 -0.00117 -0.00116 0.00231
O14 -0.00141 -0.00500 0.00923
O15 0.00261 -0.00414 -0.00132
O16 0.14362 0.01266 -0.02773
O17 0.02915 0.00237 0.01441
O18 -0.00229 0.00230 -0.00125
O19 -0.00101 -0.03859 -0.00520
O20 -0.00075 0.00973 0.00294
O21 -0.00059 0.00197 0.00069
O22 -0.00144 0.00650 0.00372
O23 -0.35364 0.19180 -0.18547
O24 -0.00095 -0.00424 -0.00378
O25 0.01879 -0.01636 0.00530
O26 -0.00324 -0.00166 -0.00048
P1 0.00180 -0.00272 -0.00196
P2 0.08857 -0.08692 0.06494
V1 0.00042 0.00071 0.00029
V2 0.06381 -0.05924 0.08000
Se1 0.00293 0.01059 0.00668
Se2 -0.00067 0.00743 -0.00157
Se3 -0.00190 0.00106 0.00286
Se4 0.00616 -0.00840 -0.00600
Yb1 0.00390 0.00156 -0.01782
Yb2 0.00235 0.00197 0.00972

O23 moved by -0.01500 -0.00001 -0.00003
N1 -0.00248 0.00090 0.00099
N2 0.00112 -0.00602 -0.00338
O1 -0.00060 -0.00094 0.00000
O2 0.00666 -0.00418 -0.00292
O3 0.00163 0.00053 -0.00173
O4 0.00025 0.00096 0.00145
O5 0.00059 -0.00255 -0.00055
O6 -0.00120 -0.00318 -0.00225
O7 0.00086 -0.00285 -0.00258
O8 -0.00216 0.00239 -0.00106
O9 -0.00742 0.01922 -0.02429
O10 -0.00151 -0.00004 -0.00161
O11 0.00275 0.00702 -0.01767
O12 0.00019 0.00160 0.00111
O13 -0.00183 -0.00038 -0.00020
O14 0.00091 0.00394 -0.01189
O15 0.00133 -0.00057 -0.00036
O16 -0.13805 -0.00629 0.02925
O17 -0.02913 -0.00828 -0.01717
O18 -0.00684 -0.00318 0.00221
O19 -0.00198 0.02016 -0.00406
O20 -0.00172 -0.00099 0.00165
O21 -0.00066 0.00545 0.00453
O22 0.00162 0.00017 0.00004
O23 0.35209 -0.19529 0.18567
O24 0.00022 0.00099 -0.00239
O25 -0.01750 0.02938 0.00087
O26 -0.00330 0.00108 0.00059
P1 0.00080 -0.00032 0.00654
P2 -0.09674 0.10143 -0.07923
V1 0.00029 0.00295 0.00326
V2 -0.05652 0.04633 -0.07748
Se1 -0.00002 -0.01307 0.00892
Se2 0.00000 -0.00157 0.00159
Se3 0.00095 0.00235 -0.00277
Se4 0.00403 0.00950 -0.00122
Yb1 -0.00205 0.00130 0.01869
Yb2 -0.00459 -0.00793 -0.01255

O23 moved by -0.00186 0.01488 0.00001
N1 -0.00258 0.00112 0.00125
N2 0.00101 -0.00824 -0.00459
O1 0.00057 -0.00006 0.00122
O2 0.00665 -0.00431 -0.00312
O3 0.00049 0.00088 0.00023
O4 -0.00124 0.00432 0.00238
O5 0.00038 -0.00220 0.00015
O6 -0.00104 -0.00243 -0.00121
O7 -0.00082 0.00327 0.00121
O8 -0.00227 0.00216 -0.00124
O9 -0.01541 0.00533 -0.02519
O10 -0.00057 0.00031 0.00018
O11 0.00249 0.00645 -0.01962
O12 0.00044 0.00477 0.00044
O13 -0.00179 -0.00068 -0.00017
O14 -0.00245 0.00149 -0.01533
O15 0.00085 0.00086 0.00010
O16 -0.03920 -0.01812 0.01574
O17 -0.01433 -0.01111 -0.01843
O18 -0.00651 -0.00314 0.00370
O19 -0.02807 0.06398 -0.00834
O20 0.00349 0.00076 0.00830
O21 -0.00072 0.00719 0.00548
O22 0.00123 0.00165 0.00325
O23 0.24398 -0.33666 0.18034
O24 0.00025 0.00342 -0.00541
O25 -0.01948 0.01171 -0.00732
O26 -0.00314 0.00210 0.00111
P1 0.00132 -0.00098 0.00226
P2 -0.12373 0.23812 -0.11754
V1 0.00115 -0.00001 -0.00267
V2 0.00793 0.05700 -0.00952
Se1 -0.00053 -0.01284 0.01664
Se2 0.00138 -0.00598 0.00655
Se3 -0.00239 -0.00665 -0.00434
Se4 0.00296 0.01104 -0.00490
Yb1 -0.00250 0.00124 0.01815
Yb2 -0.00779 -0.01573 -0.01979

O23 moved by 0.00186 -0.01488 -0.00001
N1 -0.00252 -0.00015 -0.00029
N2 0.00071 0.00188 0.00180
O1 -0.00099 -0.00129 -0.00233
O2 0.00596 -0.00421 -0.00157
O3 0.00067 0.00051 -0.00067
O4 0.00328 -0.00583 -0.00122
O5 -0.00054 0.00090 -0.00031
O6 -0.00075 -0.00113 0.00032
O7 0.00064 -0.00703 -0.00712
O8 -0.00131 0.00257 0.00179
O9 0.01227 -0.00120 0.04393
O10 -0.00091 0.00005 -0.00084
O11 -0.00096 -0.00176 0.00484
O12 -0.00059 -0.00430 0.00307
O13 -0.00120 -0.00085 0.00225
O14 0.00226 -0.00247 0.01279
O15 0.00305 -0.00547 -0.00175
O16 0.04525 0.02317 -0.01350
O17 0.01381 0.00498 0.01513
O18 -0.00269 0.00217 -0.00267
O19 0.02357 -0.07864 -0.00099
O20 -0.00586 0.00782 -0.00366
O21 -0.00053 0.00033 -0.00016
O22 -0.00101 0.00494 0.00049
O23 -0.22723 0.32584 -0.16895
O24 -0.00095 -0.00653 -0.00078
O25 0.02076 0.00239 0.01400
O26 -0.00341 -0.00261 -0.00097
P1 0.00126 -0.00207 0.00242
P2 0.10790 -0.22087 0.09918
V1 -0.00048 0.00365 0.00628
V2 -0.00941 -0.06787 0.00517
Se1 0.00357 0.01004 -0.00095
Se2 -0.00203 0.01162 -0.00637
Se3 0.00156 0.01000 0.00431
Se4 0.00720 -0.00960 -0.00225
Yb1 0.00428 0.00155 -0.01686
Yb2 0.00533 0.00945 0.01641

O23 moved by -0.00192 -0.00484 0.01407
N1 -0.00286 0.00089 -0.00007
N2 0.00079 0.00031 0.00094
O1 -0.00046 -0.00020 -0.00197
O2 0.00599 -0.00459 -0.00163
O3 -0.00086 0.00107 0.00179
O4 0.00223 -0.00273 -0.00071
O5 -0.00134 0.00359 0.00046
O6 -0.00041 0.00059 0.00217
O7 0.00004 -0.00020 -0.00432
O8 -0.00102 0.00166 0.00251
O9 0.02650 -0.02882 0.07399
O10 0.00029 0.00063 0.00137
O11 -0.00197 -0.00248 0.00873
O12 -0.00023 -0.00072 0.00213
O13 -0.00104 -0.00162 0.00286
O14 0.00648 -0.01219 0.02830
O15 0.00254 -0.00457 -0.00138
O16 0.01890 0.01130 -0.02364
O17 0.00199 0.00135 0.01463
O18 -0.00228 0.00242 -0.00115
O19 0.00991 -0.03659 -0.01973
O20 -0.00048 0.01050 0.00287
O21 -0.00054 0.00167 0.00027
O22 -0.00184 0.00740 0.00450
O23 -0.18705 0.21698 -0.25015
O24 -0.00100 -0.00381 -0.00450
O25 0.01098 -0.00435 0.00098
O26 -0.00334 -0.00197 -0.00051
P1 0.00196 -0.00369 -0.00340
P2 0.06728 -0.13024 0.13483
V1 0.00105 -0.00223 0.00038
V2 0.02773 -0.03440 0.05244
Se1 0.00972 0.01140 -0.00248
Se2 -0.00074 0.00783 -0.00058
Se3 -0.00161 0.00318 0.00520
Se4 0.00611 -0.00971 -0.00713
Yb1 0.00600 0.00148 -0.02839
Yb2 0.00257 0.00087 0.01036

O23 moved by 0.00192 0.00484 -0.01407
N1 -0.00223 0.00006 0.00100
N2 0.00094 -0.00658 -0.00367
O1 0.00005 -0.00117 0.00086
O2 0.00661 -0.00391 -0.00303
O3 0.00201 0.00032 -0.00222
O4 -0.00016 0.00117 0.00186
O5 0.00121 -0.00495 -0.00060
O6 -0.00139 -0.00421 -0.00306
O7 -0.00030 -0.00348 -0.00150
O8 -0.00257 0.00310 -0.00195
O9 -0.03048 0.03417 -0.05696
O10 -0.00177 -0.00028 -0.00203
O11 0.00346 0.00715 -0.02342
O12 0.00005 0.00110 0.00142
O13 -0.00196 0.00009 -0.00077
O14 -0.00644 0.01081 -0.02984
O15 0.00138 -0.00010 -0.00029
O16 -0.01182 -0.00595 0.02597
O17 -0.00300 -0.00733 -0.01772
O18 -0.00687 -0.00336 0.00213
O19 -0.01358 0.01870 0.01089
O20 -0.00192 -0.00184 0.00171
O21 -0.00071 0.00579 0.00500
O22 0.00205 -0.00080 -0.00079
O23 0.19481 -0.22030 0.25220
O24 0.00029 0.00059 -0.00163
O25 -0.01013 0.01825 0.00523
O26 -0.00320 0.00141 0.00063
P1 0.00062 0.00069 0.00807
P2 -0.07655 0.14176 -0.14431
V1 -0.00040 0.00597 0.00319
V2 -0.02733 0.02368 -0.05631
Se1 -0.00647 -0.01426 0.01822
Se2 0.00008 -0.00203 0.00058
Se3 0.00078 0.00023 -0.00521
Se4 0.00402 0.01102 -0.00003
Yb1 -0.00424 0.00140 0.02967
Yb2 -0.00488 -0.00692 -0.01335

O24 moved by 0.01500 0.00001 0.00003
N1 -0.00348 -0.00088 0.00092
N2 -0.00422 -0.00209 -0.00109
O1 0.00059 -0.00126 -0.00038
O2 0.00624 -0.00385 -0.00215
O3 -0.00037 0.00025 0.00147
O4 0.02616 -0.00349 0.01297
O5 0.00043 -0.00273 0.00062
O6 -0.00104 -0.00152 0.00038
O7 0.00177 -0.00595 -0.00421
O8 -0.00174 0.00363 0.00043
O9 -0.00124 0.00229 0.00788
O10 -0.00070 0.00038 0.00060
O11 0.00059 0.00224 -0.00595
O12 -0.00829 -0.01251 -0.00195
O13 -0.00043 0.00008 0.00175
O14 -0.00027 -0.00073 -0.00104
O15 0.00571 -0.00346 0.00196
O16 0.00353 0.00230 0.00053
O17 -0.00023 -0.00354 -0.00173
O18 -0.00761 -0.00287 0.00314
O19 -0.00415 -0.00692 -0.00611
O20 -0.00086 0.00348 0.00295
O21 0.01100 0.00363 0.00364
O22 -0.00007 0.00412 0.00381
O23 -0.00029 0.00329 -0.00129
O24 -0.10814 -0.04809 -0.12701
O25 0.00049 0.00728 0.00298
O26 0.00014 0.00206 -0.00127
P1 0.00209 -0.00132 -0.00126
P2 -0.00106 0.00278 -0.00109
V1 -0.00052 0.00532 -0.00091
V2 -0.00023 -0.00498 -0.00129
Se1 0.00159 -0.00150 0.00680
Se2 0.08134 0.05258 0.10807
Se3 -0.01076 0.00897 0.00902
Se4 0.00585 0.00097 -0.00428
Yb1 0.00056 0.00096 -0.00038
Yb2 0.00764 0.00110 -0.00658

O24 moved by -0.01500 -0.00001 -0.00003
N1 -0.00175 0.00180 0.00006
N2 0.00572 -0.00411 -0.00153
O1 -0.00106 -0.00012 -0.00080
O2 0.00647 -0.00464 -0.00253
O3 0.00152 0.00113 -0.00190
O4 -0.02437 0.00182 -0.01265
O5 -0.00057 0.00135 -0.00083
O6 -0.00080 -0.00208 -0.00131
O7 -0.00189 0.00230 -0.00173
O8 -0.00179 0.00115 0.00012
O9 -0.00171 0.00199 0.01119
O10 -0.00076 -0.00004 -0.00124
O11 0.00093 0.00247 -0.00874
O12 0.00805 0.01290 0.00560
O13 -0.00245 -0.00161 0.00034
O14 0.00011 -0.00042 -0.00141
O15 -0.00152 -0.00110 -0.00367
O16 0.00341 0.00328 0.00152
O17 -0.00052 -0.00252 -0.00173
O18 -0.00144 0.00176 -0.00186
O19 0.00064 -0.01056 -0.00319
O20 -0.00165 0.00514 0.00169
O21 -0.01224 0.00354 0.00210
O22 0.00031 0.00252 -0.00004
O23 0.00090 0.00222 -0.00010
O24 0.10701 0.04522 0.12447
O25 0.00022 0.00688 0.00334
O26 -0.00653 -0.00251 0.00138
P1 0.00052 -0.00165 0.00590
P2 0.00041 0.00022 -0.00505
V1 0.00117 -0.00139 0.00456
V2 -0.00156 -0.00580 -0.00254
Se1 0.00157 -0.00131 0.00882
Se2 -0.08105 -0.04738 -0.11057
Se3 0.00988 -0.00571 -0.00898
Se4 0.00436 0.00050 -0.00288
Yb1 0.00114 0.00194 0.00167
Yb2 -0.01067 -0.00716 0.00250

O24 moved by -0.00186 0.01488 0.00001
N1 -0.00537 -0.00222 0.00093
N2 0.00257 0.00158 0.00092
O1 -0.00178 -0.00140 -0.00413
O2 0.00680 -0.00406 -0.00214
O3 0.00287 0.00119 -0.00380
O4 -0.00265 -0.01999 -0.01485
O5 -0.00018 0.00242 -0.00149
O6 -0.00065 -0.00036 -0.00121
O7 -0.00331 0.00732 -0.01384
O8 -0.00144 0.00476 0.00026
O9 -0.00173 0.00533 0.01241
O10 -0.00270 0.00023 -0.00363
O11 0.00080 0.00275 -0.00693
O12 -0.00819 -0.02134 -0.02010
O13 0.00131 0.00132 0.00319
O14 0.00010 -0.00003 -0.00128
O15 0.00279 -0.00401 -0.00079
O16 0.00716 0.00674 0.00002
O17 -0.00070 -0.00192 -0.00177
O18 -0.00142 0.00119 -0.00195
O19 0.00547 0.01499 -0.00198
O20 -0.00260 0.00582 0.00102
O21 -0.00221 0.00010 0.00031
O22 -0.00023 0.00136 -0.00312
O23 -0.00220 0.00730 -0.00170
O24 -0.03292 -0.13185 -0.04332
O25 -0.00053 0.01200 0.00423
O26 -0.00547 -0.00350 0.00137
P1 -0.00011 -0.00250 0.00912
P2 -0.00270 -0.01270 -0.00908
V1 -0.00147 0.00000 0.01344
V2 0.00010 -0.01232 -0.00011
Se1 0.00164 -0.00302 0.00729
Se2 0.03976 0.11808 0.10702
Se3 0.00551 -0.00333 0.00668
Se4 0.00453 0.00159 -0.00173
Yb1 0.00171 -0.00315 -0.00106
Yb2 -0.00258 0.03168 -0.02825

O24 moved by 0.00186 -0.01488 -0.00001
N1 0.00027 0.00315 0.00003
N2 -0.00085 -0.00782 -0.00361
O1 0.00136 -0.00001 0.00298
O2 0.00580 -0.00444 -0.00253
O3 -0.00173 0.00018 0.00337
O4 0.00474 0.01813 0.01600
O5 0.00007 -0.00379 0.00132
O6 -0.00114 -0.00322 0.00034
O7 0.00296 -0.01076 0.00767
O8 -0.00215 0.00001 0.00031
O9 -0.00124 -0.00100 0.00667
O10 0.00124 0.00010 0.00299
O11 0.00072 0.00193 -0.00780
O12 0.00829 0.02157 0.02367
O13 -0.00429 -0.00284 -0.00111
O14 -0.00027 -0.00113 -0.00115
O15 0.00115 -0.00065 -0.00087
O16 -0.00035 -0.00125 0.00202
O17 -0.00004 -0.00414 -0.00167
O18 -0.00776 -0.00214 0.00298
O19 -0.00932 -0.03346 -0.00715
O20 0.00023 0.00282 0.00365
O21 0.00101 0.00740 0.00492
O22 0.00045 0.00525 0.00691
O23 0.00285 -0.00187 0.00032
O24 0.03287 0.12814 0.03571
O25 0.00126 0.00212 0.00209
O26 -0.00109 0.00294 -0.00124
P1 0.00270 -0.00054 -0.00451
P2 0.00203 0.01580 0.00314
V1 0.00204 0.00402 -0.00974
V2 -0.00190 0.00158 -0.00383
Se1 0.00152 0.00027 0.00830
Se2 -0.04099 -0.11065 -0.10747
Se3 -0.00633 0.00699 -0.00641
Se4 0.00558 -0.00019 -0.00552
Yb1 0.00008 0.00595 0.00232
Yb2 0.00021 -0.03847 0.02687

O24 moved by -0.00192 -0.00484 0.01407
N1 -0.00460 -0.00422 0.00037
N2 0.00496 -0.01137 -0.00475
O1 0.00135 -0.00797 -0.00007
O2 0.00653 -0.00260 -0.00189
O3 -0.00692 -0.00251 0.01092
O4 0.02387 -0.02131 -0.00725
O5 0.00353 -0.01160 0.00215
O6 -0.00110 -0.00326 0.00600
O7 0.00064 -0.01025 -0.00256
O8 -0.00170 0.00606 0.00125
O9 -0.00040 -0.00015 -0.00055
O10 0.00739 -0.00321 0.01122
O11 -0.00015 0.00173 -0.00068
O12 0.00010 -0.02156 0.05417
O13 0.00070 0.00165 0.00315
O14 -0.00069 -0.00125 -0.00031
O15 0.00190 0.00375 0.00376
O16 0.00174 -0.00043 -0.00137
O17 0.00052 -0.00597 -0.00163
O18 -0.01486 -0.00854 0.01064
O19 -0.00940 -0.03246 -0.02021
O20 0.00605 -0.00566 0.00703
O21 -0.00079 0.00427 0.01084
O22 -0.00002 0.00834 0.01977
O23 0.00057 -0.00110 -0.00259
O24 -0.08490 0.00199 -0.37034
O25 0.00178 0.00481 0.00137
O26 -0.00683 0.00294 0.00768
P1 0.00549 -0.00005 -0.02481
P2 0.00154 0.01640 0.01285
V1 -0.00670 0.03734 -0.01412
V2 -0.00063 0.00079 0.00109
Se1 0.00178 -0.00241 0.00270
Se2 0.06343 0.06171 0.24350
Se3 0.00132 0.02064 0.01921
Se4 0.00632 0.00240 -0.01339
Yb1 -0.00076 0.00351 -0.00362
Yb2 -0.00104 -0.02045 0.04047

O24 moved by 0.00192 0.00484 -0.01407
N1 -0.00058 0.00509 0.00060
N2 -0.00332 0.00511 0.00211
O1 -0.00164 0.00655 -0.00092
O2 0.00613 -0.00586 -0.00275
O3 0.00801 0.00393 -0.01124
O4 -0.02171 0.01953 0.00851
O5 -0.00368 0.01024 -0.00231
O6 -0.00070 -0.00027 -0.00685
O7 -0.00099 0.00649 -0.00311
O8 -0.00187 -0.00123 -0.00068
O9 -0.00255 0.00445 0.01960
O10 -0.00884 0.00358 -0.01175
O11 0.00166 0.00298 -0.01399
O12 -0.00048 0.02198 -0.05245
O13 -0.00360 -0.00315 -0.00103
O14 0.00053 0.00009 -0.00215
O15 0.00223 -0.00821 -0.00536
O16 0.00517 0.00598 0.00338
O17 -0.00126 -0.00017 -0.00185
O18 0.00557 0.00740 -0.00938
O19 0.00579 0.01478 0.01064
O20 -0.00828 0.01401 -0.00235
O21 -0.00046 0.00312 -0.00546
O22 0.00030 -0.00165 -0.01577
O23 0.00003 0.00659 0.00117
O24 0.09208 0.00525 0.37689
O25 -0.00104 0.00925 0.00491
O26 0.00023 -0.00343 -0.00739
P1 -0.00286 -0.00298 0.02916
P2 -0.00223 -0.01337 -0.01888
V1 0.00731 -0.03379 0.01731
V2 -0.00114 -0.01142 -0.00482
Se1 0.00137 -0.00040 0.01289
Se2 -0.07182 -0.06297 -0.25922
Se3 -0.00217 -0.01686 -0.01927
Se4 0.00381 -0.00090 0.00611
Yb1 0.00250 -0.00073 0.00481
Yb2 -0.00150 0.01100 -0.03912

O25 moved by 0.01500 0.00001 0.00003
N1 -0.00248 0.00068 0.00056
N2 -0.00109 -0.00179 -0.00106
O1 -0.00116 -0.00091 -0.00367
O2 0.00624 -0.00434 -0.00236
O3 0.00128 0.00078 -0.00150
O4 0.00359 -0.00417 -0.00239
O5 -0.00051 0.00082 -0.00050
O6 -0.00081 -0.00136 -0.00076
O7 0.00366 0.00024 -0.00138
O8 -0.00175 0.00222 0.00028
O9 -0.00230 0.00195 0.01282
O10 -0.00128 0.00025 -0.00125
O11 0.00109 0.00355 -0.00653
O12 -0.00001 0.00003 0.00151
O13 -0.00148 -0.00084 0.00097
O14 0.01201 -0.00568 -0.01404
O15 0.00324 -0.00386 -0.00046
O16 -0.00255 0.01646 0.00273
O17 -0.00331 0.01463 0.00881
O18 -0.00496 -0.00073 0.00028
O19 -0.00123 -0.01431 -0.00450
O20 -0.00161 -0.00021 -0.00255
O21 -0.00045 0.00282 0.00247
O22 0.00035 0.00223 -0.00013
O23 0.01827 -0.01502 0.00673
O24 -0.00022 -0.00249 -0.00184
O25 -0.08593 0.12666 0.02614
O26 -0.00248 -0.00058 -0.00001
P1 0.00087 -0.00210 0.00451
P2 -0.00674 0.00397 -0.00891
V1 0.00225 0.00137 0.00493
V2 0.07290 -0.12058 -0.02652
Se1 -0.00684 -0.00503 0.00576
Se2 -0.00247 0.00464 -0.00078
Se3 -0.00221 0.00040 0.00420
Se4 0.00803 -0.00055 -0.00010
Yb1 0.00120 0.00022 -0.00032
Yb2 -0.00109 0.00068 -0.00114

O25 moved by -0.01500 -0.00001 -0.00003
N1 -0.00262 0.00028 0.00041
N2 0.00282 -0.00448 -0.00168
O1 0.00069 -0.00044 0.00248
O2 0.00637 -0.00417 -0.00232
O3 -0.00010 0.00061 0.00101
O4 -0.00146 0.00252 0.00347
O5 0.00036 -0.00212 0.00033
O6 -0.00098 -0.00221 -0.00015
O7 -0.00392 -0.00394 -0.00463
O8 -0.00183 0.00252 0.00028
O9 -0.00070 0.00236 0.00638
O10 -0.00023 0.00011 0.00054
O11 0.00042 0.00118 -0.00817
O12 -0.00016 0.00039 0.00201
O13 -0.00151 -0.00069 0.00111
O14 -0.01187 0.00488 0.01170
O15 0.00068 -0.00079 -0.00120
O16 0.00919 -0.01095 -0.00071
O17 0.00252 -0.02042 -0.01202
O18 -0.00423 -0.00024 0.00073
O19 -0.00239 -0.00338 -0.00465
O20 -0.00083 0.00859 0.00696
O21 -0.00081 0.00465 0.00282
O22 -0.00012 0.00430 0.00377
O23 -0.01800 0.02106 -0.00829
O24 -0.00048 -0.00073 -0.00427
O25 0.08415 -0.11023 -0.01926
O26 -0.00407 0.00002 0.00014
P1 0.00170 -0.00094 0.00028
P2 0.00622 -0.00091 0.00277
V1 -0.00155 0.00233 -0.00119
V2 -0.07182 0.10691 0.02222
Se1 0.00990 0.00205 0.00983
Se2 0.00175 0.00116 0.00083
Se3 0.00138 0.00297 -0.00413
Se4 0.00221 0.00192 -0.00692
Yb1 0.00060 0.00257 0.00157
Yb2 -0.00129 -0.00673 -0.00206

O25 moved by -0.00186 0.01488 0.00001
N1 -0.00279 0.00036 0.00072
N2 0.00574 -0.01008 -0.00586
O1 0.00318 -0.00097 0.00725
O2 0.00664 -0.00412 -0.00245
O3 -0.00224 0.00086 0.00527
O4 -0.00313 0.00682 0.00579
O5 0.00143 -0.00612 0.00150
O6 -0.00119 -0.00295 0.00068
O7 -0.00100 -0.00244 0.00786
O8 -0.00189 0.00257 0.00005
O9 0.00246 0.00433 -0.00224
O10 0.00209 0.00026 0.00464
O11 -0.00046 -0.00190 -0.00634
O12 -0.00045 0.00106 0.00311
O13 -0.00163 -0.00065 0.00122
O14 -0.01507 -0.01644 0.00980
O15 -0.00261 0.00369 -0.00175
O16 0.02636 0.02341 -0.01528
O17 0.01622 -0.00876 0.01575
O18 -0.00147 0.00331 0.00037
O19 0.00198 0.00391 -0.00324
O20 0.00176 0.02063 0.01717
O21 -0.00085 0.00922 0.00511
O22 -0.00208 0.01005 0.00923
O23 -0.02489 0.00670 -0.01626
O24 -0.00018 0.00348 -0.00387
O25 0.13523 -0.69921 -0.15837
O26 -0.00475 0.00198 0.00036
P1 0.00268 -0.00035 -0.00797
P2 -0.01200 -0.01722 0.01048
V1 -0.00293 0.00303 -0.01376
V2 -0.13838 0.66695 0.13932
Se1 0.01004 0.02384 0.01761
Se2 0.00317 -0.00306 -0.00068
Se3 0.00263 -0.00293 -0.01377
Se4 -0.00016 -0.00609 -0.01578
Yb1 -0.00041 0.00636 0.00490
Yb2 -0.00105 -0.01951 -0.00058

O25 moved by 0.00186 -0.01488 -0.00001
N1 -0.00233 0.00064 0.00026
N2 -0.00405 0.00372 0.00310
O1 -0.00357 -0.00036 -0.00831
O2 0.00600 -0.00439 -0.00224
O3 0.00337 0.00054 -0.00567
O4 0.00519 -0.00838 -0.00467
O5 -0.00157 0.00479 -0.00164
O6 -0.00059 -0.00061 -0.00155
O7 0.00087 -0.00115 -0.01365
O8 -0.00170 0.00217 0.00050
O9 -0.00539 0.00002 0.02124
O10 -0.00357 0.00011 -0.00527
O11 0.00195 0.00654 -0.00845
O12 0.00028 -0.00062 0.00044
O13 -0.00137 -0.00089 0.00086
O14 0.01501 0.01473 -0.01236
O15 0.00655 -0.00841 0.00016
O16 -0.01892 -0.01770 0.01681
O17 -0.01655 0.00206 -0.01907
O18 -0.00765 -0.00425 0.00064
O19 -0.00554 -0.02156 -0.00593
O20 -0.00406 -0.01154 -0.01217
O21 -0.00041 -0.00171 0.00017
O22 0.00228 -0.00339 -0.00540
O23 0.02492 -0.00142 0.01445
O24 -0.00054 -0.00666 -0.00232
O25 -0.12311 0.66233 0.15021
O26 -0.00175 -0.00248 -0.00021
P1 -0.00008 -0.00270 0.01256
P2 0.01121 0.02000 -0.01654
V1 0.00358 0.00063 0.01721
V2 0.12480 -0.62577 -0.12829
Se1 -0.00695 -0.02652 -0.00175
Se2 -0.00381 0.00877 0.00076
Se3 -0.00353 0.00622 0.01382
Se4 0.01012 0.00754 0.00839
Yb1 0.00217 -0.00354 -0.00355
Yb2 -0.00127 0.01324 -0.00256

O25 moved by -0.00192 -0.00484 0.01407
N1 -0.00230 0.00021 0.00009
N2 -0.00083 -0.00044 0.00136
O1 -0.00006 0.00063 0.00242
O2 0.00612 -0.00418 -0.00201
O3 -0.00005 0.00060 0.00119
O4 0.00007 0.00079 0.00148
O5 0.00009 -0.00113 0.00049
O6 -0.00098 -0.00272 0.00023
O7 0.00147 -0.00085 -0.00006
O8 -0.00174 0.00245 0.00083
O9 -0.00246 0.00131 0.01274
O10 -0.00001 0.00010 0.00077
O11 0.00012 0.00135 -0.00318
O12 -0.00011 0.00050 0.00183
O13 -0.00159 -0.00077 0.00132
O14 -0.01495 0.01594 0.01169
O15 0.00411 -0.00553 -0.00038
O16 -0.00327 -0.01941 0.00086
O17 0.00066 0.01442 -0.00191
O18 -0.00498 0.00028 0.00048
O19 -0.00446 -0.01288 -0.00552
O20 -0.00236 0.00119 -0.00110
O21 -0.00050 0.00155 0.00075
O22 -0.00014 0.00308 0.00194
O23 0.00748 -0.00531 -0.00206
O24 -0.00060 -0.00211 -0.00447
O25 -0.00608 0.06777 -0.05180
O26 -0.00273 -0.00131 -0.00028
P1 0.00164 -0.00029 0.00032
P2 0.00800 0.00565 -0.00748
V1 -0.00107 0.00095 -0.00174
V2 0.00545 -0.06528 0.03763
Se1 0.00777 -0.00102 0.00767
Se2 0.00065 0.00284 0.00059
Se3 -0.00051 0.00158 0.00128
Se4 0.00819 -0.00307 -0.00245
Yb1 0.00123 0.00309 -0.00431
Yb2 -0.00129 0.00005 0.00078

O25 moved by 0.00192 0.00484 -0.01407
N1 -0.00280 0.00074 0.00088
N2 0.00253 -0.00583 -0.00406
O1 -0.00036 -0.00205 -0.00372
O2 0.00649 -0.00433 -0.00267
O3 0.00122 0.00079 -0.00167
O4 0.00201 -0.00237 -0.00034
O5 -0.00024 -0.00020 -0.00066
O6 -0.00081 -0.00086 -0.00113
O7 -0.00177 -0.00287 -0.00585
O8 -0.00184 0.00229 -0.00026
O9 -0.00052 0.00300 0.00645
O10 -0.00150 0.00026 -0.00147
O11 0.00139 0.00336 -0.01156
O12 -0.00006 -0.00009 0.00170
O13 -0.00140 -0.00075 0.00076
O14 0.01452 -0.01673 -0.01383
O15 -0.00013 0.00079 -0.00127
O16 0.01038 0.02553 0.00112
O17 -0.00141 -0.02023 -0.00165
O18 -0.00423 -0.00125 0.00054
O19 0.00093 -0.00483 -0.00363
O20 -0.00007 0.00715 0.00547
O21 -0.00076 0.00589 0.00451
O22 0.00037 0.00344 0.00170
O23 -0.00680 0.01089 0.00091
O24 -0.00011 -0.00109 -0.00166
O25 0.00587 -0.04855 0.05866
O26 -0.00381 0.00075 0.00040
P1 0.00093 -0.00273 0.00446
P2 -0.00887 -0.00258 0.00132
V1 0.00181 0.00277 0.00544
V2 -0.00625 0.04873 -0.04201
Se1 -0.00457 -0.00190 0.00790
Se2 -0.00133 0.00294 -0.00053
Se3 -0.00035 0.00185 -0.00126
Se4 0.00206 0.00446 -0.00458
Yb1 0.00056 -0.00028 0.00555
Yb2 -0.00109 -0.00610 -0.00396

O26 moved by 0.01500 0.00001 0.00003
N1 -0.00235 -0.00036 0.00027
N2 0.42045 0.07150 0.10303
O1 0.00033 -0.00081 0.00007
O2 0.00608 -0.00398 -0.00215
O3 0.00076 0.00027 0.00145
O4 0.00066 -0.00175 0.00220
O5 -0.00003 -0.00105 0.00033
O6 -0.00048 -0.00121 -0.00137
O7 -0.00114 -0.00236 -0.00198
O8 -0.00184 0.00285 0.00046
O9 -0.00148 0.00219 0.00992
O10 -0.00077 0.00006 -0.00012
O11 0.00015 0.00237 -0.00746
O12 -0.00038 -0.00041 0.00193
O13 -0.00136 -0.00052 0.00109
O14 -0.00029 -0.00072 -0.00181
O15 0.16888 -0.01113 0.02517
O16 0.00310 0.00283 0.00105
O17 -0.00097 -0.00287 -0.00215
O18 -0.00823 -0.00445 -0.00061
O19 -0.00452 -0.01003 -0.00649
O20 0.00168 0.00522 0.00178
O21 0.02535 0.06830 0.05787
O22 -0.00032 0.00399 0.00033
O23 0.00034 0.00288 -0.00071
O24 0.00295 -0.00335 -0.00703
O25 0.00115 0.00569 0.00336
O26 -0.61017 -0.11894 -0.18214
P1 -0.00056 -0.00122 0.00154
P2 -0.00027 0.00164 -0.00346
V1 0.00076 0.00259 -0.00086
V2 -0.00083 -0.00516 -0.00102
Se1 0.00420 -0.00237 0.00814
Se2 0.00260 0.00278 -0.00128
Se3 0.00084 0.00462 -0.00093
Se4 0.00846 0.00043 -0.00119
Yb1 0.00139 0.00079 0.00007
Yb2 -0.01418 -0.00828 0.00266

O26 moved by -0.01500 -0.00001 -0.00003
N1 -0.00278 0.00135 0.00071
N2 -0.47194 -0.09346 -0.12766
O1 -0.00076 -0.00055 -0.00118
O2 0.00657 -0.00451 -0.00253
O3 0.00039 0.00114 -0.00190
O4 0.00137 0.00024 -0.00104
O5 -0.00012 -0.00027 -0.00052
O6 -0.00126 -0.00236 0.00048
O7 0.00091 -0.00132 -0.00387
O8 -0.00175 0.00188 0.00009
O9 -0.00148 0.00210 0.00915
O10 -0.00072 0.00031 -0.00054
O11 0.00138 0.00229 -0.00729
O12 0.00022 0.00087 0.00159
O13 -0.00162 -0.00103 0.00098
O14 0.00009 -0.00044 -0.00063
O15 -0.17200 0.00659 -0.02867
O16 0.00376 0.00267 0.00102
O17 0.00030 -0.00329 -0.00129
O18 -0.00092 0.00353 0.00166
O19 0.00087 -0.00776 -0.00281
O20 -0.00397 0.00335 0.00292
O21 -0.02602 -0.06182 -0.05366
O22 0.00066 0.00257 0.00346
O23 0.00029 0.00258 -0.00066
O24 -0.00367 0.00020 0.00081
O25 -0.00044 0.00850 0.00296
O26 0.66245 0.13571 0.20746
P1 0.00310 -0.00183 0.00312
P2 -0.00041 0.00147 -0.00262
V1 -0.00009 0.00107 0.00451
V2 -0.00098 -0.00561 -0.00296
Se1 -0.00104 -0.00022 0.00749
Se2 -0.00324 0.00291 0.00137
Se3 -0.00168 -0.00125 0.00086
Se4 0.00161 0.00097 -0.00601
Yb1 0.00034 0.00206 0.00129
Yb2 0.01255 0.00139 -0.00612

O26 moved by -0.00186 0.01488 0.00001
N1 -0.00247 -0.00057 0.00015
N2 0.03183 0.19728 0.05612
O1 -0.00042 -0.00083 -0.00128
O2 0.00613 -0.00395 -0.00204
O3 0.00055 0.00019 -0.00085
O4 0.00189 -0.00267 0.00084
O5 0.00016 -0.00155 0.00013
O6 -0.00120 -0.00342 -0.00019
O7 -0.00029 -0.00233 -0.00335
O8 -0.00177 0.00294 0.00069
O9 -0.00151 0.00324 0.01095
O10 -0.00082 -0.00033 -0.00076
O11 0.00074 0.00352 -0.00595
O12 -0.00029 -0.00085 0.00248
O13 -0.00138 -0.00041 0.00122
O14 0.00172 0.00116 -0.00135
O15 -0.06259 -0.04703 -0.01823
O16 0.00506 0.00517 -0.00014
O17 -0.00368 0.00320 -0.00140
O18 -0.00021 0.00649 -0.00244
O19 -0.00003 -0.00299 -0.00077
O20 -0.00435 0.01009 -0.00079
O21 0.08860 0.03088 0.06044
O22 0.00039 0.00027 0.00078
O23 -0.00106 0.00492 -0.00192
O24 0.00147 -0.00430 0.00015
O25 -0.00004 0.00942 0.00276
O26 -0.05092 -0.21134 -0.11085
P1 0.00139 0.00144 0.00342
P2 -0.00120 -0.00581 -0.00459
V1 0.00032 0.00360 0.00258
V2 0.00031 -0.01101 0.00186
Se1 0.00014 -0.00884 0.00589
Se2 -0.00056 0.00288 -0.00370
Se3 -0.00028 0.00430 0.00298
Se4 0.00290 -0.00293 -0.00116
Yb1 0.00132 0.00187 -0.00274
Yb2 -0.00988 0.01831 0.01109

O26 moved by 0.00186 -0.01488 -0.00001
N1 -0.00266 0.00152 0.00083
N2 -0.02815 -0.20168 -0.05856
O1 -0.00001 -0.00054 0.00016
O2 0.00651 -0.00455 -0.00263
O3 0.00061 0.00120 0.00043
O4 0.00018 0.00110 0.00032
O5 -0.00030 0.00020 -0.00030
O6 -0.00058 -0.00016 -0.00071
O7 0.00003 -0.00137 -0.00248
O8 -0.00182 0.00181 -0.00013
O9 -0.00145 0.00108 0.00818
O10 -0.00067 0.00069 0.00010
O11 0.00077 0.00117 -0.00876
O12 0.00011 0.00124 0.00107
O13 -0.00160 -0.00112 0.00087
O14 -0.00185 -0.00231 -0.00109
O15 0.06687 0.04165 0.01700
O16 0.00182 0.00038 0.00218
O17 0.00286 -0.00916 -0.00204
O18 -0.00900 -0.00759 0.00344
O19 -0.00355 -0.01468 -0.00840
O20 0.00201 -0.00141 0.00545
O21 -0.09174 -0.02354 -0.05697
O22 -0.00020 0.00636 0.00290
O23 0.00167 0.00058 0.00053
O24 -0.00218 0.00114 -0.00620
O25 0.00077 0.00468 0.00356
O26 0.04311 0.21137 0.11284
P1 0.00117 -0.00443 0.00128
P2 0.00051 0.00875 -0.00152
V1 0.00035 0.00015 0.00102
V2 -0.00207 0.00025 -0.00569
Se1 0.00294 0.00609 0.00966
Se2 -0.00010 0.00287 0.00371
Se3 -0.00052 -0.00084 -0.00299
Se4 0.00726 0.00425 -0.00604
Yb1 0.00046 0.00095 0.00400
Yb2 0.00842 -0.02611 -0.01503

O26 moved by -0.00192 -0.00484 0.01407
N1 -0.00256 -0.00048 0.00031
N2 0.03549 -0.01315 0.14651
O1 0.00071 -0.00123 0.00070
O2 0.00612 -0.00395 -0.00216
O3 0.00014 -0.00011 0.00180
O4 0.00158 -0.00177 0.00040
O5 0.00015 -0.00151 0.00056
O6 -0.00150 -0.00219 0.00075
O7 -0.00052 -0.00221 -0.00195
O8 -0.00182 0.00300 0.00049
O9 -0.00161 0.00241 0.01064
O10 -0.00002 -0.00037 0.00062
O11 0.00056 0.00377 -0.00891
O12 -0.00034 -0.00154 0.00320
O13 -0.00126 -0.00037 0.00122
O14 0.00005 -0.00026 -0.00183
O15 -0.00185 0.00721 -0.03457
O16 0.00345 0.00295 0.00111
O17 -0.00031 -0.00422 -0.00268
O18 -0.00746 -0.00668 0.00022
O19 -0.00196 -0.00801 -0.00414
O20 -0.00231 0.00721 -0.00082
O21 0.04007 0.04090 -0.01151
O22 -0.00021 0.00278 -0.00097
O23 0.00025 0.00294 -0.00061
O24 -0.00268 0.00062 0.00423
O25 0.00029 0.00679 0.00300
O26 -0.06490 -0.03877 -0.11112
P1 0.00119 0.00182 0.00035
P2 -0.00050 0.00057 -0.00411
V1 -0.00002 0.00350 -0.00245
V2 -0.00075 -0.00546 -0.00154
Se1 0.00178 -0.00283 0.01127
Se2 -0.00193 0.00337 -0.00370
Se3 -0.00093 0.00358 -0.00181
Se4 0.00907 0.00359 -0.00065
Yb1 0.00118 -0.00032 -0.00172
Yb2 -0.00664 -0.00158 0.00986

O26 moved by 0.00192 0.00484 -0.01407
N1 -0.00254 0.00143 0.00065
N2 -0.03066 0.00775 -0.14693
O1 -0.00113 -0.00013 -0.00182
O2 0.00648 -0.00456 -0.00252
O3 0.00101 0.00149 -0.00221
O4 0.00048 0.00020 0.00078
O5 -0.00030 0.00017 -0.00071
O6 -0.00032 -0.00137 -0.00162
O7 0.00026 -0.00150 -0.00387
O8 -0.00176 0.00176 0.00008
O9 -0.00136 0.00193 0.00854
O10 -0.00146 0.00072 -0.00128
O11 0.00095 0.00094 -0.00586
O12 0.00017 0.00194 0.00034
O13 -0.00173 -0.00116 0.00087
O14 -0.00020 -0.00087 -0.00062
O15 0.00658 -0.01182 0.03303
O16 0.00343 0.00261 0.00094
O17 -0.00047 -0.00181 -0.00078
O18 -0.00174 0.00559 0.00078
O19 -0.00161 -0.00961 -0.00497
O20 -0.00010 0.00148 0.00541
O21 -0.04114 -0.03375 0.01766
O22 0.00037 0.00379 0.00466
O23 0.00037 0.00256 -0.00077
O24 0.00211 -0.00390 -0.01051
O25 0.00044 0.00734 0.00332
O26 0.05440 0.03775 0.10792
P1 0.00142 -0.00483 0.00431
P2 -0.00020 0.00234 -0.00205
V1 0.00070 0.00023 0.00602
V2 -0.00102 -0.00532 -0.00231
Se1 0.00139 0.00003 0.00436
Se2 0.00132 0.00238 0.00372
Se3 0.00012 -0.00013 0.00180
Se4 0.00112 -0.00215 -0.00650
Yb1 0.00062 0.00310 0.00295
Yb2 0.00399 -0.00458 -0.01277

P1 moved by 0.01500 0.00001 0.00003
N1 -0.00246 0.00078 0.00031
N2 0.00453 -0.00277 -0.00421
O1 0.00181 0.00067 0.01021
O2 0.00690 -0.00511 -0.00266
O3 0.34128 0.11238 -0.03512
O4 0.00226 -0.00301 -0.00192
O5 -0.01642 0.01342 0.00368
O6 0.07052 0.06753 -0.00608
O7 -0.01051 -0.00571 -0.00096
O8 -0.00164 0.00103 -0.00044
O9 -0.00202 0.00293 0.01038
O10 0.15231 -0.12587 0.11145
O11 0.00037 0.00191 -0.00741
O12 -0.00744 -0.00308 0.00367
O13 -0.00108 -0.00056 0.00088
O14 -0.00031 -0.00068 -0.00085
O15 0.00024 -0.00228 0.00047
O16 0.00310 0.00290 0.00206
O17 -0.00072 -0.00133 -0.00010
O18 -0.00635 -0.00380 -0.00045
O19 -0.00132 -0.00805 -0.00280
O20 -0.00276 0.00612 0.00593
O21 -0.00117 0.00338 0.00285
O22 0.05947 -0.01454 -0.02828
O23 0.00081 0.00284 0.00013
O24 0.00041 -0.00293 0.00102
O25 -0.00006 0.00841 0.00395
O26 -0.00506 -0.00038 -0.00028
P1 -0.80102 -0.04672 0.00140
P2 -0.00014 0.00081 -0.00518
V1 0.20336 0.00431 -0.05282
V2 -0.00165 -0.00761 -0.00499
Se1 0.00226 -0.00108 0.00769
Se2 -0.00177 0.00257 0.00009
Se3 -0.00737 0.00545 0.00360
Se4 0.01845 -0.01106 -0.01846
Yb1 0.00820 0.00948 0.00857
Yb2 -0.00500 -0.00033 -0.00535

P1 moved by -0.01500 -0.00001 -0.00003
N1 -0.00266 0.00018 0.00065
N2 -0.00302 -0.00359 0.00130
O1 -0.00171 -0.00217 -0.01131
O2 0.00573 -0.00340 -0.00203
O3 -0.38448 -0.12610 0.05059
O4 -0.00013 0.00131 0.00296
O5 0.01610 -0.01370 -0.00413
O6 -0.07480 -0.07666 0.00527
O7 0.01007 0.00193 -0.00455
O8 -0.00193 0.00374 0.00098
O9 -0.00098 0.00144 0.00881
O10 -0.14348 0.11609 -0.09891
O11 0.00115 0.00276 -0.00738
O12 0.00738 0.00325 -0.00015
O13 -0.00191 -0.00095 0.00120
O14 0.00013 -0.00047 -0.00157
O15 0.00374 -0.00239 -0.00211
O16 0.00377 0.00264 0.00004
O17 0.00001 -0.00470 -0.00331
O18 -0.00261 0.00312 0.00160
O19 -0.00225 -0.00957 -0.00625
O20 0.00045 0.00246 -0.00125
O21 -0.00004 0.00416 0.00251
O22 -0.06011 0.02201 0.03469
O23 -0.00017 0.00266 -0.00146
O24 -0.00112 -0.00030 -0.00706
O25 0.00077 0.00577 0.00241
O26 -0.00137 -0.00016 0.00054
P1 0.84136 0.07415 -0.02933
P2 -0.00056 0.00209 -0.00108
V1 -0.20325 -0.00186 0.05713
V2 -0.00016 -0.00322 0.00094
Se1 0.00091 -0.00164 0.00789
Se2 0.00110 0.00324 -0.00007
Se3 0.00660 -0.00170 -0.00358
Se4 -0.00893 0.01207 0.01111
Yb1 -0.00635 -0.00667 -0.00694
Yb2 0.00274 -0.00578 0.00185

P1 moved by -0.00186 0.01488 0.00001
N1 0.00140 0.01786 0.00330
N2 0.00250 -0.01905 -0.01305
O1 0.01047 -0.00361 0.00843
O2 0.00808 -0.01335 -0.00559
O3 0.08009 0.09272 -0.02308
O4 0.00283 -0.00549 0.00115
O5 -0.00999 0.04186 -0.00887
O6 0.05732 0.64254 -0.02792
O7 -0.00151 -0.00251 0.00980
O8 -0.00107 -0.00996 -0.00385
O9 0.00026 0.00044 -0.00925
O10 -0.10765 0.16753 -0.09615
O11 -0.00431 -0.00988 0.01333
O12 -0.00066 -0.00113 0.00113
O13 -0.00495 -0.00876 0.00081
O14 -0.00455 -0.00548 0.00193
O15 -0.00098 0.00244 0.00400
O16 0.00516 0.00239 -0.00232
O17 0.00508 -0.01454 -0.00270
O18 -0.00244 -0.00108 -0.00600
O19 -0.00356 -0.01525 -0.01143
O20 -0.00273 0.00304 -0.00462
O21 0.00109 0.01610 0.00642
O22 -0.02732 0.11500 0.10073
O23 -0.00093 0.00313 -0.00312
O24 -0.00031 -0.00240 -0.00236
O25 -0.00017 0.00801 0.00467
O26 -0.00277 0.00272 0.00473
P1 0.03205 -1.09887 0.01973
P2 -0.00127 0.00532 0.01354
V1 -0.05614 -0.03279 -0.03984
V2 0.00126 -0.00181 -0.00237
Se1 0.00335 0.01071 -0.01180
Se2 -0.00300 0.01239 -0.00144
Se3 0.00347 0.00647 -0.00593
Se4 -0.01236 0.04283 0.03332
Yb1 0.03026 0.06482 0.04138
Yb2 0.00395 -0.01234 0.01327

P1 moved by 0.00186 -0.01488 -0.00001
N1 -0.00650 -0.01680 -0.00232
N2 -0.00068 0.01260 0.01015
O1 -0.01059 0.00223 -0.00932
O2 0.00459 0.00484 0.00090
O3 -0.07604 -0.08844 0.02150
O4 -0.00071 0.00380 -0.00009
O5 0.00918 -0.04234 0.00799
O6 -0.04775 -0.57959 0.02587
O7 0.00112 -0.00124 -0.01547
O8 -0.00247 0.01458 0.00435
O9 -0.00326 0.00390 0.02842
O10 0.11431 -0.16979 0.10334
O11 0.00581 0.01456 -0.02808
O12 0.00049 0.00137 0.00235
O13 0.00195 0.00726 0.00125
O14 0.00438 0.00433 -0.00433
O15 0.00479 -0.00705 -0.00549
O16 0.00170 0.00314 0.00441
O17 -0.00580 0.00849 -0.00070
O18 -0.00665 0.00008 0.00705
O19 -0.00002 -0.00243 0.00230
O20 0.00036 0.00552 0.00931
O21 -0.00235 -0.00853 -0.00108
O22 0.02790 -0.10791 -0.10135
O23 0.00157 0.00236 0.00178
O24 -0.00040 -0.00081 -0.00372
O25 0.00088 0.00616 0.00169
O26 -0.00377 -0.00324 -0.00454
P1 -0.05304 1.02849 -0.01612
P2 0.00058 -0.00237 -0.01971
V1 0.05724 0.03577 0.04384
V2 -0.00308 -0.00898 -0.00166
Se1 -0.00018 -0.01344 0.02734
Se2 0.00233 -0.00660 0.00150
Se3 -0.00431 -0.00279 0.00589
Se4 0.02281 -0.04181 -0.04111
Yb1 -0.02810 -0.06148 -0.03971
Yb2 -0.00630 0.00619 -0.01647

P1 moved by -0.00192 -0.00484 0.01407
N1 -0.00338 -0.00256 0.00038
N2 -0.00320 0.00168 0.00776
O1 -0.01752 0.00932 -0.02738
O2 0.00629 -0.00088 -0.00073
O3 -0.21109 -0.08204 0.10970
O4 -0.00465 0.01306 -0.00153
O5 0.00699 -0.03610 0.00202
O6 -0.03331 -0.22454 0.08533
O7 0.00489 0.00161 -0.02505
O8 -0.00211 0.00496 0.00274
O9 0.00023 -0.00130 0.00335
O10 0.13823 -0.14048 0.20109
O11 0.00015 0.00231 -0.00179
O12 0.00321 0.02135 -0.00920
O13 -0.00186 0.00030 0.00181
O14 0.00042 -0.00145 -0.00338
O15 0.00505 -0.00267 -0.00513
O16 0.00575 0.00221 -0.00608
O17 0.00077 -0.01609 -0.01232
O18 0.01221 0.00116 -0.00447
O19 -0.00375 -0.01263 -0.01624
O20 -0.00567 -0.00885 -0.01828
O21 0.00000 0.00288 -0.00408
O22 -0.01392 0.02383 0.26091
O23 -0.00333 0.00203 -0.00649
O24 -0.00377 0.00494 -0.02923
O25 0.00262 -0.00296 -0.00252
O26 -0.00388 -0.00028 -0.00313
P1 0.13680 0.38230 -0.73220
P2 -0.00195 0.00648 0.01177
V1 0.02890 0.01593 0.10228
V2 0.00465 0.01121 0.01954
Se1 -0.00115 -0.00089 0.00458
Se2 0.00541 -0.01425 0.02394
Se3 0.00060 -0.01944 0.02632
Se4 -0.04230 0.07084 0.02147
Yb1 -0.01258 0.00141 -0.02354
Yb2 0.00625 -0.01237 0.04772

P1 moved by 0.00192 0.00484 -0.01407
N1 -0.00176 0.00350 0.00059
N2 0.00518 -0.00815 -0.01070
O1 0.01757 -0.01069 0.02650
O2 0.00636 -0.00757 -0.00394
O3 0.20318 0.08143 -0.11103
O4 0.00670 -0.01465 0.00264
O5 -0.00735 0.03528 -0.00236
O6 0.03187 0.22480 -0.08292
O7 -0.00526 -0.00533 0.01931
O8 -0.00147 -0.00017 -0.00219
O9 -0.00323 0.00565 0.01593
O10 -0.12572 0.13233 -0.19303
O11 0.00138 0.00238 -0.01310
O12 -0.00335 -0.02111 0.01283
O13 -0.00112 -0.00179 0.00028
O14 -0.00059 0.00028 0.00093
O15 -0.00131 -0.00192 0.00358
O16 0.00112 0.00332 0.00817
O17 -0.00153 0.01009 0.00892
O18 -0.02120 -0.00202 0.00541
O19 0.00019 -0.00495 0.00716
O20 0.00326 0.01727 0.02267
O21 -0.00128 0.00469 0.00942
O22 0.01733 -0.02788 -0.27710
O23 0.00397 0.00344 0.00514
O24 0.00308 -0.00813 0.02328
O25 -0.00188 0.01700 0.00881
O26 -0.00271 -0.00022 0.00329
P1 -0.14294 -0.36731 0.74622
P2 0.00126 -0.00358 -0.01804
V1 -0.02846 -0.01241 -0.09906
V2 -0.00652 -0.02183 -0.02351
Se1 0.00436 -0.00184 0.01112
Se2 -0.00603 0.01993 -0.02404
Se3 -0.00144 0.02296 -0.02613
Se4 0.05255 -0.06991 -0.02883
Yb1 0.01444 0.00123 0.02499
Yb2 -0.00867 0.00591 -0.05122

P2 moved by 0.01500 0.00001 0.00003
N1 -0.00242 -0.00012 0.00243
N2 0.00121 -0.00132 -0.00009
O1 -0.00026 -0.00250 -0.00134
O2 0.00608 -0.00452 -0.00255
O3 -0.00006 0.00077 0.00035
O4 0.00267 -0.00304 -0.00034
O5 -0.00095 0.00014 -0.00002
O6 -0.00072 -0.00082 0.00064
O7 -0.00014 -0.00078 -0.00258
O8 -0.00102 0.00229 0.00141
O9 0.06666 0.00556 -0.05808
O10 -0.00047 0.00017 0.00018
O11 0.00009 -0.00198 -0.00058
O12 -0.00078 -0.00208 0.00279
O13 -0.00134 -0.00113 0.00179
O14 -0.01169 0.00059 -0.00077
O15 0.00231 -0.00396 -0.00131
O16 0.30384 0.05030 -0.00022
O17 0.00688 -0.00984 0.01155
O18 -0.00239 0.00179 -0.00218
O19 0.07697 0.07551 0.02785
O20 -0.00659 0.01019 0.00759
O21 -0.00030 0.00166 0.00085
O22 -0.00081 0.00588 0.00295
O23 0.09607 -0.10743 0.05603
O24 -0.00110 -0.00410 -0.00201
O25 -0.00592 -0.00571 0.00679
O26 -0.00321 -0.00115 -0.00039
P1 0.00150 -0.00238 0.00037
P2 -0.71000 -0.06387 0.01058
V1 0.00250 0.00265 0.00153
V2 0.17944 0.03745 -0.06048
Se1 -0.00474 0.00673 0.00988
Se2 -0.00180 0.00832 -0.00368
Se3 -0.00386 0.00436 0.00115
Se4 0.00355 -0.00658 -0.00814
Yb1 0.00421 0.00148 -0.01530
Yb2 0.00658 0.00748 0.01330

P2 moved by -0.01500 -0.00001 -0.00003
N1 -0.00256 0.00113 -0.00157
N2 0.00050 -0.00489 -0.00259
O1 -0.00016 0.00117 0.00021
O2 0.00649 -0.00398 -0.00206
O3 0.00119 0.00062 -0.00076
O4 -0.00061 0.00147 0.00147
O5 0.00082 -0.00140 -0.00010
O6 -0.00108 -0.00278 -0.00151
O7 -0.00011 -0.00288 -0.00329
O8 -0.00257 0.00245 -0.00080
O9 -0.07158 -0.00138 0.08159
O10 -0.00099 0.00019 -0.00081
O11 0.00138 0.00658 -0.01398
O12 0.00063 0.00251 0.00073
O13 -0.00171 -0.00041 0.00029
O14 0.01126 -0.00183 -0.00141
O15 0.00164 -0.00073 -0.00037
O16 -0.33961 -0.05839 0.01276
O17 -0.00720 0.00392 -0.01489
O18 -0.00680 -0.00271 0.00319
O19 -0.08306 -0.09588 -0.03793
O20 0.00423 -0.00153 -0.00319
O21 -0.00096 0.00578 0.00440
O22 0.00101 0.00074 0.00079
O23 -0.08936 0.10280 -0.05070
O24 0.00040 0.00091 -0.00418
O25 0.00705 0.01927 -0.00081
O26 -0.00335 0.00057 0.00051
P1 0.00109 -0.00064 0.00425
P2 0.75100 0.09436 -0.03805
V1 -0.00184 0.00094 0.00203
V2 -0.18250 -0.04884 0.05729
Se1 0.00802 -0.00925 0.00574
Se2 0.00113 -0.00257 0.00375
Se3 0.00302 -0.00098 -0.00108
Se4 0.00671 0.00780 0.00104
Yb1 -0.00247 0.00135 0.01627
Yb2 -0.00905 -0.01349 -0.01625

P2 moved by -0.00186 0.01488 0.00001
N1 -0.00130 -0.00595 -0.00374
N2 0.00031 0.01100 0.00768
O1 -0.00140 -0.00680 -0.00290
O2 0.00499 -0.00229 0.00013
O3 0.00161 -0.00098 -0.00321
O4 0.00820 -0.01690 -0.00399
O5 0.00169 -0.00761 -0.00078
O6 -0.00162 -0.00546 -0.00203
O7 -0.00205 -0.00988 -0.00619
O8 -0.00199 0.00665 0.00157
O9 -0.00962 0.07995 0.04621
O10 -0.00193 -0.00154 -0.00309
O11 -0.00205 -0.00331 0.00931
O12 -0.00291 -0.01683 0.00786
O13 -0.00131 0.00173 0.00258
O14 -0.00123 -0.00675 0.01495
O15 0.00527 -0.01160 -0.00388
O16 0.08099 0.10056 -0.02201
O17 0.01047 0.00667 0.01819
O18 0.00499 0.00709 -0.01236
O19 0.07612 0.46424 0.15920
O20 -0.00727 0.02141 -0.00172
O21 -0.00066 -0.00610 -0.00482
O22 -0.00159 0.00529 -0.00420
O23 -0.09694 0.22617 -0.08287
O24 0.00097 -0.01539 0.00784
O25 0.00366 -0.00992 0.00101
O26 -0.00321 -0.00743 -0.00331
P1 0.00063 0.00240 0.00905
P2 -0.00239 -0.93633 -0.08949
V1 -0.00115 0.02028 0.01089
V2 -0.08460 0.00373 -0.06258
Se1 0.00779 0.02064 -0.01095
Se2 -0.00494 0.03347 -0.02528
Se3 0.00111 0.02881 0.00521
Se4 0.00073 -0.01972 -0.00299
Yb1 0.00176 0.00532 -0.00431
Yb2 0.01886 0.04539 0.05502

P2 moved by 0.00186 -0.01488 -0.00001
N1 -0.00384 0.00682 0.00468
N2 0.00141 -0.01717 -0.01033
O1 0.00105 0.00547 0.00184
O2 0.00764 -0.00618 -0.00479
O3 -0.00050 0.00236 0.00284
O4 -0.00612 0.01528 0.00512
O5 -0.00182 0.00620 0.00067
O6 -0.00019 0.00182 0.00116
O7 0.00179 0.00626 0.00040
O8 -0.00161 -0.00183 -0.00102
O9 0.00591 -0.07473 -0.02144
O10 0.00048 0.00189 0.00249
O11 0.00354 0.00793 -0.02397
O12 0.00276 0.01717 -0.00430
O13 -0.00165 -0.00323 -0.00047
O14 0.00086 0.00558 -0.01737
O15 -0.00130 0.00696 0.00219
O16 -0.07169 -0.09253 0.02352
O17 -0.01094 -0.01264 -0.02132
O18 -0.01409 -0.00799 0.01327
O19 -0.06780 -0.43975 -0.14739
O20 0.00475 -0.01275 0.00615
O21 -0.00060 0.01350 0.01002
O22 0.00178 0.00136 0.00799
O23 0.11305 -0.23550 0.09375
O24 -0.00168 0.01221 -0.01403
O25 -0.00282 0.02356 0.00518
O26 -0.00337 0.00689 0.00343
P1 0.00198 -0.00538 -0.00452
P2 -0.02836 0.90832 0.04412
V1 0.00178 -0.01651 -0.00750
V2 0.08353 -0.01431 0.05900
Se1 -0.00467 -0.02323 0.02665
Se2 0.00426 -0.02758 0.02527
Se3 -0.00203 -0.02542 -0.00513
Se4 0.00946 0.02085 -0.00411
Yb1 0.00003 -0.00240 0.00552
Yb2 -0.02101 -0.05125 -0.05758

P2 moved by -0.00192 -0.00484 0.01407
N1 -0.00361 -0.00294 0.00208
N2 0.00107 -0.00434 -0.00201
O1 0.00250 -0.00195 0.00620
O2 0.00897 -0.00210 -0.00525
O3 0.00394 -0.00160 -0.00532
O4 -0.00152 0.00542 0.00497
O5 0.00745 -0.02252 -0.00064
O6 -0.00328 -0.01645 -0.01021
O7 -0.00178 0.00004 0.00508
O8 -0.00475 0.00611 -0.00630
O9 -0.06820 -0.01386 0.49926
O10 -0.00281 -0.00240 -0.00451
O11 0.00716 0.01542 -0.04977
O12 -0.00089 -0.00053 0.00441
O13 -0.00120 0.00238 -0.00322
O14 0.00750 0.00877 -0.01574
O15 0.00236 -0.00074 -0.00122
O16 -0.15203 -0.05835 0.09275
O17 -0.01220 0.00265 -0.02196
O18 -0.00717 -0.00593 -0.00117
O19 -0.00670 -0.01500 0.08371
O20 -0.00206 -0.00483 -0.00847
O21 -0.00086 0.00366 0.00461
O22 0.00488 -0.00945 -0.01026
O23 0.09047 -0.15288 0.13698
O24 0.00118 -0.00226 0.00737
O25 -0.00501 0.02646 0.00219
O26 -0.00372 0.00070 -0.00036
P1 -0.00051 0.01281 0.02042
P2 0.13702 0.26454 -0.92120
V1 -0.00275 0.01921 -0.00371
V2 0.02382 -0.04218 0.07063
Se1 -0.00152 -0.03180 0.04209
Se2 -0.00017 -0.01058 -0.01353
Se3 -0.00050 -0.00496 -0.01281
Se4 0.00228 0.01852 0.01525
Yb1 -0.01696 0.01027 0.10414
Yb2 -0.00044 0.01070 -0.00452

P2 moved by 0.00192 0.00484 -0.01407
N1 -0.00166 0.00383 -0.00126
N2 0.00064 -0.00194 -0.00071
O1 -0.00291 0.00058 -0.00732
O2 0.00363 -0.00635 0.00065
O3 -0.00277 0.00300 0.00486
O4 0.00361 -0.00708 -0.00387
O5 -0.00772 0.02157 0.00049
O6 0.00148 0.01291 0.00932
O7 0.00154 -0.00372 -0.01094
O8 0.00119 -0.00134 0.00696
O9 0.07383 0.01345 -0.53684
O10 0.00131 0.00276 0.00384
O11 -0.00571 -0.01080 0.03532
O12 0.00073 0.00083 -0.00088
O13 -0.00164 -0.00390 0.00541
O14 -0.00781 -0.00994 0.01336
O15 0.00157 -0.00389 -0.00045
O16 0.15467 0.06356 -0.09287
O17 0.01192 -0.00858 0.01885
O18 -0.00195 0.00498 0.00214
O19 0.00209 -0.00767 -0.09595
O20 -0.00031 0.01348 0.01312
O21 -0.00042 0.00385 0.00068
O22 -0.00466 0.01606 0.01400
O23 -0.08147 0.14985 -0.13542
O24 -0.00189 -0.00095 -0.01357
O25 0.00589 -0.01282 0.00409
O26 -0.00284 -0.00124 0.00049
P1 0.00309 -0.01588 -0.01575
P2 -0.14967 -0.24257 0.97477
V1 0.00340 -0.01565 0.00741
V2 -0.02594 0.03132 -0.07493
Se1 0.00473 0.02904 -0.02655
Se2 -0.00049 0.01656 0.01365
Se3 -0.00035 0.00849 0.01289
Se4 0.00780 -0.01716 -0.02237
Yb1 0.01896 -0.00779 -0.10401
Yb2 -0.00187 -0.01681 0.00138

V1 moved by 0.01500 0.00001 0.00003
N1 -0.00156 -0.00219 -0.00004
N2 0.00000 -0.00240 0.00039
O1 0.01399 0.03868 -0.01164
O2 0.00529 -0.00265 -0.00149
O3 -0.01176 -0.01422 -0.03204
O4 -0.01168 0.00256 0.00584
O5 0.05062 -0.08447 0.01629
O6 -0.02804 0.00746 -0.00922
O7 -0.05130 -0.02556 0.02681
O8 -0.00254 0.00465 0.00099
O9 -0.00413 0.00433 0.01419
O10 0.00630 0.03137 -0.00288
O11 0.00158 0.00362 -0.01080
O12 0.01448 0.01308 -0.00338
O13 -0.00150 0.00051 0.00182
O14 0.00078 -0.00043 -0.00222
O15 0.00236 -0.00219 -0.00174
O16 0.00322 0.00209 0.00054
O17 -0.00053 -0.00413 -0.00342
O18 -0.00181 0.00176 -0.00017
O19 -0.00201 -0.00650 -0.00540
O20 -0.00156 0.00423 -0.00114
O21 -0.00047 0.00351 0.00107
O22 -0.02056 0.00317 -0.01770
O23 0.00037 0.00355 0.00038
O24 -0.00123 -0.00345 -0.01133
O25 0.00229 0.00395 0.00080
O26 -0.00285 -0.00023 -0.00026
P1 0.20456 -0.03293 0.04908
P2 0.00183 0.00030 -0.00656
V1 -0.31744 0.08114 -0.05537
V2 -0.00279 -0.00118 0.00135
Se1 0.00103 -0.00155 0.01003
Se2 -0.00169 0.01104 0.00662
Se3 0.15203 -0.01964 0.02504
Se4 -0.00042 0.00714 0.00697
Yb1 0.00444 -0.01692 0.00300
Yb2 0.00070 -0.00745 0.00557

V1 moved by -0.01500 -0.00001 -0.00003
N1 -0.00352 0.00286 0.00089
N2 0.00175 -0.00387 -0.00312
O1 -0.00705 -0.03897 0.01521
O2 0.00727 -0.00580 -0.00316
O3 0.01397 0.01484 0.02892
O4 0.01374 -0.00431 -0.00473
O5 -0.04789 0.08049 -0.01598
O6 0.02593 -0.01148 0.00805
O7 0.05076 0.02232 -0.03199
O8 -0.00104 0.00038 -0.00045
O9 0.00110 0.00007 0.00516
O10 -0.01509 -0.03370 -0.00286
O11 -0.00004 0.00112 -0.00410
O12 -0.01399 -0.01132 0.00638
O13 -0.00139 -0.00191 0.00032
O14 -0.00092 -0.00070 -0.00025
O15 0.00155 -0.00246 0.00005
O16 0.00363 0.00343 0.00158
O17 -0.00024 -0.00190 -0.00004
O18 -0.00734 -0.00269 0.00119
O19 -0.00156 -0.01107 -0.00373
O20 -0.00081 0.00441 0.00580
O21 -0.00079 0.00396 0.00420
O22 0.02068 0.00338 0.02124
O23 0.00026 0.00192 -0.00173
O24 0.00042 0.00023 0.00509
O25 -0.00154 0.01010 0.00548
O26 -0.00370 -0.00032 0.00038
P1 -0.20169 0.03092 -0.04603
P2 -0.00253 0.00262 0.00020
V1 0.31315 -0.07358 0.06128
V2 0.00100 -0.00949 -0.00523
Se1 0.00211 -0.00125 0.00570
Se2 0.00115 -0.00496 -0.00644
Se3 -0.15249 0.02213 -0.02291
Se4 0.01052 -0.00577 -0.01419
Yb1 -0.00233 0.01917 -0.00155
Yb2 -0.00304 0.00124 -0.00863

V1 moved by -0.00186 0.01488 0.00001
N1 -0.00458 0.02610 0.00768
N2 0.00098 -0.00955 -0.00579
O1 -0.02036 0.03873 -0.01496
O2 0.01115 -0.01343 -0.00609
O3 -0.02649 0.04032 0.02407
O4 -0.02583 0.03590 0.01942
O5 -0.08380 0.54773 -0.06235
O6 0.01303 0.02747 0.00878
O7 0.01319 0.03631 -0.02197
O8 -0.00136 -0.01802 -0.00025
O9 0.00526 -0.01094 -0.00953
O10 0.04195 0.05344 0.02986
O11 -0.00107 -0.00194 0.00389
O12 -0.02435 -0.03063 0.03031
O13 -0.00646 -0.01292 -0.00247
O14 -0.00120 -0.00182 -0.00153
O15 0.00107 0.00016 0.00081
O16 0.00370 0.00073 -0.00578
O17 0.00018 -0.00679 -0.00331
O18 -0.00736 -0.00286 0.00038
O19 -0.00458 -0.02599 -0.00912
O20 -0.00036 0.00070 0.00056
O21 -0.00017 0.00629 0.00665
O22 0.00060 0.00403 0.00152
O23 -0.00082 0.00071 -0.00601
O24 0.00301 -0.00294 0.03517
O25 -0.00036 0.00863 0.00284
O26 -0.00258 0.00154 0.00255
P1 -0.02100 -0.03190 0.00055
P2 0.00015 0.02006 0.02237
V1 0.12151 -0.76065 0.08052
V2 0.00130 -0.00421 0.00687
Se1 0.00203 -0.00048 0.00182
Se2 0.05067 0.05250 -0.07427
Se3 -0.01476 -0.04079 -0.02272
Se4 0.00739 0.00633 0.00171
Yb1 -0.02855 0.05965 -0.02868
Yb2 -0.00116 0.00856 -0.01352

V1 moved by 0.00186 -0.01488 -0.00001
N1 -0.00052 -0.02505 -0.00671
N2 0.00074 0.00327 0.00303
O1 0.01910 -0.03918 0.01357
O2 0.00144 0.00495 0.00142
O3 0.02736 -0.03791 -0.02459
O4 0.02847 -0.03806 -0.01862
O5 0.07508 -0.49963 0.05531
O6 -0.01455 -0.03052 -0.00952
O7 -0.01295 -0.03947 0.01528
O8 -0.00229 0.02264 0.00085
O9 -0.00819 0.01526 0.02853
O10 -0.04346 -0.05188 -0.03068
O11 0.00257 0.00660 -0.01849
O12 0.02506 0.02684 -0.02618
O13 0.00349 0.01140 0.00457
O14 0.00101 0.00066 -0.00089
O15 0.00285 -0.00482 -0.00247
O16 0.00321 0.00485 0.00776
O17 -0.00090 0.00071 -0.00012
O18 -0.00178 0.00188 0.00060
O19 0.00101 0.00836 -0.00010
O20 -0.00203 0.00792 0.00407
O21 -0.00109 0.00121 -0.00137
O22 -0.00035 0.00247 0.00194
O23 0.00141 0.00485 0.00459
O24 -0.00366 -0.00013 -0.04184
O25 0.00106 0.00561 0.00354
O26 -0.00396 -0.00208 -0.00243
P1 0.02328 0.02814 0.00466
P2 -0.00088 -0.01720 -0.02831
V1 -0.11133 0.71679 -0.07014
V2 -0.00307 -0.00668 -0.01076
Se1 0.00114 -0.00226 0.01366
Se2 -0.05248 -0.04898 0.07586
Se3 0.01361 0.04546 0.02255
Se4 0.00271 -0.00475 -0.00888
Yb1 0.03006 -0.05643 0.02971
Yb2 -0.00118 -0.01481 0.01059

V1 moved by -0.00192 -0.00484 0.01407
N1 -0.00062 -0.01537 -0.00393
N2 0.00459 0.00188 0.00669
O1 0.07710 -0.01144 0.06594
O2 0.00265 0.00237 0.00163
O3 -0.01577 0.00673 0.07426
O4 0.00007 0.02691 0.00913
O5 0.02704 -0.20660 0.05983
O6 0.01662 0.02801 -0.00683
O7 -0.00474 -0.00539 0.05394
O8 -0.00271 0.01524 0.00187
O9 -0.00470 0.00419 0.02407
O10 0.05162 -0.00249 0.05117
O11 0.00315 0.00755 -0.01944
O12 0.00452 0.00319 0.01076
O13 0.00136 0.00657 0.00423
O14 0.00321 0.00038 -0.00640
O15 0.00172 -0.00209 -0.00466
O16 0.00251 0.00081 0.00142
O17 -0.00331 -0.00797 -0.01035
O18 -0.00351 -0.00352 -0.00942
O19 -0.00177 -0.00510 -0.00841
O20 -0.00618 0.00078 -0.01027
O21 -0.00109 0.00186 -0.00440
O22 0.01631 -0.01251 -0.03459
O23 -0.00072 -0.00115 -0.00225
O24 -0.00387 0.00988 -0.02665
O25 0.00317 -0.00728 -0.00449
O26 -0.00607 -0.00043 -0.00511
P1 -0.07674 -0.03256 0.07282
P2 -0.00114 0.00427 -0.01345
V1 -0.03943 0.29229 -0.39730
V2 0.00249 0.01341 0.01643
Se1 -0.00111 -0.00478 0.01918
Se2 0.00037 -0.03896 0.02020
Se3 -0.05739 -0.03873 0.03107
Se4 0.00188 0.02952 0.01645
Yb1 0.00988 -0.04165 -0.00801
Yb2 0.00060 -0.01781 0.03485

V1 moved by 0.00192 0.00484 -0.01407
N1 -0.00447 0.01619 0.00485
N2 -0.00290 -0.00817 -0.00944
O1 -0.07527 0.01064 -0.06697
O2 0.00992 -0.01082 -0.00627
O3 0.02317 -0.00685 -0.08268
O4 0.00245 -0.02852 -0.00807
O5 -0.02811 0.20992 -0.05737
O6 -0.01859 -0.03151 0.00578
O7 0.00112 0.00184 -0.05307
O8 -0.00091 -0.01037 -0.00129
O9 0.00167 0.00023 -0.00476
O10 -0.05410 0.00216 -0.05159
O11 -0.00162 -0.00284 0.00459
O12 -0.00445 -0.00250 -0.00783
O13 -0.00428 -0.00802 -0.00210
O14 -0.00336 -0.00153 0.00393
O15 0.00220 -0.00255 0.00299
O16 0.00436 0.00471 0.00069
O17 0.00255 0.00189 0.00687
O18 -0.00557 0.00262 0.01039
O19 -0.00180 -0.01249 -0.00074
O20 0.00378 0.00784 0.01484
O21 -0.00016 0.00565 0.00965
O22 -0.01611 0.01907 0.03792
O23 0.00134 0.00658 0.00088
O24 0.00306 -0.01296 0.02041
O25 -0.00245 0.02122 0.01071
O26 -0.00046 -0.00010 0.00526
P1 0.08066 0.02936 -0.06817
P2 0.00041 -0.00136 0.00710
V1 0.03763 -0.29066 0.39874
V2 -0.00425 -0.02395 -0.02024
Se1 0.00426 0.00200 -0.00350
Se2 -0.00127 0.04420 -0.01987
Se3 0.05421 0.04156 -0.02979
Se4 0.00816 -0.02803 -0.02351
Yb1 -0.00792 0.04406 0.00942
Yb2 -0.00292 0.01151 -0.03777

V2 moved by 0.01500 0.00001 0.00003
N1 -0.00239 0.00022 -0.00068
N2 0.00031 -0.00501 -0.00291
O1 -0.00075 -0.00009 -0.00031
O2 0.00644 -0.00416 -0.00228
O3 0.00200 0.00037 -0.00231
O4 0.00042 -0.00060 0.00104
O5 0.00058 -0.00226 -0.00086
O6 -0.00116 -0.00355 -0.00219
O7 0.00011 -0.00473 -0.00414
O8 -0.00229 0.00286 -0.00017
O9 -0.02103 0.01221 -0.01159
O10 -0.00179 -0.00022 -0.00229
O11 -0.00769 0.00911 -0.01706
O12 0.00024 0.00058 0.00119
O13 -0.00170 -0.00055 0.00032
O14 -0.02454 -0.02654 -0.00645
O15 0.00167 -0.00192 -0.00037
O16 0.00723 0.02176 -0.03344
O17 0.01765 0.02173 0.01735
O18 -0.00514 -0.00575 0.00248
O19 -0.02254 0.01268 -0.00418
O20 0.01221 0.00790 0.01414
O21 -0.00050 0.00498 0.00380
O22 0.00326 -0.00292 0.00139
O23 0.05532 0.01957 0.03930
O24 0.00031 -0.00054 -0.00229
O25 0.07140 -0.11460 -0.02283
O26 -0.00320 0.00093 0.00063
P1 0.00051 0.00058 0.00908
P2 0.17991 -0.06018 0.02606
V1 -0.00154 0.00386 0.00602
V2 -0.38994 0.11129 -0.02515
Se1 0.13896 -0.02833 0.02090
Se2 -0.00038 0.00087 0.00053
Se3 0.00482 0.00330 -0.00215
Se4 -0.01392 0.03349 -0.00320
Yb1 -0.00126 0.00162 0.01202
Yb2 -0.00160 -0.00794 -0.00944

V2 moved by -0.01500 -0.00001 -0.00003
N1 -0.00272 0.00072 0.00166
N2 0.00139 -0.00121 0.00021
O1 0.00028 -0.00131 -0.00092
O2 0.00617 -0.00435 -0.00240
O3 -0.00079 0.00101 0.00177
O4 0.00169 -0.00105 0.00008
O5 -0.00074 0.00096 0.00067
O6 -0.00063 -0.00004 0.00127
O7 -0.00040 0.00102 -0.00187
O8 -0.00129 0.00190 0.00072
O9 0.01817 -0.00781 0.03068
O10 0.00024 0.00057 0.00152
O11 0.00923 -0.00448 0.00248
O12 -0.00041 -0.00020 0.00233
O13 -0.00128 -0.00096 0.00175
O14 0.02428 0.02583 0.00457
O15 0.00229 -0.00277 -0.00130
O16 0.00130 -0.01445 0.03202
O17 -0.01314 -0.02714 -0.01638
O18 -0.00403 0.00476 -0.00149
O19 0.01921 -0.03049 -0.00488
O20 -0.01473 -0.00003 -0.00998
O21 -0.00076 0.00243 0.00148
O22 -0.00303 0.00946 0.00220
O23 -0.06507 -0.01285 -0.04735
O24 -0.00102 -0.00271 -0.00379
O25 -0.07333 0.13047 0.02917
O26 -0.00335 -0.00150 -0.00051
P1 0.00205 -0.00359 -0.00418
P2 -0.18186 0.06436 -0.03379
V1 0.00226 -0.00010 -0.00212
V2 0.39582 -0.12673 0.02712
Se1 -0.13614 0.02394 -0.00434
Se2 -0.00033 0.00495 -0.00049
Se3 -0.00569 0.00023 0.00223
Se4 0.02409 -0.03201 -0.00366
Yb1 0.00306 0.00114 -0.01067
Yb2 -0.00078 0.00207 0.00621

V2 moved by -0.00186 0.01488 0.00001
N1 -0.00156 -0.00063 -0.00139
N2 -0.00424 0.01096 0.00817
O1 -0.00440 -0.00077 -0.01001
O2 0.00551 -0.00414 -0.00109
O3 0.00465 -0.00024 -0.00842
O4 0.00591 -0.01000 -0.00451
O5 -0.00117 0.00334 -0.00141
O6 -0.00121 -0.00547 -0.00298
O7 0.00067 -0.00173 -0.01181
O8 -0.00152 0.00280 0.00219
O9 -0.00958 -0.00080 0.03219
O10 -0.00467 -0.00081 -0.00786
O11 -0.00116 -0.00091 0.00417
O12 -0.00006 -0.00214 0.00126
O13 -0.00157 -0.00064 0.00166
O14 -0.02126 0.02655 0.01182
O15 0.00719 -0.01016 -0.00221
O16 0.02561 0.06567 -0.04006
O17 0.00017 0.06175 0.02238
O18 -0.01386 -0.00371 -0.00161
O19 -0.00533 -0.02111 -0.00172
O20 -0.01464 -0.01356 -0.03783
O21 -0.00087 -0.00711 -0.00201
O22 0.00234 -0.00891 -0.01661
O23 -0.05982 0.05617 -0.02482
O24 -0.00002 -0.00859 0.00104
O25 -0.11653 0.62770 0.14048
O26 -0.00305 -0.00602 -0.00199
P1 -0.00083 0.00160 0.01987
P2 0.02034 0.02280 -0.03489
V1 0.00464 0.00342 0.02213
V2 0.16035 -0.83234 -0.07446
Se1 0.00310 0.00584 -0.01857
Se2 -0.00476 0.01059 -0.00317
Se3 -0.00661 0.01456 0.01860
Se4 0.04107 -0.00587 0.04401
Yb1 0.00378 0.00208 -0.01667
Yb2 -0.00661 0.02986 -0.00389

V2 moved by 0.00186 -0.01488 -0.00001
N1 -0.00355 0.00157 0.00235
N2 0.00603 -0.01727 -0.01091
O1 0.00402 -0.00060 0.00901
O2 0.00712 -0.00436 -0.00358
O3 -0.00351 0.00161 0.00799
O4 -0.00388 0.00850 0.00570
O5 0.00108 -0.00485 0.00130
O6 -0.00061 0.00175 0.00206
O7 -0.00084 -0.00193 0.00616
O8 -0.00207 0.00197 -0.00162
O9 0.00669 0.00536 -0.01348
O10 0.00320 0.00114 0.00720
O11 0.00248 0.00523 -0.01852
O12 -0.00012 0.00254 0.00234
O13 -0.00143 -0.00088 0.00043
O14 0.02094 -0.02879 -0.01445
O15 -0.00334 0.00558 0.00051
O16 -0.01753 -0.05982 0.04059
O17 -0.00128 -0.06857 -0.02611
O18 0.00467 0.00283 0.00255
O19 0.00177 0.00395 -0.00725
O20 0.01201 0.02292 0.04221
O21 -0.00041 0.01457 0.00731
O22 -0.00221 0.01561 0.02024
O23 0.05960 -0.05162 0.02302
O24 -0.00066 0.00548 -0.00707
O25 0.12926 -0.66716 -0.14933
O26 -0.00351 0.00547 0.00209
P1 0.00341 -0.00448 -0.01516
P2 -0.02046 -0.02128 0.02859
V1 -0.00401 0.00042 -0.01875
V2 -0.17524 0.87683 0.08753
Se1 0.00067 -0.00741 0.03456
Se2 0.00412 -0.00496 0.00308
Se3 0.00576 -0.01115 -0.01873
Se4 -0.03030 0.00675 -0.05047
Yb1 -0.00201 0.00098 0.01792
Yb2 0.00409 -0.03593 0.00062

V2 moved by -0.00192 -0.00484 0.01407
N1 -0.00641 0.00074 0.00506
N2 0.00099 -0.01379 -0.00919
O1 -0.00195 -0.00362 -0.00156
O2 0.00842 -0.00442 -0.00622
O3 0.00514 0.00077 -0.00704
O4 0.00069 -0.00040 0.00120
O5 -0.00008 -0.00380 -0.00419
O6 -0.00067 0.00048 -0.00530
O7 0.00025 -0.00397 -0.00386
O8 -0.00244 0.00262 -0.00513
O9 0.01649 0.00906 -0.03671
O10 -0.00469 -0.00006 -0.00627
O11 0.01018 0.01909 -0.05107
O12 0.00060 0.00190 -0.00062
O13 -0.00002 0.00016 -0.00208
O14 -0.00659 0.00259 0.06863
O15 0.00049 0.00408 0.00137
O16 -0.02949 -0.04286 0.08735
O17 0.06363 -0.01980 0.06048
O18 -0.00799 -0.00858 0.00631
O19 0.02159 0.03508 0.00957
O20 0.00547 -0.00357 0.02716
O21 -0.00054 0.01001 0.00923
O22 0.00506 -0.00415 -0.00033
O23 0.08202 -0.01529 0.06514
O24 -0.00001 0.00231 -0.00085
O25 0.00465 -0.05659 0.03971
O26 -0.00246 0.00508 0.00241
P1 -0.00073 -0.00359 0.01650
P2 -0.09170 -0.05951 0.04519
V1 0.00232 0.00971 0.01636
V2 -0.01467 0.16792 -0.36788
Se1 -0.04350 -0.04802 0.02607
Se2 -0.00099 -0.00470 0.00505
Se3 0.00081 0.00647 -0.00620
Se4 -0.00426 0.04572 -0.00222
Yb1 -0.00421 -0.01013 0.05379
Yb2 -0.00541 -0.01695 -0.02988

V2 moved by 0.00192 0.00484 -0.01407
N1 0.00133 0.00023 -0.00407
N2 0.00073 0.00748 0.00643
O1 0.00147 0.00225 0.00031
O2 0.00417 -0.00410 0.00154
O3 -0.00395 0.00062 0.00652
O4 0.00143 -0.00127 -0.00012
O5 -0.00008 0.00258 0.00402
O6 -0.00112 -0.00399 0.00439
O7 -0.00048 0.00026 -0.00211
O8 -0.00115 0.00212 0.00565
O9 -0.01967 -0.00464 0.05554
O10 0.00316 0.00042 0.00553
O11 -0.00874 -0.01448 0.03631
O12 -0.00076 -0.00151 0.00412
O13 -0.00297 -0.00167 0.00413
O14 0.00284 -0.00459 -0.06465
O15 0.00344 -0.00870 -0.00302
O16 0.04398 0.05467 -0.09421
O17 -0.06136 0.01455 -0.06281
O18 -0.00114 0.00765 -0.00528
O19 -0.02527 -0.05265 -0.01867
O20 -0.00792 0.01166 -0.02309
O21 -0.00071 -0.00254 -0.00394
O22 -0.00487 0.01078 0.00399
O23 -0.08395 0.02084 -0.06632
O24 -0.00070 -0.00554 -0.00528
O25 -0.00446 0.07576 -0.03328
O26 -0.00408 -0.00560 -0.00227
P1 0.00329 0.00049 -0.01171
P2 0.09304 0.06271 -0.05162
V1 -0.00159 -0.00604 -0.01250
V2 0.00880 -0.18924 0.36623
Se1 0.04509 0.04457 -0.01074
Se2 0.00027 0.01052 -0.00496
Se3 -0.00169 -0.00289 0.00639
Se4 0.01461 -0.04441 -0.00486
Yb1 0.00598 0.01281 -0.05229
Yb2 0.00303 0.01089 0.02667

Se1 moved by 0.01500 0.00001 0.00003
N1 -0.00405 -0.00006 0.00325
N2 -0.00458 -0.00100 -0.00093
O1 0.00038 -0.00057 0.00036
O2 0.00743 -0.00386 -0.00113
O3 -0.00026 0.00026 0.00076
O4 0.00096 -0.00055 0.00078
O5 0.00031 -0.00163 0.00065
O6 -0.00176 -0.00397 0.00010
O7 -0.00041 -0.00165 -0.00193
O8 -0.00080 0.00207 0.00071
O9 -0.00161 0.00140 0.01630
O10 -0.00010 -0.00016 0.00060
O11 0.05268 0.01242 -0.09277
O12 -0.00017 -0.00021 0.00218
O13 -0.00064 0.00023 0.00046
O14 0.22607 0.14298 0.07268
O15 0.00496 -0.00132 -0.00172
O16 -0.00650 -0.00342 -0.00272
O17 0.03989 -0.07399 -0.01932
O18 -0.00354 0.00235 0.00058
O19 -0.00203 -0.01166 -0.00531
O20 -0.00999 0.00006 -0.00105
O21 0.00059 0.00300 0.00259
O22 -0.00121 0.00537 0.00145
O23 0.00171 0.00090 0.00755
O24 -0.00035 -0.00153 -0.00285
O25 -0.00806 0.01426 0.01112
O26 -0.00066 -0.00138 0.00026
P1 0.00197 0.00035 0.00016
P2 -0.00672 0.00691 -0.00537
V1 -0.00020 0.00226 -0.00098
V2 0.13681 0.01381 -0.02427
Se1 -0.43960 -0.09290 0.05739
Se2 -0.00018 0.00308 -0.00082
Se3 -0.00077 0.00104 -0.00071
Se4 0.01841 -0.01624 -0.00514
Yb1 0.00362 0.00546 -0.01352
Yb2 -0.00161 -0.00209 0.00059

Se1 moved by -0.01500 -0.00001 -0.00003
N1 -0.00115 0.00103 -0.00218
N2 0.00636 -0.00531 -0.00181
O1 -0.00079 -0.00081 -0.00145
O2 0.00524 -0.00464 -0.00353
O3 0.00142 0.00112 -0.00122
O4 0.00109 -0.00099 0.00038
O5 -0.00043 0.00023 -0.00080
O6 -0.00007 0.00032 -0.00102
O7 0.00015 -0.00205 -0.00390
O8 -0.00277 0.00267 -0.00019
O9 -0.00138 0.00295 0.00291
O10 -0.00139 0.00050 -0.00128
O11 -0.04955 -0.00732 0.07740
O12 0.00000 0.00061 0.00135
O13 -0.00233 -0.00172 0.00159
O14 -0.20397 -0.12867 -0.07332
O15 -0.00107 -0.00336 0.00003
O16 0.01345 0.00900 0.00471
O17 -0.04405 0.07386 0.01462
O18 -0.00561 -0.00333 0.00046
O19 -0.00154 -0.00595 -0.00379
O20 0.00749 0.00867 0.00573
O21 -0.00185 0.00450 0.00272
O22 0.00146 0.00117 0.00225
O23 -0.00124 0.00466 -0.00880
O24 -0.00036 -0.00165 -0.00329
O25 0.00874 -0.00084 -0.00496
O26 -0.00590 0.00080 -0.00014
P1 0.00061 -0.00332 0.00460
P2 0.00601 -0.00402 -0.00081
V1 0.00086 0.00151 0.00460
V2 -0.13837 -0.02292 0.01999
Se1 0.42221 0.06715 -0.04104
Se2 -0.00047 0.00266 0.00087
Se3 -0.00003 0.00239 0.00064
Se4 -0.00832 0.01774 -0.00215
Yb1 -0.00174 -0.00255 0.01462
Yb2 -0.00073 -0.00408 -0.00380

Se1 moved by -0.00186 0.01488 0.00001
N1 -0.00309 -0.00530 0.00054
N2 0.00237 0.01625 0.01089
O1 -0.00024 0.00071 -0.00098
O2 0.00581 -0.00269 -0.00010
O3 0.00005 -0.00134 -0.00049
O4 0.00144 -0.00026 -0.00001
O5 0.00085 -0.00327 0.00199
O6 -0.00238 -0.01017 0.00085
O7 0.00075 -0.00055 -0.00213
O8 -0.00075 0.00462 0.00433
O9 -0.00476 -0.00036 0.02805
O10 -0.00020 -0.00180 -0.00060
O11 0.00443 0.05437 -0.03472
O12 -0.00010 0.00019 0.00162
O13 -0.00115 0.00177 0.00226
O14 0.13779 0.13442 0.02457
O15 0.00417 -0.00848 -0.00451
O16 -0.00353 -0.00838 0.01928
O17 -0.08134 0.19278 0.01533
O18 -0.00558 -0.00787 0.00198
O19 -0.00537 -0.02130 -0.00564
O20 -0.00149 0.00043 -0.00002
O21 -0.00181 -0.00722 -0.00380
O22 0.00373 -0.00726 -0.00208
O23 0.01189 -0.00696 0.01002
O24 -0.00043 -0.00325 -0.00468
O25 -0.00206 0.03079 0.01072
O26 -0.00461 -0.00772 -0.00419
P1 0.00147 0.01038 0.00738
P2 0.00841 0.02367 -0.02607
V1 0.00025 0.00273 -0.00112
V2 -0.04439 -0.00418 -0.05062
Se1 -0.02059 -0.42622 0.02867
Se2 -0.00042 0.00410 -0.00005
Se3 -0.00043 -0.00158 0.00429
Se4 -0.00501 0.02821 0.00385
Yb1 0.00589 0.01354 -0.03546
Yb2 0.00044 0.01719 0.00061

Se1 moved by 0.00186 -0.01488 -0.00001
N1 -0.00200 0.00618 0.00042
N2 -0.00077 -0.02280 -0.01379
O1 -0.00017 -0.00209 -0.00013
O2 0.00679 -0.00584 -0.00456
O3 0.00113 0.00270 -0.00001
O4 0.00063 -0.00131 0.00118
O5 -0.00096 0.00179 -0.00213
O6 0.00055 0.00648 -0.00184
O7 -0.00101 -0.00316 -0.00372
O8 -0.00277 0.00015 -0.00372
O9 0.00177 0.00471 -0.00879
O10 -0.00131 0.00214 -0.00011
O11 -0.00289 -0.04865 0.01850
O12 -0.00008 0.00020 0.00195
O13 -0.00184 -0.00325 -0.00016
O14 -0.13292 -0.13465 -0.02690
O15 -0.00025 0.00387 0.00290
O16 0.01058 0.01401 -0.01716
O17 0.07015 -0.18486 -0.02078
O18 -0.00343 0.00692 -0.00105
O19 0.00181 0.00375 -0.00341
O20 -0.00102 0.00835 0.00461
O21 0.00057 0.01484 0.00917
O22 -0.00353 0.01389 0.00571
O23 -0.01119 0.01253 -0.01142
O24 -0.00027 0.00009 -0.00131
O25 0.00295 -0.01682 -0.00429
O26 -0.00186 0.00717 0.00440
P1 0.00110 -0.01331 -0.00254
P2 -0.00907 -0.02083 0.01970
V1 0.00040 0.00109 0.00479
V2 0.04135 -0.00650 0.04651
Se1 0.03019 0.40731 -0.00935
Se2 -0.00025 0.00161 -0.00001
Se3 -0.00038 0.00508 -0.00433
Se4 0.01490 -0.02689 -0.01092
Yb1 -0.00410 -0.01035 0.03644
Yb2 -0.00282 -0.02351 -0.00388

Se1 moved by -0.00192 -0.00484 0.01407
N1 -0.00091 0.01216 0.00352
N2 0.00032 -0.00858 -0.00600
O1 -0.00325 -0.00095 -0.00538
O2 0.00744 -0.00666 -0.00640
O3 0.00203 0.00419 -0.00042
O4 0.00260 -0.00410 -0.00202
O5 -0.00331 0.01068 -0.00512
O6 0.00326 0.01932 0.00041
O7 0.00115 -0.00323 -0.00850
O8 -0.00451 -0.00211 -0.00884
O9 0.00280 0.00500 -0.02332
O10 -0.00220 0.00385 -0.00048
O11 -0.09169 -0.05244 0.49621
O12 0.00095 0.00136 -0.00141
O13 -0.00267 -0.00507 -0.00152
O14 -0.05508 -0.04202 0.04551
O15 0.00034 -0.00260 0.00268
O16 0.00993 0.01205 -0.01173
O17 0.01308 -0.03734 0.03772
O18 -0.00129 0.00568 0.00103
O19 -0.00067 0.00092 -0.00831
O20 -0.00354 0.01449 0.00478
O21 0.00007 0.00916 0.00358
O22 -0.00469 0.01691 0.01062
O23 -0.00490 0.01451 -0.01340
O24 -0.00128 -0.00165 -0.00804
O25 0.00072 0.00680 0.00196
O26 -0.00296 0.00057 0.00434
P1 0.00107 -0.02435 -0.00865
P2 -0.00033 -0.02419 0.03341
V1 0.00247 -0.00386 0.01304
V2 0.00192 -0.03244 0.03005
Se1 0.13601 0.17511 -0.64251
Se2 -0.00159 0.00502 0.00925
Se3 -0.00025 0.00724 0.00790
Se4 0.00986 -0.02725 -0.01991
Yb1 -0.00950 -0.03039 0.07662
Yb2 -0.00142 -0.01575 -0.00068

Se1 moved by 0.00192 0.00484 -0.01407
N1 -0.00407 -0.01111 -0.00246
N2 0.00142 0.00227 0.00324
O1 0.00281 -0.00041 0.00424
O2 0.00511 -0.00185 0.00162
O3 -0.00088 -0.00275 0.00002
O4 -0.00054 0.00253 0.00315
O5 0.00314 -0.01188 0.00491
O6 -0.00499 -0.02259 -0.00130
O7 -0.00138 -0.00046 0.00264
O8 0.00086 0.00683 0.00926
O9 -0.00571 -0.00066 0.04218
O10 0.00071 -0.00345 -0.00016
O11 0.08263 0.05069 -0.46332
O12 -0.00112 -0.00094 0.00492
O13 -0.00032 0.00350 0.00357
O14 0.05448 0.04027 -0.04678
O15 0.00353 -0.00208 -0.00434
O16 -0.00285 -0.00640 0.01358
O17 -0.01491 0.03221 -0.04075
O18 -0.00780 -0.00652 -0.00004
O19 -0.00290 -0.01863 -0.00092
O20 0.00105 -0.00563 -0.00018
O21 -0.00133 -0.00163 0.00169
O22 0.00483 -0.01011 -0.00675
O23 0.00518 -0.00885 0.01169
O24 0.00055 -0.00154 0.00181
O25 0.00010 0.00699 0.00415
O26 -0.00357 -0.00115 -0.00418
P1 0.00152 0.02101 0.01312
P2 -0.00060 0.02725 -0.03935
V1 -0.00179 0.00750 -0.00939
V2 -0.00332 0.02179 -0.03275
Se1 -0.12073 -0.17146 0.60803
Se2 0.00094 0.00077 -0.00908
Se3 -0.00059 -0.00382 -0.00790
Se4 0.00033 0.02814 0.01250
Yb1 0.01111 0.03272 -0.07435
Yb2 -0.00091 0.00948 -0.00235

Se2 moved by 0.01500 0.00001 0.00003
N1 0.00985 0.00239 0.00004
N2 -0.00292 -0.00468 -0.00392
O1 -0.02248 0.00804 -0.01986
O2 0.00258 -0.00479 -0.00348
O3 0.00207 -0.00051 -0.00501
O4 0.06402 0.00665 0.02178
O5 0.00280 -0.00728 -0.00260
O6 -0.00050 -0.00230 -0.00061
O7 0.02617 0.00607 -0.01791
O8 -0.00433 0.00372 0.00085
O9 -0.00081 0.00302 0.00970
O10 0.00505 -0.00330 0.00000
O11 0.00067 0.00237 -0.00632
O12 0.10457 0.11129 -0.10864
O13 -0.00342 -0.00149 0.00513
O14 -0.00036 -0.00043 -0.00055
O15 0.00260 -0.00330 -0.00022
O16 0.00479 0.00443 0.00105
O17 -0.00021 -0.00198 -0.00083
O18 -0.00279 0.00066 -0.00068
O19 0.00168 -0.00179 -0.00289
O20 -0.00264 0.00653 0.00217
O21 -0.00015 0.00449 0.00439
O22 0.00004 0.00264 -0.00089
O23 -0.00001 0.00440 -0.00058
O24 0.08023 0.05018 0.09964
O25 -0.00174 0.01028 0.00503
O26 -0.00039 -0.00016 -0.00123
P1 -0.00015 -0.00437 0.00729
P2 -0.00179 -0.00327 -0.00479
V1 -0.00110 0.05320 0.02016
V2 -0.00092 -0.00981 -0.00416
Se1 0.00172 -0.00144 0.00648
Se2 -0.28188 -0.12540 0.00957
Se3 0.01674 -0.09144 -0.01862
Se4 0.00457 0.00023 -0.00369
Yb1 0.00025 0.00053 0.00097
Yb2 -0.00183 -0.01335 0.01320

Se2 moved by -0.01500 -0.00001 -0.00003
N1 -0.01488 -0.00160 0.00082
N2 0.00473 -0.00152 0.00128
O1 0.02226 -0.00947 0.01893
O2 0.01008 -0.00368 -0.00124
O3 -0.00086 0.00190 0.00457
O4 -0.07056 -0.00422 -0.02051
O5 -0.00309 0.00627 0.00241
O6 -0.00130 -0.00124 -0.00029
O7 -0.02674 -0.01002 0.01220
O8 0.00074 0.00108 -0.00026
O9 -0.00218 0.00130 0.00942
O10 -0.00669 0.00362 -0.00070
O11 0.00085 0.00234 -0.00845
O12 -0.10496 -0.10530 0.10739
O13 0.00043 -0.00001 -0.00309
O14 0.00020 -0.00073 -0.00190
O15 0.00132 -0.00134 -0.00146
O16 0.00204 0.00108 0.00101
O17 -0.00053 -0.00410 -0.00262
O18 -0.00640 -0.00161 0.00171
O19 -0.00528 -0.01599 -0.00629
O20 0.00029 0.00208 0.00250
O21 -0.00112 0.00297 0.00079
O22 0.00019 0.00395 0.00463
O23 0.00066 0.00104 -0.00078
O24 -0.08221 -0.05196 -0.10288
O25 0.00250 0.00379 0.00126
O26 -0.00623 -0.00041 0.00137
P1 0.00274 0.00137 -0.00262
P2 0.00114 0.00641 -0.00130
V1 0.00189 -0.05015 -0.01675
V2 -0.00088 -0.00087 0.00026
Se1 0.00143 -0.00131 0.00914
Se2 0.29179 0.11942 -0.00791
Se3 -0.01789 0.09634 0.01903
Se4 0.00554 0.00120 -0.00354
Yb1 0.00157 0.00215 0.00033
Yb2 -0.00060 0.00724 -0.01646

Se2 moved by -0.00186 0.01488 0.00001
N1 0.00017 0.01438 0.00239
N2 0.00046 -0.00205 0.00077
O1 -0.00088 -0.00278 0.00432
O2 0.00695 -0.00506 -0.00368
O3 -0.00390 -0.00229 0.00670
O4 -0.03999 0.07969 0.00770
O5 0.00295 -0.01411 0.00209
O6 -0.00160 -0.01158 0.00099
O7 -0.00065 -0.01472 -0.00455
O8 -0.00142 -0.00875 -0.00061
O9 -0.00106 -0.00822 0.00756
O10 0.00481 -0.00497 0.00887
O11 0.00096 0.00173 -0.01114
O12 0.12140 0.26174 -0.16772
O13 -0.00479 -0.00480 -0.00047
O14 0.00000 -0.00063 -0.00110
O15 0.00246 -0.00193 0.00007
O16 -0.00277 -0.00403 0.00523
O17 -0.00050 -0.00197 -0.00054
O18 -0.00391 0.00116 0.00259
O19 -0.00129 -0.01611 0.00344
O20 -0.00012 0.00558 0.00658
O21 -0.00097 0.00444 0.00053
O22 -0.00133 0.00629 0.00934
O23 0.00478 -0.00564 0.00226
O24 0.03952 0.11231 0.09953
O25 0.00234 0.00098 0.00115
O26 -0.00367 -0.00029 0.00074
P1 0.00111 0.00828 -0.01310
P2 0.00513 0.03299 -0.00579
V1 0.00866 0.04715 -0.02573
V2 -0.00288 0.00266 -0.00733
Se1 0.00175 -0.00014 0.01070
Se2 -0.08806 -0.52477 0.05791
Se3 -0.04167 0.05264 0.02153
Se4 0.00605 -0.00596 -0.01016
Yb1 -0.00141 0.02274 0.00873
Yb2 -0.00663 -0.01394 -0.01982

Se2 moved by 0.00186 -0.01488 -0.00001
N1 -0.00523 -0.01347 -0.00141
N2 0.00123 -0.00432 -0.00357
O1 0.00035 0.00169 -0.00551
O2 0.00560 -0.00344 -0.00104
O3 0.00515 0.00374 -0.00724
O4 0.03786 -0.07872 -0.00633
O5 -0.00318 0.01309 -0.00231
O6 -0.00017 0.00808 -0.00187
O7 0.00075 0.01100 -0.00144
O8 -0.00217 0.01351 0.00117
O9 -0.00191 0.01265 0.01165
O10 -0.00634 0.00531 -0.00953
O11 0.00056 0.00298 -0.00360
O12 -0.11327 -0.25337 0.15989
O13 0.00185 0.00330 0.00256
O14 -0.00015 -0.00050 -0.00138
O15 0.00148 -0.00268 -0.00171
O16 0.00976 0.00967 -0.00324
O17 -0.00026 -0.00410 -0.00295
O18 -0.00526 -0.00216 -0.00157
O19 -0.00231 -0.00149 -0.01276
O20 -0.00225 0.00299 -0.00196
O21 -0.00028 0.00306 0.00483
O22 0.00158 0.00028 -0.00562
O23 -0.00424 0.01125 -0.00370
O24 -0.03921 -0.11616 -0.10414
O25 -0.00165 0.01320 0.00517
O26 -0.00283 -0.00024 -0.00059
P1 0.00138 -0.01135 0.01780
P2 -0.00598 -0.03058 -0.00035
V1 -0.00762 -0.04338 0.02907
V2 0.00115 -0.01350 0.00360
Se1 0.00139 -0.00269 0.00492
Se2 0.08334 0.51973 -0.04808
Se3 0.03932 -0.04889 -0.02081
Se4 0.00406 0.00744 0.00300
Yb1 0.00323 -0.02009 -0.00760
Yb2 0.00424 0.00820 0.01661

Se2 moved by -0.00192 -0.00484 0.01407
N1 -0.00302 0.00639 0.00333
N2 -0.00092 0.01196 0.00868
O1 0.01545 0.00292 0.01363
O2 0.00639 -0.00652 -0.00107
O3 0.00599 0.00456 -0.00799
O4 0.00058 -0.02052 0.02663
O5 -0.00811 0.02175 0.00066
O6 -0.00132 0.00267 -0.00754
O7 -0.01290 -0.00016 0.01894
O8 -0.00172 -0.00299 -0.00281
O9 -0.00337 0.00868 0.02632
O10 -0.01177 0.00868 -0.01405
O11 0.00218 0.00323 -0.01706
O12 -0.15855 -0.23843 0.26185
O13 0.00143 -0.00010 0.00761
O14 0.00165 0.00045 -0.00443
O15 0.00525 -0.00822 -0.00407
O16 0.00842 0.00988 0.00142
O17 -0.00225 -0.00155 -0.00488
O18 0.00075 0.00479 -0.00858
O19 0.00390 0.01322 0.00838
O20 -0.00607 0.01009 -0.00604
O21 -0.00068 -0.00127 -0.00806
O22 0.00120 -0.00156 -0.01556
O23 -0.00261 0.01120 -0.00043
O24 0.07919 0.07038 0.25931
O25 -0.00071 0.00777 0.00370
O26 -0.00484 -0.00395 -0.00509
P1 0.00156 -0.00564 0.03019
P2 -0.00538 -0.03262 -0.02444
V1 0.00435 -0.09187 0.00448
V2 0.00025 -0.01023 0.00429
Se1 0.00068 -0.00193 0.01611
Se2 0.07233 0.22904 -0.61127
Se3 0.00024 0.03097 -0.02387
Se4 0.00361 0.00167 0.01135
Yb1 0.00340 -0.00182 0.00082
Yb2 0.00540 -0.03091 0.05950

Se2 moved by 0.00192 0.00484 -0.01407
N1 -0.00198 -0.00557 -0.00247
N2 0.00258 -0.01812 -0.01133
O1 -0.01585 -0.00409 -0.01478
O2 0.00613 -0.00190 -0.00359
O3 -0.00469 -0.00318 0.00731
O4 0.00185 0.01924 -0.02538
O5 0.00781 -0.02263 -0.00084
O6 -0.00047 -0.00619 0.00658
O7 0.01295 -0.00356 -0.02495
O8 -0.00188 0.00782 0.00343
O9 0.00039 -0.00420 -0.00703
O10 0.01008 -0.00845 0.01316
O11 -0.00066 0.00150 0.00228
O12 0.17535 0.26417 -0.27949
O13 -0.00451 -0.00149 -0.00564
O14 -0.00181 -0.00158 0.00198
O15 -0.00128 0.00351 0.00241
O16 -0.00146 -0.00422 0.00062
O17 0.00151 -0.00449 0.00143
O18 -0.00987 -0.00574 0.00956
O19 -0.00737 -0.03086 -0.01710
O20 0.00367 -0.00144 0.01066
O21 -0.00053 0.00868 0.01328
O22 -0.00095 0.00806 0.01911
O23 0.00318 -0.00558 -0.00096
O24 -0.07197 -0.06623 -0.24973
O25 0.00139 0.00646 0.00266
O26 -0.00169 0.00338 0.00518
P1 0.00094 0.00261 -0.02524
P2 0.00458 0.03503 0.01809
V1 -0.00326 0.09536 -0.00060
V2 -0.00201 -0.00068 -0.00816
Se1 0.00248 -0.00087 -0.00050
Se2 -0.09881 -0.25545 0.61612
Se3 -0.00124 -0.02824 0.02386
Se4 0.00645 -0.00018 -0.01851
Yb1 -0.00155 0.00437 0.00045
Yb2 -0.00749 0.02480 -0.06187

Se3 moved by 0.01500 0.00001 0.00003
N1 -0.00263 -0.00049 -0.00005
N2 -0.00389 -0.00152 -0.00177
O1 0.05840 -0.06758 0.07376
O2 0.00635 -0.00377 -0.00205
O3 -0.00714 0.00162 -0.00482
O4 0.04636 -0.01100 -0.01256
O5 -0.01064 -0.00398 0.00992
O6 -0.00076 -0.00253 -0.00129
O7 0.28419 0.12397 -0.07967
O8 -0.00176 0.00260 0.00026
O9 -0.00049 0.00190 0.00955
O10 -0.00096 -0.00297 0.00508
O11 0.00066 0.00228 -0.00680
O12 -0.01116 0.00855 0.00474
O13 -0.00155 -0.00049 0.00129
O14 -0.00066 -0.00039 -0.00088
O15 0.00385 -0.00375 -0.00083
O16 0.00439 0.00385 0.00112
O17 -0.00032 -0.00287 -0.00154
O18 -0.00476 -0.00072 0.00052
O19 -0.00143 -0.00969 -0.00446
O20 -0.00125 0.00449 0.00265
O21 -0.00013 0.00331 0.00264
O22 0.00045 0.00331 0.00396
O23 -0.00107 0.00050 -0.00288
O24 -0.01057 0.00337 -0.00080
O25 -0.00142 0.00974 0.00373
O26 -0.00201 0.00001 -0.00023
P1 -0.00572 0.00144 0.00376
P2 -0.00378 0.00277 -0.00335
V1 0.15304 0.00688 -0.03519
V2 0.00437 -0.01067 -0.00169
Se1 0.00119 -0.00149 0.00802
Se2 0.01648 -0.03603 -0.01049
Se3 -0.50941 -0.01989 0.04612
Se4 0.00544 0.00029 -0.00437
Yb1 -0.00059 0.00149 -0.00002
Yb2 -0.00108 -0.00252 -0.00140

Se3 moved by -0.01500 -0.00001 -0.00003
N1 -0.00247 0.00143 0.00101
N2 0.00570 -0.00485 -0.00107
O1 -0.06302 0.07173 -0.08199
O2 0.00625 -0.00474 -0.00263
O3 0.00844 -0.00026 0.00408
O4 -0.04362 0.01015 0.01381
O5 0.01026 0.00330 -0.01021
O6 -0.00103 -0.00094 0.00033
O7 -0.25667 -0.11306 0.06302
O8 -0.00182 0.00218 0.00029
O9 -0.00253 0.00241 0.00981
O10 -0.00088 0.00328 -0.00597
O11 0.00089 0.00247 -0.00815
O12 0.01106 -0.00816 -0.00098
O13 -0.00142 -0.00102 0.00080
O14 0.00056 -0.00074 -0.00164
O15 0.00003 -0.00085 -0.00087
O16 0.00241 0.00160 0.00100
O17 -0.00049 -0.00322 -0.00201
O18 -0.00440 -0.00025 0.00045
O19 -0.00215 -0.00802 -0.00467
O20 -0.00115 0.00408 0.00192
O21 -0.00113 0.00420 0.00268
O22 -0.00019 0.00318 -0.00046
O23 0.00175 0.00487 0.00153
O24 0.01002 -0.00601 -0.00506
O25 0.00216 0.00405 0.00243
O26 -0.00454 -0.00055 0.00036
P1 0.00825 -0.00465 0.00132
P2 0.00309 0.00039 -0.00301
V1 -0.15172 -0.00248 0.03893
V2 -0.00615 0.00039 -0.00198
Se1 0.00193 -0.00136 0.00775
Se2 -0.01803 0.04107 0.00980
Se3 0.48473 0.00174 -0.02776
Se4 0.00465 0.00131 -0.00268
Yb1 0.00247 0.00106 0.00130
Yb2 -0.00124 -0.00372 -0.00151

Se3 moved by -0.00186 0.01488 0.00001
N1 -0.00315 0.01285 0.00368
N2 0.00210 -0.01656 -0.01480
O1 -0.06450 0.11165 -0.10058
O2 0.00781 -0.00853 -0.00518
O3 -0.00298 0.00392 0.01576
O4 0.01553 0.14633 0.09005
O5 -0.00237 -0.00311 0.00181
O6 -0.00123 -0.00445 0.00347
O7 0.10201 0.08095 -0.03443
O8 -0.00117 -0.00652 -0.00054
O9 -0.00202 -0.00603 0.00966
O10 0.00923 0.00931 0.01104
O11 0.00113 0.00249 -0.01064
O12 0.01775 0.04996 -0.02254
O13 -0.00309 -0.00601 -0.00165
O14 0.00158 -0.00009 -0.00381
O15 -0.00109 0.00249 0.00082
O16 0.00014 -0.00426 0.00104
O17 -0.00214 -0.00402 -0.00449
O18 -0.00740 -0.00301 0.00417
O19 -0.00431 -0.02481 -0.00595
O20 0.00056 0.00008 0.00356
O21 -0.00057 0.00754 0.01339
O22 -0.00121 0.00556 0.01164
O23 -0.00017 -0.00539 -0.00186
O24 0.00809 -0.00645 0.01595
O25 -0.00074 0.00199 0.00116
O26 -0.00056 0.00260 0.00345
P1 0.00573 0.00309 -0.01781
P2 0.00270 0.02878 -0.00038
V1 -0.03918 -0.04436 -0.05422
V2 -0.00004 0.00836 0.00775
Se1 0.00094 -0.00482 0.01239
Se2 -0.09505 0.04598 0.03316
Se3 0.05181 -0.40561 0.06378
Se4 0.00657 0.00031 -0.00511
Yb1 0.00014 0.01529 -0.00117
Yb2 -0.00084 0.01454 -0.02259

Se3 moved by 0.00186 -0.01488 -0.00001
N1 -0.00194 -0.01201 -0.00275
N2 -0.00036 0.01044 0.01221
O1 0.05773 -0.10966 0.09169
O2 0.00478 0.00008 0.00053
O3 0.00436 -0.00256 -0.01647
O4 -0.01179 -0.16488 -0.09826
O5 0.00214 0.00230 -0.00203
O6 -0.00056 0.00098 -0.00440
O7 -0.10011 -0.08578 0.02721
O8 -0.00242 0.01136 0.00112
O9 -0.00099 0.01037 0.00957
O10 -0.01101 -0.00908 -0.01197
O11 0.00040 0.00223 -0.00414
O12 -0.01796 -0.04945 0.02620
O13 0.00013 0.00455 0.00377
O14 -0.00172 -0.00104 0.00134
O15 0.00507 -0.00718 -0.00254
O16 0.00678 0.00979 0.00096
O17 0.00137 -0.00203 0.00101
O18 -0.00174 0.00206 -0.00321
O19 0.00073 0.00720 -0.00324
O20 -0.00296 0.00856 0.00103
O21 -0.00069 -0.00012 -0.00824
O22 0.00146 0.00097 -0.00811
O23 0.00073 0.01088 0.00042
O24 -0.00892 0.00325 -0.02227
O25 0.00134 0.01219 0.00521
O26 -0.00605 -0.00319 -0.00336
P1 -0.00318 -0.00634 0.02282
P2 -0.00340 -0.02582 -0.00577
V1 0.03962 0.04817 0.05853
V2 -0.00172 -0.01912 -0.01148
Se1 0.00221 0.00200 0.00324
Se2 0.09582 -0.04181 -0.03341
Se3 -0.05090 0.42502 -0.04531
Se4 0.00351 0.00122 -0.00201
Yb1 0.00173 -0.01273 0.00238
Yb2 -0.00150 -0.02080 0.01970

Se3 moved by -0.00192 -0.00484 0.01407
N1 -0.00319 -0.00320 -0.00034
N2 0.00490 -0.00760 0.00999
O1 0.10008 -0.12500 0.20646
O2 0.00607 -0.00328 -0.00193
O3 0.00059 0.00254 -0.00922
O4 -0.02626 0.03880 0.07133
O5 0.00031 0.01115 -0.00626
O6 -0.00132 0.00337 -0.00657
O7 -0.19690 -0.08697 0.12267
O8 -0.00184 0.00524 -0.00025
O9 -0.00256 0.00568 0.01636
O10 -0.00724 -0.00134 -0.01517
O11 0.00191 0.00344 -0.01540
O12 -0.00803 -0.02814 0.01174
O13 -0.00049 0.00133 0.00186
O14 0.00013 -0.00178 -0.00250
O15 0.00000 0.00024 -0.00184
O16 0.00058 0.00159 0.00611
O17 0.00034 -0.00596 -0.00337
O18 -0.00364 0.00062 -0.00294
O19 -0.00110 -0.00462 -0.00123
O20 -0.00228 0.00433 -0.00138
O21 -0.00059 0.00477 -0.00096
O22 0.00159 -0.00116 -0.01091
O23 0.00336 0.00199 0.00434
O24 0.00706 0.00645 0.01343
O25 0.00499 -0.00443 0.00115
O26 -0.00524 0.00148 -0.00198
P1 0.00437 -0.00880 0.03359
P2 0.00032 -0.00254 -0.01491
V1 0.00993 -0.00259 0.05352
V2 -0.00415 0.00856 -0.00572
Se1 0.00119 0.00375 0.01551
Se2 0.00991 0.01287 -0.02927
Se3 0.10294 0.18862 -0.45147
Se4 0.00320 0.00677 0.00411
Yb1 0.00213 -0.01166 0.00636
Yb2 -0.00108 -0.01450 0.00503

Se3 moved by 0.00192 0.00484 -0.01407
N1 -0.00192 0.00421 0.00131
N2 -0.00306 0.00110 -0.01251
O1 -0.11143 0.13282 -0.21834
O2 0.00655 -0.00525 -0.00278
O3 0.00083 -0.00115 0.00872
O4 0.02874 -0.04060 -0.06962
O5 -0.00059 -0.01205 0.00605
O6 -0.00049 -0.00693 0.00566
O7 0.20534 0.08680 -0.12872
O8 -0.00173 -0.00051 0.00080
O9 -0.00044 -0.00138 0.00284
O10 0.00526 0.00163 0.01422
O11 -0.00038 0.00126 0.00054
O12 0.00794 0.02886 -0.00837
O13 -0.00250 -0.00287 0.00021
O14 -0.00030 0.00061 0.00004
O15 0.00385 -0.00485 0.00020
O16 0.00626 0.00392 -0.00403
O17 -0.00107 -0.00013 -0.00009
O18 -0.00553 -0.00155 0.00394
O19 -0.00250 -0.01306 -0.00787
O20 -0.00009 0.00429 0.00602
O21 -0.00066 0.00275 0.00625
O22 -0.00137 0.00775 0.01454
O23 -0.00268 0.00349 -0.00569
O24 -0.00765 -0.00955 -0.01919
O25 -0.00414 0.01832 0.00508
O26 -0.00135 -0.00199 0.00210
P1 -0.00173 0.00568 -0.02900
P2 -0.00099 0.00554 0.00874
V1 -0.00932 0.00617 -0.04981
V2 0.00230 -0.01915 0.00177
Se1 0.00197 -0.00645 0.00016
Se2 -0.01102 -0.00723 0.02925
Se3 -0.10151 -0.19783 0.46208
Se4 0.00689 -0.00535 -0.01126
Yb1 -0.00025 0.01444 -0.00504
Yb2 -0.00126 0.00828 -0.00824

Se4 moved by 0.01500 0.00001 0.00003
N1 -0.00216 -0.00052 0.00004
N2 -0.00925 0.00183 0.00040
O1 0.00086 -0.00131 0.00044
O2 0.00599 -0.00351 -0.00230
O3 -0.01090 -0.00171 0.00385
O4 0.00161 -0.00176 0.00070
O5 0.00023 -0.00028 0.00040
O6 -0.00050 0.01247 0.01101
O7 -0.00100 -0.00240 -0.00105
O8 -0.00197 0.00341 0.00036
O9 -0.00131 0.00340 0.01163
O10 0.00734 0.00042 0.01189
O11 0.00077 0.00449 -0.01066
O12 0.00014 -0.00180 0.00192
O13 -0.00135 -0.00046 0.00114
O14 -0.00547 -0.00615 -0.00008
O15 0.00737 -0.00290 -0.00468
O16 0.00739 -0.00053 0.00028
O17 0.00902 0.00909 0.00359
O18 0.40598 0.19795 -0.11087
O19 -0.00498 -0.00735 0.00224
O20 0.11300 0.00317 0.13812
O21 0.00261 0.00075 0.00443
O22 0.01478 -0.00053 0.03160
O23 0.00136 0.00073 -0.00013
O24 0.00034 -0.00203 -0.00184
O25 0.00330 0.00218 0.00517
O26 0.00015 -0.00204 0.00418
P1 0.01507 -0.01730 -0.05179
P2 -0.00193 -0.00312 -0.00777
V1 -0.00513 0.00356 -0.00160
V2 -0.01991 0.02846 -0.00302
Se1 0.01489 -0.00980 0.01176
Se2 -0.00082 0.00380 -0.00118
Se3 -0.00001 0.00330 -0.00136
Se4 -0.60388 -0.20540 -0.03978
Yb1 -0.00086 -0.00425 0.00058
Yb2 0.05924 -0.00384 -0.00766

Se4 moved by -0.01500 -0.00001 -0.00003
N1 -0.00293 0.00145 0.00093
N2 0.01098 -0.00807 -0.00318
O1 -0.00127 -0.00006 -0.00155
O2 0.00662 -0.00499 -0.00239
O3 0.01197 0.00299 -0.00434
O4 0.00046 0.00021 0.00045
O5 -0.00037 -0.00104 -0.00058
O6 -0.00126 -0.01600 -0.01184
O7 0.00076 -0.00129 -0.00479
O8 -0.00162 0.00135 0.00020
O9 -0.00166 0.00094 0.00752
O10 -0.00884 -0.00008 -0.01255
O11 0.00075 0.00024 -0.00413
O12 -0.00030 0.00222 0.00159
O13 -0.00165 -0.00105 0.00094
O14 0.00532 0.00511 -0.00231
O15 -0.00347 -0.00173 0.00302
O16 -0.00049 0.00604 0.00177
O17 -0.00951 -0.01494 -0.00693
O18 -0.38005 -0.17838 0.10141
O19 0.00133 -0.01037 -0.01139
O20 -0.11819 0.00498 -0.14220
O21 -0.00382 0.00662 0.00093
O22 -0.01493 0.00787 -0.02766
O23 -0.00074 0.00473 -0.00123
O24 -0.00106 -0.00115 -0.00435
O25 -0.00254 0.01186 0.00117
O26 -0.00669 0.00150 -0.00404
P1 -0.01248 0.01438 0.05626
P2 0.00123 0.00610 0.00160
V1 0.00574 0.00016 0.00527
V2 0.01811 -0.03890 -0.00097
Se1 -0.01180 0.00687 0.00381
Se2 0.00016 0.00195 0.00128
Se3 -0.00080 0.00012 0.00133
Se4 0.58184 0.18535 0.05193
Yb1 0.00265 0.00702 0.00071
Yb2 -0.06145 -0.00196 0.00426

Se4 moved by -0.00186 0.01488 0.00001
N1 0.00085 0.00524 0.00058
N2 0.00255 0.01170 0.00110
O1 -0.00649 0.00077 -0.00924
O2 0.00579 -0.00586 -0.00179
O3 0.02030 -0.00147 -0.02964
O4 0.00071 0.00115 0.00067
O5 0.00192 -0.00984 -0.00111
O6 -0.00454 -0.03125 -0.01580
O7 0.00238 -0.00135 -0.01221
O8 -0.00186 -0.00091 0.00055
O9 0.00065 0.00362 0.00231
O10 -0.01467 -0.00015 -0.02632
O11 -0.00236 -0.00719 0.01428
O12 0.00003 0.00679 0.00053
O13 -0.00391 -0.00347 0.00284
O14 0.00031 0.00081 -0.00484
O15 0.00174 -0.00691 -0.00014
O16 0.00948 0.01167 -0.01058
O17 0.00393 -0.02983 -0.01210
O18 0.14624 0.12291 -0.05792
O19 0.00028 0.00595 0.00075
O20 -0.01607 0.07390 -0.01418
O21 -0.00191 -0.00270 0.00154
O22 -0.01327 0.05561 -0.04477
O23 -0.00864 0.01212 -0.00972
O24 -0.00025 -0.00061 -0.00119
O25 -0.00116 0.00062 -0.00360
O26 -0.00397 -0.00362 0.00134
P1 -0.01229 0.04145 0.09619
P2 -0.00725 -0.01893 0.00816
V1 0.00734 0.00788 0.03569
V2 0.03353 -0.01149 0.04910
Se1 -0.01661 0.02483 -0.01535
Se2 -0.00073 -0.00398 -0.00121
Se3 -0.00098 0.00096 0.00629
Se4 -0.11532 -0.26552 0.09713
Yb1 0.00329 0.02593 -0.00393
Yb2 -0.00908 -0.00883 -0.04345

Se4 moved by 0.00186 -0.01488 -0.00001
N1 -0.00597 -0.00421 0.00041
N2 -0.00077 -0.01796 -0.00399
O1 0.00611 -0.00213 0.00818
O2 0.00683 -0.00267 -0.00290
O3 -0.01897 0.00287 0.02906
O4 0.00132 -0.00266 0.00051
O5 -0.00208 0.00863 0.00094
O6 0.00284 0.02785 0.01498
O7 -0.00262 -0.00232 0.00641
O8 -0.00173 0.00561 -0.00003
O9 -0.00363 0.00066 0.01683
O10 0.01310 0.00068 0.02557
O11 0.00388 0.01196 -0.02933
O12 -0.00021 -0.00637 0.00303
O13 0.00093 0.00192 -0.00076
O14 -0.00058 -0.00215 0.00242
O15 0.00213 0.00238 -0.00149
O16 -0.00266 -0.00633 0.01275
O17 -0.00470 0.02391 0.00847
O18 -0.15248 -0.12502 0.05811
O19 -0.00394 -0.02381 -0.01011
O20 0.01483 -0.06538 0.02101
O21 0.00065 0.01026 0.00378
O22 0.01035 -0.04274 0.04882
O23 0.00937 -0.00681 0.00844
O24 -0.00048 -0.00255 -0.00502
O25 0.00196 0.01337 0.00999
O26 -0.00258 0.00318 -0.00116
P1 0.01455 -0.04412 -0.09110
P2 0.00664 0.02231 -0.01427
V1 -0.00670 -0.00432 -0.03218
V2 -0.03599 0.00137 -0.05382
Se1 0.02038 -0.02820 0.03134
Se2 0.00010 0.00977 0.00127
Se3 0.00015 0.00241 -0.00638
Se4 0.12495 0.26183 -0.10560
Yb1 -0.00152 -0.02327 0.00537
Yb2 0.00653 0.00208 0.04043

Se4 moved by -0.00192 -0.00484 0.01407
N1 -0.00714 -0.00566 0.00034
N2 0.00492 -0.02075 -0.01189
O1 -0.00291 -0.00006 -0.00438
O2 0.00766 -0.00295 -0.00327
O3 0.00109 -0.00129 0.00138
O4 0.00104 0.00005 -0.00148
O5 -0.00038 -0.00240 -0.00135
O6 -0.00147 -0.00654 -0.00169
O7 0.00107 -0.00188 -0.00695
O8 -0.00114 0.00546 0.00144
O9 -0.00027 0.00105 0.00074
O10 -0.00454 -0.00607 -0.00666
O11 -0.00125 0.00295 0.00006
O12 0.00098 0.00420 -0.00456
O13 0.00064 0.00254 -0.00075
O14 -0.00206 -0.00479 0.00597
O15 -0.00428 0.00114 0.00409
O16 0.00433 -0.00151 -0.00187
O17 0.00098 0.00099 0.02186
O18 -0.23154 -0.14281 0.13486
O19 0.00053 -0.01103 -0.01340
O20 0.11570 -0.03596 0.29097
O21 0.00028 0.01435 0.00532
O22 0.01880 -0.03415 0.03135
O23 0.00077 -0.00147 -0.00225
O24 -0.00116 -0.00013 -0.01311
O25 0.00358 -0.00111 0.00272
O26 -0.00142 0.00367 0.00304
P1 -0.01064 0.02061 0.01522
P2 -0.00213 0.00878 0.01222
V1 0.00886 0.00582 0.01472
V2 -0.00881 0.03555 -0.00163
Se1 0.00393 -0.00178 0.00059
Se2 -0.00021 -0.00127 0.01337
Se3 -0.00109 0.00015 0.00518
Se4 0.10351 0.20880 -0.50710
Yb1 0.00114 0.00120 0.00300
Yb2 0.00263 -0.03368 0.01384

Se4 moved by 0.00192 0.00484 -0.01407
N1 0.00198 0.00655 0.00061
N2 -0.00317 0.01488 0.00943
O1 0.00255 -0.00133 0.00334
O2 0.00497 -0.00554 -0.00141
O3 -0.00007 0.00267 -0.00158
O4 0.00104 -0.00166 0.00262
O5 0.00022 0.00108 0.00119
O6 -0.00026 0.00323 0.00101
O7 -0.00135 -0.00184 0.00116
O8 -0.00244 -0.00066 -0.00087
O9 -0.00272 0.00332 0.01850
O10 0.00317 0.00637 0.00625
O11 0.00274 0.00176 -0.01478
O12 -0.00116 -0.00387 0.00810
O13 -0.00360 -0.00403 0.00283
O14 0.00197 0.00373 -0.00846
O15 0.00828 -0.00590 -0.00581
O16 0.00256 0.00723 0.00392
O17 -0.00165 -0.00742 -0.02544
O18 0.23159 0.14576 -0.13365
O19 -0.00414 -0.00655 0.00434
O20 -0.13084 0.04309 -0.30482
O21 -0.00158 -0.00715 -0.00015
O22 -0.01908 0.04124 -0.02708
O23 -0.00026 0.00706 0.00080
O24 0.00047 -0.00307 0.00705
O25 -0.00288 0.01517 0.00356
O26 -0.00523 -0.00431 -0.00301
P1 0.01323 -0.02374 -0.01162
P2 0.00151 -0.00611 -0.01851
V1 -0.00817 -0.00208 -0.01134
V2 0.00710 -0.04665 -0.00194
Se1 -0.00083 -0.00097 0.01489
Se2 -0.00046 0.00707 -0.01340
Se3 0.00028 0.00336 -0.00523
Se4 -0.08930 -0.21011 0.51804
Yb1 0.00063 0.00151 -0.00182
Yb2 -0.00508 0.02793 -0.01675

Yb1 moved by 0.01500 0.00001 0.00003
N1 0.08240 -0.00092 -0.01142
N2 -0.00102 -0.00299 -0.00138
O1 -0.00289 -0.00137 -0.00188
O2 -0.01316 0.00932 0.00750
O3 -0.00822 -0.00208 0.00583
O4 0.00082 0.00039 0.00080
O5 0.01365 0.00093 0.00289
O6 0.01539 0.01417 0.01279
O7 0.00281 -0.00104 -0.00568
O8 0.00163 0.00606 0.00286
O9 0.00749 0.00144 -0.01237
O10 0.00616 -0.00398 0.00687
O11 0.00294 0.00751 -0.01726
O12 0.00094 0.00430 0.00034
O13 -0.02222 -0.00837 0.00363
O14 -0.00214 -0.00203 -0.00017
O15 0.00281 -0.00229 -0.00125
O16 0.00060 0.00147 0.00390
O17 0.00219 -0.00615 0.00081
O18 -0.00416 -0.00038 0.00056
O19 -0.00169 -0.00573 -0.00051
O20 -0.00105 0.00334 0.00186
O21 -0.00030 0.00366 0.00245
O22 0.00070 -0.00334 -0.00042
O23 0.00326 -0.00029 0.00410
O24 -0.00062 -0.00081 -0.00459
O25 0.00067 0.00580 0.00312
O26 -0.00273 0.00022 0.00059
P1 0.00859 0.02902 -0.00069
P2 0.00304 0.00276 -0.02117
V1 0.00367 -0.02727 0.00165
V2 -0.00303 -0.00274 -0.00664
Se1 0.00420 0.00386 -0.00082
Se2 -0.00099 0.00052 0.00180
Se3 -0.00194 0.00076 0.00071
Se4 0.00329 0.00292 -0.00283
Yb1 -0.09982 -0.02205 0.02482
Yb2 -0.00125 -0.00459 -0.00082

Yb1 moved by -0.01500 -0.00001 -0.00003
N1 -0.08747 0.00410 0.01282
N2 0.00272 -0.00329 -0.00136
O1 0.00249 0.00000 0.00078
O2 0.02636 -0.01771 -0.01213
O3 0.00928 0.00343 -0.00619
O4 0.00126 -0.00199 0.00033
O5 -0.01310 -0.00328 -0.00269
O6 -0.01737 -0.01857 -0.01410
O7 -0.00305 -0.00267 -0.00017
O8 -0.00623 -0.00167 -0.00268
O9 -0.01014 0.00288 0.03135
O10 -0.00762 0.00431 -0.00750
O11 -0.00159 -0.00303 0.00292
O12 -0.00109 -0.00400 0.00319
O13 0.01858 0.00675 -0.00170
O14 0.00206 0.00092 -0.00226
O15 0.00112 -0.00237 -0.00042
O16 0.00622 0.00407 -0.00184
O17 -0.00297 0.00015 -0.00428
O18 -0.00499 -0.00056 0.00046
O19 -0.00187 -0.01186 -0.00859
O20 -0.00132 0.00531 0.00281
O21 -0.00095 0.00383 0.00284
O22 -0.00046 0.00987 0.00413
O23 -0.00260 0.00575 -0.00541
O24 -0.00011 -0.00239 -0.00162
O25 0.00006 0.00830 0.00319
O26 -0.00380 -0.00077 -0.00046
P1 -0.00596 -0.03191 0.00528
P2 -0.00365 0.00014 0.01485
V1 -0.00312 0.03096 0.00190
V2 0.00122 -0.00800 0.00278
Se1 -0.00113 -0.00675 0.01653
Se2 0.00034 0.00532 -0.00163
Se3 0.00112 0.00273 -0.00072
Se4 0.00681 -0.00151 -0.00442
Yb1 0.10207 0.02518 -0.02371
Yb2 -0.00110 -0.00163 -0.00229

Yb1 moved by -0.00186 0.01488 0.00001
N1 -0.01232 -0.03466 -0.00917
N2 0.00101 -0.00092 0.00068
O1 0.01033 -0.00598 0.01305
O2 0.01058 0.02001 0.00197
O3 -0.00167 -0.01023 -0.00072
O4 0.00499 -0.01306 -0.00249
O5 -0.00899 0.00305 -0.00478
O6 0.02088 0.04549 0.02471
O7 -0.00723 -0.00659 0.00863
O8 -0.00314 0.03719 0.00388
O9 -0.00466 0.01348 0.01871
O10 0.00127 -0.01200 0.00017
O11 0.00460 0.02632 -0.02656
O12 -0.00036 -0.02105 0.00627
O13 0.00445 0.01658 0.00352
O14 -0.00725 -0.00627 0.00618
O15 0.00290 -0.00212 -0.00240
O16 0.00433 0.00190 0.00031
O17 0.00670 -0.01364 0.00159
O18 -0.00509 -0.00476 -0.00029
O19 -0.00280 -0.01455 -0.00855
O20 -0.00147 -0.00235 -0.00159
O21 -0.00090 0.00202 0.00244
O22 0.00601 -0.01683 -0.01506
O23 0.00010 0.00295 -0.00123
O24 -0.00086 -0.00630 -0.00239
O25 -0.00084 0.01198 0.00642
O26 -0.00398 0.00004 -0.00176
P1 0.00819 0.05857 0.02574
P2 -0.00071 0.00510 0.00993
V1 -0.01785 0.06088 -0.02665
V2 -0.00039 -0.00508 -0.01325
Se1 0.00527 0.01037 -0.01969
Se2 -0.00108 0.02444 0.00383
Se3 -0.00001 0.01587 -0.00899
Se4 -0.00036 0.02424 0.00354
Yb1 -0.00976 -0.20781 -0.00122
Yb2 0.00010 0.00373 0.00521

Yb1 moved by 0.00186 -0.01488 -0.00001
N1 0.00667 0.03469 0.01001
N2 0.00072 -0.00540 -0.00346
O1 -0.01082 0.00465 -0.01426
O2 0.00287 -0.02713 -0.00623
O3 0.00278 0.01167 0.00034
O4 -0.00294 0.01152 0.00362
O5 0.01079 -0.00693 0.00590
O6 -0.02485 -0.05283 -0.02803
O7 0.00704 0.00292 -0.01455
O8 -0.00044 -0.03225 -0.00330
O9 0.00180 -0.00945 0.00018
O10 -0.00281 0.01242 -0.00085
O11 -0.00281 -0.02158 0.01082
O12 0.00020 0.02155 -0.00280
O13 -0.00801 -0.01652 -0.00136
O14 0.00713 0.00516 -0.00860
O15 0.00100 -0.00254 0.00075
O16 0.00243 0.00359 0.00190
O17 -0.00745 0.00764 -0.00499
O18 -0.00405 0.00386 0.00131
O19 -0.00077 -0.00295 -0.00047
O20 -0.00090 0.01100 0.00628
O21 -0.00035 0.00548 0.00284
O22 -0.00580 0.02350 0.01888
O23 0.00061 0.00246 -0.00001
O24 0.00012 0.00314 -0.00386
O25 0.00158 0.00205 -0.00013
O26 -0.00256 -0.00058 0.00191
P1 -0.00585 -0.06225 -0.02146
P2 0.00006 -0.00226 -0.01652
V1 0.01880 -0.05793 0.03054
V2 -0.00147 -0.00558 0.00927
Se1 -0.00208 -0.01322 0.03511
Se2 0.00042 -0.01882 -0.00366
Se3 -0.00083 -0.01246 0.00908
Se4 0.01048 -0.02300 -0.01083
Yb1 0.01171 0.21638 0.00499
Yb2 -0.00244 -0.00998 -0.00836

Yb1 moved by -0.00192 -0.00484 0.01407
N1 -0.00174 -0.00256 -0.00756
N2 0.00128 0.00488 0.00492
O1 -0.00224 0.00311 -0.00516
O2 -0.00135 -0.00759 0.00379
O3 -0.01026 -0.00196 0.01097
O4 0.00044 0.00166 0.00030
O5 0.00259 0.00488 0.01505
O6 -0.00046 -0.00563 0.01718
O7 0.00237 0.00110 -0.00676
O8 -0.00324 -0.00324 0.01892
O9 -0.02013 0.00549 0.08216
O10 0.00716 -0.00131 0.00954
O11 -0.00595 -0.02996 0.03567
O12 -0.00014 0.00683 0.00150
O13 -0.00421 0.00029 0.00652
O14 0.01982 0.01538 -0.02149
O15 0.00279 -0.00602 -0.00336
O16 0.02321 0.01558 -0.02834
O17 -0.02035 0.01720 -0.02075
O18 -0.00281 0.00198 -0.00107
O19 -0.00350 -0.02136 -0.02756
O20 -0.00357 0.00892 -0.00109
O21 -0.00103 -0.00146 -0.00169
O22 -0.00224 0.00534 0.00638
O23 -0.01725 0.01764 -0.02781
O24 -0.00110 -0.00191 -0.00795
O25 -0.00017 0.00953 -0.00160
O26 -0.00371 -0.00369 -0.00295
P1 0.00508 0.01333 -0.01453
P2 -0.01594 -0.00643 0.09624
V1 0.00787 -0.03986 -0.00689
V2 0.00984 -0.02097 0.05182
Se1 -0.01323 -0.04155 0.07884
Se2 0.00032 0.00403 0.00133
Se3 -0.00091 -0.00450 0.00777
Se4 0.00701 -0.01162 -0.00510
Yb1 0.04465 0.07242 -0.26745
Yb2 0.00108 0.00207 0.01018

Yb1 moved by 0.00192 0.00484 -0.01407
N1 -0.00327 0.00306 0.00850
N2 0.00046 -0.01123 -0.00771
O1 0.00195 -0.00444 0.00415
O2 0.01369 -0.00093 -0.00836
O3 0.01129 0.00324 -0.01133
O4 0.00161 -0.00320 0.00088
O5 -0.00194 -0.00733 -0.01476
O6 -0.00133 0.00188 -0.01794
O7 -0.00266 -0.00477 0.00102
O8 -0.00026 0.00799 -0.01838
O9 0.01506 -0.00018 -0.05447
O10 -0.00860 0.00154 -0.01017
O11 0.00886 0.03861 -0.05799
O12 -0.00005 -0.00654 0.00212
O13 0.00134 -0.00164 -0.00448
O14 -0.02006 -0.01662 0.01915
O15 0.00112 0.00141 0.00171
O16 -0.01624 -0.01001 0.03023
O17 0.01974 -0.02343 0.01737
O18 -0.00635 -0.00296 0.00205
O19 -0.00011 0.00353 0.01827
O20 0.00119 -0.00038 0.00566
O21 -0.00022 0.00898 0.00701
O22 0.00253 0.00099 -0.00286
O23 0.01776 -0.01211 0.02623
O24 0.00041 -0.00129 0.00192
O25 0.00091 0.00455 0.00795
O26 -0.00285 0.00319 0.00310
P1 -0.00243 -0.01569 0.01937
P2 0.01496 0.00962 -0.10091
V1 -0.00729 0.04359 0.01012
V2 -0.01164 0.01025 -0.05573
Se1 0.01666 0.03934 -0.06475
Se2 -0.00097 0.00176 -0.00145
Se3 0.00009 0.00789 -0.00788
Se4 0.00302 0.01329 -0.00194
Yb1 -0.04299 -0.07381 0.26753
Yb2 -0.00340 -0.00814 -0.01327

Yb2 moved by 0.01500 0.00001 0.00003
N1 -0.00256 0.00052 0.00056
N2 0.07748 -0.00564 0.00553
O1 -0.00062 -0.00053 -0.00092
O2 0.00647 -0.00426 -0.00236
O3 0.00358 0.00055 -0.00206
O4 0.00181 -0.00035 0.00137
O5 0.00003 -0.00144 -0.00031
O6 -0.00082 -0.00482 -0.00256
O7 -0.00003 -0.00198 -0.00349
O8 -0.00183 0.00230 0.00010
O9 -0.00209 -0.00165 0.00332
O10 -0.00352 -0.00012 -0.00526
O11 0.00081 0.00225 -0.00783
O12 -0.00042 0.00224 0.00098
O13 -0.00149 -0.00080 0.00085
O14 0.00035 0.00016 -0.00080
O15 -0.01939 0.00142 0.00175
O16 -0.00156 0.00021 0.00272
O17 -0.00253 -0.00269 -0.00157
O18 -0.00391 0.00299 -0.00977
O19 0.01395 0.00681 0.01462
O20 0.00099 -0.00662 -0.01069
O21 -0.00527 0.00331 -0.00121
O22 -0.00122 0.00808 0.00226
O23 0.00384 -0.00353 0.00167
O24 0.00881 -0.00199 -0.00173
O25 0.00047 0.00716 0.00313
O26 -0.01716 -0.01085 -0.01105
P1 -0.00263 0.00323 0.01154
P2 0.00747 0.02276 0.00621
V1 0.00222 0.00198 0.00415
V2 -0.00131 -0.01081 -0.00852
Se1 0.00114 0.00021 0.00804
Se2 -0.00076 -0.00263 0.00525
Se3 -0.00031 0.00195 0.00013
Se4 0.06527 -0.00005 0.00894
Yb1 0.00071 0.00281 0.00355
Yb2 -0.12599 -0.01017 -0.01654

Yb2 moved by -0.01500 -0.00001 -0.00003
N1 -0.00266 0.00047 0.00043
N2 -0.07572 0.00144 -0.00711
O1 0.00022 -0.00083 -0.00016
O2 0.00630 -0.00423 -0.00229
O3 -0.00238 0.00085 0.00157
O4 0.00021 -0.00117 -0.00014
O5 -0.00017 0.00006 0.00006
O6 -0.00106 0.00117 0.00149
O7 -0.00024 -0.00170 -0.00233
O8 -0.00168 0.00243 0.00044
O9 -0.00082 0.00575 0.01556
O10 0.00203 0.00049 0.00461
O11 0.00070 0.00248 -0.00686
O12 0.00026 -0.00170 0.00247
O13 -0.00139 -0.00079 0.00119
O14 -0.00052 -0.00131 -0.00164
O15 0.02389 -0.00625 -0.00374
O16 0.00833 0.00526 -0.00061
O17 0.00184 -0.00342 -0.00185
O18 -0.00607 -0.00514 0.01250
O19 -0.01754 -0.02500 -0.02457
O20 -0.00264 0.01411 0.01549
O21 0.00512 0.00375 0.00585
O22 0.00164 -0.00135 0.00182
O23 -0.00316 0.00895 -0.00301
O24 -0.00912 -0.00114 -0.00405
O25 0.00026 0.00693 0.00321
O26 0.00988 0.01083 0.01119
P1 0.00522 -0.00617 -0.00681
P2 -0.00803 -0.01927 -0.01229
V1 -0.00156 0.00164 -0.00051
V2 -0.00053 0.00008 0.00454
Se1 0.00202 -0.00294 0.00761
Se2 0.00032 0.00820 -0.00505
Se3 -0.00051 0.00149 -0.00026
Se4 -0.05513 0.00091 -0.01549
Yb1 0.00090 0.00023 -0.00210
Yb2 0.12180 0.00492 0.01083

Yb2 moved by -0.00186 0.01488 0.00001
N1 -0.00333 0.00067 0.00123
N2 -0.01353 -0.01836 -0.01696
O1 0.00369 -0.00498 0.00485
O2 0.00697 -0.00422 -0.00237
O3 -0.00310 0.00209 0.00635
O4 0.00695 -0.00829 0.00291
O5 0.00204 -0.00732 0.00088
O6 -0.00130 0.00106 -0.00116
O7 -0.00362 -0.00613 0.00175
O8 -0.00193 0.00297 -0.00043
O9 -0.00004 -0.00481 -0.00816
O10 0.00241 0.00105 0.00612
O11 -0.00095 -0.00286 -0.00099
O12 -0.00183 -0.00931 0.01370
O13 -0.00107 -0.00050 0.00244
O14 -0.00436 -0.00812 0.00090
O15 -0.00066 -0.00060 0.00402
O16 -0.00378 -0.00851 0.00083
O17 0.00565 -0.01711 -0.00089
O18 0.01191 0.02355 -0.01204
O19 0.01326 0.03609 0.02712
O20 -0.01184 0.03539 0.01228
O21 0.00491 0.03064 0.00844
O22 -0.01029 0.02958 0.01187
O23 0.00481 -0.00846 -0.00028
O24 0.00261 0.03440 -0.00772
O25 0.00404 -0.00891 0.00145
O26 -0.00699 0.02364 0.01026
P1 0.00455 -0.01104 -0.01121
P2 0.00892 0.04844 0.02868
V1 -0.00421 0.01295 -0.01078
V2 -0.00579 0.02752 -0.00546
Se1 0.00260 0.01879 0.00161
Se2 -0.01038 -0.00878 -0.03568
Se3 0.00016 0.01940 -0.00594
Se4 -0.00311 -0.00472 -0.03944
Yb1 -0.00063 0.00794 0.00780
Yb2 0.00727 -0.21312 0.00404

Yb2 moved by 0.00186 -0.01488 -0.00001
N1 -0.00182 0.00029 -0.00025
N2 0.01492 0.01139 0.01378
O1 -0.00407 0.00361 -0.00591
O2 0.00568 -0.00427 -0.00230
O3 0.00421 -0.00069 -0.00671
O4 -0.00490 0.00673 -0.00174
O5 -0.00220 0.00603 -0.00103
O6 -0.00049 -0.00458 0.00028
O7 0.00337 0.00243 -0.00753
O8 -0.00166 0.00178 0.00098
O9 -0.00292 0.00906 0.02725
O10 -0.00383 -0.00069 -0.00665
O11 0.00247 0.00757 -0.01379
O12 0.00166 0.00973 -0.01024
O13 -0.00189 -0.00103 -0.00035
O14 0.00423 0.00703 -0.00337
O15 0.00472 -0.00330 -0.00539
O16 0.01059 0.01401 0.00128
O17 -0.00636 0.01102 -0.00260
O18 -0.02178 -0.02473 0.01361
O19 -0.01818 -0.05587 -0.03906
O20 0.01163 -0.02970 -0.00715
O21 -0.00627 -0.02285 -0.00298
O22 0.01065 -0.02303 -0.00799
O23 -0.00418 0.01399 -0.00106
O24 -0.00330 -0.03679 0.00011
O25 -0.00332 0.02296 0.00487
O26 -0.00063 -0.02230 -0.00927
P1 -0.00191 0.00784 0.01568
P2 -0.00976 -0.04561 -0.03521
V1 0.00485 -0.00928 0.01425
V2 0.00410 -0.03837 0.00158
Se1 0.00053 -0.02168 0.01402
Se2 0.00973 0.01450 0.03565
Se3 -0.00099 -0.01597 0.00585
Se4 0.01353 0.00631 0.03280
Yb1 0.00241 -0.00516 -0.00651
Yb2 -0.00879 0.20964 -0.00492

Yb2 moved by -0.00192 -0.00484 0.01407
N1 -0.00346 0.00445 0.00173
N2 -0.01284 -0.02235 -0.02228
O1 -0.00834 0.00571 -0.01046
O2 0.00741 -0.00584 -0.00448
O3 0.01337 -0.00038 -0.02336
O4 -0.01043 0.01565 0.00034
O5 -0.00192 0.00416 -0.00375
O6 -0.00246 -0.01256 -0.01035
O7 0.00534 0.00472 -0.01267
O8 -0.00151 -0.00121 -0.00062
O9 -0.00205 -0.00338 0.00416
O10 -0.01245 0.00029 -0.02170
O11 0.00167 0.00404 -0.01313
O12 0.00430 0.02249 -0.01591
O13 -0.00239 -0.00229 -0.00185
O14 -0.00021 0.00241 0.00207
O15 0.00167 0.00166 0.00600
O16 -0.00793 -0.00727 0.00930
O17 -0.00112 0.01285 0.00762
O18 -0.02122 -0.01543 0.02981
O19 0.00771 -0.00023 0.03295
O20 0.01111 0.00122 0.02372
O21 -0.00166 0.00446 0.02561
O22 0.00548 -0.00804 -0.01175
O23 0.00872 -0.00841 0.00664
O24 -0.00709 -0.03793 0.02567
O25 -0.00041 0.01318 0.00648
O26 0.00416 0.00688 0.01512
P1 -0.00252 0.01448 0.05895
P2 0.00907 0.03765 0.00294
V1 0.00805 -0.01235 0.03910
V2 -0.00653 -0.01811 -0.03004
Se1 0.00339 -0.00594 0.01172
Se2 0.01672 -0.00784 0.06756
Se3 -0.00055 -0.02399 0.00168
Se4 -0.00827 -0.03824 0.00670
Yb1 0.00200 0.00561 0.01189
Yb2 0.00516 0.06989 -0.21545

Yb2 moved by 0.00192 0.00484 -0.01407
N1 -0.00176 -0.00357 -0.00076
N2 0.01439 0.01603 0.01961
O1 0.00797 -0.00713 0.00938
O2 0.00531 -0.00260 -0.00015
O3 -0.01224 0.00172 0.02285
O4 0.01262 -0.01740 0.00080
O5 0.00180 -0.00557 0.00353
O6 0.00059 0.00885 0.00941
O7 -0.00560 -0.00849 0.00687
O8 -0.00203 0.00602 0.00118
O9 -0.00087 0.00757 0.01472
O10 0.01101 0.00004 0.02113
O11 -0.00017 0.00069 -0.00149
O12 -0.00448 -0.02219 0.01940
O13 -0.00047 0.00077 0.00394
O14 0.00004 -0.00354 -0.00450
O15 0.00249 -0.00602 -0.00768
O16 0.01478 0.01277 -0.00725
O17 0.00039 -0.01880 -0.01098
O18 0.00978 0.01248 -0.02621
O19 -0.01174 -0.01847 -0.04284
O20 -0.01289 0.00686 -0.01882
O21 0.00073 0.00286 -0.02033
O22 -0.00466 0.01470 0.01675
O23 -0.00809 0.01385 -0.00802
O24 0.00660 0.03844 -0.03643
O25 0.00117 0.00088 -0.00019
O26 -0.01053 -0.00734 -0.01492
P1 0.00530 -0.01726 -0.05422
P2 -0.00971 -0.03452 -0.00894
V1 -0.00749 0.01619 -0.03555
V2 0.00466 0.00752 0.02618
Se1 -0.00019 0.00299 0.00389
Se2 -0.01768 0.01372 -0.06866
Se3 -0.00031 0.02769 -0.00161
Se4 0.01788 0.03885 -0.01387
Yb1 -0.00035 -0.00265 -0.01060
Yb2 -0.00627 -0.07593 0.21436
```

### The modes' shifts

Each relaxed mode's eigenvector was applied to the two cells' dynamical matrices, which gives its frequency in each to first order and keeps the modes paired. The bulk modulus from the two cells is 0.8363/0.02400 = 34.8 GPa. For the highest mode the slope is (1492.96 − 1493.10)/0.8363 = -0.16 cm⁻¹ per GPa, and its Grüneisen parameter, the modulus times the slope over the frequency, is 34.8 × -0.16/1493.4 = -0.00. An error bar is half the difference between the slopes from squeezing and from stretching, so it holds both the noise and the curvature.

| cm⁻¹ | Symmetry | Squeezed | Stretched | Slope (cm⁻¹ per GPa) | Grüneisen parameter | Kinetic energy and motion |
| --- | --- | --- | --- | --- | --- | --- |
| 46.78 | A | 47.45 | 46.76 | 0.83 ± 0.77 | 0.62 | O 44%, Se 34% |
| 50.16 | A | 50.66 | 49.92 | 0.89 ± 0.33 | 0.62 | Se 34%, Yb 30%, O 28% |
| 52.23 | A | 53.80 | 50.99 | 3.36 ± 0.38 | 2.24 | O 33%, Se 30%, Yb 28% |
| 63.01 | A | 64.03 | 62.47 | 1.87 ± 0.57 | 1.03 | O 32%, Yb 28%, Se 25% |
| 68.18 | A | 69.15 | 67.63 | 1.82 ± 0.52 | 0.93 | O 35%, Se 30%, Yb 23% |
| 79.87 | A | 80.45 | 79.69 | 0.90 ± 0.49 | 0.39 | O 46%, Yb 28% |
| 80.84 | A | 81.53 | 80.41 | 1.33 ± 0.32 | 0.57 | Yb 38%, O 28%, Se 22% |
| 84.53 | A | 86.86 | 83.34 | 4.21 ± 1.37 | 1.74 | O 58% |
| 92.07 | A | 93.55 | 91.07 | 2.96 ± 0.58 | 1.12 | O 47%, Se 26% |
| 98.62 | A | 100.31 | 97.77 | 3.04 ± 1.02 | 1.07 | O 56%, Se 29% |
| 103.25 | A | 105.96 | 101.09 | 5.82 ± 0.68 | 1.97 | O 37%, Se 29%, Yb 18% |
| 115.71 | A | 117.35 | 114.48 | 3.42 ± 0.49 | 1.03 | O 53%, Se 24% |
| 122.06 | A | 123.91 | 120.65 | 3.89 ± 0.52 | 1.11 | O 68%, Se 16% |
| 122.57 | A | 124.69 | 120.74 | 4.71 ± 0.34 | 1.34 | O 67%, Se 22% |
| 127.09 | A | 128.46 | 126.07 | 2.85 ± 0.43 | 0.78 | O 58%, Yb 17% |
| 132.65 | A | 132.81 | 132.71 | 0.13 ± 0.27 | 0.03 | O 74% |
| 136.66 | A | 138.37 | 135.35 | 3.60 ± 0.48 | 0.92 | O 57%, Se 20% |
| 139.45 | A | 140.03 | 139.39 | 0.76 ± 0.62 | 0.19 | O 70% |
| 143.97 | A | 145.04 | 143.24 | 2.16 ± 0.40 | 0.52 | O 69%, Se 18% |
| 145.92 | A | 147.22 | 144.75 | 2.96 ± 0.14 | 0.71 | O 62%, Se 20% |
| 149.26 | A | 150.60 | 148.31 | 2.74 ± 0.46 | 0.64 | O 57%, Se 19% |
| 152.23 | A | 153.99 | 151.02 | 3.55 ± 0.65 | 0.81 | O 71%, Se 15% |
| 155.29 | A | 157.06 | 153.69 | 4.03 ± 0.22 | 0.90 | O 45%, Se 30%, Yb 20% |
| 161.34 | A | 163.11 | 159.65 | 4.14 ± 0.10 | 0.89 | O 55%, Yb 23% |
| 161.97 | A | 164.11 | 160.16 | 4.72 ± 0.40 | 1.02 | O 76% |
| 172.74 | A | 174.55 | 171.18 | 4.03 ± 0.30 | 0.81 | O 62%, Yb 17% |
| 176.55 | A | 178.56 | 174.95 | 4.32 ± 0.50 | 0.85 | O 66% |
| 177.61 | A | 178.12 | 177.52 | 0.72 ± 0.49 | 0.14 | O 71% |
| 180.85 | A | 182.33 | 179.53 | 3.35 ± 0.20 | 0.65 | O 63%, Se 19% |
| 184.22 | A | 185.34 | 183.40 | 2.32 ± 0.34 | 0.44 | O 70% |
| 196.30 | A | 197.82 | 195.04 | 3.32 ± 0.32 | 0.59 | O 49%, Se 28%, Yb 19% |
| 199.65 | A | 201.85 | 197.78 | 4.86 ± 0.40 | 0.85 | O 82% |
| 200.29 | A | 202.61 | 198.35 | 5.09 ± 0.46 | 0.89 | O 83% |
| 204.66 | A | 206.02 | 203.57 | 2.92 ± 0.33 | 0.50 | O 75%, Se 16% |
| 211.84 | A | 213.43 | 210.42 | 3.60 ± 0.21 | 0.59 | O 63%, Se 20% |
| 214.77 | A | 216.08 | 213.72 | 2.82 ± 0.30 | 0.46 | O 65%, Se 17% |
| 223.41 | A | 225.11 | 221.93 | 3.80 ± 0.27 | 0.59 | O 80% |
| 225.16 | A | 227.17 | 223.26 | 4.67 ± 0.14 | 0.72 | O 68%, Se 23% |
| 228.51 | A | 229.74 | 227.66 | 2.48 ± 0.45 | 0.38 | O 83% |
| 229.65 | A | 231.26 | 228.28 | 3.56 ± 0.30 | 0.54 | O 87% |
| 238.44 | A | 240.49 | 236.69 | 4.54 ± 0.36 | 0.66 | O 70% |
| 245.08 | A | 246.97 | 243.35 | 4.33 ± 0.21 | 0.62 | O 84% |
| 251.13 | A | 253.74 | 248.83 | 5.87 ± 0.36 | 0.82 | O 85% |
| 254.39 | A | 256.55 | 252.47 | 4.88 ± 0.27 | 0.67 | O 65%, V 18% |
| 260.66 | A | 262.34 | 259.11 | 3.87 ± 0.17 | 0.52 | O 73% |
| 270.75 | A | 272.52 | 269.13 | 4.05 ± 0.18 | 0.52 | O 72% |
| 275.61 | A | 276.72 | 274.58 | 2.56 ± 0.10 | 0.32 | O 79% |
| 281.96 | A | 283.64 | 280.48 | 3.78 ± 0.24 | 0.47 | O 80% |
| 288.02 | A | 289.24 | 287.03 | 2.65 ± 0.29 | 0.32 | O 83% |
| 292.22 | A | 293.79 | 290.76 | 3.62 ± 0.13 | 0.43 | O 83% |
| 295.23 | A | 297.07 | 293.63 | 4.11 ± 0.29 | 0.49 | O 79% |
| 307.85 | A | 310.37 | 305.50 | 5.83 ± 0.21 | 0.66 | O 72% |
| 316.41 | A | 318.28 | 314.69 | 4.29 ± 0.19 | 0.47 | O 67%, Se 20% |
| 323.91 | A | 326.36 | 321.80 | 5.45 ± 0.39 | 0.59 | O 75% |
| 336.82 | A | 337.78 | 335.93 | 2.21 ± 0.09 | 0.23 | O 71%, V 22% |
| 341.86 | A | 343.95 | 339.89 | 4.86 ± 0.14 | 0.50 | O 68%, V 20% |
| 344.59 | A | 345.63 | 343.63 | 2.40 ± 0.11 | 0.24 | O 75%, V 17% |
| 356.14 | A | 358.17 | 354.23 | 4.71 ± 0.14 | 0.46 | O 82% |
| 365.09 | A | 367.13 | 363.27 | 4.62 ± 0.26 | 0.44 | O 88% |
| 381.46 | A | 382.91 | 380.06 | 3.41 ± 0.07 | 0.31 | O 72%, V 17% |
| 387.08 | A | 389.12 | 385.29 | 4.58 ± 0.31 | 0.41 | O 83% |
| 397.05 | A | 398.51 | 395.78 | 3.27 ± 0.23 | 0.29 | O 87% |
| 416.56 | A | 419.39 | 413.94 | 6.52 ± 0.25 | 0.55 | O 88% |
| 426.80 | A | 428.52 | 425.28 | 3.87 ± 0.24 | 0.32 | O 73%, V 17% |
| 429.85 | A | 432.36 | 427.47 | 5.84 ± 0.16 | 0.47 | O 91% |
| 436.57 | A | 438.42 | 434.87 | 4.24 ± 0.18 | 0.34 | O 64%, V 27% |
| 443.66 | A | 444.80 | 442.62 | 2.61 ± 0.13 | 0.21 | O 89% |
| 453.95 | A | 456.83 | 451.16 | 6.77 ± 0.12 | 0.52 | O 68%, V 17% |
| 467.19 | A | 469.35 | 465.09 | 5.10 ± 0.07 | 0.38 | O 90% |
| 467.59 | A | 468.77 | 466.45 | 2.78 ± 0.06 | 0.21 | O 94% |
| 472.55 | A | 475.39 | 469.58 | 6.94 ± 0.15 | 0.51 | O 94% |
| 492.20 | A | 493.96 | 490.49 | 4.15 ± 0.07 | 0.29 | O 79% |
| 536.96 | A | 537.82 | 536.21 | 1.93 ± 0.13 | 0.13 | O 65%, P 33% |
| 537.89 | A | 538.40 | 537.50 | 1.08 ± 0.17 | 0.07 | O 69%, P 26% |
| 569.01 | A | 569.42 | 568.70 | 0.86 ± 0.12 | 0.05 | O 75% |
| 579.06 | A | 580.22 | 577.94 | 2.73 ± 0.05 | 0.16 | O 80% |
| 590.99 | A | 594.04 | 588.04 | 7.17 ± 0.11 | 0.42 | O 68%, P 26% |
| 603.86 | A | 606.16 | 601.53 | 5.54 ± 0.03 | 0.32 | O 77% |
| 612.59 | A | 614.46 | 610.71 | 4.49 ± 0.03 | 0.26 | O 74% |
| 629.21 | A | 630.80 | 627.56 | 3.87 ± 0.07 | 0.21 | O 64%, P 27% |
| 636.47 | A | 638.11 | 634.80 | 3.96 ± 0.04 | 0.22 | O 65%, P 23% |
| 690.83 | A | 692.21 | 689.36 | 3.41 ± 0.13 | 0.17 | O 80%, Se 15% |
| 724.20 | A | 724.18 | 724.18 | 0.00 ± 0.04 | 0.00 | O 94%; bends NO₃ groups |
| 724.64 | A | 724.66 | 724.43 | 0.27 ± 0.22 | 0.01 | O 95%; bends NO₃ groups |
| 754.32 | A | 755.08 | 753.48 | 1.91 ± 0.10 | 0.09 | O 92%; bends NO₃ groups |
| 760.78 | A | 761.25 | 760.15 | 1.31 ± 0.18 | 0.06 | O 90%; bends NO₃ groups |
| 768.86 | A | 765.60 | 771.46 | -7.01 ± 0.79 | -0.32 | O 82%, Se 16% |
| 772.14 | A | 773.90 | 770.10 | 4.54 ± 0.34 | 0.21 | O 85% |
| 787.28 | A | 785.90 | 788.28 | -2.84 ± 0.47 | -0.13 | O 81%, Se 17% |
| 803.34 | A | 803.73 | 803.21 | 0.62 ± 0.32 | 0.03 | N 74%, O 26%; bends NO₃ groups |
| 804.54 | A | 804.34 | 804.79 | -0.53 ± 0.06 | -0.02 | N 74%, O 25%; bends NO₃ groups |
| 867.48 | A | 868.40 | 866.37 | 2.42 ± 0.23 | 0.10 | O 89% |
| 883.72 | A | 885.83 | 881.44 | 5.24 ± 0.22 | 0.21 | O 84% |
| 899.96 | A | 900.27 | 898.84 | 1.72 ± 0.97 | 0.07 | O 71%, P 27%; stretches P–O |
| 906.09 | A | 908.73 | 902.78 | 7.12 ± 0.80 | 0.27 | O 79% |
| 923.43 | A | 927.05 | 918.78 | 9.89 ± 1.22 | 0.37 | O 86% |
| 943.62 | A | 948.03 | 938.78 | 11.05 ± 0.53 | 0.41 | O 79%; stretches P–O |
| 951.42 | A | 954.07 | 948.71 | 6.41 ± 0.08 | 0.23 | O 64%, P 31%; stretches P–O |
| 964.59 | A | 965.83 | 963.31 | 3.01 ± 0.05 | 0.11 | O 78%; stretches V–O |
| 1026.78 | A | 1025.79 | 1026.95 | -1.38 ± 1.00 | -0.05 | O 81%; stretches V–O and P–O |
| 1042.97 | A | 1043.31 | 1042.01 | 1.56 ± 0.75 | 0.05 | O 86%; stretches V–O |
| 1056.94 | A | 1058.78 | 1054.80 | 4.76 ± 0.35 | 0.16 | O 85%; stretches P–O and V–O |
| 1070.93 | A | 1071.74 | 1069.74 | 2.40 ± 0.47 | 0.08 | O 98%; stretches N–O symmetrically |
| 1076.32 | A | 1077.03 | 1075.16 | 2.24 ± 0.55 | 0.07 | O 97%; stretches N–O symmetrically |
| 1108.41 | A | 1111.68 | 1103.64 | 9.61 ± 1.81 | 0.30 | O 74%, P 24%; stretches P–O |
| 1142.30 | A | 1146.12 | 1137.18 | 10.70 ± 1.57 | 0.33 | O 61%, P 38%; stretches P–O |
| 1178.08 | A | 1180.34 | 1175.36 | 5.96 ± 0.56 | 0.18 | O 63%, P 35%; stretches P–O |
| 1368.92 | A | 1370.74 | 1366.58 | 4.97 ± 0.62 | 0.13 | N 70%, O 30%; stretches N–O out of phase |
| 1383.43 | A | 1384.26 | 1381.95 | 2.76 ± 0.79 | 0.07 | N 67%, O 32%; stretches N–O out of phase |
| 1480.94 | A | 1480.43 | 1480.98 | -0.66 ± 0.56 | -0.02 | N 70%, O 30%; stretches N–O out of phase |
| 1493.41 | A | 1492.96 | 1493.10 | -0.16 ± 0.91 | 0.00 | N 71%, O 29%; stretches N–O out of phase |

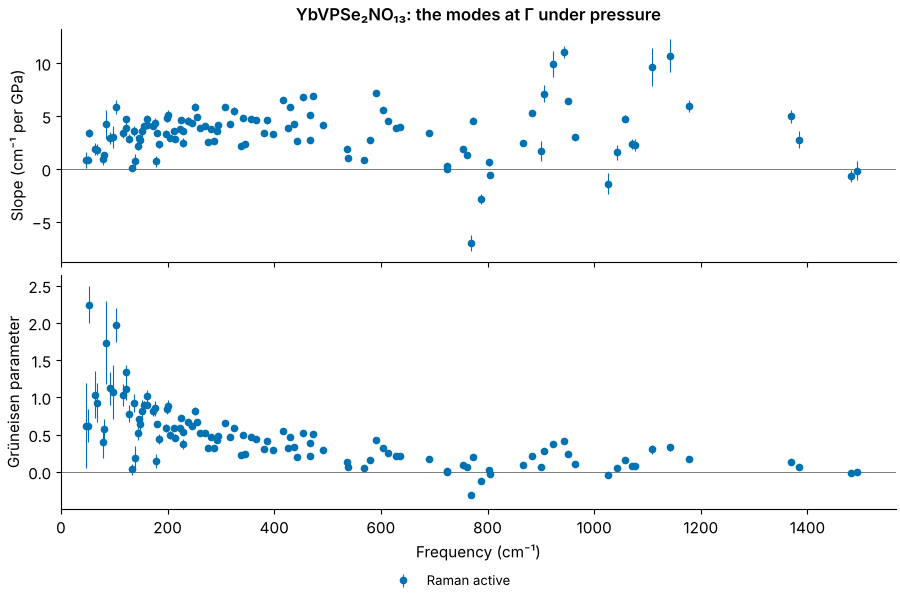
The slope with pressure (top) and the Grüneisen parameter (bottom) of each mode at Γ of polymorph F3 of YbVPSe2NO13. An error bar is half the difference between the slopes from squeezing and from stretching.

The error bars are numerical, and rounded up. They leave out the functional's own error, which is usually the larger, and all effects of temperature.

```
Our DFT code, r²SCAN+rVV10+U with spin, the forces in the squeezed cell: 38 atoms (P1 at rest), 6×3×3 k-points, 500 eV, 29 s (median of 229 runs) on one NVIDIA H100 GPU
Our DFT code, r²SCAN+rVV10+U with spin, the forces in the stretched cell: 38 atoms (P1 at rest), 6×3×3 k-points, 500 eV, 32 s (median of 232 runs) on one NVIDIA H100 GPU
```

## The linear electro-optic effect: polymorph F3 of YbVPSe2NO13

The state of this polymorph that was run is F3-1.

The modes are from r²SCAN+rVV10 with a Hubbard U of 3.94 eV on Yb, and the response to a field from HSE06, in our DFT code. The log of the vibrations tells of the spins and the U.

A field changes the inverse of ε∞ by r times the field, which is the linear electro-optic effect. In a field too fast for the crystal to change its shape, r has two parts. The electrons' is −4d/n⁴ along a principal axis, from the second-harmonic tensor d that was calculated for the second harmonics, in HSE06. In pm/V, with the light's pairs xx, yy, zz, yz, xz and xy as rows and the field along x, y and z as columns, it is:

```
-0.499  -0.195  -0.381
-0.211   1.044   0.016
 0.068  -0.158   0.249
 0.033   0.041  -0.147
-0.466   0.041   0.048
-0.249  -0.147   0.031
```

The ions' part comes from modes that both carry a dipole p and have a Raman tensor R. A field E moves the mode by p·E/ω², which changes ε∞ by 4πR/V times that. The dipoles and tensors are those calculated for the infrared and Raman spectra. The tensors are from frozen modes in HSE06, in version 0.2.0. Each mode gives the following to r₂₂, the largest entry of the whole, and to its own largest entry, in pm/V:

| cm⁻¹ | Symmetry | Size of p (e/√amu) | Size of R (Å²/√amu) | To r₂₂ | Its largest |
| --- | --- | --- | --- | --- | --- |
| 46.8 | A | 0.0872 | 0.404 | 0.2203 | 0.4571 |
| 50.2 | A | 0.0804 | 0.245 | -0.1263 | 0.2065 |
| 52.2 | A | 0.0492 | 0.227 | 0.0249 | 0.1993 |
| 63.0 | A | 0.1488 | 0.532 | 0.7013 | 0.7013 |
| 68.2 | A | 0.1541 | 0.447 | 0.6579 | 0.6579 |
| 79.9 | A | 0.0531 | 0.505 | -0.0619 | 0.1166 |
| 80.8 | A | 0.0979 | 0.473 | 0.1321 | 0.4275 |
| 84.5 | A | 0.1604 | 0.449 | 0.0139 | 0.2804 |
| 92.1 | A | 0.1023 | 0.639 | 0.2960 | 0.2960 |
| 98.6 | A | 0.1888 | 0.748 | 0.4181 | 0.6539 |
| 103.2 | A | 0.0686 | 0.600 | 0.0030 | 0.0838 |
| 115.7 | A | 0.1166 | 0.821 | 0.2419 | 0.2419 |
| 122.1 | A | 0.1910 | 0.639 | 0.0252 | 0.2075 |
| 122.6 | A | 0.0551 | 0.570 | -0.0227 | 0.0674 |
| 127.1 | A | 0.2274 | 0.583 | 0.2860 | 0.3090 |
| 132.6 | A | 0.2654 | 0.930 | 0.8332 | 0.8332 |
| 136.7 | A | 0.1563 | 0.507 | -0.1638 | 0.1638 |
| 139.5 | A | 0.1263 | 0.764 | 0.1839 | 0.1839 |
| 144.0 | A | 0.1416 | 0.196 | 0.0424 | 0.0424 |
| 145.9 | A | 0.3567 | 0.868 | -0.0763 | 0.3286 |
| 149.3 | A | 0.3066 | 1.155 | 0.0933 | 0.8231 |
| 152.2 | A | 0.1889 | 0.504 | -0.0006 | 0.1101 |
| 155.3 | A | 0.5035 | 0.418 | -0.1327 | 0.2783 |
| 161.3 | A | 0.2228 | 0.637 | 0.2382 | 0.2382 |
| 162.0 | A | 0.0414 | 0.578 | 0.0055 | 0.0215 |
| 172.7 | A | 0.3090 | 0.750 | 0.0430 | 0.1779 |
| 176.5 | A | 0.2880 | 0.459 | 0.0123 | 0.1269 |
| 177.6 | A | 0.1306 | 0.422 | 0.0012 | 0.0429 |
| 180.9 | A | 0.2048 | 0.551 | 0.0272 | 0.1159 |
| 184.2 | A | 0.3737 | 0.911 | 0.4129 | 0.4129 |
| 196.3 | A | 0.2192 | 0.654 | 0.0082 | 0.1084 |
| 199.6 | A | 0.3186 | 0.902 | -0.0577 | 0.2760 |
| 200.3 | A | 0.2663 | 0.802 | 0.1282 | 0.1465 |
| 204.7 | A | 0.1628 | 0.725 | 0.0024 | 0.0989 |
| 211.8 | A | 0.1899 | 0.358 | -0.0106 | 0.0751 |
| 214.8 | A | 0.1380 | 0.575 | 0.0244 | 0.0626 |
| 223.4 | A | 0.3319 | 0.886 | 0.0508 | 0.1611 |
| 225.2 | A | 0.1624 | 0.511 | -0.0029 | 0.0512 |
| 228.5 | A | 0.2770 | 0.627 | -0.0509 | 0.0968 |
| 229.6 | A | 0.1887 | 0.917 | 0.0718 | 0.0946 |
| 238.4 | A | 0.5348 | 0.796 | 0.0245 | 0.3335 |
| 245.1 | A | 0.1034 | 0.916 | -0.0024 | 0.0502 |
| 251.1 | A | 0.2561 | 0.458 | -0.0002 | 0.0962 |
| 254.4 | A | 0.7624 | 1.375 | -0.1214 | 0.5295 |
| 260.7 | A | 0.5235 | 0.681 | 0.0619 | 0.1429 |
| 270.8 | A | 0.4932 | 1.366 | -0.0003 | 0.2576 |
| 275.6 | A | 0.6496 | 0.754 | 0.0008 | 0.2662 |
| 282.0 | A | 0.3945 | 0.959 | 0.0131 | 0.1329 |
| 288.0 | A | 0.7372 | 1.289 | 0.1622 | 0.3432 |
| 292.2 | A | 0.6692 | 1.198 | 0.0309 | 0.3138 |
| 295.2 | A | 0.4162 | 0.879 | 0.1019 | 0.1265 |
| 307.9 | A | 0.7876 | 1.327 | 0.1133 | 0.3205 |
| 316.4 | A | 0.5161 | 1.663 | 0.0537 | 0.2087 |
| 323.9 | A | 0.5208 | 1.555 | 0.0010 | 0.2448 |
| 336.8 | A | 0.5847 | 1.927 | -0.0106 | 0.2378 |
| 341.9 | A | 0.2858 | 1.761 | 0.1054 | 0.1327 |
| 344.6 | A | 0.8944 | 0.742 | 0.0128 | 0.1408 |
| 356.1 | A | 0.2192 | 1.742 | 0.0739 | 0.0965 |
| 365.1 | A | 0.2582 | 0.557 | 0.0048 | 0.0266 |
| 381.5 | A | 0.6162 | 0.981 | 0.0127 | 0.1198 |
| 387.1 | A | 0.5079 | 1.361 | 0.0011 | 0.1321 |
| 397.1 | A | 0.3272 | 0.956 | -0.0296 | 0.0507 |
| 416.6 | A | 0.5391 | 1.663 | 0.0011 | 0.1126 |
| 426.8 | A | 0.4107 | 1.522 | 0.0733 | 0.1222 |
| 429.8 | A | 0.6296 | 1.332 | -0.0074 | 0.1684 |
| 436.6 | A | 0.4639 | 1.683 | 0.1037 | 0.1291 |
| 443.7 | A | 0.5142 | 1.237 | 0.0861 | 0.0861 |
| 453.9 | A | 0.8184 | 2.542 | -0.1339 | 0.3023 |
| 467.2 | A | 0.1548 | 1.728 | 0.0020 | 0.0327 |
| 467.6 | A | 0.7104 | 2.200 | 0.1212 | 0.2235 |
| 472.5 | A | 0.6061 | 1.555 | -0.0002 | 0.1549 |
| 492.2 | A | 0.3473 | 1.847 | 0.0367 | 0.1145 |
| 537.0 | A | 0.3937 | 2.018 | 0.0031 | 0.0820 |
| 537.9 | A | 0.2107 | 1.144 | 0.0261 | 0.0318 |
| 569.0 | A | 0.3308 | 2.750 | 0.0413 | 0.1471 |
| 579.1 | A | 0.5845 | 1.144 | -0.1055 | 0.1055 |
| 591.0 | A | 0.2267 | 2.094 | 0.0192 | 0.0328 |
| 603.9 | A | 0.8260 | 2.194 | -0.0230 | 0.1557 |
| 612.6 | A | 0.8114 | 2.737 | -0.0861 | 0.1751 |
| 629.2 | A | 0.6354 | 1.658 | 0.0361 | 0.0790 |
| 636.5 | A | 0.2750 | 2.456 | -0.0294 | 0.0522 |
| 690.8 | A | 1.1193 | 4.342 | -0.0001 | 0.3859 |
| 724.2 | A | 0.1096 | 0.808 | 0.0047 | 0.0049 |
| 724.6 | A | 0.0401 | 0.856 | -0.0012 | 0.0026 |
| 754.3 | A | 0.2474 | 0.789 | 0.0013 | 0.0084 |
| 760.8 | A | 0.1496 | 1.306 | 0.0010 | 0.0126 |
| 768.9 | A | 0.8231 | 2.965 | -0.0621 | 0.1605 |
| 772.1 | A | 1.3475 | 3.161 | 0.1415 | 0.2388 |
| 787.3 | A | 0.5319 | 2.494 | 0.0221 | 0.0826 |
| 803.3 | A | 0.1674 | 0.322 | -0.0013 | 0.0030 |
| 804.5 | A | 0.1225 | 0.560 | -0.0003 | 0.0035 |
| 867.5 | A | 0.6317 | 3.285 | 0.1037 | 0.1037 |
| 883.7 | A | 1.1670 | 5.092 | 0.1911 | 0.2866 |
| 900.0 | A | 1.4820 | 2.479 | 0.0035 | 0.1171 |
| 906.1 | A | 0.4468 | 2.873 | -0.0131 | 0.0568 |
| 923.4 | A | 0.8787 | 3.660 | 0.0289 | 0.0997 |
| 943.6 | A | 1.0698 | 4.641 | 0.0922 | 0.1972 |
| 951.4 | A | 1.1059 | 4.309 | 0.0373 | 0.1650 |
| 964.6 | A | 0.8100 | 4.858 | 0.0469 | 0.1753 |
| 1026.8 | A | 0.8550 | 2.176 | -0.0716 | 0.0716 |
| 1043.0 | A | 0.8577 | 5.843 | -0.0825 | 0.1314 |
| 1056.9 | A | 0.6642 | 1.868 | -0.0015 | 0.0445 |
| 1070.9 | A | 0.1504 | 2.098 | -0.0084 | 0.0084 |
| 1076.3 | A | 0.1899 | 3.236 | -0.0260 | 0.0260 |
| 1108.4 | A | 0.7256 | 3.994 | 0.0689 | 0.1031 |
| 1142.3 | A | 1.2167 | 3.019 | 0.1196 | 0.1196 |
| 1178.1 | A | 0.8559 | 3.360 | 0.0711 | 0.0711 |
| 1368.9 | A | 0.9625 | 1.007 | 0.0199 | 0.0199 |
| 1383.4 | A | 0.6118 | 1.011 | 0.0018 | 0.0120 |
| 1480.9 | A | 0.8933 | 0.682 | 0.0072 | 0.0166 |
| 1493.4 | A | 1.0968 | 0.970 | 0.0007 | 0.0154 |

Together with the electrons' part, the tensor at zero strain is:

```
-0.231   1.136  -1.172
-3.063   7.007   3.352
 0.278  -0.333  -0.576
-0.627   1.473   1.797
-2.922  -0.199  -0.486
-0.075  -0.893  -0.509
```

So r₂₂ is 1.044 from the electrons plus 5.963 from the ions, or 7.007 pm/V. The estimate for d gives an error of 0.045, an error of 0.623 Å² in each atom's Raman slopes 0.493, the tests of the frequencies 0.006 and the error of ε∞ 0.105, which is 0.506 in quadrature. A slow field also strains the crystal, which adds a part that isn't included. The light's frequency is taken as zero.

The entries depend on the axes, which are the Cartesian ones of the relaxed cell. Over all directions the largest coefficient is 8.94, with the light polarised along (0.10, -0.97, -0.22) and the field along (-0.34, 0.83, 0.45).

### A check with other Raman tensors

The tensors above were kept so that r agrees with the Raman spectrum. Averaged over the symmetry, they are these slopes of the cell's polarisability in Å², for a shift of one atom of each site along each axis, as xx, yy, zz, yz, xz and xy:

```
N1 x 0.303 -0.715 -0.203 0.446 -0.977 -1.171
N1 y -1.296 -0.532 -1.568 0.298 0.097 0.001
N1 z -0.476 -0.372 -0.282 0.342 0.092 0.033
N2 x 0.191 0.390 -0.064 -0.127 0.030 0.504
N2 y 0.448 -0.461 0.642 -0.624 0.056 0.617
N2 z 0.678 -1.512 -0.362 0.365 0.103 0.656
O1 x -0.974 1.344 2.139 -0.435 -7.705 3.297
O1 y 2.418 1.654 0.689 0.499 2.606 -0.712
O1 z -3.760 0.934 1.490 -0.012 -5.432 2.549
O2 x -6.307 -3.934 -1.915 -1.226 1.191 0.979
O2 y 2.049 3.648 1.168 0.719 -0.681 -2.213
O2 z 1.065 1.931 1.210 1.211 -2.077 -0.301
O3 x 2.931 0.970 -0.863 -0.886 5.142 1.373
O3 y -2.373 -0.246 -1.721 -0.708 0.471 -0.087
O3 z -4.204 -1.354 -3.870 0.374 -4.440 -0.923
O4 x -6.137 0.927 -0.891 0.029 -0.942 0.659
O4 y -3.639 -8.064 -0.457 0.084 0.528 0.764
O4 z -1.879 -3.178 -0.326 -0.485 -0.363 0.615
O5 x -4.737 -4.107 -2.166 1.284 -1.535 3.807
O5 y 17.128 21.720 7.877 -4.544 0.046 -3.262
O5 z -3.206 -2.655 -2.565 3.285 -0.783 0.745
O6 x -0.930 0.426 -0.714 0.159 1.344 1.068
O6 y 0.732 8.381 1.244 0.406 0.744 0.467
O6 z -2.018 -0.542 -2.428 1.084 0.580 0.243
O7 x 4.593 0.629 1.987 0.306 -6.157 2.870
O7 y 2.296 0.903 0.782 1.526 -2.005 0.587
O7 z 2.954 1.365 2.250 1.019 6.554 -1.267
O8 x 0.507 0.074 -0.181 0.082 -0.269 -2.035
O8 y -1.997 -5.338 0.210 -0.614 0.215 -0.132
O8 z -0.777 -0.103 -1.344 -1.496 0.075 -0.092
O9 x 0.223 -0.444 1.596 0.979 0.371 -0.792
O9 y 0.599 0.596 0.080 -1.177 -0.267 0.713
O9 z 1.135 1.164 -9.221 -2.406 1.857 0.643
O10 x -8.440 -1.476 -1.776 0.709 5.374 1.685
O10 y -3.289 -0.781 -1.833 -0.405 -0.386 -1.279
O10 z -3.109 -1.231 -3.138 -0.017 2.223 1.022
O11 x -1.180 -0.700 -2.503 1.492 0.921 -0.906
O11 y 0.568 -1.757 -2.341 3.023 0.229 -0.158
O11 z 1.163 2.245 12.710 -8.176 -1.360 0.966
O12 x 3.357 2.963 0.906 -1.215 -0.538 -0.341
O12 y -3.697 7.488 -0.029 -4.355 -0.515 1.333
O12 z 0.176 -5.056 -2.721 2.085 1.376 -0.229
O13 x 5.511 3.897 2.457 0.877 0.181 0.639
O13 y 2.356 4.793 2.341 0.472 0.455 2.396
O13 z 0.667 1.114 0.077 1.726 2.023 0.538
O14 x 8.560 1.038 0.643 -1.134 -5.275 1.914
O14 y 4.775 0.341 0.642 -0.373 -2.626 2.160
O14 z 0.861 0.891 2.578 -0.331 3.443 0.939
O15 x -4.452 -3.002 -1.459 0.104 -0.087 0.062
O15 y 0.967 5.269 0.875 0.554 0.036 -1.799
O15 z 0.220 0.851 1.621 0.812 -1.461 0.283
O16 x 3.874 -1.086 1.990 0.852 2.009 -2.501
O16 y 1.983 0.998 2.595 -0.945 1.641 -0.421
O16 z -2.882 0.301 -4.490 -0.048 -2.155 2.030
O17 x 3.699 -1.185 0.231 -1.718 -5.264 0.825
O17 y 2.913 8.611 0.910 1.756 0.412 -2.064
O17 z 2.532 3.898 0.574 0.350 -3.701 -1.123
O18 x 8.762 5.349 3.173 1.470 -2.950 1.769
O18 y 2.574 4.687 1.971 1.212 -2.225 1.369
O18 z -1.317 -2.478 -0.210 0.452 2.743 -0.704
O19 x 0.521 0.271 0.300 0.779 0.945 0.276
O19 y 0.432 6.883 2.177 0.358 0.606 1.543
O19 z -0.397 0.210 -0.517 2.697 0.601 1.111
O20 x -4.262 -4.406 -1.445 -1.212 -2.032 1.843
O20 y 1.265 -1.015 -0.610 -1.878 0.615 -1.133
O20 z -2.970 -8.607 -3.913 -2.715 -1.283 2.680
O21 x -0.170 0.028 0.325 0.028 -0.805 -1.779
O21 y -2.862 -3.337 -0.787 0.014 -0.064 -0.424
O21 z -1.904 -0.443 -2.487 -0.396 0.044 -0.027
O22 x -1.307 -1.685 -0.886 -1.309 1.243 1.920
O22 y 0.952 6.187 1.004 2.465 -0.635 -1.842
O22 z -1.915 -1.902 -3.600 1.605 -0.649 0.721
O23 x -3.955 -0.595 -3.018 0.186 3.481 -4.809
O23 y -0.586 0.241 0.702 -1.144 -1.724 0.492
O23 z -1.226 -0.451 -3.411 0.142 -0.619 -2.024
O24 x 3.524 1.451 2.256 -0.682 1.170 0.499
O24 y 2.738 1.478 0.366 0.756 -0.322 1.677
O24 z 2.596 1.030 9.055 -2.077 1.309 0.178
O25 x 5.810 2.942 2.398 0.253 -1.200 -3.919
O25 y -15.097 -13.358 -8.965 -3.535 0.881 1.204
O25 z -1.993 -2.052 -4.244 -3.844 1.338 0.299
O26 x 4.282 2.479 1.222 0.186 0.185 -0.817
O26 y 0.488 3.239 0.547 0.805 0.215 1.074
O26 z 0.733 1.206 1.796 0.307 1.488 -0.516
P1 x -1.960 -1.582 1.100 0.016 -11.222 -2.504
P1 y 1.269 -5.412 0.427 -0.296 0.110 0.460
P1 z -0.711 2.015 1.907 -0.707 -2.705 -1.338
P2 x -4.481 -0.037 -1.974 -1.139 -6.805 4.696
P2 y 1.406 -5.524 -3.520 -0.379 1.299 -3.594
P2 z -1.253 -2.114 7.057 0.990 -1.815 -0.905
V1 x 3.120 3.186 -0.280 -0.830 2.716 -5.280
V1 y -3.877 -16.127 -2.898 4.500 -0.111 1.548
V1 z 5.203 1.884 2.816 -1.981 0.258 -0.367
V2 x -7.721 -5.427 -1.175 -0.415 5.124 7.092
V2 y 8.332 12.110 5.046 4.497 0.291 -0.373
V2 z 4.297 -1.961 5.036 1.020 -0.071 -0.148
Se1 x -4.778 3.141 1.517 1.336 5.425 -4.005
Se1 y -7.312 -9.770 -1.848 -1.798 -1.333 0.551
Se1 z -3.657 -0.851 -11.156 4.801 3.020 -1.852
Se2 x 5.468 -4.303 -1.787 2.230 -0.475 -4.019
Se2 y -4.122 -14.370 -6.437 3.729 -0.009 0.198
Se2 z -4.700 2.130 -5.239 -4.983 -0.924 -1.023
Se3 x -5.808 -3.419 -3.086 -0.580 11.467 -1.910
Se3 y -1.396 8.653 1.590 2.501 -1.391 -2.563
Se3 z 10.035 6.174 7.663 1.571 0.725 -1.435
Se4 x -3.173 3.853 0.172 2.639 2.280 -4.339
Se4 y -4.519 -15.694 -3.902 -5.490 3.291 1.806
Se4 z 4.153 6.455 6.571 1.243 1.110 -1.031
Yb1 x 3.675 3.057 2.133 -2.094 0.823 2.077
Yb1 y -3.985 -6.292 0.163 0.126 -0.712 0.590
Yb1 z 2.455 -1.257 1.638 3.432 -0.631 -0.924
Yb2 x 1.862 -0.311 -0.159 -1.437 2.814 1.272
Yb2 y 1.356 0.195 2.867 -2.036 0.165 0.507
Yb2 z 3.432 2.320 -0.525 -1.236 -0.497 -0.021
```

With them the tensor at zero strain, in pm/V, is:

```
-0.247   1.191  -1.217
-3.067   7.051   3.369
 0.261  -0.306  -0.560
-0.636   1.485   1.815
-2.981  -0.205  -0.491
-0.006  -0.903  -0.514
```

So they differ from the spectrum's by 2.1% in root mean square, have an estimated error of 32.5% of their largest entry, and give r₂₂ = 7.05, which is 0.6% from the first value.

The error bars are numerical, and rounded up. They leave out the functional's own error, which is usually the larger, and all effects of temperature.

For polymorph F3 of YbVPSe2NO13, the program warns that its third-order run isn't converged in its k-points, as a finer mesh didn't fit in the GPU's memory, and that the Raman and second-harmonic tensors of that run may each be off by about 32%; the program warns that it left out part of an open shell's relaxation, as too slow or unstable, so its third-order tensors aren't the fully static ones, and may be far off.

## Thermal expansion and heat capacity of polymorph F3

The phonons here are calculated in the learned interatomic potential that was used for the structure search.

A harmonic crystal doesn't expand. A real one does because its frequencies change with strain, so that straining it can lower the phonons' free energy at the cost of some elastic energy. Two routes are taken. The first expands to first order about the static structure, which gives every direction. The second finds the least of the free energy over several volumes, which also gives the bulk modulus against temperature, but it keeps the static shape of the cell at each volume. Neither includes the change of frequency that the phonons' own amplitudes bring.

Polymorph F3's values are those of ordering F3-1 (P1, 38 atoms) alone. It stands for 100% of the weight at 300 K, which is its own and that of any other orderings that weren't calculated and are assigned to it. It is periodic, so disorder among the sites isn't included.

### Polymorph F3

The ordering (P1, 38 atoms) was taken from DFT and relaxed again in the learned potential, since phonons need a structure at rest in the forces that are used. Its volume went from 13.544 to 13.652 Å³ per atom, a change of 0.8%, and the furthest that an atom moved within the cell was 0.107 Å. The conventional cell is then a = 4.950, b = 10.389 and c = 10.856 Å, with α = 108.0°, β = 97.2° and γ = 97.2°.

The force constants come from moving each of the 38 atoms of the primitive cell by ±0.02 Å along three axes, in a supercell of 2774 atoms whose shortest repeat is 36.0 Å. On a mesh of 12×6×6 wave vectors, which avoids Γ, the frequencies reach 46.63 THz and average 13.99 THz. The lowest is 0.16 THz, so none is imaginary.

The mesh's modes are spread as follows, per atom of the crystal. Each mode is divided among the elements by their shares of its kinetic energy.

| Frequency (THz) | All | N | O | P | V | Se | Yb |
| --- | --- | --- | --- | --- | --- | --- | --- |
| 0.00 to 1.55 | 0.0722 | 0.0013 | 0.0238 | 0.0025 | 0.0045 | 0.0221 | 0.0181 |
| 1.55 to 3.11 | 0.2556 | 0.0074 | 0.1035 | 0.0063 | 0.0183 | 0.0593 | 0.0608 |
| 3.11 to 4.66 | 0.2919 | 0.0103 | 0.1707 | 0.0077 | 0.0129 | 0.0576 | 0.0327 |
| 4.66 to 6.22 | 0.3236 | 0.0120 | 0.2172 | 0.0079 | 0.0099 | 0.0466 | 0.0301 |
| 6.22 to 7.77 | 0.2834 | 0.0044 | 0.2107 | 0.0080 | 0.0158 | 0.0351 | 0.0093 |
| 7.77 to 9.33 | 0.1943 | 0.0005 | 0.1503 | 0.0053 | 0.0189 | 0.0158 | 0.0035 |
| 9.33 to 10.88 | 0.1668 | 0.0002 | 0.1271 | 0.0077 | 0.0178 | 0.0127 | 0.0013 |
| 10.88 to 12.44 | 0.1340 | 0.0001 | 0.1056 | 0.0023 | 0.0160 | 0.0095 | 0.0006 |
| 12.44 to 13.99 | 0.1313 | 0.0001 | 0.1092 | 0.0036 | 0.0100 | 0.0079 | 0.0005 |
| 13.99 to 15.55 | 0.0998 | 0.0000 | 0.0827 | 0.0016 | 0.0067 | 0.0085 | 0.0002 |
| 15.55 to 17.10 | 0.0733 | 0.0000 | 0.0526 | 0.0167 | 0.0012 | 0.0025 | 0.0004 |
| 17.10 to 18.65 | 0.0972 | 0.0000 | 0.0714 | 0.0145 | 0.0052 | 0.0059 | 0.0002 |
| 18.65 to 20.21 | 0.0782 | 0.0000 | 0.0556 | 0.0137 | 0.0056 | 0.0032 | 0.0001 |
| 20.21 to 21.76 | 0.0175 | 0.0003 | 0.0145 | 0.0009 | 0.0004 | 0.0014 | 0.0000 |
| 21.76 to 23.32 | 0.1133 | 0.0070 | 0.1037 | 0.0004 | 0.0003 | 0.0020 | 0.0000 |
| 23.32 to 24.87 | 0.1406 | 0.0396 | 0.0857 | 0.0017 | 0.0006 | 0.0129 | 0.0000 |
| 24.87 to 26.43 | 0.0093 | 0.0001 | 0.0071 | 0.0014 | 0.0000 | 0.0007 | 0.0000 |
| 26.43 to 27.98 | 0.0779 | 0.0001 | 0.0639 | 0.0066 | 0.0012 | 0.0060 | 0.0000 |
| 27.98 to 29.54 | 0.0908 | 0.0001 | 0.0725 | 0.0076 | 0.0055 | 0.0050 | 0.0000 |
| 29.54 to 31.09 | 0.0595 | 0.0001 | 0.0459 | 0.0067 | 0.0063 | 0.0005 | 0.0000 |
| 31.09 to 32.65 | 0.0860 | 0.0013 | 0.0793 | 0.0046 | 0.0006 | 0.0002 | 0.0000 |
| 32.65 to 34.20 | 0.0559 | 0.0000 | 0.0412 | 0.0141 | 0.0003 | 0.0002 | 0.0000 |
| 34.20 to 35.75 | 0.0324 | 0.0001 | 0.0200 | 0.0121 | 0.0001 | 0.0001 | 0.0000 |
| 35.75 to 37.31 | 0.0099 | 0.0000 | 0.0062 | 0.0036 | 0.0000 | 0.0000 | 0.0000 |
| 40.42 to 41.97 | 0.0439 | 0.0300 | 0.0137 | 0.0001 | 0.0000 | 0.0000 | 0.0000 |
| 41.97 to 43.53 | 0.0088 | 0.0059 | 0.0029 | 0.0000 | 0.0000 | 0.0000 | 0.0000 |
| 43.53 to 45.08 | 0.0041 | 0.0029 | 0.0012 | 0.0000 | 0.0000 | 0.0000 | 0.0000 |
| 45.08 to 46.64 | 0.0485 | 0.0341 | 0.0143 | 0.0000 | 0.0000 | 0.0000 | 0.0000 |

#### Heat capacity and entropy

With x = hν/kT, a mode adds k·x²eˣ/(eˣ − 1)² to the heat capacity, k[x/(eˣ − 1) − ln(1 − e⁻ˣ)] to the entropy, and hν/2 + kT ln(1 − e⁻ˣ) to the free energy. These are averaged over the mesh, and given per atom. The mean square frequency is 316.74 THz², which corresponds to a Debye temperature of (h/k)·√(5⟨ν²⟩/3) = 1103 K.

| T (K) | Free energy (meV) | Energy (meV) | Entropy (k) | Cv (k) | Cv (J/(g K)) |
| --- | --- | --- | --- | --- | --- |
| 0 | 86.77 | 86.77 | 0.0000 | 0.0000 | 0.0000 |
| 30 | 86.71 | 86.91 | 0.0767 | 0.1744 | 0.0434 |
| 40 | 86.62 | 87.11 | 0.1422 | 0.2876 | 0.0716 |
| 50 | 86.46 | 87.41 | 0.2191 | 0.4069 | 0.1013 |
| 75 | 85.76 | 88.60 | 0.4399 | 0.6972 | 0.1735 |
| 100 | 84.56 | 90.38 | 0.6760 | 0.9489 | 0.2361 |
| 125 | 82.85 | 92.66 | 0.9111 | 1.1598 | 0.2886 |
| 150 | 80.64 | 95.36 | 1.1387 | 1.3379 | 0.3329 |
| 200 | 74.80 | 101.77 | 1.5648 | 1.6257 | 0.4045 |
| 250 | 67.21 | 109.28 | 1.9528 | 1.8519 | 0.4608 |
| 300 | 58.02 | 117.66 | 2.3072 | 2.0345 | 0.5062 |
| 350 | 47.37 | 126.76 | 2.6324 | 2.1831 | 0.5432 |
| 400 | 35.37 | 136.44 | 2.9321 | 2.3043 | 0.5733 |
| 450 | 22.13 | 146.59 | 3.2094 | 2.4034 | 0.5980 |
| 500 | 7.74 | 157.12 | 3.4670 | 2.4849 | 0.6183 |
| 600 | −24.18 | 179.10 | 3.9316 | 2.6080 | 0.6489 |
| 700 | −59.86 | 201.97 | 4.3405 | 2.6940 | 0.6703 |
| 800 | −98.86 | 225.46 | 4.7045 | 2.7557 | 0.6857 |
| 900 | −140.83 | 249.41 | 5.0318 | 2.8011 | 0.6970 |
| 1000 | −185.49 | 273.71 | 5.3288 | 2.8353 | 0.7055 |

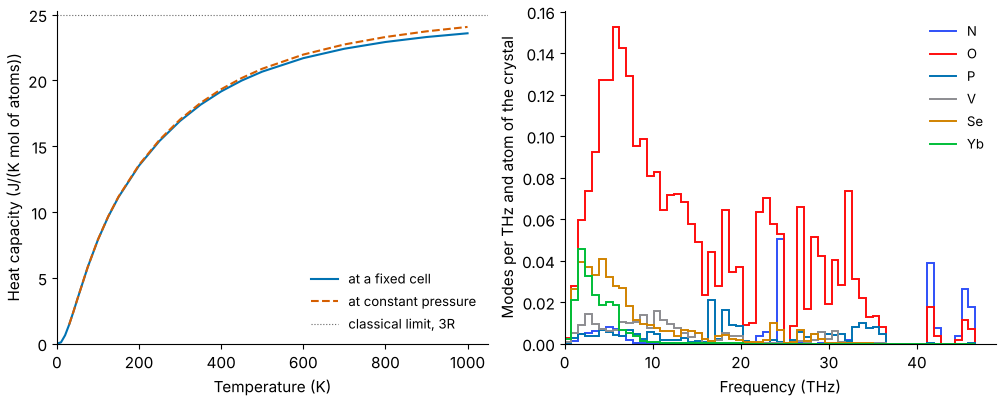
The lattice's heat capacity in F3 (left), and the density of the phonons from which it comes, divided among the elements by their shares of each mode's kinetic energy (right).

#### Stiffness

The cell was strained by ±0.6% in each of the six Voigt directions, with shears as engineering strains, and its atoms were relaxed each time. x, y and z are the Cartesian axes in which the conventional cell's unit vectors are a = (1.000, 0.000, 0.000), b = (−0.125, 0.992, 0.000), c = (−0.126, −0.327, 0.937). Stresses are in GPa, and positive in tension.

| Strain | xx | yy | zz | yz | xz | xy | Energy (meV/atom) | Largest shift (Å) |
| --- | --- | --- | --- | --- | --- | --- | --- | --- |
| +xx | 0.670 | 0.109 | 0.132 | 0.015 | −0.019 | −0.004 | 0.172 | 0.022 |
| −xx | −0.696 | −0.114 | −0.135 | −0.017 | 0.019 | 0.003 | 0.177 | 0.022 |
| +yy | 0.108 | 0.237 | 0.181 | −0.019 | −0.043 | −0.005 | 0.061 | 0.025 |
| −yy | −0.115 | −0.253 | −0.187 | 0.019 | 0.046 | 0.008 | 0.064 | 0.024 |
| +zz | 0.132 | 0.179 | 0.499 | −0.043 | −0.051 | 0.035 | 0.128 | 0.031 |
| −zz | −0.135 | −0.189 | −0.514 | 0.038 | 0.048 | −0.037 | 0.131 | 0.033 |
| +yz | 0.015 | −0.020 | −0.041 | 0.160 | −0.004 | −0.018 | 0.041 | 0.013 |
| −yz | −0.017 | 0.018 | 0.041 | −0.162 | 0.004 | 0.018 | 0.041 | 0.013 |
| +xz | −0.020 | −0.045 | −0.049 | −0.004 | 0.140 | −0.014 | 0.036 | 0.019 |
| −xz | 0.018 | 0.044 | 0.050 | 0.003 | −0.142 | 0.014 | 0.036 | 0.019 |
| +xy | −0.004 | −0.008 | 0.036 | −0.019 | −0.014 | 0.103 | 0.026 | 0.014 |
| −xy | 0.003 | 0.005 | −0.036 | 0.017 | 0.014 | −0.100 | 0.026 | 0.015 |

Each column of the stiffness is the difference between two such stresses over 0.012. So C₁₁ = (0.670 − (−0.696))/0.012 = 113.8 GPa. Making the matrix symmetric and giving it the relaxed structure's symmetry changes no entry by more than 0.1 GPa.

| C (GPa) | xx | yy | zz | yz | xz | xy |
| --- | --- | --- | --- | --- | --- | --- |
| xx | 113.8 | 18.6 | 22.2 | 2.6 | −3.2 | −0.6 |
| yy | 18.6 | 40.8 | 30.7 | −3.2 | −7.4 | −1.0 |
| zz | 22.2 | 30.7 | 84.4 | −6.8 | −8.3 | 6.0 |
| yz | 2.6 | −3.2 | −6.8 | 26.9 | −0.6 | −3.0 |
| xz | −3.2 | −7.4 | −8.3 | −0.6 | 23.6 | −2.3 |
| xy | −0.6 | −1.0 | 6.0 | −3.0 | −2.3 | 16.9 |

Its least eigenvalue is 13.8 GPa, so it resists every strain. Its inverse is the compliance S, and one over the sum of S's upper left nine entries is the static bulk modulus under even pressure, 33.3 GPa.

#### Grüneisen parameters

The force constants were calculated again in each of the twelve strained cells. A mode with eigenvector e and angular frequency ω then has γᵢ = −⟨e|∂D/∂εᵢ|e⟩/(2ω²) = −∂ln ω/∂εᵢ, where D is the dynamical matrix, and its volume parameter is the mean of γ along x, y and z. The optical modes at Γ are these. Modes within 0.005 THz share their mean. No separate long-range electric term is added to the phonons, so the splitting of longitudinal from transverse optical modes is missing at Γ and rough near it.

| Mode | THz | Mostly | γ xx | γ yy | γ zz | γ volume |
| --- | --- | --- | --- | --- | --- | --- |
| 4 | 1.41 | O 40% | 0.35 | 0.96 | 1.37 | 0.89 |
| 5 | 1.50 | O 31% | 0.86 | −0.01 | −1.75 | −0.30 |
| 6 | 1.53 | Se 36% | 2.36 | 2.12 | 2.21 | 2.23 |
| 7 | 1.83 | Yb 34% | 1.61 | 2.49 | 0.18 | 1.43 |
| 8 | 2.02 | O 43% | 1.11 | 1.24 | −0.63 | 0.57 |
| 9 | 2.33 | Yb 36% | 1.16 | 1.05 | −0.56 | 0.55 |
| 10 | 2.36 | O 40% | 0.93 | 1.41 | 0.30 | 0.88 |
| 11 | 2.43 | O 63% | 0.97 | 3.35 | 0.12 | 1.48 |
| 12 | 2.73 | O 47% | 0.55 | 1.09 | 1.40 | 1.02 |
| 13 | 3.01 | O 54% | 0.64 | 2.11 | −0.70 | 0.68 |
| 14 | 3.06 | O 43% | 1.49 | 2.02 | 2.35 | 1.95 |
| 15 | 3.35 | O 48% | 0.59 | 1.28 | 0.20 | 0.69 |
| 16 | 3.53 | O 64% | 1.64 | 1.75 | 1.55 | 1.65 |
| 17 | 3.69 | O 70% | 1.13 | 0.81 | 1.23 | 1.06 |
| 18 | 3.83 | O 59% | 0.97 | 1.09 | 0.74 | 0.93 |
| 19 | 4.08 | O 64% | 1.56 | 0.68 | 0.06 | 0.77 |
| 20 | 4.24 | O 67% | 2.40 | 0.14 | 0.76 | 1.10 |
| 21 | 4.32 | O 73% | 1.14 | 0.08 | 0.44 | 0.55 |
| 22 | 4.34 | O 60% | 1.44 | 0.34 | 0.76 | 0.85 |
| 23 | 4.53 | O 63% | 1.41 | 0.58 | 0.11 | 0.70 |
| 24 | 4.57 | O 66% | 2.18 | 0.03 | 0.58 | 0.93 |
| 25 | 4.59 | O 68% | 1.08 | 0.14 | 0.12 | 0.45 |
| 26 | 4.69 | O 53% | 1.47 | 0.61 | 0.81 | 0.96 |
| 27 | 4.83 | O 74% | 0.79 | 0.65 | 0.25 | 0.56 |
| 28 | 4.84 | O 56% | 1.53 | 0.21 | 0.78 | 0.84 |
| 29 | 5.22 | O 62% | 1.71 | 0.74 | 2.05 | 1.50 |
| 30 | 5.39 | O 65% | 1.53 | 0.18 | 0.80 | 0.84 |
| 31 | 5.44 | O 70% | 1.22 | 0.12 | −0.18 | 0.39 |
| 32 | 5.48 | O 70% | 2.04 | 0.06 | −0.05 | 0.68 |
| 33 | 5.62 | O 71% | 1.20 | 0.37 | 1.13 | 0.90 |
| 34 | 5.92 | O 71% | 0.82 | 0.82 | 0.72 | 0.79 |
| 35 | 5.98 | O 58% | 0.09 | 0.60 | 0.38 | 0.35 |
| 36 | 6.11 | O 84% | 1.66 | 0.27 | 0.06 | 0.67 |
| 37 | 6.13 | O 75% | −0.02 | 0.53 | 0.27 | 0.26 |
| 38 | 6.39 | O 70% | 0.40 | 0.35 | 0.67 | 0.47 |
| 39 | 6.47 | O 61% | 0.71 | 0.51 | 0.88 | 0.70 |
| 40 | 6.74 | O 80% | 1.20 | 0.31 | 0.43 | 0.65 |
| 41 | 6.80 | O 62% | 0.81 | 0.78 | 0.61 | 0.73 |
| 42 | 6.86 | O 82% | 0.70 | 0.27 | 0.54 | 0.50 |
| 43 | 6.91 | O 85% | 0.48 | 0.32 | 0.47 | 0.42 |
| 44 | 7.10 | O 64% | 0.47 | 0.49 | 0.62 | 0.53 |
| 45 | 7.33 | O 77% | 0.24 | 0.60 | 0.33 | 0.39 |
| 46 | 7.57 | O 84% | 0.37 | 0.69 | 0.66 | 0.57 |
| 47 | 7.72 | O 66% | 0.86 | 0.57 | 1.01 | 0.81 |
| 48 | 7.91 | O 72% | 0.51 | 0.48 | 1.15 | 0.71 |
| 49 | 8.15 | O 71% | 0.59 | 0.83 | 0.50 | 0.64 |
| 50 | 8.26 | O 84% | 0.15 | 0.23 | 0.10 | 0.16 |
| 51 | 8.49 | O 82% | 0.67 | 0.73 | −0.14 | 0.42 |
| 52 | 8.67 | O 79% | 0.46 | 0.28 | 0.20 | 0.32 |
| 53 | 8.75 | O 83% | 0.74 | 0.10 | −0.03 | 0.27 |
| 54 | 9.14 | O 78% | 0.71 | 0.43 | 0.39 | 0.51 |
| 55 | 9.33 | O 72% | 0.73 | 0.42 | 0.26 | 0.47 |
| 56 | 9.61 | O 69% | 0.73 | 0.32 | 0.35 | 0.47 |
| 57 | 9.73 | O 76% | 0.83 | 0.36 | 0.35 | 0.51 |
| 58 | 10.04 | O 65% | 0.47 | 0.29 | 0.74 | 0.50 |
| 59 | 10.36 | O 76% | 0.75 | 0.36 | 0.34 | 0.49 |
| 60 | 10.55 | O 71% | 0.38 | 0.53 | 0.11 | 0.34 |
| 61 | 10.83 | O 83% | 0.44 | 0.45 | 0.51 | 0.47 |
| 62 | 11.12 | O 86% | 0.33 | 0.28 | 0.25 | 0.29 |
| 63 | 11.64 | O 72% | 0.76 | 0.21 | 0.37 | 0.45 |
| 64 | 11.83 | O 85% | 0.66 | 0.32 | 0.52 | 0.50 |
| 65 | 12.14 | O 87% | 0.61 | 0.18 | 0.26 | 0.35 |
| 66 | 12.74 | O 91% | 0.68 | 0.48 | 0.35 | 0.51 |
| 67 | 12.91 | O 66% | 0.90 | 0.27 | 0.29 | 0.49 |
| 68 | 13.14 | O 91% | 0.82 | 0.16 | 0.33 | 0.43 |
| 69 | 13.33 | O 69% | 0.64 | 0.26 | 0.12 | 0.34 |
| 70 | 13.71 | O 78% | 1.27 | 0.10 | 0.25 | 0.54 |
| 71 | 13.93 | O 80% | 0.23 | 0.29 | 0.26 | 0.26 |
| 72 | 14.29 | O 85% | 0.60 | 0.42 | 0.53 | 0.52 |
| 73 | 14.44 | O 91% | 0.54 | 0.46 | 0.85 | 0.62 |
| 74 | 14.54 | O 92% | 0.54 | 0.30 | 0.46 | 0.43 |
| 75 | 15.36 | O 85% | 0.76 | 0.16 | −0.26 | 0.22 |
| 76 | 16.62 | O 63% | 0.11 | 0.09 | 0.22 | 0.14 |
| 77 | 16.71 | O 66% | 0.12 | 0.09 | 0.28 | 0.16 |
| 78 | 17.62 | O 74% | 0.52 | −0.03 | 0.58 | 0.35 |
| 79 | 17.97 | O 77% | 0.15 | 0.14 | 0.34 | 0.21 |
| 80 | 18.15 | O 62% | 0.47 | 0.29 | 0.49 | 0.41 |
| 81 | 18.70 | O 81% | 0.24 | 0.22 | 0.46 | 0.31 |
| 82 | 19.00 | O 81% | 0.62 | 0.51 | 0.63 | 0.59 |
| 83 | 19.28 | O 62% | 0.52 | 0.10 | 0.30 | 0.31 |
| 84 | 19.69 | O 71% | 0.43 | 0.05 | 0.11 | 0.20 |
| 85 | 21.35 | O 80% | 0.44 | 0.07 | −0.39 | 0.04 |
| 86 | 21.82 | O 94% | 0.10 | −0.01 | −0.01 | 0.03 |
| 87 | 21.96 | O 95% | 0.12 | −0.01 | −0.04 | 0.02 |
| 88 | 22.77 | O 93% | 0.29 | 0.10 | −0.03 | 0.12 |
| 89 | 23.00 | O 91% | 0.20 | 0.06 | −0.06 | 0.07 |
| 90 | 23.69 | O 81% | 0.28 | −0.33 | 0.03 | −0.01 |
| 91 | 24.03 | O 84% | 0.62 | 0.09 | 0.21 | 0.30 |
| 92 | 24.42 | O 73% | −0.06 | −0.15 | 0.06 | −0.05 |
| 93 | 24.59 | N 70% | −0.03 | 0.06 | 0.01 | 0.02 |
| 94 | 24.73 | N 68% | −0.04 | −0.01 | 0.07 | 0.00 |
| 95 | 26.70 | O 85% | 0.21 | 0.16 | 0.25 | 0.21 |
| 96 | 26.87 | O 81% | 0.14 | 0.16 | 0.35 | 0.21 |
| 97 | 27.25 | O 68% | 0.49 | 0.03 | 0.65 | 0.39 |
| 98 | 27.62 | O 84% | 0.26 | 0.15 | 0.26 | 0.22 |
| 99 | 28.20 | O 87% | 0.39 | 0.34 | 0.94 | 0.55 |
| 100 | 28.59 | O 82% | 0.35 | 0.27 | 0.57 | 0.40 |
| 101 | 28.90 | O 70% | 0.22 | 0.17 | 0.52 | 0.30 |
| 102 | 29.32 | O 72% | 0.35 | 0.14 | 0.44 | 0.31 |
| 103 | 30.57 | O 75% | 0.02 | 0.02 | −0.07 | −0.01 |
| 104 | 31.72 | O 90% | 0.20 | −0.06 | 0.17 | 0.10 |
| 105 | 32.03 | O 98% | 0.02 | 0.12 | 0.00 | 0.04 |
| 106 | 32.24 | O 97% | −0.10 | 0.11 | 0.00 | 0.00 |
| 107 | 32.32 | O 87% | 0.41 | 0.14 | 0.29 | 0.28 |
| 108 | 33.49 | O 74% | 0.34 | 0.31 | 0.76 | 0.47 |
| 109 | 34.44 | O 61% | 0.35 | 0.35 | 0.75 | 0.49 |
| 110 | 35.80 | O 63% | 0.17 | 0.19 | 0.57 | 0.31 |
| 111 | 41.59 | N 70% | −0.02 | 0.20 | −0.08 | 0.03 |
| 112 | 42.09 | N 67% | −0.06 | 0.09 | 0.00 | 0.01 |
| 113 | 44.99 | N 70% | 0.44 | −0.15 | 0.08 | 0.12 |
| 114 | 45.53 | N 72% | 0.54 | −0.06 | −0.04 | 0.15 |

Over the whole mesh, with the branches numbered by frequency at each wave vector:

| Branch | Range (THz) | Mean γ | Its standard deviation | Heat capacity at 300 K (k) | Mostly |
| --- | --- | --- | --- | --- | --- |
| 1 | 0.16 to 1.51 | 0.87 | 0.87 | 0.997 | O 33% |
| 2 | 0.30 to 1.71 | 0.84 | 0.53 | 0.996 | O 34% |
| 3 | 0.47 to 1.88 | 0.78 | 0.64 | 0.995 | O 34% |
| 4 | 1.14 to 2.08 | 0.83 | 0.59 | 0.994 | O 36% |
| 5 | 1.31 to 2.20 | 0.85 | 0.57 | 0.993 | O 36% |
| 6 | 1.49 to 2.31 | 1.09 | 0.39 | 0.991 | O 36% |
| 7 | 1.67 to 2.47 | 0.96 | 0.37 | 0.990 | O 36% |
| 8 | 1.89 to 2.60 | 0.98 | 0.29 | 0.989 | O 36% |
| 9 | 2.11 to 2.70 | 0.92 | 0.28 | 0.987 | O 38% |
| 10 | 2.24 to 2.87 | 1.03 | 0.33 | 0.985 | O 44% |
| 11 | 2.44 to 3.00 | 1.04 | 0.35 | 0.984 | O 48% |
| 12 | 2.72 to 3.15 | 1.29 | 0.37 | 0.982 | O 49% |
| 13 | 2.86 to 3.30 | 1.20 | 0.39 | 0.980 | O 52% |
| 14 | 3.06 to 3.40 | 1.14 | 0.46 | 0.978 | O 54% |
| 15 | 3.25 to 3.57 | 0.74 | 0.22 | 0.975 | O 50% |
| 16 | 3.44 to 3.70 | 0.92 | 0.35 | 0.973 | O 54% |
| 17 | 3.62 to 3.94 | 0.74 | 0.25 | 0.971 | O 61% |
| 18 | 3.77 to 4.11 | 0.72 | 0.23 | 0.968 | O 63% |
| 19 | 3.92 to 4.25 | 0.83 | 0.23 | 0.966 | O 61% |
| 20 | 4.01 to 4.36 | 0.69 | 0.18 | 0.963 | O 60% |
| 21 | 4.18 to 4.46 | 0.71 | 0.19 | 0.961 | O 61% |
| 22 | 4.32 to 4.58 | 0.80 | 0.29 | 0.959 | O 61% |
| 23 | 4.44 to 4.69 | 0.79 | 0.23 | 0.957 | O 60% |
| 24 | 4.52 to 4.84 | 0.74 | 0.18 | 0.955 | O 61% |
| 25 | 4.60 to 4.98 | 0.82 | 0.19 | 0.952 | O 59% |
| 26 | 4.66 to 5.03 | 0.81 | 0.17 | 0.950 | O 62% |
| 27 | 4.79 to 5.18 | 0.78 | 0.21 | 0.948 | O 64% |
| 28 | 4.88 to 5.36 | 0.66 | 0.24 | 0.945 | O 67% |
| 29 | 5.01 to 5.46 | 0.78 | 0.22 | 0.942 | O 67% |
| 30 | 5.36 to 5.58 | 0.58 | 0.15 | 0.939 | O 68% |
| 31 | 5.43 to 5.73 | 0.53 | 0.17 | 0.936 | O 69% |
| 32 | 5.49 to 5.83 | 0.55 | 0.21 | 0.934 | O 73% |
| 33 | 5.64 to 5.93 | 0.58 | 0.19 | 0.932 | O 70% |
| 34 | 5.76 to 6.02 | 0.50 | 0.13 | 0.929 | O 69% |
| 35 | 5.85 to 6.18 | 0.47 | 0.16 | 0.926 | O 72% |
| 36 | 6.04 to 6.29 | 0.66 | 0.19 | 0.923 | O 68% |
| 37 | 6.14 to 6.43 | 0.78 | 0.14 | 0.919 | O 75% |
| 38 | 6.32 to 6.54 | 0.62 | 0.14 | 0.916 | O 71% |
| 39 | 6.46 to 6.76 | 0.69 | 0.13 | 0.912 | O 73% |
| 40 | 6.61 to 6.88 | 0.49 | 0.13 | 0.908 | O 76% |
| 41 | 6.72 to 7.04 | 0.58 | 0.20 | 0.905 | O 72% |
| 42 | 6.82 to 7.17 | 0.63 | 0.12 | 0.902 | O 75% |
| 43 | 6.91 to 7.32 | 0.61 | 0.14 | 0.898 | O 76% |
| 44 | 7.05 to 7.49 | 0.65 | 0.11 | 0.895 | O 76% |
| 45 | 7.35 to 7.55 | 0.57 | 0.14 | 0.890 | O 75% |
| 46 | 7.51 to 7.68 | 0.52 | 0.10 | 0.886 | O 75% |
| 47 | 7.67 to 7.91 | 0.60 | 0.13 | 0.881 | O 75% |
| 48 | 7.78 to 8.08 | 0.60 | 0.09 | 0.876 | O 77% |
| 49 | 8.03 to 8.26 | 0.38 | 0.09 | 0.870 | O 77% |
| 50 | 8.11 to 8.43 | 0.49 | 0.09 | 0.866 | O 71% |
| 51 | 8.44 to 8.70 | 0.26 | 0.05 | 0.856 | O 83% |
| 52 | 8.70 to 8.94 | 0.45 | 0.07 | 0.849 | O 77% |
| 53 | 8.80 to 9.16 | 0.29 | 0.06 | 0.844 | O 78% |
| 54 | 9.13 to 9.31 | 0.61 | 0.06 | 0.837 | O 80% |
| 55 | 9.38 to 9.61 | 0.42 | 0.05 | 0.829 | O 80% |
| 56 | 9.51 to 9.75 | 0.44 | 0.09 | 0.824 | O 78% |
| 57 | 9.76 to 10.09 | 0.30 | 0.09 | 0.815 | O 76% |
| 58 | 10.05 to 10.27 | 0.35 | 0.05 | 0.806 | O 78% |
| 59 | 10.24 to 10.61 | 0.46 | 0.04 | 0.798 | O 71% |
| 60 | 10.42 to 10.89 | 0.46 | 0.05 | 0.790 | O 73% |
| 61 | 10.78 to 11.22 | 0.38 | 0.08 | 0.778 | O 79% |
| 62 | 11.12 to 11.48 | 0.42 | 0.09 | 0.769 | O 84% |
| 63 | 11.48 to 11.78 | 0.47 | 0.07 | 0.756 | O 69% |
| 64 | 11.72 to 11.97 | 0.50 | 0.05 | 0.747 | O 74% |
| 65 | 11.99 to 12.39 | 0.38 | 0.04 | 0.737 | O 85% |
| 66 | 12.33 to 12.91 | 0.39 | 0.10 | 0.721 | O 82% |
| 67 | 12.69 to 13.10 | 0.54 | 0.12 | 0.712 | O 86% |
| 68 | 12.90 to 13.29 | 0.43 | 0.08 | 0.704 | O 84% |
| 69 | 13.22 to 13.50 | 0.43 | 0.05 | 0.692 | O 82% |
| 70 | 13.49 to 13.76 | 0.49 | 0.07 | 0.683 | O 83% |
| 71 | 13.90 to 14.11 | 0.38 | 0.09 | 0.669 | O 82% |
| 72 | 14.20 to 14.75 | 0.34 | 0.09 | 0.653 | O 84% |
| 73 | 14.47 to 15.16 | 0.61 | 0.14 | 0.636 | O 83% |
| 74 | 14.60 to 15.29 | 0.61 | 0.18 | 0.629 | O 81% |
| 75 | 15.36 to 16.04 | 0.23 | 0.02 | 0.603 | O 88% |
| 76 | 16.59 to 16.69 | 0.16 | 0.01 | 0.571 | O 65% |
| 77 | 16.68 to 16.79 | 0.15 | 0.01 | 0.568 | O 66% |
| 78 | 17.18 to 17.76 | 0.39 | 0.02 | 0.543 | O 78% |
| 79 | 17.85 to 18.06 | 0.16 | 0.04 | 0.524 | O 78% |
| 80 | 18.15 to 18.29 | 0.31 | 0.09 | 0.515 | O 68% |
| 81 | 18.38 to 18.87 | 0.28 | 0.08 | 0.502 | O 71% |
| 82 | 19.03 to 19.41 | 0.44 | 0.07 | 0.477 | O 68% |
| 83 | 19.29 to 19.76 | 0.33 | 0.07 | 0.466 | O 69% |
| 84 | 19.68 to 20.33 | 0.45 | 0.15 | 0.452 | O 76% |
| 85 | 21.42 to 21.81 | 0.02 | 0.02 | 0.398 | O 92% |
| 86 | 21.82 to 21.95 | 0.01 | 0.01 | 0.392 | O 94% |
| 87 | 21.95 to 22.85 | 0.10 | 0.04 | 0.373 | O 90% |
| 88 | 22.77 to 23.17 | 0.12 | 0.01 | 0.360 | O 91% |
| 89 | 23.00 to 23.78 | 0.12 | 0.07 | 0.351 | O 86% |
| 90 | 23.70 to 23.96 | 0.12 | 0.11 | 0.337 | O 82% |
| 91 | 23.87 to 24.39 | 0.13 | 0.11 | 0.330 | O 83% |
| 92 | 24.29 to 24.58 | −0.05 | 0.03 | 0.319 | O 68% |
| 93 | 24.58 to 24.74 | 0.01 | 0.02 | 0.314 | N 64% |
| 94 | 24.70 to 24.93 | 0.01 | 0.02 | 0.311 | N 67% |
| 95 | 26.20 to 26.86 | 0.25 | 0.05 | 0.266 | O 80% |
| 96 | 26.59 to 27.11 | 0.23 | 0.05 | 0.260 | O 82% |
| 97 | 26.86 to 27.48 | 0.17 | 0.09 | 0.252 | O 83% |
| 98 | 27.59 to 28.18 | 0.59 | 0.20 | 0.233 | O 85% |
| 99 | 28.22 to 28.82 | 0.31 | 0.12 | 0.220 | O 81% |
| 100 | 28.58 to 28.88 | 0.26 | 0.09 | 0.217 | O 78% |
| 101 | 28.93 to 30.06 | 0.20 | 0.11 | 0.203 | O 74% |
| 102 | 29.42 to 30.57 | 0.19 | 0.12 | 0.189 | O 75% |
| 103 | 30.56 to 31.00 | 0.14 | 0.11 | 0.180 | O 80% |
| 104 | 31.54 to 31.86 | 0.12 | 0.02 | 0.164 | O 84% |
| 105 | 31.94 to 32.04 | 0.04 | 0.01 | 0.159 | O 98% |
| 106 | 32.14 to 32.25 | −0.01 | 0.01 | 0.156 | O 97% |
| 107 | 32.33 to 33.12 | 0.36 | 0.09 | 0.146 | O 81% |
| 108 | 33.18 to 33.75 | 0.40 | 0.08 | 0.137 | O 74% |
| 109 | 33.98 to 34.93 | 0.48 | 0.01 | 0.125 | O 62% |
| 110 | 35.38 to 36.26 | 0.32 | 0.01 | 0.109 | O 62% |
| 111 | 41.31 to 41.82 | 0.02 | 0.01 | 0.058 | N 69% |
| 112 | 41.56 to 42.34 | −0.01 | 0.01 | 0.056 | N 67% |
| 113 | 45.01 to 45.80 | 0.13 | 0.00 | 0.037 | N 70% |
| 114 | 45.55 to 46.63 | 0.15 | 0.00 | 0.034 | N 71% |

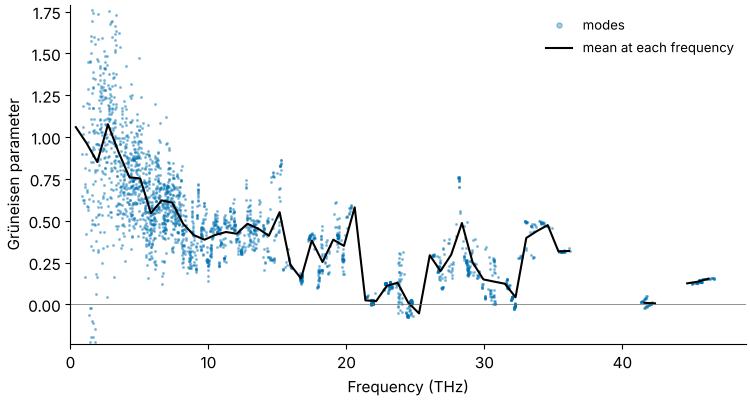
The volume Grüneisen parameters of 2,500 modes of F3 picked at random from the mesh, of which 23 lie outside the plot. A positive one softens as the crystal swells. Modes with a negative one hold 1.5% of the heat capacity at 300 K.

#### Expansion to first order

Warming at a fixed cell builds up a thermal pressure, positive in compression, whose slope with temperature is Σ c·γᵢ/V over the modes, where c is a mode's heat capacity. Letting the cell yield turns that into α = S·Σ c·γ/V. At 300 K, Cv = 2.0345 k per atom and V = 13.652 Å³ per atom, so Cv/V = 2.0576 MPa/K.

| Direction | γ, weighted by heat capacity | Thermal pressure's slope (MPa/K) | α (10⁻⁶/K) |
| --- | --- | --- | --- |
| xx | 0.839 | 1.726 | 11.49 |
| yy | 0.518 | 1.067 | 22.97 |
| zz | 0.425 | 0.875 | −0.01 |
| yz | 0.063 | 0.130 | 7.07 |
| xz | −0.021 | −0.043 | 7.56 |
| xy | 0.002 | 0.004 | 4.32 |

The first three add up to a volume coefficient of 34.4×10⁻⁶/K, and the shears are engineering strains. The tensor's principal values are −1.5, 11.8, 24.1×10⁻⁶/K. Zero-point motion alone swells the static cell by 0.75% in volume. The heat capacity at constant pressure adds T·V·α·C·α, which is 0.0133 k per atom at 300 K.

| T (K) | γ = αBV/Cv | α along a (10⁻⁶/K) | along b | along c | α volume | Volume over the static one (%) | Cp (J/(K mol of atoms)) |
| --- | --- | --- | --- | --- | --- | --- | --- |
| 30 | 1.032 | 1.12 | 5.13 | −1.16 | 5.46 | 0.756 | 1.451 |
| 40 | 0.981 | 1.92 | 7.64 | −1.58 | 8.56 | 0.763 | 2.392 |
| 50 | 0.927 | 2.79 | 9.74 | −1.85 | 11.44 | 0.773 | 3.386 |
| 75 | 0.821 | 4.85 | 13.58 | −2.09 | 17.37 | 0.809 | 5.804 |
| 100 | 0.755 | 6.48 | 16.13 | −2.00 | 21.72 | 0.858 | 7.905 |
| 125 | 0.709 | 7.71 | 17.91 | −1.80 | 24.94 | 0.917 | 9.668 |
| 150 | 0.674 | 8.65 | 19.18 | −1.55 | 27.37 | 0.982 | 11.159 |
| 200 | 0.623 | 9.99 | 20.79 | −1.06 | 30.74 | 1.128 | 13.576 |
| 250 | 0.586 | 10.87 | 21.70 | −0.63 | 32.92 | 1.288 | 15.483 |
| 300 | 0.558 | 11.49 | 22.25 | −0.25 | 34.44 | 1.457 | 17.027 |
| 350 | 0.537 | 11.93 | 22.61 | 0.07 | 35.55 | 1.632 | 18.289 |
| 400 | 0.521 | 12.27 | 22.85 | 0.33 | 36.39 | 1.812 | 19.323 |
| 450 | 0.508 | 12.52 | 23.02 | 0.55 | 37.03 | 1.995 | 20.175 |
| 500 | 0.498 | 12.72 | 23.14 | 0.73 | 37.54 | 2.182 | 20.879 |
| 600 | 0.484 | 13.01 | 23.30 | 0.99 | 38.27 | 2.561 | 21.956 |
| 700 | 0.474 | 13.21 | 23.40 | 1.18 | 38.75 | 2.946 | 22.725 |
| 800 | 0.468 | 13.34 | 23.46 | 1.31 | 39.09 | 3.336 | 23.291 |
| 900 | 0.463 | 13.44 | 23.51 | 1.41 | 39.33 | 3.728 | 23.721 |
| 1000 | 0.459 | 13.51 | 23.54 | 1.48 | 39.51 | 4.122 | 24.058 |

Under 30 K the mesh is too coarse for the few modes that count.

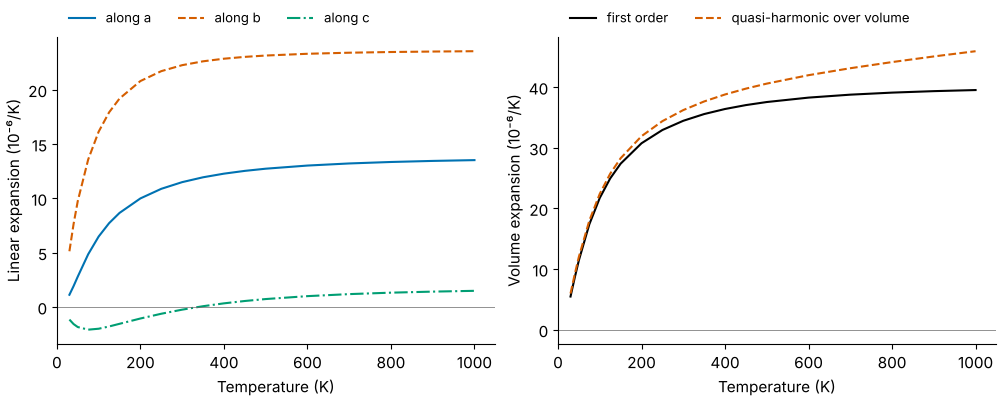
The coefficients of thermal expansion of F3, along the conventional cell's axes to first order (left) and of its volume (right). The quasi-harmonic curve ends where its least free energy leaves the volumes in the fit, or at 1,000 K.

#### The quasi-harmonic approximation over volume

At each of these volumes the cell's shape and the atoms were relaxed in the static potential, and the phonons were calculated again. Energies are in meV per atom, the static one being measured from the static minimum.

| Change (%) | Volume (Å³/atom) | Static energy | Static pressure (GPa) | Lowest mode (THz) | Mean (THz) | Phonons' free energy at 0 K | 300 K | 600 K | 900 K | In the fit |
| --- | --- | --- | --- | --- | --- | --- | --- | --- | --- | --- |
| −3.5 | 13.174 | 1.91 | 1.341 | 0.16 | 14.117 | 87.58 | 59.51 | −21.58 | −137.05 | yes |
| −2.0 | 13.378 | 0.60 | 0.723 | 0.17 | 14.059 | 87.22 | 58.86 | −22.70 | −138.69 | yes |
| −1.0 | 13.515 | 0.15 | 0.347 | 0.14 | 14.022 | 86.99 | 58.44 | −23.45 | −139.76 | yes |
| 0.0 | 13.652 | 0.00 | 0.000 | 0.16 | 13.987 | 86.77 | 58.02 | −24.18 | −140.83 | yes |
| 1.0 | 13.788 | 0.14 | −0.320 | 0.16 | 13.953 | 86.56 | 57.61 | −24.91 | −141.89 | yes |
| 2.0 | 13.925 | 0.54 | −0.614 | 0.14 | 13.922 | 86.36 | 57.21 | −25.60 | −142.90 | yes |
| 3.5 | 14.129 | 1.58 | −1.014 | 0.13 | 13.877 | 86.08 | 56.63 | −26.64 | −144.42 | yes |
| 5.0 | 14.334 | 3.11 | −1.360 | 0.11 | 13.835 | 85.83 | 56.06 | −27.67 | −145.92 | yes |
| 7.0 | 14.607 | 5.75 | −1.730 | 0.08 | 13.788 | 85.54 | 55.39 | −28.88 | −147.69 | yes |
| 9.5 | 14.948 | 9.77 | −1.995 | 0.07i | 13.748 | 85.28 | 54.69 | −30.18 | −149.63 | no |

Modes that are imaginary or under 0.1 THz are left out of the sums, and take their entropy with them. So the fit uses the longest run of volumes round the static one in which a real lowest mode keeps a third of its frequency, the share that is left out changes by under 0.05%, the cell relaxed, and the results lie on smooth curves.

The static energy is fitted by a third-order Birch–Murnaghan curve, which gives the calculated pressures within 0.02 GPa, and the phonons' free energy by a parabola, which misses it at 300 K by at most 0.020 meV per atom. Their sum F is least at the equilibrium volume. There B = V·∂²F/∂V², α = (∂s/∂V)/B with s the entropy, and Cp = Cv + T·V·B·α².

| T (K) | Volume (Å³/atom) | B (GPa) | α volume (10⁻⁶/K) | The same to first order | Cp (J/(K mol of atoms)) |
| --- | --- | --- | --- | --- | --- |
| 0 | 13.7524 | 32.8 | 0.0 | 0.0 | 0.000 |
| 50 | 13.7560 | 32.6 | 12.0 | 11.4 | 3.415 |
| 75 | 13.7610 | 32.5 | 18.0 | 17.4 | 5.836 |
| 100 | 13.7682 | 32.4 | 22.4 | 21.7 | 7.937 |
| 125 | 13.7765 | 32.2 | 25.7 | 24.9 | 9.699 |
| 150 | 13.7858 | 32.0 | 28.3 | 27.4 | 11.189 |
| 200 | 13.8066 | 31.7 | 31.9 | 30.7 | 13.603 |
| 250 | 13.8295 | 31.4 | 34.4 | 32.9 | 15.506 |
| 300 | 13.8539 | 31.0 | 36.2 | 34.4 | 17.048 |
| 350 | 13.8797 | 30.7 | 37.6 | 35.6 | 18.308 |
| 400 | 13.9062 | 30.3 | 38.8 | 36.4 | 19.340 |
| 450 | 13.9334 | 30.0 | 39.7 | 37.0 | 20.189 |
| 500 | 13.9614 | 29.6 | 40.6 | 37.5 | 20.892 |
| 600 | 14.0194 | 28.9 | 42.0 | 38.3 | 21.966 |
| 700 | 14.0789 | 28.3 | 43.1 | 38.8 | 22.733 |
| 800 | 14.1405 | 27.6 | 44.1 | 39.1 | 23.298 |
| 900 | 14.2040 | 26.9 | 45.1 | 39.3 | 23.729 |
| 1000 | 14.2685 | 26.3 | 45.9 | 39.5 | 24.066 |

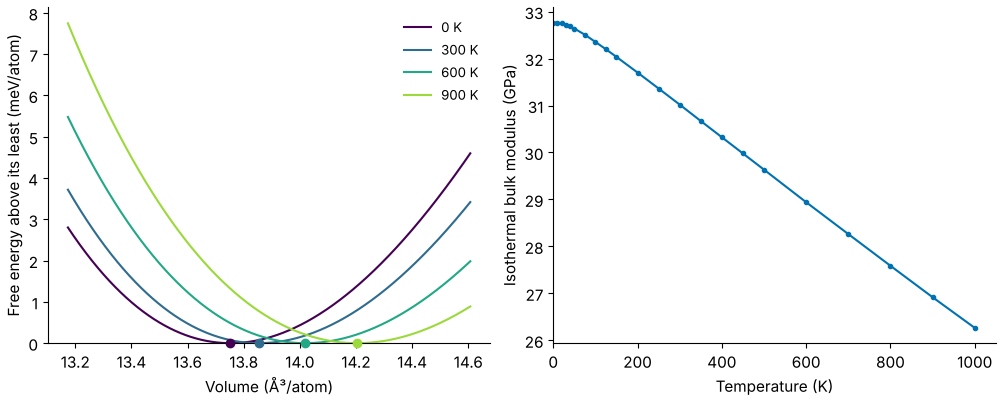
The fitted quasi-harmonic free energy of F3 against volume, each curve measured from its own lowest value, with a dot on each minimum that lies inside the range (left). The bulk modulus is the curvature at the minimum (right).

#### Error bars

The first-order calculation was repeated with a supercell of 1292 atoms, a mesh of 10×4×4 and strains of ±1.0%. Its lowest mode is 0.17i THz. At 300 K the two runs give the following.

| Run | α along a (10⁻⁶/K) | along b | along c | α volume | γ = αBV/Cv | Static B (GPa) | Cp (J/(K mol of atoms)) | Entropy (J/(K mol of atoms)) |
| --- | --- | --- | --- | --- | --- | --- | --- | --- |
| Main | 11.49 | 22.25 | −0.25 | 34.44 | 0.56 | 33.34 | 17.03 | 19.18 |
| Repeated | 11.55 | 22.33 | −0.29 | 34.55 | 0.56 | 33.37 | 17.02 | 19.17 |

The fit over volume was repeated without an outer volume.

| Fit | B (GPa) | α volume (10⁻⁶/K) |
| --- | --- | --- |
| All volumes | 31.02 | 36.21 |
| Without the smallest | 31.20 | 36.16 |
| Without the largest | 30.89 | 36.67 |

The potential was tested against r²SCAN+rVV10 (with 1 of the cell's spins up and 1 down, and U = 5.10 eV on Yb, from the calculation of U) in a cell of 38 atoms of F3, at rest and with every atom moved at random by about 0.06 Å along each axis, one way and then the opposite way. The part of the forces that changes sign is harmonic, and the part that keeps its sign is anharmonic.

| Part | DFT's rms force (eV/Å) | The potential's over DFT's, by least squares | Rms miss |
| --- | --- | --- | --- |
| Harmonic | 2.1846 | 0.99 | 3% |
| Anharmonic | 0.5781 | 0.99 | 4% |

Scaling each set of constants to match DFT gives a further row. The expansion goes as the cubic constants over the square of the harmonic ones, γ as their plain ratio, B as the harmonic ones, and the entropy as −1.5R times their logarithm.

| Value | Source | Arithmetic | Change |
| --- | --- | --- | --- |
| Volume expansion, first order (10⁻⁶/K) | supercell, mesh and strain | 34.55 − 34.44 | 0.11 |
| Volume expansion, first order (10⁻⁶/K) | the two theories | 36.21 − 34.44 | 1.77 |
| Volume expansion, first order (10⁻⁶/K) | the potential against DFT | 34.44 × (0.99²/0.99 − 1) | −0.34 |
| Volume expansion, quasi-harmonic over volume (10⁻⁶/K) | the two theories | 34.44 − 36.21 | −1.77 |
| Volume expansion, quasi-harmonic over volume (10⁻⁶/K) | the fit's range | 36.67 − 36.21 | 0.46 |
| Volume expansion, quasi-harmonic over volume (10⁻⁶/K) | the potential against DFT | 36.21 × (0.99²/0.99 − 1) | −0.36 |
| Grüneisen parameter, αBV/Cv | supercell, mesh and strain | 0.56 − 0.56 | 0.00 |
| Grüneisen parameter, αBV/Cv | the two theories | 1.77 × 0.0162, which is BV/Cv in 10⁶ K | 0.03 |
| Grüneisen parameter, αBV/Cv | the potential against DFT | 0.56 × (0.99/0.99 − 1) | 0.00 |
| Cp (J/(K mol of atoms)) | supercell, mesh and strain | 17.02 − 17.03 | −0.01 |
| Cp (J/(K mol of atoms)) | the expansion's bar | 2 × 1.81/37.37 × 0.11, which is Cp − Cv; 37.37 is the sum of the principal expansions without their signs | 0.01 |
| Vibrational entropy (J/(K mol of atoms)) | supercell, mesh and strain | 19.17 − 19.18 | −0.01 |
| Vibrational entropy (J/(K mol of atoms)) | the potential against DFT | 1.5R × ln 0.99 | −0.13 |
| Static bulk modulus (GPa) | supercell, mesh and strain | 33.37 − 33.34 | 0.03 |
| Static bulk modulus (GPa) | the potential against DFT | 33.34 × (1/0.99 − 1) | 0.34 |
| Bulk modulus, quasi-harmonic over volume (GPa) | the fit's range | 31.20 − 31.02 | 0.18 |
| Bulk modulus, quasi-harmonic over volume (GPa) | the potential against DFT | 31.02 × (1/0.99 − 1) | 0.31 |

A value's bar is the root of the sum of the squares of its changes, and at least one in the last place that is printed.

### The polymorph's values

| At 300 K | Value | Error bar | The bar covers |
| --- | --- | --- | --- |
| Volume expansion, first order (10⁻⁶/K) | 34.4 | ±1.8 | supercell, mesh and strain; the two theories; the potential against DFT |
| Volume expansion, quasi-harmonic over volume (10⁻⁶/K) | 36.2 | ±1.9 | the two theories; the fit's range; the potential against DFT |
| Grüneisen parameter, αBV/Cv | 0.56 | ±0.03 | supercell, mesh and strain; the two theories; the potential against DFT |
| Cp (J/(K mol of atoms)) | 17.03 | ±0.01 | supercell, mesh and strain; the expansion's bar |
| Vibrational entropy (J/(K mol of atoms)) | 19.18 | ±0.13 | supercell, mesh and strain; the potential against DFT |
| Static bulk modulus (GPa) | 33.3 | ±0.3 | supercell, mesh and strain; the potential against DFT |
| Bulk modulus, quasi-harmonic over volume (GPa) | 31.0 | ±0.4 | the fit's range; the potential against DFT |
| Cp (J/(g K)) | 0.510 | ±0.001 | supercell, mesh and strain; the expansion's bar |
| Debye temperature of the hot limit, from the mean square frequency (K) | 1103 | not calculated | nothing |

The linear expansion of F3 at 300 K, to first order and in 10⁻⁶/K, is:

| Run | Along a | Along b | Along c | Least principal value | Middle | Greatest |
| --- | --- | --- | --- | --- | --- | --- |
| Main | 11.5 | 22.3 | −0.2 | −1.5 | 11.8 | 24.1 |
| Repeated with other settings | 11.6 | 22.3 | −0.3 | −1.5 | 12.0 | 24.1 |

As a test, six supercells were drawn from the harmonic phonons' own distribution of displacements, with zero-point motion. This is the rms force that the harmonic constants miss in them, as a share of the whole, at the first of 100, 300 and 600 K where it passes 40%. The test's supercell is smaller than the phonons', and has harmonic constants of its own. A large share need not shift an element's mean frequency much.

| T (K) | All atoms of F3 | N | O | P | V | Se | Yb |
| --- | --- | --- | --- | --- | --- | --- | --- |
| 600 | 36% | 27% | 39% | 29% | 35% | 35% | 42% |

No bar covers anharmonicity beyond the quasi-harmonic level or the functional's error. The test against DFT enters only as overall ratios of the forces in a fixed cell, and strains nothing, so the potential's error can be far over these bars, most of all in the bulk modulus. The potential has no spins, so magnetic order, its heat capacity and its coupling to the lattice are left out. For Yb in F3 42% of the rms force isn't harmonic at 600 K, so that element's motion is rough from there. No separate long-range electric term is added to the phonons, so the splitting of longitudinal from transverse optical modes is missing at Γ and rough near it. Values above room temperature assume that the phase survives.

